# Simulated properties of LuTiFeIrPt, polymorph F2

LuTiFeIrPt is treated as an alloy, with no charges. A structure search gave the polymorphs and their orderings their names. “The learned potential” is the interatomic potential of that search. PET-MAD and PET-OMat are open learned potentials, and are named wherever they're used. Our DFT code, like VASP, is a plane-wave DFT code. These logs supplement a report on the compound, whose other calculations supply the inputs that aren't derived here.

F2-1, one ordering of polymorph F2, as relaxed in r²SCAN+rVV10 with no U, in fractional coordinates:
P-1; a 9.342, b 9.357, c 9.650, α 105.0, β 105.6, γ 117.0
Lu 2i 0.908 0.275 0.919
Lu 2i 0.593 0.231 0.081
Lu 2i 0.896 0.261 0.418
Lu 2i 0.602 0.240 0.581
Ti 2i 0.337 0.170 0.751
Ti 2i 0.169 0.341 0.249
Ti 2i 0.332 0.168 0.247
Ti 2i 0.167 0.338 0.757
Fe 2i 0.512 0.511 0.250
Fe 1e 0.500 0.500 0.000
Fe 1a 0.000 0.000 0.000
Fe 2i 0.011 0.012 0.251
Fe 2i 0.749 0.752 0.500
Ir 2i 0.710 0.436 0.911
Ir 2i 0.250 0.246 0.998
Ir 2i 0.994 0.494 0.249
Ir 1b 0.000 0.000 0.500
Ir 1h 0.500 0.500 0.500
Pt 2i 0.794 0.076 0.089
Pt 2i 0.483 0.984 0.248
Pt 2i 0.262 0.543 0.586
Pt 2i 0.228 0.947 0.411
Lu has 16 neighbours at 2.81–3.64 Å; Ti has 13 or 14 neighbours at 2.62–3.31 Å (uncounted ones from 3.00); Fe has 12 neighbours at 2.35–3.28 Å; Ir has 8 to 12 neighbours at 2.43–3.24 Å (uncounted ones from 3.13); Pt has 8 or 10 neighbours at 2.61–3.11 Å (uncounted ones from 3.13, among them Pt).

F2-87, an ordering of polymorph F2, as relaxed in r²SCAN+rVV10 with no U, in fractional coordinates:
C2; a 15.937, b 9.774, c 11.486, α 90.0, β 133.5, γ 90.0
Lu 4c 0.484 0.004 0.830
Lu 4c 0.266 0.244 0.669
Lu 4c 0.233 0.243 0.331
Lu 4c 0.016 0.005 0.167
Ti 4c 0.334 0.251 0.000
Ti 4c 0.410 0.000 0.492
Ti 4c 0.168 0.245 0.001
Ti 4c 0.086 0.999 0.502
Fe 2b 0.500 0.761 0.500
Fe 4c 0.623 0.874 0.750
Fe 4c 0.124 0.873 0.750
Fe 2b 0.000 0.759 0.500
Fe 4c 0.249 0.488 0.000
Ir 4c 0.124 0.123 0.749
Ir 4c 0.622 0.123 0.749
Ir 4c 0.249 0.991 0.498
Ir 4c 0.804 0.986 0.835
Pt 4c 0.938 0.760 0.658
Pt 4c 0.308 0.987 0.834
Pt 4c 0.439 0.759 0.660
Pt 2a 0.000 0.764 0.000
Pt 2a 0.000 0.258 0.000
Lu has 16 neighbours at 2.81–3.62 Å; Ti has 12 to 14 neighbours at 2.62–3.31 Å (uncounted ones from 3.00); Fe has 12 neighbours at 2.36–3.26 Å; Ir has 8 to 12 neighbours at 2.44–3.23 Å (uncounted ones from 3.13); Pt has 8 or 10 neighbours at 2.60–3.10 Å (uncounted ones from 3.13, among them Pt).

A calculation below may use another cell or other axes, or relax the structure again.

## Magnetism of LuTiFeIrPt, polymorph F2

These runs are our DFT code's, and start from VASP's structure. Unless another functional is named they are based on r²SCAN, with a Hubbard U where the polymorph has one.

These runs look for the magnetic ground state. They fix a Hubbard U, try several fillings of the open shells, and go on to compare spin orders where there are any to compare.

Starting structure, polymorph F2 (state F2-1), as r²SCAN+rVV10 relaxed it
atoms  volume (Å³ an atom)
40     16.207

The state that goes on, after relaxation of the cell and atoms in r²SCAN+D4, polymorph F2
state    atoms  volume (Å³ an atom)  space group  E (eV)        gap (eV)  moments (μB)
start 1  40     16.219               P-1          -369793.1764  0.0       Ti -0.53,-0.49,-0.66,-0.50,-0.50,-0.66,-0.49,-0.54 Fe +2.44,+2.35,+2.48,+2.51,+2.51,+2.49,+2.49,+2.44 Ir +0.06,+0.28,+0.06,+0.28,+0.03,+0.31,+0.30,+0.03

The primitive cell to which the supercells and wavevectors below refer, and its spins, polymorph F2
a =   9.3451  -0.0034   0.0041  (Å; length 9.345)
b =  -4.2506   8.3421  -0.0024  (Å; length 9.363)
c =  -2.5969  -4.1347   8.3228  (Å; length 9.649)
element  fractional position   moment (μB)
Fe       0.5119 0.5111 0.2495  +2.44
Fe       0.5003 0.5003 0.9999  +2.35
Fe       0.0004 0.0003 0.9999  +2.48
Fe       0.0114 0.0128 0.2507  +2.51
Fe       0.9891 0.9878 0.7492  +2.51
Fe       0.7495 0.7521 0.4999  +2.49
Fe       0.2511 0.2485 0.4998  +2.49
Fe       0.4886 0.4895 0.7503  +2.44

Collinear spin orders in r²SCAN, polymorph F2: the lowest 14 of 32, each against parallel spins in its own supercell (rows of the matrix on the primitive cell)
supercell    spins             above parallel (meV a primitive cell)  gap (eV)
100/010/002  dddudduuuuuduudd  559.824                                0.00
100/010/002  uududddddduduuuu  612.556                                0.00
101/011/002  uuududdddddudduu  636.556                                0.00
101/011/002  uudududddduduudu  648.669                                0.00
100/010/001  uudddddu          692.629                                0.00
100/010/001  uuuduudd          762.988                                0.00
100/010/001  udduuuuu          829.930                                0.00
100/010/001  uudddudu          894.099                                0.00
110/020/001  uuuuudduddddduud  915.085                                0.00
100/011/002  uududduddduduudu  927.223                                0.00
100/010/001  uuuuuddu          939.478                                0.00
110/020/001  dduudduuuudduudd  939.604                                0.00
100/010/001  uuuuduud          1063.587                               0.00
110/020/001  duuduuuuuddudddd  1069.883                               0.00

The order that is called the lowest from here on, polymorph F2
uuuuuuuu in 100/010/001

Heisenberg fit, E = −Σ J s·s′ over pairs of unit spins within 8.5 Å, polymorph F2: 32 orders, rms energy 1161.508 meV, rms miss of an order that is left out 51.935 meV
pair   distance (Å)  pairs a cell  J (meV)         error (meV)
Fe–Fe  2.35–2.37     8             90.123          1.857
Fe–Fe  4.16–4.16     4             9.674           2.765
Fe–Fe  4.30–4.32     8             11.440          1.985
Fe–Fe  4.71–4.73     4             16.291          2.766
Fe–Fe  4.88–4.90     8             13.453          1.321
Fe–Fe  4.93–4.95     4             12.525          2.818
Fe–Fe  6.34–6.35     16            0.802           1.205
Fe–Fe  6.41–6.42     8             -0.527          1.252
Fe–Fe  7.29–7.31     8             not determined
Fe–Fe  7.93–7.98     5             not determined
Fe–Fe  7.99–8.02     3             not determined
Fe–Fe  8.23–8.24     4             not determined
Fe–Fe  8.29–8.34     22            not determined
Fe–Fe  8.34–8.34     2             not determined
in most of the fitted runs an atom that isn't among these spins changed its moment by over half a μB from the parallel run's, which can distort the couplings and the orders' energies above

Our DFT code, HSE06, polymorph F2, the lowest order, run in supercell 100/010/002
Crystal: 80 atoms, lattice volume = 1297.547 Å³
Magnetization: 32.8860 μB (720.4430 up, 687.5570 down)
Absolute magnetization: 76.7416 μB (∫|ρ↑−ρ↓|, with the PAW one-centre terms)
E sigma→0 (E₀):  -738818.952694 eV

Our DFT code, HSE06, polymorph F2, a rival (dddudduuuuuduudd in 100/010/002), run in supercell 100/010/002
Crystal: 80 atoms, lattice volume = 1297.547 Å³
Magnetization: 0.0000 μB (704.0000 up, 704.0000 down)
Absolute magnetization: 67.6372 μB (∫|ρ↑−ρ↓|, with the PAW one-centre terms)
E sigma→0 (E₀):  -738817.753779 eV

That rival above the lowest order, polymorph F2. It is the closest among the orders that fit one supercell with the lowest, kept their moments before the hybrid and differ from it in the fitted pairs' alignments. The hybrid's difference is rounded to a hundredth of a meV
functional  meV a primitive cell
r²SCAN      559.824
HSE06       599.460
a hybrid run here has next to no gap, so its net moment needn't follow its count of spins, and the difference can include a change of band filling

Classical Monte Carlo on the fitted couplings, without anisotropy, polymorph F2. Those that aren't determined keep the damped fit's own values. The order parameter m is the root of the spins' share in their strongest wavevector, and the other columns are the largest cell's. χ is from the net moment's mean square with nothing subtracted, so in a cell with a net moment it grows with the cell
T (K)     m, 512 spins  m, 1728 spins  m, 4096 spins  C (k_B a spin)  χ (μB/T a spin)  net moment / saturation  wavevector
124       0.813         0.848          0.873          1.25            0.221            0.063                    0.5 0.5 0
153       0.709         0.843          0.811          1.10            0.406            0.095                    0.5 0.5 0
204       0.691         0.753          0.736          1.04            0.25             0.086                    0.5 0.5 0
270       0.659         0.604          0.633          1.20            0.25             0.101                    0.5 0.5 0
334       0.600         0.585          0.514          1.28            0.222            0.107                    0.5 0.5 0
443       0.513         0.454          0.463          1.36            0.382            0.165                    0.5 0.5 0
588       0.397         0.267          0.195          1.56            0.0809           0.086                    0.375 0.625 0
728       0.269         0.166          0.115          1.15            0.0245           0.053                    0.25 0.75 0
966       0.228         0.135          0.091          0.66            0.00674          0.031                    0.125 0.875 0
1.19e+03  0.220         0.128          0.085          0.35            0.00398          0.027                    0.125 0.875 0

Peaks in that Monte Carlo, polymorph F2
spins  peak of m's variance (K)  maximum of smoothed C (K)  its height (k_B a spin)
512    191.68                    600                        1.77
1728   236.3                     511                        1.58
4096   412.25                    511                        1.70
peak of m's variance for 8 sets of couplings drawn from the fit's errors, each cooled through half as many temperatures, 512 spins (K): 438.38, 202.63, 440.51, 480.23, 205.56, 463.16, 160.28, 432.95
their standard deviation (K): 136.88
m at the lowest temperature (2 K), from the smallest cell to the largest: 0.997, 0.998, 0.998
the largest cell's strongest wavevector at the 49 temperatures below the peak: 0.5 0.5 0 at 49
its highest m there: 0.998

The lowest order after its own relaxation in r²SCAN+D4, polymorph F2
state         atoms  volume (Å³ an atom)  space group  E (eV)        gap (eV)  moments (μB)
lowest order  40     16.219               P-1          -369793.1764  0.0       Ti -0.53,-0.49,-0.66,-0.50,-0.50,-0.66,-0.49,-0.54 Fe +2.44,+2.35,+2.48,+2.51,+2.51,+2.49,+2.49,+2.44 Ir +0.06,+0.28,+0.06,+0.28,+0.03,+0.31,+0.30,+0.03



Our DFT code, the lowest of the runs with spin–orbit coupling, polymorph F2. Fully relativistic potentials give this energy a zero of its own
Magnetization: |M| = 14.2590 μB,  M = (+11.7189, -6.0281, +5.4451) μB
E sigma→0 (E₀):  -369174.664766 eV

On the structure relaxed in r2SCAN+D4, polymorph F2 (40 atoms, P-1, 16.219 Å³ an atom). The gaps are between the points of a coarse k-mesh, and so are upper limits
method and order           E (eV)         gap (eV)  net moment (μB)  moments (μB)
r2SCAN+D4, lowest order    -369793.18277  0.0       13.89            Ti -0.54,-0.49,-0.66,-0.50,-0.50,-0.66,-0.49,-0.54 Fe +2.43,+2.33,+2.48,+2.51,+2.51,+2.49,+2.49,+2.43 Ir +0.06,+0.28,+0.06,+0.28,+0.03,+0.31,+0.29,+0.03
r2SCAN+D4, parallel spins  -369793.18277  0.0       13.89            Ti -0.54,-0.49,-0.66,-0.50,-0.50,-0.66,-0.49,-0.54 Fe +2.43,+2.33,+2.48,+2.51,+2.51,+2.49,+2.49,+2.43 Ir +0.06,+0.28,+0.06,+0.28,+0.03,+0.31,+0.29,+0.03
HSE06+D4, lowest order     -369427.05471  0.0       16.35            Ti -0.73,-0.68,-0.88,-0.66,-0.66,-0.88,-0.68,-0.74 Fe +3.08,+2.85,+2.97,+3.10,+3.10,+2.97,+2.97,+3.08 Ir +0.12,+0.36,+0.12,+0.36,+0.09,+0.39,+0.37,+0.09

The lowest order's own cell after that relaxation, and its moments over 0.3 μB, polymorph F2
a =   9.3451  -0.0034   0.0041  (Å; length 9.345)
b =  -4.2506   8.3421  -0.0024  (Å; length 9.363)
c =  -2.5969  -4.1347   8.3228  (Å; length 9.649)
element  fractional position   moment (μB)
Ti       0.3378 0.1703 0.7509  -0.54
Ti       0.1698 0.3413 0.2493  -0.49
Ti       0.3327 0.1683 0.2472  -0.66
Ti       0.1673 0.3382 0.7569  -0.50
Ti       0.8333 0.6623 0.2428  -0.50
Ti       0.6680 0.8323 0.7527  -0.66
Ti       0.8308 0.6593 0.7504  -0.49
Ti       0.6629 0.8303 0.2490  -0.54
Fe       0.5119 0.5111 0.2495  +2.44
Fe       0.5003 0.5003 0.9999  +2.35
Fe       0.0004 0.0003 0.9999  +2.48
Fe       0.0114 0.0128 0.2507  +2.51
Fe       0.9891 0.9878 0.7492  +2.51
Fe       0.7495 0.7521 0.4999  +2.49
Fe       0.2511 0.2485 0.4998  +2.49
Fe       0.4886 0.4895 0.7503  +2.44
Ir       0.0004 0.0003 0.5000  +0.31

### Limits

An order is the lowest only among the collinear ones that were tried, and on the one state of the open shells that they started from. Any temperature is for classical spins with fitted couplings. For an open f shell that isn't half filled, those leave out the shell's large anisotropy, and the temperature is no prediction.

## Charges and bonding of LuTiFeIrPt in polymorph F2

Values are weighted means over 3 orderings of this polymorph, ordering F2-1 (P-1) (67%), ordering F2-87 (C2) (32%) and ordering F2-362 (P1) (1%), which together stand for 100% of its weight at 300 K. Each one's share includes the orderings that it stands for, which have no DFT of their own. Their spin orders differ, so the means and the spread mix the effect of that with the effect of the atoms' order.

Bader's analysis divides space at the surfaces across which the electron density has no gradient, so that each nucleus has a basin. The basins were found in the density of all electrons, rebuilt from the projector-augmented waves, with the weights of Yu and Trinkle in critic2. The smooth valence density was then added up in them, since a grid can't resolve the cusps at the nuclei.

### Ordering F2-1 (P-1)

The cell has 40 atoms, and these vectors in Å, which fix the axes x, y and z and all fractional coordinates: a₁ = (9.3421, 0.0000, 0.0000); a₂ = (-4.2462, 8.3382, 0.0000); a₃ = (-2.6012, -4.1339, 8.3225). The density is that of r²SCAN+rVV10 in VASP at 600 eV, on a 5×5×4 mesh of k-points, and is tabulated on a grid of 160×160×162 points. No Hubbard U is added. The spins were started in the lowest collinear order that a search with its own U found for this cell, but didn't keep to that. In μB, within spheres, the atoms that began with a moment ended with these: Ti -0.53, -0.49, -0.64, -0.50, -0.50, -0.64, -0.49, -0.53; Fe +2.43, +2.33, +2.48, +2.51, +2.51, +2.49, +2.49, +2.43. No other start was run here, so this need not be the lowest state.

```
       N       E                     dE             d eps       ncg     rms          rms(c)
DAV:   1     0.300225040672E+05    0.30023E+05   -0.18831E+05127800   0.577E+03
DAV:   2     0.123628098821E+05   -0.17660E+05   -0.15906E+05100905   0.210E+03
DAV:   3     0.174921837307E+04   -0.10614E+05   -0.10166E+05125205   0.120E+03
DAV:   4    -0.956527490267E+03   -0.27057E+04   -0.25662E+04163620   0.783E+02
DAV:   5    -0.147232294687E+04   -0.51580E+03   -0.46851E+03162210   0.372E+02
DAV:   6    -0.161950122345E+04   -0.14718E+03   -0.13329E+03165240   0.191E+02    0.326E+02
DAV:   7    -0.129756923544E+04    0.32193E+03   -0.10754E+03165225   0.204E+02    0.233E+02
DAV:   8    -0.143282027999E+04   -0.13525E+03   -0.77949E+02158790   0.311E+02    0.189E+02
DAV:   9    -0.138308974680E+04    0.49731E+02   -0.61619E+02159120   0.161E+02    0.989E+01
DAV:  10    -0.139801122529E+04   -0.14921E+02   -0.23047E+02153390   0.176E+02    0.607E+01
DAV:  11    -0.139399482825E+04    0.40164E+01   -0.14147E+02157395   0.115E+02    0.492E+01
DAV:  12    -0.139271962662E+04    0.12752E+01   -0.86276E+01163050   0.738E+01    0.272E+01
DAV:  13    -0.139449195691E+04   -0.17723E+01   -0.40840E+01158535   0.491E+01    0.280E+01
DAV:  14    -0.139533294388E+04   -0.84099E+00   -0.26578E+01158550   0.456E+01    0.191E+01
DAV:  15    -0.139618248442E+04   -0.84954E+00   -0.11892E+01160620   0.273E+01    0.146E+01
DAV:  16    -0.139786786283E+04   -0.16854E+01   -0.72598E+00153210   0.294E+01    0.121E+01
DAV:  17    -0.139833918437E+04   -0.47132E+00   -0.56496E+00160650   0.209E+01    0.808E+00
DAV:  18    -0.139902553302E+04   -0.68635E+00   -0.34823E+00158790   0.149E+01    0.563E+00
DAV:  19    -0.139941915744E+04   -0.39362E+00   -0.28100E+00164970   0.135E+01    0.274E+00
DAV:  20    -0.139956596977E+04   -0.14681E+00   -0.15761E+00160545   0.896E+00    0.361E+00
DAV:  21    -0.139966496987E+04   -0.99000E-01   -0.87499E-01159705   0.577E+00    0.307E+00
DAV:  22    -0.139975587358E+04   -0.90904E-01   -0.59737E-01164490   0.461E+00    0.202E+00
DAV:  23    -0.139981001089E+04   -0.54137E-01   -0.43898E-01159375   0.472E+00    0.117E+00
DAV:  24    -0.139984265760E+04   -0.32647E-01   -0.29639E-01162780   0.270E+00    0.120E+00
DAV:  25    -0.139986057028E+04   -0.17913E-01   -0.18731E-01162420   0.273E+00    0.593E-01
DAV:  26    -0.139987326441E+04   -0.12694E-01   -0.12292E-01158310   0.176E+00    0.377E-01
DAV:  27    -0.139988066546E+04   -0.74010E-02   -0.76847E-02165210   0.133E+00    0.252E-01
DAV:  28    -0.139988602611E+04   -0.53607E-02   -0.55926E-02162225   0.103E+00    0.205E-01
DAV:  29    -0.139988901968E+04   -0.29936E-02   -0.29019E-02154680   0.794E-01    0.145E-01
DAV:  30    -0.139989103496E+04   -0.20153E-02   -0.19440E-02146985   0.543E-01    0.127E-01
DAV:  31    -0.139989228051E+04   -0.12456E-02   -0.13246E-02147195   0.529E-01    0.830E-02
DAV:  32    -0.139989305197E+04   -0.77145E-03   -0.81517E-03131985   0.370E-01    0.564E-02
DAV:  33    -0.139989358459E+04   -0.53262E-03   -0.54531E-03124965   0.293E-01    0.440E-02
DAV:  34    -0.139989381161E+04   -0.22702E-03   -0.37391E-03128625   0.284E-01    0.317E-02
DAV:  35    -0.139989411508E+04   -0.30347E-03   -0.23131E-03117360   0.217E-01    0.238E-02
DAV:  36    -0.139989423078E+04   -0.11570E-03   -0.14738E-03113145   0.147E-01    0.166E-02
DAV:  37    -0.139989431954E+04   -0.88761E-04   -0.96419E-04108480   0.114E-01    0.168E-02
DAV:  38    -0.139989436691E+04   -0.47368E-04   -0.63696E-04 98895   0.915E-02    0.120E-02
DAV:  39    -0.139989438913E+04   -0.22218E-04   -0.42493E-04 83700   0.781E-02    0.772E-03
DAV:  40    -0.139989440887E+04   -0.19742E-04   -0.28078E-04 76095   0.625E-02    0.559E-03
DAV:  41    -0.139989441831E+04   -0.94383E-05   -0.17798E-04 66975   0.575E-02    0.553E-03
DAV:  42    -0.139989443005E+04   -0.11739E-04   -0.11917E-04 65025   0.462E-02
   1 F= -.13998944E+04 E0= -.13998246E+04  d E =-.139719E+00  mag=    13.9881
```

This is critic2's table, with the atoms in order of atomic number. Volumes are in bohr³, each of 0.14818 Å³. The last column has the valence electrons in each basin, and the columns cp, ncp and mult, which label the sites, aren't used. Nor are Pop and Lap, the sums of the whole density and its Laplacian, which the cusps spoil.

```
* Integrated atomic properties
# Integrable properties 1 to 4
# Id   cp   ncp   Name  Z   mult     Volume            Pop             Lap          electrons
  1    1    1      Ti   22  --   6.96126718E+01  2.03508330E+01 -1.90332450E+01  1.06295919E+01
  2    2    2      Ti   22  --   6.88015465E+01  2.01663913E+01  6.06841199E+00  1.06230891E+01
  3    3    3      Ti   22  --   7.02862921E+01  2.18954670E+01 -2.13871479E+01  1.06497669E+01
  4    4    4      Ti   22  --   6.89920298E+01  2.02870663E+01 -1.05945279E+01  1.06233035E+01
  5    5    4      Ti   22  --   6.89920298E+01  2.02870663E+01 -1.05945279E+01  1.06233035E+01
  6    6    3      Ti   22  --   7.02862921E+01  2.18954670E+01 -2.13871479E+01  1.06497669E+01
  7    7    2      Ti   22  --   6.88015465E+01  2.01663913E+01  6.06841197E+00  1.06230891E+01
  8    8    1      Ti   22  --   6.96126718E+01  2.03508330E+01 -1.90332450E+01  1.06295919E+01
  9    9    5      Fe   26  --   8.11208503E+01  2.54379147E+01 -2.37499356E+03  1.60128951E+01
  10   10   6      Fe   26  --   7.97900332E+01  4.00874986E+01 -1.79360749E+03  1.60306399E+01
  11   11   7      Fe   26  --   8.12417197E+01  4.00575631E+01 -1.90915673E+03  1.60008454E+01
  12   12   8      Fe   26  --   8.23983709E+01  2.59852748E+01 -9.01164003E+02  1.59905934E+01
  13   13   8      Fe   26  --   8.23983709E+01  2.59852748E+01 -9.01163964E+02  1.59905934E+01
  14   14   9      Fe   26  --   8.13425173E+01  2.64570291E+01 -8.60537432E+00  1.59922441E+01
  15   15   9      Fe   26  --   8.13425173E+01  2.64570291E+01 -8.60537433E+00  1.59922441E+01
  16   16   5      Fe   26  --   8.11208503E+01  2.54379147E+01 -2.37499370E+03  1.60128951E+01
  17   17   10     Lu   71  --   8.85867381E+01  6.89000746E+01 -3.26405156E+01  2.33196594E+01
  18   18   11     Lu   71  --   9.02074447E+01  8.06960486E+01 -9.43711501E+01  2.32975907E+01
  19   19   12     Lu   71  --   8.96945262E+01  6.68447029E+01  2.87623943E+03  2.32913143E+01
  20   20   13     Lu   71  --   8.94751932E+01  6.82883680E+01  5.13871065E+03  2.33015244E+01
  21   21   13     Lu   71  --   8.94751932E+01  6.82883680E+01  5.13871065E+03  2.33015244E+01
  22   22   12     Lu   71  --   8.96945262E+01  6.68447029E+01  2.87623943E+03  2.32913143E+01
  23   23   11     Lu   71  --   9.02074447E+01  8.06960486E+01 -9.43711502E+01  2.32975907E+01
  24   24   10     Lu   71  --   8.85867381E+01  6.89000746E+01 -3.26405156E+01  2.33196594E+01
  25   25   14     Ir   77  --   1.53184845E+02  7.78331414E+01  1.15067017E+02  1.85491268E+01
  26   26   15     Ir   77  --   1.37679794E+02  7.58578847E+01 -8.69056474E+01  1.85153040E+01
  27   27   14     Ir   77  --   1.53184845E+02  7.78331414E+01  1.15067017E+02  1.85491268E+01
  28   28   15     Ir   77  --   1.37679794E+02  7.58578847E+01 -8.69056474E+01  1.85153040E+01
  29   29   16     Ir   77  --   1.66073251E+02  7.90592827E+01  1.40097353E+02  1.86334185E+01
  30   30   17     Ir   77  --   1.39712551E+02  1.91374874E+03 -9.07392764E+03  1.84816658E+01
  31   31   18     Ir   77  --   1.38827641E+02  1.91378985E+03 -1.17606260E+04  1.85223453E+01
  32   32   16     Ir   77  --   1.66073251E+02  7.90592827E+01  1.40097353E+02  1.86334185E+01
  33   33   19     Pt   78  --   1.53932315E+02  7.67840421E+01  1.71555696E+02  1.94711097E+01
  34   34   19     Pt   78  --   1.53932315E+02  7.67840421E+01  1.71555696E+02  1.94711097E+01
  35   35   20     Pt   78  --   1.68616724E+02  7.90782973E+01 -8.49515721E+01  1.96179763E+01
  36   36   21     Pt   78  --   1.54427353E+02  1.23206825E+02  3.76260111E+03  1.95036669E+01
  37   37   22     Pt   78  --   1.53207970E+02  7.72352971E+01  3.69296605E+03  1.94600785E+01
  38   38   22     Pt   78  --   1.53207970E+02  7.72352971E+01  3.69296605E+03  1.94600785E+01
  39   39   20     Pt   78  --   1.68616724E+02  7.90782973E+01 -8.49515720E+01  1.96179763E+01
  40   40   21     Pt   78  --   1.54427353E+02  1.23206825E+02  3.76260111E+03  1.95036669E+01
------------------------------------------------------------------------------------------------
  Sum                            4.37485281E+03  5.97641153E+03 -1.18461685E-09  7.04000003E+02
```

critic2 took 7.5 s, reading the grids included, with 16 threads (AMD EPYC).

The basins hold 704.000 of the cell's 704 valence electrons, and fill 648.29 of its 648.29 Å³. An atom's charge is the valence count that the calculation gives it, less the electrons N in its basin. Its radius is that of a sphere of the basin's volume.

The moments are sums of VASP's spin density in soft-edged spheres round the atoms, as large as can be without overlapping (radii Ti 1.19 Å, Fe 1.07 Å, Ir 1.10 Å). They miss the spin between the spheres, so they can lie below VASP's projected moments.

| Site | Atoms | Fractional position | Valence | N | Charge (e) | Volume (Å³) | Radius (Å) | Moment in a sphere (μB) |
| --- | --- | --- | --- | --- | --- | --- | --- | --- |
| Lu1 | 2 | 0.908 0.275 0.919 | 25 | 23.320 | +1.680 | 13.13 | 1.46 | -0.04, -0.04 |
| Lu2 | 2 | 0.593 0.231 0.081 | 25 | 23.298 | +1.702 | 13.37 | 1.47 | -0.04, -0.04 |
| Lu3 | 2 | 0.896 0.261 0.418 | 25 | 23.291 | +1.709 | 13.29 | 1.47 | -0.04, -0.04 |
| Lu4 | 2 | 0.602 0.240 0.581 | 25 | 23.302 | +1.698 | 13.26 | 1.47 | -0.04, -0.04 |
| Ti1 | 2 | 0.337 0.170 0.751 | 12 | 10.630 | +1.370 | 10.32 | 1.35 | -0.53, -0.53 |
| Ti2 | 2 | 0.169 0.341 0.249 | 12 | 10.623 | +1.377 | 10.20 | 1.35 | -0.49, -0.49 |
| Ti3 | 2 | 0.332 0.168 0.247 | 12 | 10.650 | +1.350 | 10.42 | 1.35 | -0.64, -0.64 |
| Ti4 | 2 | 0.167 0.338 0.757 | 12 | 10.623 | +1.377 | 10.22 | 1.35 | -0.50, -0.50 |
| Fe1 | 2 | 0.512 0.511 0.250 | 16 | 16.013 | -0.013 | 12.02 | 1.42 | +2.43, +2.43 |
| Fe2 | 1 | 0.500 0.500 0.000 | 16 | 16.031 | -0.031 | 11.82 | 1.41 | +2.33 |
| Fe3 | 1 | 0.000 0.000 0.000 | 16 | 16.001 | -0.001 | 12.04 | 1.42 | +2.48 |
| Fe4 | 2 | 0.011 0.012 0.251 | 16 | 15.991 | +0.009 | 12.21 | 1.43 | +2.51, +2.51 |
| Fe5 | 2 | 0.749 0.752 0.500 | 16 | 15.992 | +0.008 | 12.05 | 1.42 | +2.49, +2.49 |
| Ir1 | 2 | 0.710 0.436 0.911 | 17 | 18.549 | -1.549 | 22.70 | 1.76 | +0.06, +0.06 |
| Ir2 | 2 | 0.250 0.246 0.998 | 17 | 18.515 | -1.515 | 20.40 | 1.70 | +0.28, +0.28 |
| Ir3 | 2 | 0.994 0.494 0.249 | 17 | 18.633 | -1.633 | 24.61 | 1.80 | +0.03, +0.03 |
| Ir4 | 1 | 0.000 0.000 0.500 | 17 | 18.482 | -1.482 | 20.70 | 1.70 | +0.32 |
| Ir5 | 1 | 0.500 0.500 0.500 | 17 | 18.522 | -1.522 | 20.57 | 1.70 | +0.29 |
| Pt1 | 2 | 0.794 0.076 0.089 | 18 | 19.471 | -1.471 | 22.81 | 1.76 | +0.04, +0.04 |
| Pt2 | 2 | 0.483 0.984 0.248 | 18 | 19.618 | -1.618 | 24.99 | 1.81 | +0.02, +0.02 |
| Pt3 | 2 | 0.262 0.543 0.586 | 18 | 19.504 | -1.504 | 22.88 | 1.76 | +0.02, +0.02 |
| Pt4 | 2 | 0.228 0.947 0.411 | 18 | 19.460 | -1.460 | 22.70 | 1.76 | +0.03, +0.03 |

For an error bar the charges were found again in r²SCAN with lighter settings: 500 eV, a 3×3×3 mesh, a grid of 144×144×144 points and no rVV10.

```
* Integrated atomic properties
# Integrable properties 1 to 4
# Id   cp   ncp   Name  Z   mult     Volume            Pop             Lap          electrons
  1    1    1      Ti   22  --   6.93240779E+01  2.01894295E+01  2.14729448E+01  1.06177411E+01
  2    2    2      Ti   22  --   6.85251029E+01  2.05991132E+01  3.09578444E+01  1.06123449E+01
  3    3    3      Ti   22  --   7.00178477E+01  2.00435556E+01 -8.64775229E+00  1.06386662E+01
  4    4    4      Ti   22  --   6.87082138E+01  2.08121394E+01  2.55178185E+01  1.06120048E+01
  5    5    4      Ti   22  --   6.87082138E+01  2.08121394E+01  2.55178185E+01  1.06120048E+01
  6    6    3      Ti   22  --   7.00178477E+01  2.00435556E+01 -8.64775229E+00  1.06386662E+01
  7    7    2      Ti   22  --   6.85251029E+01  2.05991132E+01  3.09578444E+01  1.06123449E+01
  8    8    1      Ti   22  --   6.93240779E+01  2.01894295E+01  2.14729448E+01  1.06177411E+01
  9    9    5      Fe   26  --   8.08744317E+01  2.58716186E+01  6.52762508E+03  1.60004481E+01
  10   10   6      Fe   26  --   7.95681658E+01  4.60569690E+01  1.86166891E+03  1.60182247E+01
  11   11   7      Fe   26  --   8.10678795E+01  4.60306171E+01  2.20396431E+03  1.59920868E+01
  12   12   8      Fe   26  --   8.21309343E+01  2.56038384E+01  6.05071973E+03  1.59783487E+01
  13   13   8      Fe   26  --   8.21309343E+01  2.56038384E+01  6.05071973E+03  1.59783487E+01
  14   14   9      Fe   26  --   8.11796050E+01  2.70269679E+01  7.51475953E+02  1.59836167E+01
  15   15   9      Fe   26  --   8.11796050E+01  2.70269679E+01  7.51475953E+02  1.59836167E+01
  16   16   5      Fe   26  --   8.08744317E+01  2.58716186E+01  6.52762507E+03  1.60004481E+01
  17   17   10     Lu   71  --   8.85941983E+01  6.65301530E+01 -1.20015447E+02  2.33189703E+01
  18   18   11     Lu   71  --   9.02037954E+01  6.62344396E+01 -6.44893270E+01  2.32966599E+01
  19   19   12     Lu   71  --   8.96960496E+01  6.72343770E+01 -6.29486902E+03  2.32902366E+01
  20   20   13     Lu   71  --   8.94781208E+01  6.81337054E+01 -6.52575373E+03  2.33005660E+01
  21   21   13     Lu   71  --   8.94781208E+01  6.81337054E+01 -6.52575373E+03  2.33005660E+01
  22   22   12     Lu   71  --   8.96960496E+01  6.72343770E+01 -6.29486902E+03  2.32902366E+01
  23   23   11     Lu   71  --   9.02037954E+01  6.62344396E+01 -6.44893270E+01  2.32966599E+01
  24   24   10     Lu   71  --   8.85941983E+01  6.65301530E+01 -1.20015446E+02  2.33189703E+01
  25   25   14     Ir   77  --   1.53386638E+02  7.51356189E+01  2.17508287E+02  1.85594823E+01
  26   26   15     Ir   77  --   1.38362844E+02  7.51015422E+01  5.92130584E+01  1.85455832E+01
  27   27   14     Ir   77  --   1.53386638E+02  7.51356189E+01  2.17508287E+02  1.85594823E+01
  28   28   15     Ir   77  --   1.38362844E+02  7.51015422E+01  5.92130584E+01  1.85455832E+01
  29   29   16     Ir   77  --   1.66132531E+02  8.21492026E+01 -4.18080817E+02  1.86371610E+01
  30   30   17     Ir   77  --   1.40339754E+02  2.63023960E+03 -2.46956631E+03  1.85094224E+01
  31   31   18     Ir   77  --   1.39458510E+02  2.63028142E+03 -5.73781725E+03  1.85507532E+01
  32   32   16     Ir   77  --   1.66132531E+02  8.21492026E+01 -4.18080817E+02  1.86371610E+01
  33   33   19     Pt   78  --   1.54079940E+02  7.94060095E+01  2.25428499E+02  1.94777166E+01
  34   34   19     Pt   78  --   1.54079940E+02  7.94060095E+01  2.25428499E+02  1.94777166E+01
  35   35   20     Pt   78  --   1.68654141E+02  7.94250344E+01  6.11366292E+01  1.96206639E+01
  36   36   21     Pt   78  --   1.54544941E+02  7.54819620E+01  1.50612507E+03  1.95090884E+01
  37   37   22     Pt   78  --   1.53315839E+02  7.86359775E+01  2.55503431E+01  1.94654597E+01
  38   38   22     Pt   78  --   1.53315839E+02  7.86359775E+01  2.55503429E+01  1.94654597E+01
  39   39   20     Pt   78  --   1.68654141E+02  7.94250344E+01  6.11366292E+01  1.96206639E+01
  40   40   21     Pt   78  --   1.54544941E+02  7.54819620E+01  1.50612507E+03  1.95090884E+01
------------------------------------------------------------------------------------------------
  Sum                            4.37485281E+03  7.29983798E+03  1.11344889E-09  7.04000004E+02
```

critic2 took 13.6 s, reading the grids included, with 16 threads (AMD EPYC).

The error bar is the size of the change in each element's mean. It covers the settings, but neither the functional nor the choice of how to divide space.

| Element | First run (e) | Lighter settings (e) | ± |
| --- | --- | --- | --- |
| Lu | +1.697 | +1.698 | 0.001 |
| Ti | +1.369 | +1.380 | 0.011 |
| Fe | -0.003 | +0.008 | 0.011 |
| Ir | -1.550 | -1.568 | 0.018 |
| Pt | -1.513 | -1.518 | 0.005 |

Hirshfeld's rule divides space otherwise. It shares the density at each point among the atoms in proportion to their free, neutral densities, and usually gives smaller charges. Here it was applied to the smooth valence density of the first run.

```
* Integrated atomic properties
# Integrable properties 1 to 4
# Id   cp   ncp   Name  Z   mult     Volume            Pop             Lap          electrons
  1    1    1      Ti   22  --   1.01745097E+02  2.16423873E+01  6.46479099E+00  1.19169535E+01
  2    2    2      Ti   22  --   9.98988251E+01  2.14506792E+01  6.73789101E+00  1.19013617E+01
  3    3    3      Ti   22  --   1.02708924E+02  2.31846607E+01  6.51048097E+00  1.19346687E+01
  4    4    4      Ti   22  --   1.00117411E+02  2.15684469E+01  5.99492733E+00  1.18991093E+01
  5    5    4      Ti   22  --   1.00117411E+02  2.15684469E+01  5.99492733E+00  1.18991093E+01
  6    6    3      Ti   22  --   1.02708924E+02  2.31846607E+01  6.51048097E+00  1.19346687E+01
  7    7    2      Ti   22  --   9.98988251E+01  2.14506792E+01  6.73789101E+00  1.19013617E+01
  8    8    1      Ti   22  --   1.01745097E+02  2.16423873E+01  6.46479099E+00  1.19169535E+01
  9    9    5      Fe   26  --   8.15739100E+01  2.55251524E+01  5.19433936E+00  1.60727924E+01
  10   10   6      Fe   26  --   7.98079335E+01  4.01525519E+01 -1.28819117E-01  1.60663317E+01
  11   11   7      Fe   26  --   8.19816630E+01  4.01734669E+01  8.81404059E-03  1.60887350E+01
  12   12   8      Fe   26  --   8.32514584E+01  2.61040830E+01  5.61272048E+00  1.60830526E+01
  13   13   8      Fe   26  --   8.32514584E+01  2.61040830E+01  5.61272048E+00  1.60830526E+01
  14   14   9      Fe   26  --   8.23217150E+01  2.65803734E+01  1.13112363E+01  1.60885710E+01
  15   15   9      Fe   26  --   8.23217150E+01  2.65803734E+01  1.13112363E+01  1.60885710E+01
  16   16   5      Fe   26  --   8.15739100E+01  2.55251524E+01  5.19433936E+00  1.60727924E+01
  17   17   10     Lu   71  --   1.31501327E+02  7.04306971E+01  2.14207510E+00  2.47840825E+01
  18   18   11     Lu   71  --   1.35802590E+02  8.22561802E+01  2.22629594E+00  2.47969004E+01
  19   19   12     Lu   71  --   1.35512582E+02  6.84178207E+01  4.68948252E+00  2.48031323E+01
  20   20   13     Lu   71  --   1.34437480E+02  6.98523923E+01  4.61215851E+00  2.48034927E+01
  21   21   13     Lu   71  --   1.34437480E+02  6.98523923E+01  4.61215851E+00  2.48034927E+01
  22   22   12     Lu   71  --   1.35512582E+02  6.84178207E+01  4.68948252E+00  2.48031323E+01
  23   23   11     Lu   71  --   1.35802590E+02  8.22561802E+01  2.22629594E+00  2.47969004E+01
  24   24   10     Lu   71  --   1.31501327E+02  7.04306971E+01  2.14207510E+00  2.47840825E+01
  25   25   14     Ir   77  --   1.17560655E+02  7.64344489E+01 -1.73752972E+00  1.72045336E+01
  26   26   15     Ir   77  --   1.06816715E+02  7.44519791E+01 -1.40842146E+00  1.71626887E+01
  27   27   14     Ir   77  --   1.17560655E+02  7.64344489E+01 -1.73752972E+00  1.72045336E+01
  28   28   15     Ir   77  --   1.06816715E+02  7.44519791E+01 -1.40842146E+00  1.71626887E+01
  29   29   16     Ir   77  --   1.26731224E+02  7.76385967E+01 -1.73901976E+00  1.72603191E+01
  30   30   17     Ir   77  --   1.08620297E+02  1.91239503E+03 -4.94212736E+01  1.71795035E+01
  31   31   18     Ir   77  --   1.07935062E+02  1.91239593E+03 -5.02716431E+01  1.71810222E+01
  32   32   16     Ir   77  --   1.26731224E+02  7.76385967E+01 -1.73901976E+00  1.72603191E+01
  33   33   19     Pt   78  --   1.12577018E+02  7.52611467E+01 -2.47040118E+00  1.79928966E+01
  34   34   19     Pt   78  --   1.12577018E+02  7.52611467E+01 -2.47040118E+00  1.79928966E+01
  35   35   20     Pt   78  --   1.21003819E+02  7.74817144E+01 -2.46423600E+00  1.80603324E+01
  36   36   21     Pt   78  --   1.12229514E+02  1.21641256E+02 -1.42408963E+00  1.79831803E+01
  37   37   22     Pt   78  --   1.12463666E+02  7.57252646E+01 -3.46239848E-01  1.79941374E+01
  38   38   22     Pt   78  --   1.12463666E+02  7.57252646E+01 -3.46239848E-01  1.79941374E+01
  39   39   20     Pt   78  --   1.21003819E+02  7.74817144E+01 -2.46423600E+00  1.80603324E+01
  40   40   21     Pt   78  --   1.12229514E+02  1.21641256E+02 -1.42408961E+00  1.79831803E+01
------------------------------------------------------------------------------------------------
  Sum                            4.37485281E+03  5.97641153E+03 -5.40637672E-08  7.04000003E+02
```

critic2 took 20.8 s, reading the grids included, with 16 threads (AMD EPYC).

| Element | Valence | Mean N | Hirshfeld charge (e) | Bader charge (e) |
| --- | --- | --- | --- | --- |
| Lu | 25 | 24.797 | +0.203 | +1.697 |
| Ti | 12 | 11.913 | +0.087 | +1.369 |
| Fe | 16 | 16.081 | -0.081 | -0.003 |
| Ir | 17 | 17.202 | -0.202 | -1.550 |
| Pt | 18 | 18.008 | -0.008 | -1.513 |

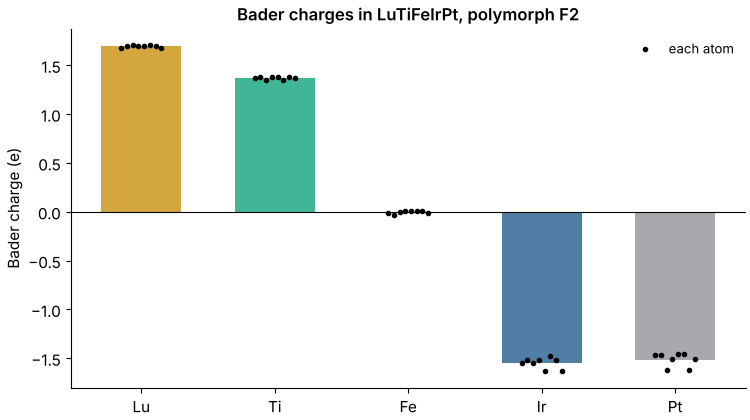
Ordering F2-1 (P-1). The Bader charge of each atom (dots) and each element's mean (bars).

Neighbours are pairs with no third atom in the sphere that they span, and within 1.2 times either atom's nearest distance, with each distance scaled by the two covalent radii. A contact with under a fifth of the density of the densest one between the same elements is left out, as is one whose line dips twice. Along each pair's straight line the density of all electrons was interpolated, and its least value found. That lies close to the bond critical point of an unbent bond. It is low where closed shells touch, and higher where electrons are shared. Its place divides the distance into two radii.

| Pair | Distance (Å) | In the cell | Least density (e/Å³) | First radius (Å) | Second radius (Å) |
| --- | --- | --- | --- | --- | --- |
| Fe3–Ir2 | 2.434 | 2 | 0.520 | 1.10 | 1.34 |
| Fe5–Ir4 | 2.438 | 2 | 0.513 | 1.10 | 1.34 |
| Fe5–Ir5 | 2.448 | 2 | 0.504 | 1.10 | 1.35 |
| Fe2–Ir2 | 2.453 | 2 | 0.498 | 1.10 | 1.35 |
| Fe4–Ir2 | 2.461 | 2 | 0.499 | 1.11 | 1.35 |
| Fe4–Ir4 | 2.465 | 2 | 0.494 | 1.11 | 1.36 |
| Fe1–Ir5 | 2.474 | 2 | 0.490 | 1.11 | 1.36 |
| Fe1–Ir2 | 2.485 | 2 | 0.476 | 1.12 | 1.37 |
| Fe1–Ir1 | 2.563 | 2 | 0.419 | 1.15 | 1.41 |
| Fe2–Ir1 | 2.582 | 2 | 0.405 | 1.16 | 1.42 |
| Ir1–Ir2 | 2.691 | 2 | 0.472 | 1.35 | 1.35 |
| Ir4–Pt4 | 2.699 | 2 | 0.450 | 1.32 | 1.38 |
| Ir2–Pt1 | 2.713 | 2 | 0.442 | 1.33 | 1.38 |
| Ir5–Pt3 | 2.722 | 2 | 0.438 | 1.33 | 1.39 |
| Fe4–Fe5 | 2.351 | 2 | 0.439 | 1.18 | 1.18 |
| Fe1–Fe2 | 2.355 | 2 | 0.438 | 1.18 | 1.18 |
| Fe1–Fe5 | 2.364 | 2 | 0.433 | 1.18 | 1.18 |
| Fe3–Fe4 | 2.364 | 2 | 0.431 | 1.18 | 1.18 |
| Fe3–Pt1 | 2.608 | 2 | 0.363 | 1.15 | 1.46 |
| Fe5–Pt3 | 2.608 | 2 | 0.363 | 1.15 | 1.46 |
| Fe4–Pt1 | 2.609 | 2 | 0.367 | 1.15 | 1.46 |
| Fe4–Pt4 | 2.611 | 2 | 0.365 | 1.15 | 1.46 |
| Fe1–Pt3 | 2.612 | 2 | 0.370 | 1.15 | 1.46 |
| Fe5–Pt4 | 2.621 | 2 | 0.362 | 1.15 | 1.47 |
| Ti2–Ir3 | 2.623 | 2 | 0.372 | 1.15 | 1.47 |
| Ti4–Ir3 | 2.623 | 2 | 0.371 | 1.15 | 1.47 |
| Ti3–Ir2 | 2.703 | 2 | 0.337 | 1.19 | 1.51 |
| Ti4–Ir2 | 2.729 | 2 | 0.319 | 1.20 | 1.53 |
| Ti2–Ir5 | 2.745 | 2 | 0.318 | 1.21 | 1.54 |
| Ti1–Ir2 | 2.750 | 2 | 0.318 | 1.21 | 1.54 |
| Ti3–Ir5 | 2.764 | 2 | 0.309 | 1.22 | 1.55 |
| Ti1–Ir4 | 2.769 | 2 | 0.305 | 1.22 | 1.55 |
| Ti2–Ir2 | 2.776 | 2 | 0.299 | 1.22 | 1.55 |
| Ti1–Ir1 | 2.819 | 2 | 0.273 | 1.21 | 1.61 |
| Ti4–Ir4 | 2.820 | 2 | 0.282 | 1.24 | 1.58 |
| Ti4–Ir1 | 2.889 | 2 | 0.237 | 1.24 | 1.65 |
| Ti2–Ir1 | 2.923 | 2 | 0.228 | 1.26 | 1.67 |
| Lu3–Pt3 | 2.810 | 2 | 0.292 | 1.29 | 1.52 |
| Lu3–Pt1 | 2.823 | 2 | 0.284 | 1.30 | 1.52 |
| Lu3–Pt3 | 2.830 | 2 | 0.282 | 1.30 | 1.53 |
| Lu2–Pt1 | 2.832 | 2 | 0.283 | 1.30 | 1.53 |
| Lu1–Pt1 | 2.834 | 2 | 0.278 | 1.30 | 1.53 |
| Lu1–Pt4 | 2.835 | 2 | 0.276 | 1.30 | 1.53 |
| Lu4–Pt4 | 2.842 | 2 | 0.276 | 1.31 | 1.53 |
| Lu2–Pt3 | 2.859 | 2 | 0.267 | 1.32 | 1.54 |
| Lu4–Pt4 | 2.880 | 2 | 0.258 | 1.32 | 1.56 |
| Lu3–Pt4 | 2.919 | 2 | 0.236 | 1.34 | 1.58 |
| Lu1–Pt2 | 2.930 | 2 | 0.229 | 1.35 | 1.58 |
| Lu4–Pt2 | 2.956 | 2 | 0.219 | 1.36 | 1.60 |
| Lu4–Pt3 | 2.960 | 2 | 0.220 | 1.36 | 1.60 |
| Lu2–Pt2 | 2.967 | 2 | 0.220 | 1.36 | 1.60 |
| Lu2–Pt1 | 2.992 | 2 | 0.209 | 1.38 | 1.62 |
| Lu4–Pt2 | 2.994 | 2 | 0.210 | 1.38 | 1.62 |
| Lu3–Pt2 | 3.097 | 2 | 0.179 | 1.42 | 1.67 |
| Lu2–Pt2 | 3.109 | 2 | 0.177 | 1.40 | 1.71 |
| Ti1–Fe1 | 2.664 | 2 | 0.282 | 1.25 | 1.41 |
| Ti3–Fe4 | 2.690 | 2 | 0.277 | 1.26 | 1.43 |
| Ti4–Fe1 | 2.704 | 2 | 0.270 | 1.27 | 1.43 |
| Ti4–Fe2 | 2.724 | 2 | 0.253 | 1.28 | 1.44 |
| Ti3–Fe3 | 2.725 | 2 | 0.256 | 1.28 | 1.44 |
| Ti1–Fe5 | 2.731 | 2 | 0.256 | 1.28 | 1.45 |
| Ti2–Fe4 | 2.743 | 2 | 0.255 | 1.29 | 1.45 |
| Ti1–Fe2 | 2.746 | 2 | 0.247 | 1.29 | 1.46 |
| Ti3–Fe5 | 2.769 | 2 | 0.243 | 1.30 | 1.47 |
| Ti2–Fe3 | 2.801 | 2 | 0.237 | 1.32 | 1.48 |
| Ti2–Fe5 | 2.802 | 2 | 0.232 | 1.32 | 1.49 |
| Ti4–Fe5 | 2.832 | 2 | 0.226 | 1.33 | 1.50 |
| Ti2–Fe1 | 2.853 | 2 | 0.208 | 1.34 | 1.51 |
| Ti3–Fe1 | 2.856 | 2 | 0.214 | 1.31 | 1.54 |
| Ti4–Fe4 | 2.895 | 2 | 0.203 | 1.33 | 1.56 |
| Ti1–Fe4 | 2.903 | 2 | 0.202 | 1.34 | 1.57 |
| Ti1–Pt2 | 2.659 | 2 | 0.340 | 1.17 | 1.49 |
| Ti3–Pt2 | 2.678 | 2 | 0.334 | 1.18 | 1.50 |
| Ti2–Pt1 | 2.835 | 2 | 0.247 | 1.22 | 1.62 |
| Ti4–Pt3 | 2.845 | 2 | 0.246 | 1.22 | 1.62 |
| Ti3–Pt4 | 2.902 | 2 | 0.224 | 1.25 | 1.65 |
| Ti2–Pt3 | 2.944 | 2 | 0.206 | 1.27 | 1.68 |
| Ti3–Pt1 | 2.967 | 2 | 0.199 | 1.28 | 1.69 |
| Ti1–Pt4 | 2.982 | 2 | 0.194 | 1.28 | 1.70 |
| Ti4–Pt4 | 2.995 | 2 | 0.193 | 1.29 | 1.71 |
| Ti3–Pt3 | 3.068 | 2 | 0.176 | 1.32 | 1.75 |
| Ti1–Pt1 | 3.083 | 2 | 0.173 | 1.33 | 1.76 |
| Lu4–Ir1 | 2.845 | 2 | 0.285 | 1.31 | 1.54 |
| Lu1–Ir1 | 2.857 | 2 | 0.276 | 1.31 | 1.54 |
| Lu2–Ir1 | 2.871 | 2 | 0.274 | 1.32 | 1.55 |
| Lu1–Ir1 | 2.917 | 2 | 0.246 | 1.34 | 1.58 |
| Lu1–Ir3 | 2.952 | 2 | 0.234 | 1.36 | 1.59 |
| Lu3–Ir3 | 2.987 | 2 | 0.223 | 1.37 | 1.61 |
| Lu1–Ir3 | 2.990 | 2 | 0.222 | 1.38 | 1.61 |
| Lu2–Ir3 | 2.996 | 2 | 0.216 | 1.38 | 1.62 |
| Lu3–Ir3 | 3.014 | 2 | 0.210 | 1.39 | 1.63 |
| Lu4–Ir3 | 3.026 | 2 | 0.212 | 1.39 | 1.63 |
| Lu2–Ir2 | 3.166 | 2 | 0.183 | 1.42 | 1.74 |
| Lu4–Ir5 | 3.182 | 2 | 0.177 | 1.43 | 1.75 |
| Lu3–Ir4 | 3.206 | 2 | 0.171 | 1.44 | 1.76 |
| Lu1–Ir2 | 3.237 | 2 | 0.167 | 1.46 | 1.78 |
| Ti2–Ti3 | 2.674 | 2 | 0.221 | 1.34 | 1.34 |
| Ti1–Ti4 | 2.698 | 2 | 0.213 | 1.35 | 1.35 |
| Lu4–Fe5 | 3.205 | 2 | 0.142 | 1.51 | 1.70 |
| Lu2–Fe2 | 3.219 | 2 | 0.147 | 1.51 | 1.71 |
| Lu2–Fe1 | 3.219 | 2 | 0.141 | 1.51 | 1.71 |
| Lu3–Fe4 | 3.228 | 2 | 0.139 | 1.52 | 1.71 |
| Lu4–Fe1 | 3.231 | 2 | 0.146 | 1.52 | 1.71 |
| Lu3–Fe5 | 3.257 | 2 | 0.137 | 1.53 | 1.73 |
| Lu1–Fe3 | 3.269 | 2 | 0.134 | 1.54 | 1.73 |
| Lu1–Fe4 | 3.276 | 2 | 0.133 | 1.54 | 1.74 |
| Lu4–Ti2 | 3.132 | 2 | 0.121 | 1.60 | 1.53 |
| Lu1–Ti4 | 3.143 | 2 | 0.121 | 1.60 | 1.54 |
| Lu2–Ti1 | 3.148 | 2 | 0.118 | 1.61 | 1.54 |
| Lu1–Ti2 | 3.154 | 2 | 0.121 | 1.61 | 1.55 |
| Lu4–Ti3 | 3.184 | 2 | 0.112 | 1.62 | 1.56 |
| Lu2–Ti3 | 3.188 | 2 | 0.109 | 1.63 | 1.56 |
| Lu3–Ti4 | 3.209 | 2 | 0.115 | 1.64 | 1.57 |
| Lu3–Ti1 | 3.219 | 2 | 0.106 | 1.64 | 1.58 |
| Lu2–Ti4 | 3.220 | 2 | 0.124 | 1.64 | 1.58 |
| Lu4–Ti1 | 3.242 | 2 | 0.119 | 1.65 | 1.59 |
| Lu3–Ti2 | 3.293 | 2 | 0.118 | 1.65 | 1.65 |
| Lu1–Ti3 | 3.314 | 2 | 0.111 | 1.66 | 1.66 |
| Lu1–Lu1 | 3.413 | 1 | 0.114 | 1.71 | 1.71 |
| Lu3–Lu4 | 3.473 | 2 | 0.101 | 1.74 | 1.74 |
| Lu2–Lu2 | 3.514 | 1 | 0.094 | 1.76 | 1.76 |
| Lu1–Lu4 | 3.531 | 2 | 0.112 | 1.77 | 1.77 |
| Lu2–Lu3 | 3.532 | 2 | 0.105 | 1.77 | 1.77 |
| Lu1–Lu2 | 3.600 | 2 | 0.112 | 1.80 | 1.80 |
| Lu3–Lu3 | 3.617 | 1 | 0.113 | 1.81 | 1.81 |
| Lu4–Lu4 | 3.639 | 1 | 0.104 | 1.82 | 1.82 |

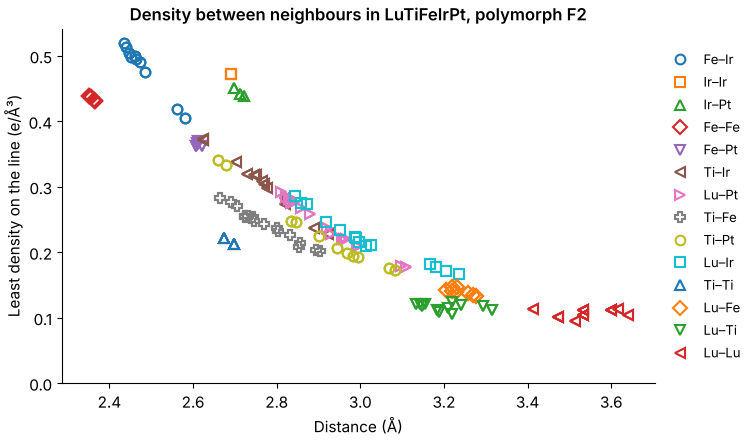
Ordering F2-1 (P-1). The least electron density on the straight line between each pair of neighbours, against their distance.

This is the density in e/Å³ along the densest contact of each pair of elements, against the share of the way from the first atom to the second.

| Share | Fe–Ir, 2.43 Å | Ir–Ir, 2.69 Å | Ir–Pt, 2.70 Å | Fe–Fe, 2.35 Å | Fe–Pt, 2.61 Å | Ti–Ir, 2.62 Å | Lu–Pt, 2.81 Å | Ti–Fe, 2.66 Å | Ti–Pt, 2.66 Å | Lu–Ir, 2.84 Å | Ti–Ti, 2.67 Å | Lu–Fe, 3.22 Å | Lu–Ti, 3.22 Å | Lu–Lu, 3.41 Å |
| --- | --- | --- | --- | --- | --- | --- | --- | --- | --- | --- | --- | --- | --- | --- |
| 0.15 | 18.8 | 23.9 | 23.7 | 20.2 | 16 | 9.2 | 22.2 | 9.02 | 8.99 | 21.1 | 9.23 | 12.9 | 12.8 | 10.4 |
| 0.20 | 8.48 | 9.23 | 9.12 | 9.68 | 6.43 | 5.3 | 7.47 | 5.05 | 5.07 | 7.16 | 5.14 | 4.59 | 4.54 | 3.61 |
| 0.25 | 3.45 | 4.11 | 4.02 | 4.07 | 2.41 | 2.5 | 3.24 | 2.3 | 2.34 | 3.08 | 2.33 | 1.76 | 1.73 | 1.29 |
| 0.30 | 1.51 | 1.91 | 1.83 | 1.79 | 1.01 | 1.15 | 1.42 | 1.02 | 1.05 | 1.34 | 1.02 | 0.687 | 0.664 | 0.477 |
| 0.35 | 0.817 | 1.01 | 0.957 | 0.918 | 0.543 | 0.595 | 0.663 | 0.512 | 0.542 | 0.628 | 0.493 | 0.305 | 0.288 | 0.211 |
| 0.40 | 0.579 | 0.653 | 0.612 | 0.587 | 0.396 | 0.408 | 0.377 | 0.336 | 0.371 | 0.359 | 0.301 | 0.18 | 0.165 | 0.138 |
| 0.45 | 0.52 | 0.511 | 0.48 | 0.466 | 0.37 | 0.372 | 0.294 | 0.286 | 0.341 | 0.287 | 0.236 | 0.149 | 0.131 | 0.118 |
| 0.50 | 0.557 | 0.472 | 0.451 | 0.439 | 0.406 | 0.412 | 0.313 | 0.286 | 0.379 | 0.305 | 0.221 | 0.15 | 0.124 | 0.114 |
| 0.55 | 0.687 | 0.506 | 0.499 | 0.476 | 0.508 | 0.522 | 0.4 | 0.314 | 0.483 | 0.385 | 0.237 | 0.165 | 0.127 | 0.118 |
| 0.60 | 0.975 | 0.642 | 0.66 | 0.609 | 0.733 | 0.752 | 0.581 | 0.382 | 0.702 | 0.548 | 0.302 | 0.192 | 0.142 | 0.138 |
| 0.65 | 1.61 | 0.989 | 1.05 | 0.956 | 1.22 | 1.24 | 0.954 | 0.552 | 1.16 | 0.888 | 0.494 | 0.246 | 0.191 | 0.211 |
| 0.70 | 3.05 | 1.87 | 2 | 1.85 | 2.35 | 2.33 | 1.79 | 1.01 | 2.22 | 1.66 | 1.02 | 0.386 | 0.356 | 0.477 |
| 0.75 | 6.17 | 4.06 | 4.29 | 4.17 | 4.96 | 4.83 | 3.79 | 2.33 | 4.67 | 3.53 | 2.34 | 0.846 | 0.922 | 1.29 |
| 0.80 | 12.8 | 9.18 | 9.55 | 9.83 | 10.7 | 10.3 | 8.47 | 6.14 | 10.1 | 7.94 | 5.16 | 2.52 | 2.63 | 3.61 |
| 0.85 | 36 | 23.9 | 23.6 | 20.5 | 26.6 | 26.5 | 20.5 | 15.6 | 24.9 | 19.6 | 9.27 | 8.52 | 6.58 | 10.4 |

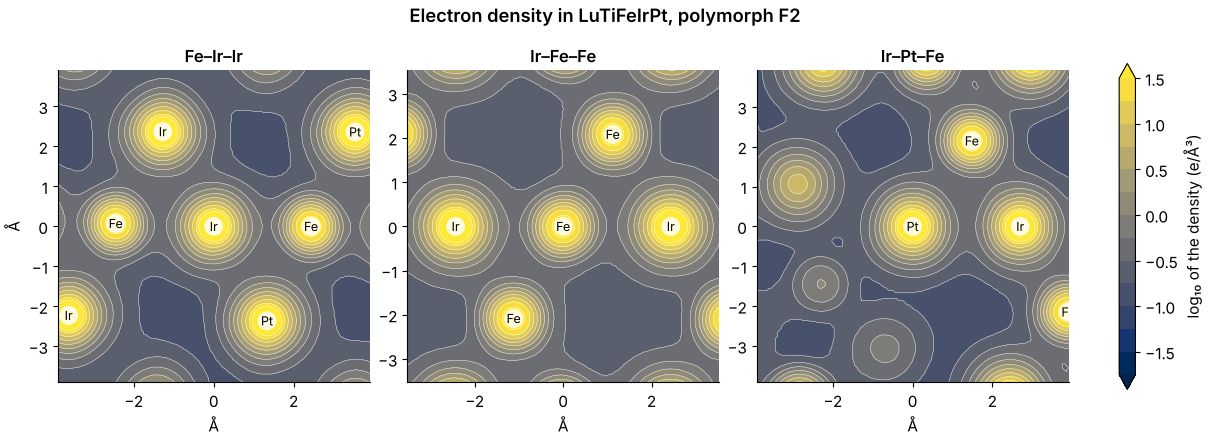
Ordering F2-1 (P-1). The density of all electrons in planes through Fe–Ir–Ir, Ir–Fe–Fe and Ir–Pt–Fe, with contours a quarter of a decade apart. Atoms within 0.35 Å of a plane are labelled.

The electron localisation function, ELF, is near 1 where electrons pair, 0.5 in a uniform gas, and near 0 between closed shells. It was found from the smooth valence orbitals, as the mean of the two spins', on a grid of 56×56×60 points, so it is only qualitative near a nucleus, and means nothing inside the cores. These are its values along the same lines.

| Share | Fe–Ir | Ir–Ir | Ir–Pt | Fe–Fe | Fe–Pt | Ti–Ir | Lu–Pt | Ti–Fe | Ti–Pt | Lu–Ir | Ti–Ti | Lu–Fe | Lu–Ti | Lu–Lu |
| --- | --- | --- | --- | --- | --- | --- | --- | --- | --- | --- | --- | --- | --- | --- |
| 0.25 | 0.47 | 0.57 | 0.57 | 0.51 | 0.38 | 0.70 | 0.61 | 0.69 | 0.69 | 0.60 | 0.71 | 0.54 | 0.52 | 0.45 |
| 0.30 | 0.29 | 0.40 | 0.38 | 0.34 | 0.20 | 0.44 | 0.47 | 0.41 | 0.42 | 0.45 | 0.44 | 0.33 | 0.30 | 0.21 |
| 0.35 | 0.20 | 0.30 | 0.27 | 0.22 | 0.13 | 0.22 | 0.27 | 0.19 | 0.21 | 0.26 | 0.19 | 0.14 | 0.12 | 0.08 |
| 0.40 | 0.22 | 0.29 | 0.26 | 0.20 | 0.17 | 0.17 | 0.14 | 0.14 | 0.16 | 0.14 | 0.11 | 0.08 | 0.06 | 0.06 |
| 0.45 | 0.30 | 0.34 | 0.30 | 0.25 | 0.27 | 0.25 | 0.14 | 0.21 | 0.24 | 0.15 | 0.11 | 0.12 | 0.08 | 0.10 |
| 0.50 | 0.35 | 0.38 | 0.34 | 0.28 | 0.34 | 0.35 | 0.26 | 0.30 | 0.34 | 0.27 | 0.12 | 0.21 | 0.13 | 0.14 |
| 0.55 | 0.34 | 0.34 | 0.33 | 0.26 | 0.34 | 0.39 | 0.37 | 0.31 | 0.38 | 0.37 | 0.11 | 0.24 | 0.12 | 0.10 |
| 0.60 | 0.35 | 0.28 | 0.31 | 0.23 | 0.34 | 0.40 | 0.41 | 0.24 | 0.37 | 0.40 | 0.11 | 0.21 | 0.08 | 0.06 |
| 0.65 | 0.41 | 0.29 | 0.34 | 0.25 | 0.38 | 0.44 | 0.42 | 0.20 | 0.40 | 0.42 | 0.19 | 0.14 | 0.06 | 0.08 |
| 0.70 | 0.53 | 0.39 | 0.42 | 0.36 | 0.47 | 0.53 | 0.47 | 0.24 | 0.48 | 0.48 | 0.45 | 0.12 | 0.12 | 0.21 |
| 0.75 | 0.67 | 0.57 | 0.56 | 0.52 | 0.59 | 0.65 | 0.56 | 0.40 | 0.59 | 0.59 | 0.72 | 0.18 | 0.43 | 0.45 |

| Pair | Mean ELF where the density is least |
| --- | --- |
| Fe–Ir | 0.30 |
| Ir–Ir | 0.38 |
| Ir–Pt | 0.34 |
| Fe–Fe | 0.28 |
| Fe–Pt | 0.24 |
| Ti–Ir | 0.22 |
| Lu–Pt | 0.14 |
| Ti–Fe | 0.24 |
| Ti–Pt | 0.16 |
| Lu–Ir | 0.15 |
| Ti–Ti | 0.12 |
| Lu–Fe | 0.14 |
| Lu–Ti | 0.11 |
| Lu–Lu | 0.15 |

Its maxima above 0.6 that lie over 0.45 Å from every nucleus mark bonding pairs, lone pairs, or the closed outer shell of an anion or a cation. One this close to a heavy atom can lie inside its core. In a void with almost no density the function is unreliable. This is the highest beside each site.

| Nearest site | ELF | Fractional position | Distance (Å) | Next nearest | Its distance (Å) |
| --- | --- | --- | --- | --- | --- |
| Ti3 | 0.84 | 0.286 0.107 0.200 | 0.51 | Fe3 | 2.38 |
| Ti1 | 0.84 | 0.661 0.857 0.300 | 0.50 | Pt2 | 2.46 |
| Ti2 | 0.84 | 0.107 0.304 0.200 | 0.52 | Pt1 | 2.39 |
| Ti4 | 0.83 | 0.196 0.393 0.800 | 0.46 | Ir3 | 2.45 |
| Lu4 | 0.70 | 0.589 0.196 0.600 | 0.47 | Pt2 | 2.50 |
| Lu3 | 0.70 | 0.911 0.304 0.400 | 0.45 | Ir3 | 2.57 |
| Lu2 | 0.69 | 0.589 0.196 0.033 | 0.47 | Pt2 | 2.50 |
| Lu1 | 0.69 | 0.946 0.250 0.917 | 0.52 | Pt4 | 2.74 |

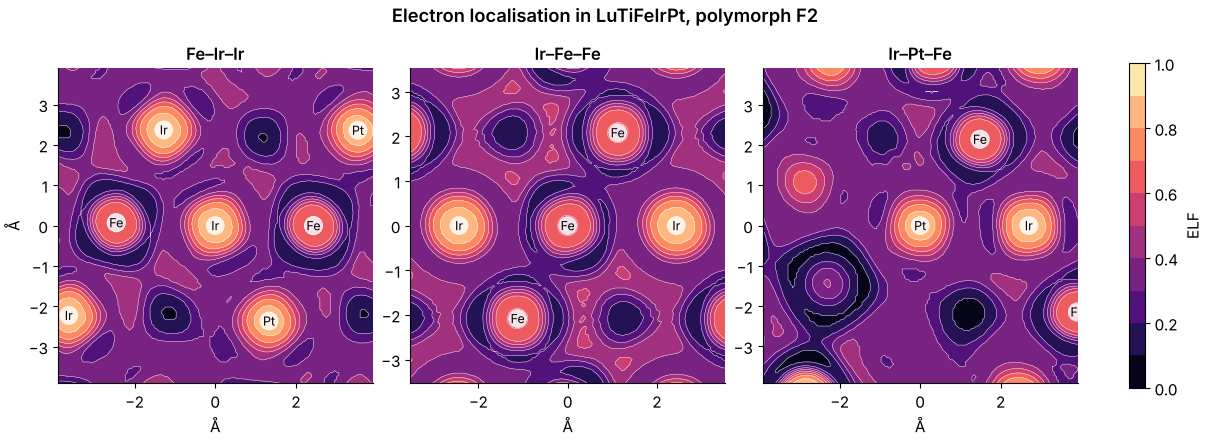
Ordering F2-1 (P-1). The electron localisation function of the valence electrons in planes through Fe–Ir–Ir, Ir–Fe–Fe and Ir–Pt–Fe. Atoms within 0.35 Å of a plane are labelled, and values inside their cores mean nothing. Any specks or ragged edges where the density is low are numerical noise.

VASP averages an electron's electrostatic energy in the smooth density over a small sphere round each nucleus. Between atoms of one element, a lower energy tends to bind the core electrons more tightly. It isn't a core level, which also feels exchange and correlation, and the true shape of the atom's own shells inside its sphere. So calculated core levels can split by more or less. These are VASP's values in eV, with the atoms in order of atomic number.

```
 average (electrostatic) potential at core
       1-101.5248       2-101.5507       3-101.4501       4-101.5537       5-101.5537
       6-101.4501       7-101.5507       8-101.5248       9 -88.1795      10 -88.1431
      11 -88.1159      12 -88.1501      13 -88.1501      14 -88.1386      15 -88.1386
      16 -88.1795      17 -34.6369      18 -34.8050      19 -34.7971      20 -34.7667
      21 -34.7667      22 -34.7971      23 -34.8050      24 -34.6369      25 -93.9705
      26 -94.4597      27 -93.9705      28 -94.4597      29 -94.0053      30 -94.4120
      31 -94.4601      32 -94.0053      33 -93.6927      34 -93.6927      35 -93.6834
      36 -93.7650      37 -93.6899      38 -93.6899      39 -93.6834      40 -93.7650
```

| Site | Energy at the core (eV) | Below the element's mean (eV) | Madelung potential of the Bader charges (V) |
| --- | --- | --- | --- |
| Lu1 | -34.637 | -0.11 | -14.08 |
| Lu2 | -34.805 | +0.05 | -13.78 |
| Lu3 | -34.797 | +0.05 | -14.06 |
| Lu4 | -34.767 | +0.02 | -13.90 |
| Ti1 | -101.525 | 0.00 | -11.30 |
| Ti2 | -101.551 | +0.03 | -11.63 |
| Ti3 | -101.450 | -0.07 | -11.20 |
| Ti4 | -101.554 | +0.03 | -11.58 |
| Fe1 | -88.180 | +0.03 | -1.38 |
| Fe2 | -88.143 | -0.01 | -1.13 |
| Fe3 | -88.116 | -0.03 | – |
| Fe4 | -88.150 | 0.00 | -1.68 |
| Fe5 | -88.139 | -0.01 | -1.47 |
| Ir1 | -93.971 | -0.25 | +12.84 |
| Ir2 | -94.460 | +0.24 | +11.31 |
| Ir3 | -94.005 | -0.21 | +14.45 |
| Ir4 | -94.412 | +0.19 | +10.94 |
| Ir5 | -94.460 | +0.24 | +11.46 |
| Pt1 | -93.693 | -0.02 | +12.26 |
| Pt2 | -93.683 | -0.02 | +14.35 |
| Pt3 | -93.765 | +0.06 | +12.60 |
| Pt4 | -93.690 | -0.02 | +12.10 |

The Madelung potentials are Ewald sums over point charges at the other nuclei. A higher one binds electrons more tightly, but it leaves out the atom's own charge and the shapes of its neighbours, so it need not follow small shifts. Their energy, E = ½ Σ qV, is -7.82 eV per atom with the Bader charges.

### Ordering F2-87 (C2)

The cell has 40 atoms, and these vectors in Å, which fix the axes x, y and z and all fractional coordinates: a₁ = (7.9683, -4.8870, 0.0000); a₂ = (7.9683, 4.8870, 0.0000); a₃ = (0.0572, 4.8870, 8.3268). The density is that of r²SCAN+rVV10 in VASP at 600 eV, on a 5×5×4 mesh of k-points, and is tabulated on a grid of 160×160×162 points. No Hubbard U is added. The spins are collinear, with opposed sublattices, as in the relaxation, which need not be the lowest order.

```
       N       E                     dE             d eps       ncg     rms          rms(c)
DAV:   1     0.302261785745E+05    0.30226E+05   -0.18765E+05127140   0.578E+03
DAV:   2     0.124695995690E+05   -0.17757E+05   -0.15996E+05100980   0.211E+03
DAV:   3     0.178209706716E+04   -0.10688E+05   -0.10237E+05125130   0.120E+03
DAV:   4    -0.950083238091E+03   -0.27322E+04   -0.25925E+04163605   0.787E+02
DAV:   5    -0.147133759127E+04   -0.52125E+03   -0.47442E+03162240   0.374E+02
DAV:   6    -0.161928455442E+04   -0.14795E+03   -0.13404E+03165240   0.192E+02    0.326E+02
DAV:   7    -0.129729884886E+04    0.32199E+03   -0.10791E+03165225   0.204E+02    0.233E+02
DAV:   8    -0.142947877666E+04   -0.13218E+03   -0.78513E+02157860   0.301E+02    0.188E+02
DAV:   9    -0.138275173442E+04    0.46727E+02   -0.62962E+02157890   0.165E+02    0.970E+01
DAV:  10    -0.138732529630E+04   -0.45736E+01   -0.17254E+02152190   0.144E+02    0.461E+01
DAV:  11    -0.139389933257E+04   -0.65740E+01   -0.13834E+02162675   0.102E+02    0.440E+01
DAV:  12    -0.139350488767E+04    0.39444E+00   -0.72159E+01161835   0.612E+01    0.312E+01
DAV:  13    -0.139452949586E+04   -0.10246E+01   -0.38758E+01156720   0.600E+01    0.238E+01
DAV:  14    -0.139539408954E+04   -0.86459E+00   -0.22102E+01164385   0.352E+01    0.169E+01
DAV:  15    -0.139695874810E+04   -0.15647E+01   -0.10727E+01155880   0.313E+01    0.158E+01
DAV:  16    -0.139771415782E+04   -0.75541E+00   -0.71056E+00160890   0.247E+01    0.101E+01
DAV:  17    -0.139866035723E+04   -0.94620E+00   -0.51046E+00162825   0.187E+01    0.810E+00
DAV:  18    -0.139915656497E+04   -0.49621E+00   -0.39920E+00162135   0.175E+01    0.462E+00
DAV:  19    -0.139939732236E+04   -0.24076E+00   -0.20669E+00159165   0.102E+01    0.341E+00
DAV:  20    -0.139952912215E+04   -0.13180E+00   -0.11788E+00164835   0.704E+00    0.318E+00
DAV:  21    -0.139963967188E+04   -0.11055E+00   -0.81082E-01159495   0.613E+00    0.232E+00
DAV:  22    -0.139970316884E+04   -0.63497E-01   -0.55725E-01161535   0.532E+00    0.142E+00
DAV:  23    -0.139973813818E+04   -0.34969E-01   -0.42225E-01160005   0.431E+00    0.104E+00
DAV:  24    -0.139975986164E+04   -0.21723E-01   -0.22432E-01151170   0.336E+00    0.994E-01
DAV:  25    -0.139977483314E+04   -0.14972E-01   -0.14150E-01163650   0.190E+00    0.681E-01
DAV:  26    -0.139978629562E+04   -0.11462E-01   -0.11191E-01164100   0.194E+00    0.416E-01
DAV:  27    -0.139979211263E+04   -0.58170E-02   -0.57570E-02157395   0.130E+00    0.247E-01
DAV:  28    -0.139979570961E+04   -0.35970E-02   -0.37891E-02161280   0.996E-01    0.189E-01
DAV:  29    -0.139979807189E+04   -0.23623E-02   -0.24268E-02153615   0.753E-01    0.138E-01
DAV:  30    -0.139979966856E+04   -0.15967E-02   -0.15807E-02139605   0.545E-01    0.120E-01
DAV:  31    -0.139980075169E+04   -0.10831E-02   -0.10631E-02142485   0.474E-01    0.861E-02
DAV:  32    -0.139980141380E+04   -0.66212E-03   -0.71251E-03146700   0.391E-01    0.567E-02
DAV:  33    -0.139980192202E+04   -0.50822E-03   -0.44249E-03122520   0.272E-01    0.476E-02
DAV:  34    -0.139980219544E+04   -0.27342E-03   -0.29581E-03115770   0.246E-01    0.339E-02
DAV:  35    -0.139980235590E+04   -0.16046E-03   -0.20097E-03127125   0.184E-01    0.256E-02
DAV:  36    -0.139980249190E+04   -0.13600E-03   -0.13129E-03112710   0.141E-01    0.185E-02
DAV:  37    -0.139980256262E+04   -0.70716E-04   -0.81595E-04104580   0.111E-01    0.127E-02
DAV:  38    -0.139980260295E+04   -0.40334E-04   -0.53282E-04 87975   0.831E-02    0.883E-03
DAV:  39    -0.139980263259E+04   -0.29640E-04   -0.34676E-04 77850   0.684E-02    0.596E-03
DAV:  40    -0.139980265868E+04   -0.26092E-04   -0.22121E-04 68355   0.582E-02    0.439E-03
DAV:  41    -0.139980266346E+04   -0.47718E-05   -0.14967E-04 65655   0.512E-02    0.352E-03
DAV:  42    -0.139980267555E+04   -0.12090E-04   -0.10150E-04 64440   0.448E-02    0.239E-03
DAV:  43    -0.139980268215E+04   -0.66016E-05   -0.68990E-05 64065   0.408E-02
   1 F= -.13998027E+04 E0= -.13997346E+04  d E =-.136218E+00  mag=    13.9098
```

This is critic2's table, with the atoms in order of atomic number. Volumes are in bohr³, each of 0.14818 Å³. The last column has the valence electrons in each basin, and the columns cp, ncp and mult, which label the sites, aren't used. Nor are Pop and Lap, the sums of the whole density and its Laplacian, which the cusps spoil.

```
* Integrated atomic properties
# Integrable properties 1 to 4
# Id   cp   ncp   Name  Z   mult     Volume            Pop             Lap          electrons
  1    1    1      Ti   22  --   6.96713270E+01  2.09262252E+01 -3.09349398E+01  1.06414634E+01
  2    2    2      Ti   22  --   6.90097012E+01  2.04383619E+01 -3.83542604E+00  1.06215165E+01
  3    3    2      Ti   22  --   6.90135810E+01  2.04385972E+01 -3.09336658E+00  1.06216348E+01
  4    4    3      Ti   22  --   6.99914393E+01  2.09871992E+01 -4.84142403E+00  1.06460737E+01
  5    5    4      Ti   22  --   6.91738562E+01  2.02483636E+01 -5.10111229E+00  1.06259817E+01
  6    6    1      Ti   22  --   6.96783091E+01  2.09260222E+01 -3.29137100E+01  1.06416524E+01
  7    7    3      Ti   22  --   6.99894934E+01  2.09866728E+01 -4.17929424E+00  1.06459984E+01
  8    8    4      Ti   22  --   6.91696233E+01  2.02443742E+01 -3.56082656E+00  1.06258653E+01
  9    9    5      Fe   26  --   8.19358817E+01  2.65644063E+01  7.16544933E+00  1.59968198E+01
  10   10   6      Fe   26  --   8.03723942E+01  2.52119419E+01  6.55588227E+01  1.59939377E+01
  11   11   7      Fe   26  --   8.13781269E+01  2.52569735E+01  5.73929169E+01  1.60083408E+01
  12   12   8      Fe   26  --   8.21569334E+01  2.55570720E+01  1.13978058E+01  1.60053730E+01
  13   13   9      Fe   26  --   8.16828693E+01  2.71993644E+01  1.07587796E+01  1.60050395E+01
  14   14   7      Fe   26  --   8.13528015E+01  2.53093486E+01  4.32367421E+01  1.60072116E+01
  15   15   6      Fe   26  --   8.03371344E+01  2.52043969E+01  1.96592271E+01  1.59923848E+01
  16   16   9      Fe   26  --   8.16804218E+01  2.71990899E+01 -3.09851749E+00  1.60048883E+01
  17   17   10     Lu   71  --   9.03281910E+01  6.73929993E+01 -5.30584520E-01  2.32856806E+01
  18   18   11     Lu   71  --   8.88637310E+01  6.70510553E+01  1.07744529E+01  2.33073387E+01
  19   19   12     Lu   71  --   8.90620698E+01  6.70124191E+01  4.16210997E+00  2.33043424E+01
  20   20   10     Lu   71  --   9.03276775E+01  6.74852188E+01  1.20530198E+01  2.32857212E+01
  21   21   11     Lu   71  --   8.88581351E+01  6.71475666E+01  1.69127518E+01  2.33071981E+01
  22   22   13     Lu   71  --   8.98714603E+01  6.73296662E+01  6.28568604E+00  2.33089349E+01
  23   23   13     Lu   71  --   8.98742235E+01  6.81577793E+01 -4.66887350E+00  2.33090176E+01
  24   24   12     Lu   71  --   8.90640910E+01  6.66590077E+01  3.54125535E+01  2.33043857E+01
  25   25   14     Ir   77  --   1.38481854E+02  7.81814184E+01 -5.19880044E+00  1.84993031E+01
  26   26   15     Ir   77  --   1.38182537E+02  7.51522741E+01 -4.74434511E+00  1.85146766E+01
  27   27   16     Ir   77  --   1.67022022E+02  7.60861343E+01  6.06628886E+00  1.86297425E+01
  28   28   17     Ir   77  --   1.54694941E+02  7.85896324E+01 -2.00888058E+01  1.85415709E+01
  29   29   16     Ir   77  --   1.67020323E+02  7.60703585E+01  5.52603607E+00  1.86296225E+01
  30   30   17     Ir   77  --   1.54705344E+02  7.58488170E+01  1.83431970E+00  1.85419432E+01
  31   31   14     Ir   77  --   1.38503912E+02  7.57619548E+01 -1.46074714E+01  1.85003897E+01
  32   32   15     Ir   77  --   1.38205576E+02  7.64935776E+01 -1.27993334E+01  1.85158066E+01
  33   33   18     Pt   78  --   1.52654040E+02  7.67435060E+01 -7.49756480E+00  1.94761973E+01
  34   34   19     Pt   78  --   1.54668746E+02  8.28764282E+01 -2.22762021E+01  1.94865425E+01
  35   35   20     Pt   78  --   1.52894503E+02  9.31709583E+01 -9.76657536E+01  1.94777277E+01
  36   36   18     Pt   78  --   1.52655413E+02  7.78424698E+01 -1.55232098E+01  1.94762228E+01
  37   37   19     Pt   78  --   1.54670927E+02  9.16666550E+01 -6.39870630E+01  1.94865054E+01
  38   38   21     Pt   78  --   1.68026304E+02  9.54738456E+01  5.49911384E+01  1.96360672E+01
  39   39   20     Pt   78  --   1.52901563E+02  7.96336047E+01 -1.87124854E+01  1.94778874E+01
  40   40   22     Pt   78  --   1.68268935E+02  8.17371950E+01  1.06710096E+01  1.96129946E+01
------------------------------------------------------------------------------------------------
  Sum                            4.37640041E+03  2.20226295E+03 -1.03096198E-10  7.04000001E+02
```

critic2 took 9.1 s, reading the grids included, with 16 threads (AMD EPYC).

The basins hold 704.000 of the cell's 704 valence electrons, and fill 648.52 of its 648.52 Å³. An atom's charge is the valence count that the calculation gives it, less the electrons N in its basin. Its radius is that of a sphere of the basin's volume.

The moments are sums of VASP's spin density in soft-edged spheres round the atoms, as large as can be without overlapping (radii Fe 1.07 Å, Ir 1.11 Å, Ti 1.19 Å). They miss the spin between the spheres, so they can lie below VASP's projected moments.

| Site | Atoms | Fractional position | Valence | N | Charge (e) | Volume (Å³) | Radius (Å) | Moment in a sphere (μB) |
| --- | --- | --- | --- | --- | --- | --- | --- | --- |
| Lu1 | 2 | 0.480 0.658 0.830 | 25 | 23.286 | +1.714 | 13.39 | 1.47 | -0.04, -0.04 |
| Lu2 | 2 | 0.023 0.841 0.669 | 25 | 23.307 | +1.693 | 13.17 | 1.46 | -0.04, -0.04 |
| Lu3 | 2 | 0.990 0.145 0.331 | 25 | 23.304 | +1.696 | 13.20 | 1.47 | -0.04, -0.04 |
| Lu4 | 2 | 0.012 0.853 0.167 | 25 | 23.309 | +1.691 | 13.32 | 1.47 | -0.04, -0.04 |
| Ti1 | 2 | 0.083 0.586 0.000 | 12 | 10.642 | +1.358 | 10.32 | 1.35 | -0.55, -0.55 |
| Ti2 | 2 | 0.410 0.918 0.492 | 12 | 10.622 | +1.378 | 10.23 | 1.35 | -0.50, -0.50 |
| Ti3 | 2 | 0.923 0.412 0.001 | 12 | 10.646 | +1.354 | 10.37 | 1.35 | -0.64, -0.64 |
| Ti4 | 2 | 0.086 0.583 0.502 | 12 | 10.626 | +1.374 | 10.25 | 1.35 | -0.54, -0.54 |
| Fe1 | 1 | 0.739 0.761 0.500 | 16 | 15.997 | +0.003 | 12.14 | 1.43 | +2.50 |
| Fe2 | 2 | 0.750 0.747 0.750 | 16 | 15.993 | +0.007 | 11.91 | 1.42 | +2.45, +2.45 |
| Fe3 | 2 | 0.251 0.247 0.750 | 16 | 16.008 | -0.008 | 12.06 | 1.42 | +2.47, +2.47 |
| Fe4 | 1 | 0.241 0.259 0.500 | 16 | 16.005 | -0.005 | 12.17 | 1.43 | +2.49 |
| Fe5 | 2 | 0.761 0.737 0.000 | 16 | 16.005 | -0.005 | 12.10 | 1.42 | +2.46, +2.46 |
| Ir1 | 2 | 0.001 0.498 0.749 | 17 | 18.500 | -1.500 | 20.52 | 1.70 | +0.30, +0.30 |
| Ir2 | 2 | 0.499 0.997 0.749 | 17 | 18.515 | -1.515 | 20.48 | 1.70 | +0.29, +0.29 |
| Ir3 | 2 | 0.258 0.742 0.498 | 17 | 18.630 | -1.630 | 24.75 | 1.81 | +0.03, +0.03 |
| Ir4 | 2 | 0.818 0.955 0.835 | 17 | 18.542 | -1.542 | 22.92 | 1.76 | +0.07, +0.07 |
| Pt1 | 2 | 0.178 0.039 0.658 | 18 | 19.476 | -1.476 | 22.62 | 1.75 | +0.03, +0.04 |
| Pt2 | 2 | 0.321 0.461 0.834 | 18 | 19.486 | -1.486 | 22.92 | 1.76 | +0.01, +0.01 |
| Pt3 | 2 | 0.680 0.538 0.660 | 18 | 19.478 | -1.478 | 22.66 | 1.76 | +0.03, +0.03 |
| Pt4 | 1 | 0.236 0.763 0.000 | 18 | 19.636 | -1.636 | 24.90 | 1.81 | +0.03 |
| Pt5 | 1 | 0.742 0.258 0.000 | 18 | 19.613 | -1.613 | 24.93 | 1.81 | +0.01 |

For an error bar the charges were found again in r²SCAN with lighter settings: 500 eV, a 3×3×3 mesh, a grid of 144×144×144 points and no rVV10.

```
* Integrated atomic properties
# Integrable properties 1 to 4
# Id   cp   ncp   Name  Z   mult     Volume            Pop             Lap          electrons
  1    1    1      Ti   22  --   6.93969232E+01  2.14540275E+01  3.46245483E+02  1.06300841E+01
  2    2    2      Ti   22  --   6.87265361E+01  2.08285139E+01  4.85907787E+00  1.06106984E+01
  3    3    2      Ti   22  --   6.87272416E+01  2.08285303E+01  2.87242378E+00  1.06107145E+01
  4    4    3      Ti   22  --   6.97076000E+01  2.04898686E+01  4.20804131E+00  1.06345579E+01
  5    5    4      Ti   22  --   6.88779325E+01  2.01456575E+01  9.64937764E+00  1.06146212E+01
  6    6    1      Ti   22  --   6.93956031E+01  2.14540094E+01  3.44819241E+02  1.06300661E+01
  7    7    3      Ti   22  --   6.97066860E+01  2.04898499E+01  6.36273129E-02  1.06345387E+01
  8    8    4      Ti   22  --   6.88779109E+01  2.01456543E+01  1.11643764E+01  1.06146180E+01
  9    9    5      Fe   26  --   8.16739304E+01  2.54308044E+01  2.50490814E+01  1.59832526E+01
  10   10   6      Fe   26  --   8.01578892E+01  2.55405868E+01 -2.25227510E+00  1.59824509E+01
  11   11   7      Fe   26  --   8.12081446E+01  2.60835710E+01  8.82578418E+00  1.59991713E+01
  12   12   8      Fe   26  --   8.19297758E+01  2.61701754E+01  1.02799309E+01  1.59941106E+01
  13   13   9      Fe   26  --   8.14519303E+01  2.59004031E+01  2.71525630E+01  1.59938122E+01
  14   14   7      Fe   26  --   8.12122461E+01  2.60837188E+01  9.62042182E+00  1.59993191E+01
  15   15   6      Fe   26  --   8.01651318E+01  2.55408222E+01 -1.75362281E+00  1.59826883E+01
  16   16   9      Fe   26  --   8.14512362E+01  2.59003718E+01  1.60883486E+01  1.59937804E+01
  17   17   10     Lu   71  --   9.03215079E+01  6.66650085E+01 -1.88907638E+01  2.32841296E+01
  18   18   11     Lu   71  --   8.88571239E+01  6.68109621E+01 -3.04390705E+01  2.33067467E+01
  19   19   12     Lu   71  --   8.90650745E+01  6.60593239E+01  6.69754369E+00  2.33037123E+01
  20   20   10     Lu   71  --   9.03219192E+01  6.66650160E+01 -3.34833690E+00  2.32841370E+01
  21   21   11     Lu   71  --   8.88572010E+01  6.68109632E+01 -2.93457366E+01  2.33067478E+01
  22   22   13     Lu   71  --   8.98784527E+01  6.77649329E+01 -2.08680314E+01  2.33086383E+01
  23   23   13     Lu   71  --   8.98779348E+01  6.77649234E+01 -2.29727852E-01  2.33086288E+01
  24   24   12     Lu   71  --   8.90649371E+01  6.60593212E+01 -2.14467541E+00  2.33037096E+01
  25   25   14     Ir   77  --   1.39150877E+02  7.89694377E+01  4.46588705E+01  1.85293097E+01
  26   26   15     Ir   77  --   1.38841855E+02  7.63923700E+01  1.92993948E+01  1.85440232E+01
  27   27   16     Ir   77  --   1.67106240E+02  7.72621585E+01 -1.62076460E+01  1.86336563E+01
  28   28   17     Ir   77  --   1.54884212E+02  7.48161373E+01 -1.90450780E+01  1.85505804E+01
  29   29   16     Ir   77  --   1.67106344E+02  7.72621603E+01 -1.13993230E+01  1.86336580E+01
  30   30   17     Ir   77  --   1.54885828E+02  7.48161774E+01 -1.63186072E+01  1.85506202E+01
  31   31   14     Ir   77  --   1.39138295E+02  7.89689998E+01  1.04353126E+01  1.85288732E+01
  32   32   15     Ir   77  --   1.38829452E+02  7.63919557E+01 -5.98666681E+00  1.85436105E+01
  33   33   18     Pt   78  --   1.52767100E+02  7.57781041E+01 -7.71714684E+00  1.94819773E+01
  34   34   19     Pt   78  --   1.54772398E+02  7.69899328E+01  1.51909051E+02  1.94909398E+01
  35   35   20     Pt   78  --   1.53022264E+02  7.77727134E+01 -1.76832132E+01  1.94842715E+01
  36   36   18     Pt   78  --   1.52767931E+02  7.57781278E+01 -3.59882365E+00  1.94820008E+01
  37   37   19     Pt   78  --   1.54773268E+02  7.69899587E+01  5.71574455E-01  1.94909655E+01
  38   38   21     Pt   78  --   1.68091461E+02  2.89513628E+02 -8.04874032E+02  1.96394104E+01
  39   39   20     Pt   78  --   1.53024743E+02  7.77727763E+01 -1.67212574E+01  1.94843344E+01
  40   40   22     Pt   78  --   1.68327276E+02  1.16133312E+02 -2.56454912E+01  1.96168329E+01
------------------------------------------------------------------------------------------------
  Sum                            4.37640041E+03  2.38869497E+03 -2.19209539E-10  7.03999998E+02
```

critic2 took 7.8 s, reading the grids included, with 16 threads (AMD EPYC).

The error bar is the size of the change in each element's mean. It covers the settings, but neither the functional nor the choice of how to divide space.

| Element | First run (e) | Lighter settings (e) | ± |
| --- | --- | --- | --- |
| Lu | +1.698 | +1.699 | 0.001 |
| Ti | +1.366 | +1.378 | 0.011 |
| Fe | -0.002 | +0.009 | 0.011 |
| Ir | -1.547 | -1.564 | 0.018 |
| Pt | -1.516 | -1.521 | 0.005 |

Hirshfeld's rule divides space otherwise. It shares the density at each point among the atoms in proportion to their free, neutral densities, and usually gives smaller charges. Here it was applied to the smooth valence density of the first run.

```
* Integrated atomic properties
# Integrable properties 1 to 4
# Id   cp   ncp   Name  Z   mult     Volume            Pop             Lap          electrons
  1    1    1      Ti   22  --   1.01575954E+02  2.22109361E+01  2.06105554E+00  1.19217366E+01
  2    2    2      Ti   22  --   1.00144463E+02  2.17204576E+01  1.97747950E+00  1.18979650E+01
  3    3    2      Ti   22  --   1.00144463E+02  2.17205592E+01  1.96267830E+00  1.18979494E+01
  4    4    3      Ti   22  --   1.01940025E+02  2.22693490E+01  2.05299871E+00  1.19239338E+01
  5    5    4      Ti   22  --   1.00797178E+02  2.15407544E+01  2.03474861E+00  1.19126999E+01
  6    6    1      Ti   22  --   1.01575954E+02  2.22105526E+01  2.05148004E+00  1.19217457E+01
  7    7    3      Ti   22  --   1.01940025E+02  2.22688808E+01  2.01004621E+00  1.19239163E+01
  8    8    4      Ti   22  --   1.00797178E+02  2.15368820E+01  2.06543102E+00  1.19127021E+01
  9    9    5      Fe   26  --   8.27072597E+01  2.66781332E+01  7.47604690E-02  1.60842812E+01
  10   10   6      Fe   26  --   8.11014568E+01  2.53191817E+01 -2.85480788E-02  1.60726398E+01
  11   11   7      Fe   26  --   8.20781114E+01  2.53667062E+01  1.16676459E-02  1.60907705E+01
  12   12   8      Fe   26  --   8.27296626E+01  2.56637918E+01  2.25031173E-02  1.60855216E+01
  13   13   9      Fe   26  --   8.22014619E+01  2.72929008E+01 -2.44106402E-02  1.60713740E+01
  14   14   7      Fe   26  --   8.20781115E+01  2.54201946E+01  2.37318437E-02  1.60907513E+01
  15   15   6      Fe   26  --   8.11014568E+01  2.53130957E+01 -6.22184132E-02  1.60725466E+01
  16   16   9      Fe   26  --   8.22014619E+01  2.72927301E+01 -3.46367437E-02  1.60713265E+01
  17   17   10     Lu   71  --   1.36961069E+02  6.89765146E+01  2.36130214E+00  2.48103615E+01
  18   18   11     Lu   71  --   1.33050997E+02  6.86046763E+01  2.17915757E+00  2.47964008E+01
  19   19   12     Lu   71  --   1.33365747E+02  6.85665835E+01  2.18203751E+00  2.47948489E+01
  20   20   10     Lu   71  --   1.36961069E+02  6.90687451E+01  2.33730969E+00  2.48104117E+01
  21   21   11     Lu   71  --   1.33050996E+02  6.87013368E+01  2.22022332E+00  2.47964082E+01
  22   22   13     Lu   71  --   1.34158731E+02  6.88685756E+01  2.13117534E+00  2.47854075E+01
  23   23   13     Lu   71  --   1.34158731E+02  6.96966127E+01  2.14430496E+00  2.47854021E+01
  24   24   12     Lu   71  --   1.33365747E+02  6.82131091E+01  2.21189020E+00  2.47948347E+01
  25   25   14     Ir   77  --   1.07867804E+02  7.68086823E+01 -1.48902747E+00  1.71789857E+01
  26   26   15     Ir   77  --   1.07092511E+02  7.37485282E+01 -1.47121277E+00  1.71639874E+01
  27   27   16     Ir   77  --   1.27568612E+02  7.46793218E+01 -1.69362438E+00  1.72695935E+01
  28   28   17     Ir   77  --   1.18711422E+02  7.72085801E+01 -1.76015404E+00  1.72133845E+01
  29   29   16     Ir   77  --   1.27568612E+02  7.46636261E+01 -1.70160852E+00  1.72695571E+01
  30   30   17     Ir   77  --   1.18711422E+02  7.44674266E+01 -1.68658574E+00  1.72134176E+01
  31   31   14     Ir   77  --   1.07867804E+02  7.43881947E+01 -1.40797124E+00  1.71790485E+01
  32   32   15     Ir   77  --   1.07092511E+02  7.50887875E+01 -1.52031783E+00  1.71640746E+01
  33   33   18     Pt   78  --   1.11673411E+02  7.52052241E+01 -2.51624056E+00  1.79830948E+01
  34   34   19     Pt   78  --   1.12903904E+02  8.13406770E+01 -2.61550232E+00  1.79949245E+01
  35   35   20     Pt   78  --   1.11787166E+02  9.16302974E+01 -2.84915158E+00  1.79824005E+01
  36   36   18     Pt   78  --   1.11673411E+02  7.63041835E+01 -2.53796983E+00  1.79831127E+01
  37   37   19     Pt   78  --   1.12903904E+02  9.01309067E+01 -2.78861867E+00  1.79948920E+01
  38   38   21     Pt   78  --   1.20125247E+02  9.38453519E+01 -2.81677620E+00  1.80472244E+01
  39   39   20     Pt   78  --   1.11787166E+02  7.80927787E+01 -2.58245143E+00  1.79823967E+01
  40   40   22     Pt   78  --   1.20878198E+02  8.01391254E+01 -2.52895528E+00  1.80539705E+01
------------------------------------------------------------------------------------------------
  Sum                            4.37640041E+03  2.20226295E+03 -4.81883689E-09  7.04000001E+02
```

critic2 took 23.5 s, reading the grids included, with 16 threads (AMD EPYC).

| Element | Valence | Mean N | Hirshfeld charge (e) | Bader charge (e) |
| --- | --- | --- | --- | --- |
| Lu | 25 | 24.797 | +0.203 | +1.698 |
| Ti | 12 | 11.914 | +0.086 | +1.366 |
| Fe | 16 | 16.080 | -0.080 | -0.002 |
| Ir | 17 | 17.207 | -0.207 | -1.547 |
| Pt | 18 | 18.003 | -0.003 | -1.516 |

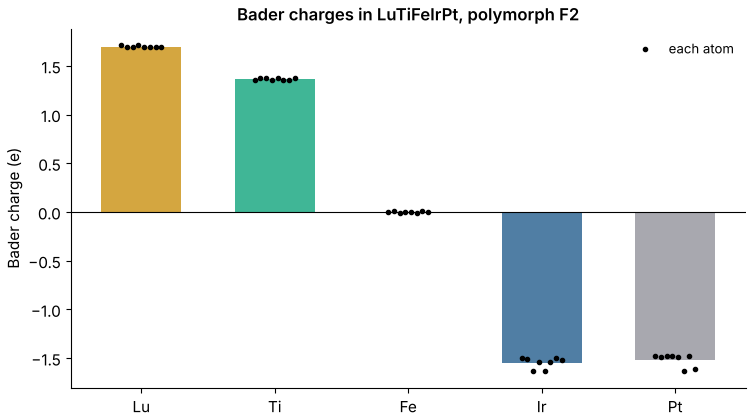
Ordering F2-87 (C2). The Bader charge of each atom (dots) and each element's mean (bars).

Neighbours are pairs with no third atom in the sphere that they span, and within 1.2 times either atom's nearest distance, with each distance scaled by the two covalent radii. A contact with under a fifth of the density of the densest one between the same elements is left out, as is one whose line dips twice. Along each pair's straight line the density of all electrons was interpolated, and its least value found. That lies close to the bond critical point of an unbent bond. It is low where closed shells touch, and higher where electrons are shared. Its place divides the distance into two radii.

| Pair | Distance (Å) | In the cell | Least density (e/Å³) | First radius (Å) | Second radius (Å) |
| --- | --- | --- | --- | --- | --- |
| Fe3–Ir1 | 2.440 | 2 | 0.512 | 1.10 | 1.34 |
| Fe2–Ir2 | 2.441 | 2 | 0.508 | 1.10 | 1.34 |
| Fe3–Ir2 | 2.444 | 2 | 0.508 | 1.10 | 1.34 |
| Fe2–Ir1 | 2.449 | 2 | 0.504 | 1.10 | 1.35 |
| Fe4–Ir2 | 2.463 | 2 | 0.497 | 1.11 | 1.35 |
| Fe5–Ir1 | 2.469 | 2 | 0.493 | 1.11 | 1.36 |
| Fe1–Ir1 | 2.472 | 2 | 0.489 | 1.11 | 1.36 |
| Fe5–Ir2 | 2.474 | 2 | 0.485 | 1.11 | 1.36 |
| Fe2–Ir4 | 2.567 | 2 | 0.409 | 1.16 | 1.41 |
| Fe5–Ir4 | 2.581 | 2 | 0.409 | 1.16 | 1.42 |
| Ir2–Ir4 | 2.689 | 2 | 0.474 | 1.34 | 1.34 |
| Ir2–Pt1 | 2.705 | 2 | 0.446 | 1.33 | 1.38 |
| Ir1–Pt2 | 2.711 | 2 | 0.443 | 1.33 | 1.38 |
| Ir1–Pt3 | 2.712 | 2 | 0.444 | 1.33 | 1.38 |
| Fe1–Fe2 | 2.356 | 2 | 0.440 | 1.18 | 1.18 |
| Fe3–Fe5 | 2.363 | 2 | 0.432 | 1.18 | 1.18 |
| Fe3–Fe4 | 2.363 | 2 | 0.434 | 1.18 | 1.18 |
| Fe2–Fe5 | 2.366 | 2 | 0.424 | 1.18 | 1.18 |
| Fe1–Pt3 | 2.601 | 2 | 0.370 | 1.14 | 1.46 |
| Fe2–Pt3 | 2.602 | 2 | 0.373 | 1.14 | 1.46 |
| Fe4–Pt1 | 2.605 | 2 | 0.367 | 1.15 | 1.46 |
| Fe3–Pt1 | 2.615 | 2 | 0.363 | 1.15 | 1.46 |
| Fe5–Pt2 | 2.616 | 2 | 0.368 | 1.15 | 1.46 |
| Fe3–Pt2 | 2.621 | 2 | 0.356 | 1.15 | 1.47 |
| Ti2–Ir3 | 2.625 | 2 | 0.370 | 1.16 | 1.47 |
| Ti4–Ir3 | 2.633 | 2 | 0.367 | 1.16 | 1.47 |
| Ti2–Ir2 | 2.719 | 2 | 0.325 | 1.20 | 1.52 |
| Ti3–Ir1 | 2.733 | 2 | 0.324 | 1.20 | 1.53 |
| Ti4–Ir1 | 2.734 | 2 | 0.321 | 1.20 | 1.53 |
| Ti3–Ir2 | 2.756 | 2 | 0.311 | 1.21 | 1.54 |
| Ti1–Ir2 | 2.760 | 2 | 0.308 | 1.21 | 1.55 |
| Ti4–Ir1 | 2.773 | 2 | 0.304 | 1.22 | 1.55 |
| Ti1–Ir1 | 2.789 | 2 | 0.299 | 1.23 | 1.56 |
| Ti1–Ir4 | 2.798 | 2 | 0.282 | 1.23 | 1.57 |
| Ti2–Ir2 | 2.800 | 2 | 0.290 | 1.23 | 1.57 |
| Ti2–Ir4 | 2.849 | 2 | 0.253 | 1.23 | 1.62 |
| Ti3–Ir4 | 3.005 | 2 | 0.203 | 1.29 | 1.71 |
| Lu3–Pt1 | 2.812 | 2 | 0.289 | 1.29 | 1.52 |
| Lu2–Pt1 | 2.817 | 2 | 0.288 | 1.30 | 1.52 |
| Lu2–Pt3 | 2.819 | 2 | 0.286 | 1.30 | 1.52 |
| Lu3–Pt3 | 2.822 | 2 | 0.285 | 1.30 | 1.52 |
| Lu3–Pt2 | 2.833 | 2 | 0.280 | 1.30 | 1.53 |
| Lu1–Pt2 | 2.843 | 2 | 0.276 | 1.31 | 1.54 |
| Lu1–Pt3 | 2.855 | 2 | 0.270 | 1.31 | 1.54 |
| Lu4–Pt1 | 2.868 | 2 | 0.263 | 1.32 | 1.55 |
| Lu1–Pt2 | 2.878 | 2 | 0.258 | 1.32 | 1.55 |
| Lu2–Pt2 | 2.931 | 2 | 0.231 | 1.35 | 1.58 |
| Lu4–Pt4 | 2.939 | 2 | 0.226 | 1.35 | 1.59 |
| Lu4–Pt3 | 2.945 | 2 | 0.226 | 1.35 | 1.59 |
| Lu1–Pt1 | 2.951 | 2 | 0.224 | 1.36 | 1.59 |
| Lu3–Pt5 | 2.970 | 2 | 0.216 | 1.37 | 1.60 |
| Lu2–Pt4 | 2.977 | 2 | 0.216 | 1.37 | 1.61 |
| Lu1–Pt5 | 2.994 | 2 | 0.205 | 1.38 | 1.62 |
| Lu4–Pt5 | 3.034 | 2 | 0.197 | 1.40 | 1.64 |
| Lu1–Pt4 | 3.103 | 2 | 0.179 | 1.40 | 1.71 |
| Ti1–Fe5 | 2.684 | 2 | 0.273 | 1.26 | 1.42 |
| Ti4–Fe4 | 2.708 | 2 | 0.269 | 1.27 | 1.44 |
| Ti2–Fe1 | 2.709 | 2 | 0.271 | 1.27 | 1.44 |
| Ti3–Fe5 | 2.709 | 2 | 0.267 | 1.27 | 1.44 |
| Ti1–Fe3 | 2.735 | 2 | 0.255 | 1.29 | 1.45 |
| Ti2–Fe2 | 2.735 | 2 | 0.246 | 1.29 | 1.45 |
| Ti3–Fe2 | 2.746 | 2 | 0.250 | 1.29 | 1.46 |
| Ti4–Fe3 | 2.758 | 2 | 0.245 | 1.30 | 1.46 |
| Ti1–Fe2 | 2.769 | 2 | 0.240 | 1.30 | 1.47 |
| Ti3–Fe3 | 2.772 | 2 | 0.247 | 1.30 | 1.47 |
| Ti4–Fe3 | 2.785 | 2 | 0.237 | 1.31 | 1.48 |
| Ti2–Fe2 | 2.822 | 2 | 0.227 | 1.33 | 1.50 |
| Ti3–Fe5 | 2.836 | 2 | 0.212 | 1.32 | 1.52 |
| Ti2–Fe4 | 2.879 | 2 | 0.209 | 1.35 | 1.53 |
| Ti4–Fe1 | 2.888 | 2 | 0.206 | 1.33 | 1.56 |
| Ti1–Fe5 | 2.893 | 2 | 0.204 | 1.36 | 1.53 |
| Ti1–Pt4 | 2.645 | 2 | 0.350 | 1.19 | 1.45 |
| Ti3–Pt5 | 2.678 | 2 | 0.332 | 1.18 | 1.50 |
| Ti4–Pt1 | 2.841 | 2 | 0.246 | 1.22 | 1.62 |
| Ti2–Pt3 | 2.876 | 2 | 0.234 | 1.24 | 1.64 |
| Ti3–Pt2 | 2.892 | 2 | 0.228 | 1.24 | 1.65 |
| Ti4–Pt2 | 2.911 | 2 | 0.215 | 1.25 | 1.66 |
| Ti1–Pt1 | 2.997 | 2 | 0.192 | 1.29 | 1.71 |
| Ti3–Pt3 | 3.000 | 2 | 0.190 | 1.29 | 1.71 |
| Ti4–Pt3 | 3.004 | 2 | 0.190 | 1.29 | 1.71 |
| Ti2–Pt1 | 3.027 | 2 | 0.186 | 1.30 | 1.73 |
| Ti1–Pt2 | 3.058 | 2 | 0.178 | 1.31 | 1.74 |
| Lu2–Ir4 | 2.833 | 2 | 0.292 | 1.30 | 1.53 |
| Lu4–Ir4 | 2.876 | 2 | 0.268 | 1.32 | 1.55 |
| Lu4–Ir4 | 2.888 | 2 | 0.263 | 1.33 | 1.56 |
| Lu3–Ir4 | 2.954 | 2 | 0.231 | 1.36 | 1.60 |
| Lu4–Ir3 | 2.964 | 2 | 0.230 | 1.36 | 1.60 |
| Lu1–Ir3 | 2.987 | 2 | 0.223 | 1.37 | 1.61 |
| Lu2–Ir3 | 2.989 | 2 | 0.218 | 1.37 | 1.61 |
| Lu3–Ir3 | 3.009 | 2 | 0.211 | 1.38 | 1.62 |
| Lu3–Ir3 | 3.022 | 2 | 0.212 | 1.39 | 1.63 |
| Lu2–Ir3 | 3.044 | 2 | 0.206 | 1.40 | 1.64 |
| Lu1–Ir2 | 3.151 | 2 | 0.186 | 1.42 | 1.73 |
| Lu4–Ir1 | 3.197 | 2 | 0.173 | 1.44 | 1.76 |
| Lu2–Ir1 | 3.203 | 2 | 0.172 | 1.44 | 1.76 |
| Lu3–Ir2 | 3.227 | 2 | 0.169 | 1.45 | 1.77 |
| Ti1–Ti3 | 2.651 | 2 | 0.229 | 1.33 | 1.33 |
| Ti4–Ti4 | 2.701 | 1 | 0.210 | 1.35 | 1.35 |
| Ti2–Ti2 | 2.730 | 1 | 0.204 | 1.36 | 1.36 |
| Lu1–Fe2 | 3.194 | 2 | 0.145 | 1.50 | 1.69 |
| Lu1–Fe5 | 3.214 | 2 | 0.141 | 1.51 | 1.70 |
| Lu4–Fe3 | 3.231 | 2 | 0.139 | 1.52 | 1.71 |
| Lu2–Fe1 | 3.236 | 2 | 0.138 | 1.52 | 1.72 |
| Lu3–Fe4 | 3.241 | 2 | 0.138 | 1.52 | 1.72 |
| Lu4–Fe5 | 3.249 | 2 | 0.142 | 1.53 | 1.72 |
| Lu3–Fe3 | 3.257 | 2 | 0.137 | 1.53 | 1.73 |
| Lu2–Fe2 | 3.259 | 2 | 0.143 | 1.53 | 1.73 |
| Lu3–Ti2 | 3.136 | 2 | 0.121 | 1.60 | 1.54 |
| Lu2–Ti1 | 3.158 | 2 | 0.118 | 1.61 | 1.55 |
| Lu2–Ti4 | 3.170 | 2 | 0.115 | 1.62 | 1.55 |
| Lu3–Ti3 | 3.171 | 2 | 0.113 | 1.62 | 1.55 |
| Lu4–Ti3 | 3.172 | 2 | 0.112 | 1.62 | 1.55 |
| Lu4–Ti4 | 3.186 | 2 | 0.117 | 1.62 | 1.56 |
| Lu1–Ti2 | 3.192 | 2 | 0.117 | 1.63 | 1.56 |
| Lu1–Ti1 | 3.204 | 2 | 0.108 | 1.63 | 1.57 |
| Lu2–Ti2 | 3.234 | 2 | 0.123 | 1.65 | 1.58 |
| Lu4–Ti1 | 3.252 | 2 | 0.119 | 1.66 | 1.59 |
| Lu3–Ti4 | 3.266 | 2 | 0.118 | 1.63 | 1.63 |
| Lu1–Ti3 | 3.307 | 2 | 0.112 | 1.65 | 1.65 |
| Lu3–Lu4 | 3.458 | 2 | 0.105 | 1.73 | 1.73 |
| Lu1–Lu2 | 3.479 | 2 | 0.101 | 1.74 | 1.74 |
| Lu4–Lu4 | 3.511 | 1 | 0.108 | 1.76 | 1.76 |
| Lu2–Lu3 | 3.535 | 2 | 0.111 | 1.77 | 1.77 |
| Lu1–Lu1 | 3.571 | 1 | 0.101 | 1.79 | 1.79 |
| Lu2–Lu4 | 3.615 | 2 | 0.111 | 1.81 | 1.81 |
| Lu1–Lu3 | 3.618 | 2 | 0.108 | 1.81 | 1.81 |

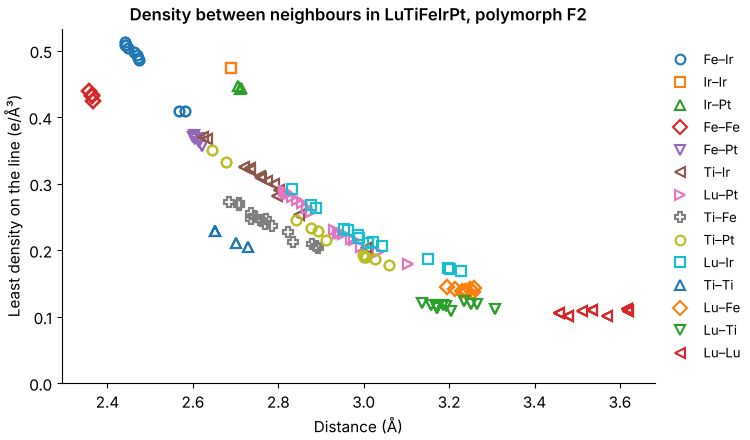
Ordering F2-87 (C2). The least electron density on the straight line between each pair of neighbours, against their distance.

This is the density in e/Å³ along the densest contact of each pair of elements, against the share of the way from the first atom to the second.

| Share | Fe–Ir, 2.44 Å | Ir–Ir, 2.69 Å | Ir–Pt, 2.70 Å | Fe–Fe, 2.36 Å | Fe–Pt, 2.60 Å | Ti–Ir, 2.62 Å | Lu–Pt, 2.81 Å | Ti–Fe, 2.68 Å | Ti–Pt, 2.64 Å | Lu–Ir, 2.83 Å | Ti–Ti, 2.65 Å | Lu–Fe, 3.19 Å | Lu–Ti, 3.23 Å | Lu–Lu, 3.62 Å |
| --- | --- | --- | --- | --- | --- | --- | --- | --- | --- | --- | --- | --- | --- | --- |
| 0.15 | 18.6 | 24 | 23.5 | 20.2 | 16.1 | 9.13 | 22.1 | 8.9 | 9.13 | 21.5 | 9.34 | 13.3 | 12.7 | 8.45 |
| 0.20 | 8.38 | 9.21 | 9.07 | 9.6 | 6.48 | 5.26 | 7.46 | 4.91 | 5.2 | 7.27 | 5.28 | 4.72 | 4.47 | 2.83 |
| 0.25 | 3.4 | 4.08 | 3.99 | 4.03 | 2.43 | 2.47 | 3.24 | 2.21 | 2.42 | 3.15 | 2.42 | 1.83 | 1.7 | 0.946 |
| 0.30 | 1.49 | 1.88 | 1.81 | 1.77 | 1.02 | 1.13 | 1.42 | 0.973 | 1.1 | 1.38 | 1.07 | 0.716 | 0.65 | 0.346 |
| 0.35 | 0.805 | 0.992 | 0.942 | 0.909 | 0.548 | 0.588 | 0.662 | 0.487 | 0.566 | 0.645 | 0.518 | 0.316 | 0.284 | 0.168 |
| 0.40 | 0.57 | 0.645 | 0.602 | 0.583 | 0.4 | 0.404 | 0.376 | 0.322 | 0.385 | 0.372 | 0.315 | 0.182 | 0.163 | 0.123 |
| 0.45 | 0.512 | 0.509 | 0.474 | 0.465 | 0.373 | 0.371 | 0.292 | 0.276 | 0.35 | 0.294 | 0.246 | 0.147 | 0.13 | 0.113 |
| 0.50 | 0.549 | 0.474 | 0.447 | 0.44 | 0.41 | 0.411 | 0.31 | 0.277 | 0.388 | 0.312 | 0.229 | 0.147 | 0.123 | 0.111 |
| 0.55 | 0.678 | 0.513 | 0.496 | 0.477 | 0.513 | 0.521 | 0.396 | 0.303 | 0.493 | 0.393 | 0.245 | 0.162 | 0.126 | 0.113 |
| 0.60 | 0.963 | 0.656 | 0.654 | 0.609 | 0.742 | 0.752 | 0.575 | 0.366 | 0.718 | 0.56 | 0.315 | 0.191 | 0.141 | 0.123 |
| 0.65 | 1.6 | 1.01 | 1.03 | 0.953 | 1.24 | 1.24 | 0.946 | 0.525 | 1.19 | 0.906 | 0.518 | 0.248 | 0.188 | 0.168 |
| 0.70 | 3.03 | 1.91 | 1.96 | 1.84 | 2.39 | 2.33 | 1.78 | 0.956 | 2.27 | 1.69 | 1.07 | 0.398 | 0.347 | 0.345 |
| 0.75 | 6.14 | 4.12 | 4.23 | 4.13 | 5.03 | 4.82 | 3.78 | 2.21 | 4.77 | 3.58 | 2.42 | 0.884 | 0.901 | 0.946 |
| 0.80 | 12.7 | 9.24 | 9.44 | 9.75 | 10.8 | 10.3 | 8.46 | 5.89 | 10.3 | 8.03 | 5.28 | 2.63 | 2.58 | 2.83 |
| 0.85 | 35.6 | 24 | 23.4 | 20.4 | 27 | 26.4 | 20.4 | 15.2 | 25.4 | 19.9 | 9.35 | 8.77 | 6.52 | 8.44 |

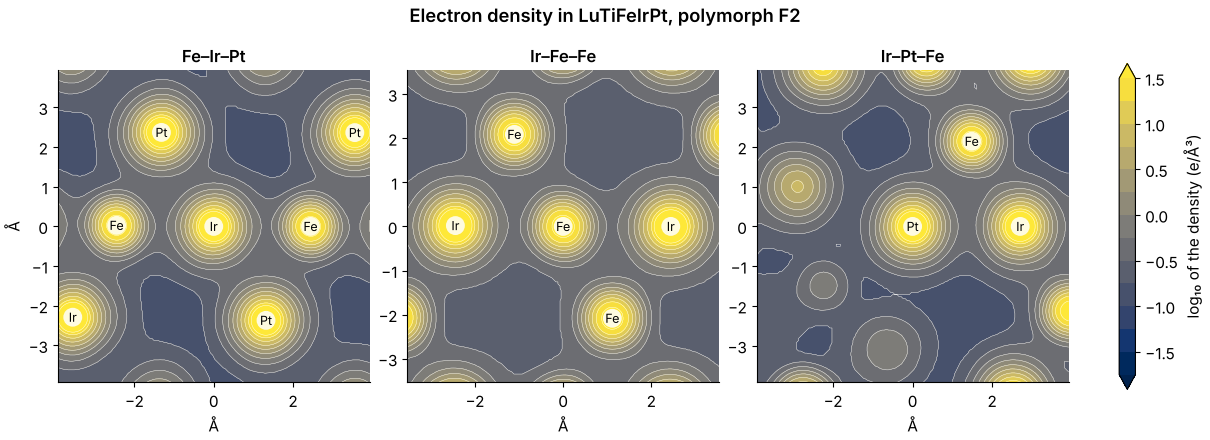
Ordering F2-87 (C2). The density of all electrons in planes through Fe–Ir–Pt, Ir–Fe–Fe and Ir–Pt–Fe, with contours a quarter of a decade apart. Atoms within 0.35 Å of a plane are labelled.

The electron localisation function, ELF, is near 1 where electrons pair, 0.5 in a uniform gas, and near 0 between closed shells. It was found from the smooth valence orbitals, as the mean of the two spins', on a grid of 56×56×60 points, so it is only qualitative near a nucleus, and means nothing inside the cores. These are its values along the same lines.

| Share | Fe–Ir | Ir–Ir | Ir–Pt | Fe–Fe | Fe–Pt | Ti–Ir | Lu–Pt | Ti–Fe | Ti–Pt | Lu–Ir | Ti–Ti | Lu–Fe | Lu–Ti | Lu–Lu |
| --- | --- | --- | --- | --- | --- | --- | --- | --- | --- | --- | --- | --- | --- | --- |
| 0.25 | 0.46 | 0.56 | 0.56 | 0.51 | 0.38 | 0.69 | 0.61 | 0.68 | 0.70 | 0.60 | 0.72 | 0.55 | 0.52 | 0.38 |
| 0.30 | 0.28 | 0.39 | 0.38 | 0.34 | 0.20 | 0.43 | 0.47 | 0.39 | 0.45 | 0.46 | 0.46 | 0.34 | 0.29 | 0.14 |
| 0.35 | 0.19 | 0.28 | 0.27 | 0.22 | 0.13 | 0.21 | 0.27 | 0.17 | 0.22 | 0.27 | 0.21 | 0.14 | 0.11 | 0.06 |
| 0.40 | 0.21 | 0.28 | 0.25 | 0.20 | 0.17 | 0.17 | 0.14 | 0.13 | 0.17 | 0.15 | 0.12 | 0.08 | 0.06 | 0.07 |
| 0.45 | 0.29 | 0.34 | 0.29 | 0.25 | 0.26 | 0.25 | 0.14 | 0.20 | 0.24 | 0.15 | 0.12 | 0.11 | 0.08 | 0.14 |
| 0.50 | 0.34 | 0.39 | 0.35 | 0.29 | 0.33 | 0.35 | 0.25 | 0.29 | 0.34 | 0.27 | 0.12 | 0.19 | 0.13 | 0.17 |
| 0.55 | 0.34 | 0.34 | 0.34 | 0.28 | 0.33 | 0.39 | 0.37 | 0.30 | 0.37 | 0.37 | 0.12 | 0.23 | 0.13 | 0.13 |
| 0.60 | 0.35 | 0.29 | 0.31 | 0.24 | 0.34 | 0.40 | 0.40 | 0.23 | 0.37 | 0.40 | 0.11 | 0.20 | 0.08 | 0.07 |
| 0.65 | 0.41 | 0.30 | 0.33 | 0.26 | 0.38 | 0.44 | 0.42 | 0.19 | 0.41 | 0.42 | 0.20 | 0.14 | 0.06 | 0.06 |
| 0.70 | 0.53 | 0.40 | 0.41 | 0.37 | 0.47 | 0.53 | 0.47 | 0.22 | 0.48 | 0.48 | 0.46 | 0.13 | 0.12 | 0.14 |
| 0.75 | 0.67 | 0.57 | 0.55 | 0.52 | 0.60 | 0.65 | 0.56 | 0.38 | 0.60 | 0.59 | 0.73 | 0.19 | 0.43 | 0.38 |

| Pair | Mean ELF where the density is least |
| --- | --- |
| Fe–Ir | 0.30 |
| Ir–Ir | 0.38 |
| Ir–Pt | 0.35 |
| Fe–Fe | 0.28 |
| Fe–Pt | 0.24 |
| Ti–Ir | 0.23 |
| Lu–Pt | 0.14 |
| Ti–Fe | 0.24 |
| Ti–Pt | 0.16 |
| Lu–Ir | 0.15 |
| Ti–Ti | 0.12 |
| Lu–Fe | 0.14 |
| Lu–Ti | 0.11 |
| Lu–Lu | 0.14 |

Its maxima above 0.6 that lie over 0.45 Å from every nucleus mark bonding pairs, lone pairs, or the closed outer shell of an anion or a cation. One this close to a heavy atom can lie inside its core. In a void with almost no density the function is unreliable. This is the highest beside each site.

| Nearest site | ELF | Fractional position | Distance (Å) | Next nearest | Its distance (Å) |
| --- | --- | --- | --- | --- | --- |
| Ti1 | 0.84 | 0.357 0.964 0.950 | 0.50 | Fe3 | 2.36 |
| Ti4 | 0.84 | 0.143 0.554 0.550 | 0.49 | Ir3 | 2.45 |
| Ti2 | 0.84 | 0.357 0.946 0.500 | 0.49 | Ir3 | 2.48 |
| Ti3 | 0.83 | 0.911 0.411 0.050 | 0.52 | Fe3 | 2.41 |
| Lu1 | 0.70 | 0.554 0.339 0.150 | 0.46 | Pt5 | 2.55 |
| Lu4 | 0.70 | 0.000 0.911 0.150 | 0.47 | Ir4 | 2.56 |
| Lu2 | 0.69 | 0.518 0.679 0.333 | 0.48 | Pt3 | 2.73 |
| Lu3 | 0.69 | 0.018 0.179 0.333 | 0.49 | Pt1 | 2.72 |

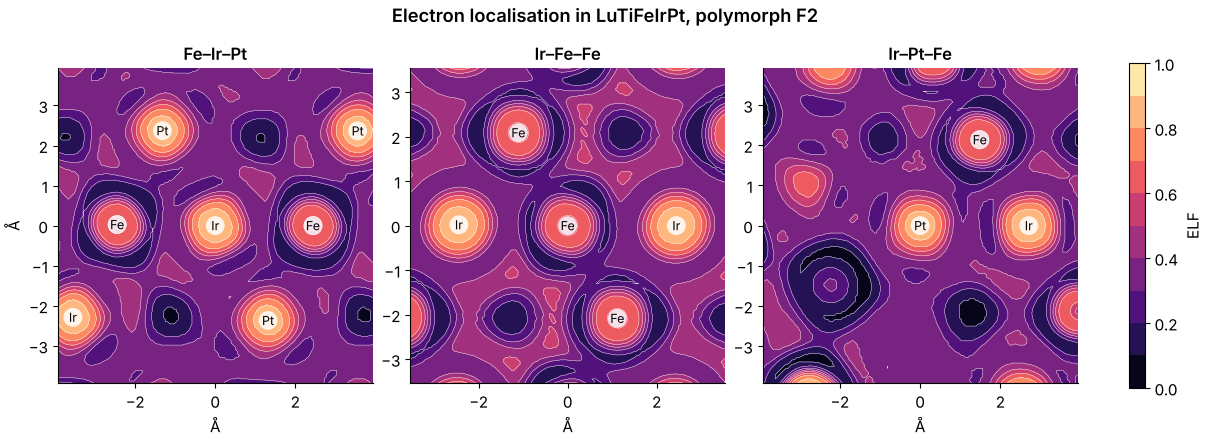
Ordering F2-87 (C2). The electron localisation function of the valence electrons in planes through Fe–Ir–Pt, Ir–Fe–Fe and Ir–Pt–Fe. Atoms within 0.35 Å of a plane are labelled, and values inside their cores mean nothing. Any specks or ragged edges where the density is low are numerical noise.

VASP averages an electron's electrostatic energy in the smooth density over a small sphere round each nucleus. Between atoms of one element, a lower energy tends to bind the core electrons more tightly. It isn't a core level, which also feels exchange and correlation, and the true shape of the atom's own shells inside its sphere. So calculated core levels can split by more or less. These are VASP's values in eV, with the atoms in order of atomic number.

```
 average (electrostatic) potential at core
       1-101.4884       2-101.5580       3-101.5582       4-101.4663       5-101.5306
       6-101.4884       7-101.4669       8-101.5306       9 -88.1287      10 -88.1780
      11 -88.1216      12 -88.1375      13 -88.1971      14 -88.1211      15 -88.1781
      16 -88.1972      17 -34.8762      18 -34.6827      19 -34.7353      20 -34.8757
      21 -34.6823      22 -34.7542      23 -34.7544      24 -34.7356      25 -94.4460
      26 -94.4518      27 -93.9580      28 -93.9299      29 -93.9584      30 -93.9293
      31 -94.4462      32 -94.4514      33 -93.7237      34 -93.7221      35 -93.7475
      36 -93.7231      37 -93.7223      38 -93.7486      39 -93.7477      40 -93.7368
```

| Site | Energy at the core (eV) | Below the element's mean (eV) | Madelung potential of the Bader charges (V) |
| --- | --- | --- | --- |
| Lu1 | -34.876 | +0.11 | -13.97 |
| Lu2 | -34.682 | -0.08 | -14.03 |
| Lu3 | -34.735 | -0.03 | -13.98 |
| Lu4 | -34.754 | -0.01 | -13.88 |
| Ti1 | -101.488 | -0.02 | -11.23 |
| Ti2 | -101.558 | +0.05 | -11.64 |
| Ti3 | -101.467 | -0.04 | -11.13 |
| Ti4 | -101.531 | +0.02 | -11.60 |
| Fe1 | -88.129 | -0.03 | -1.54 |
| Fe2 | -88.178 | +0.02 | -1.52 |
| Fe3 | -88.121 | -0.04 | -1.32 |
| Fe4 | -88.138 | -0.02 | -1.58 |
| Fe5 | -88.197 | +0.04 | -1.44 |
| Ir1 | -94.446 | +0.25 | +11.24 |
| Ir2 | -94.452 | +0.26 | +11.26 |
| Ir3 | -93.958 | -0.24 | +14.36 |
| Ir4 | -93.930 | -0.27 | +12.78 |
| Pt1 | -93.723 | -0.01 | +12.23 |
| Pt2 | -93.722 | -0.01 | +12.41 |
| Pt3 | -93.748 | +0.01 | +12.34 |
| Pt4 | -93.749 | +0.01 | +14.49 |
| Pt5 | -93.737 | 0.00 | +14.38 |

The Madelung potentials are Ewald sums over point charges at the other nuclei. A higher one binds electrons more tightly, but it leaves out the atom's own charge and the shapes of its neighbours, so it need not follow small shifts. Their energy, E = ½ Σ qV, is -7.81 eV per atom with the Bader charges.

### Ordering F2-362 (P1)

The cell has 40 atoms, and these vectors in Å, which fix the axes x, y and z and all fractional coordinates: a₁ = (9.2932, 0.0000, 0.0000); a₂ = (-4.2334, 8.2785, 0.0000); a₃ = (-2.5260, -4.0380, 8.4312). The density is that of r²SCAN+rVV10 in VASP at 600 eV, on a 5×5×4 mesh of k-points, and is tabulated on a grid of 160×160×162 points. No Hubbard U is added. The spins are collinear, with opposed sublattices, as in the relaxation, which need not be the lowest order.

```
       N       E                     dE             d eps       ncg     rms          rms(c)
DAV:   1     0.300728758060E+05    0.30073E+05   -0.18779E+05127275   0.577E+03
DAV:   2     0.123699482382E+05   -0.17703E+05   -0.15951E+05101385   0.211E+03
DAV:   3     0.176904678225E+04   -0.10601E+05   -0.10151E+05124530   0.120E+03
DAV:   4    -0.952663056115E+03   -0.27217E+04   -0.25821E+04163590   0.786E+02
DAV:   5    -0.147163389929E+04   -0.51897E+03   -0.47206E+03162300   0.374E+02
DAV:   6    -0.161934139464E+04   -0.14771E+03   -0.13388E+03165240   0.192E+02    0.327E+02
DAV:   7    -0.129621976326E+04    0.32312E+03   -0.10787E+03165240   0.204E+02    0.233E+02
DAV:   8    -0.143805485127E+04   -0.14184E+03   -0.81807E+02159480   0.327E+02    0.188E+02
DAV:   9    -0.138446063316E+04    0.53594E+02   -0.57191E+02159360   0.150E+02    0.101E+02
DAV:  10    -0.140378439858E+04   -0.19324E+02   -0.24354E+02155520   0.195E+02    0.740E+01
DAV:  11    -0.138956805537E+04    0.14216E+02   -0.11610E+02158115   0.134E+02    0.401E+01
DAV:  12    -0.139487587265E+04   -0.53078E+01   -0.10660E+02161055   0.801E+01    0.343E+01
DAV:  13    -0.139321034468E+04    0.16655E+01   -0.45758E+01158910   0.609E+01    0.262E+01
DAV:  14    -0.139507948565E+04   -0.18691E+01   -0.32848E+01157545   0.469E+01    0.235E+01
DAV:  15    -0.139476350445E+04    0.31598E+00   -0.16353E+01164370   0.321E+01    0.146E+01
DAV:  16    -0.139626350520E+04   -0.15000E+01   -0.83569E+00158355   0.252E+01    0.141E+01
DAV:  17    -0.139677442956E+04   -0.51092E+00   -0.60174E+00158880   0.224E+01    0.105E+01
DAV:  18    -0.139748902842E+04   -0.71460E+00   -0.31916E+00163440   0.138E+01    0.924E+00
DAV:  19    -0.139812477253E+04   -0.63574E+00   -0.22227E+00162495   0.129E+01    0.798E+00
DAV:  20    -0.139878443099E+04   -0.65966E+00   -0.22003E+00159120   0.144E+01    0.585E+00
DAV:  21    -0.139912315526E+04   -0.33872E+00   -0.16738E+00160740   0.128E+01    0.459E+00
DAV:  22    -0.139925186150E+04   -0.12871E+00   -0.96955E-01163950   0.878E+00    0.400E+00
DAV:  23    -0.139943237378E+04   -0.18051E+00   -0.89463E-01164490   0.734E+00    0.254E+00
DAV:  24    -0.139949233395E+04   -0.59960E-01   -0.69066E-01156990   0.811E+00    0.171E+00
DAV:  25    -0.139954852562E+04   -0.56192E-01   -0.40571E-01162000   0.452E+00    0.152E+00
DAV:  26    -0.139957075673E+04   -0.22231E-01   -0.19522E-01162135   0.306E+00    0.151E+00
DAV:  27    -0.139959132033E+04   -0.20564E-01   -0.14928E-01162600   0.296E+00    0.884E-01
DAV:  28    -0.139960317085E+04   -0.11851E-01   -0.10348E-01163440   0.207E+00    0.659E-01
DAV:  29    -0.139960860499E+04   -0.54341E-02   -0.56526E-02156855   0.163E+00    0.458E-01
DAV:  30    -0.139961302750E+04   -0.44225E-02   -0.42840E-02163485   0.147E+00    0.300E-01
DAV:  31    -0.139961597965E+04   -0.29521E-02   -0.25789E-02157845   0.101E+00    0.281E-01
DAV:  32    -0.139961751092E+04   -0.15313E-02   -0.14291E-02146610   0.733E-01    0.148E-01
DAV:  33    -0.139961846050E+04   -0.94957E-03   -0.11354E-02148530   0.581E-01    0.967E-02
DAV:  34    -0.139961919022E+04   -0.72972E-03   -0.70779E-03140805   0.444E-01    0.700E-02
DAV:  35    -0.139961956414E+04   -0.37393E-03   -0.40339E-03128970   0.297E-01    0.495E-02
DAV:  36    -0.139961985751E+04   -0.29337E-03   -0.29048E-03124860   0.233E-01    0.395E-02
DAV:  37    -0.139962002671E+04   -0.16920E-03   -0.17602E-03118020   0.199E-01    0.245E-02
DAV:  38    -0.139962013753E+04   -0.11082E-03   -0.11847E-03117870   0.137E-01    0.200E-02
DAV:  39    -0.139962020824E+04   -0.70708E-04   -0.74684E-04112200   0.123E-01    0.145E-02
DAV:  40    -0.139962024308E+04   -0.34840E-04   -0.44235E-04 92850   0.904E-02    0.101E-02
DAV:  41    -0.139962027905E+04   -0.35977E-04   -0.27842E-04 80685   0.683E-02    0.118E-02
DAV:  42    -0.139962028105E+04   -0.19969E-05   -0.18324E-04 70005   0.719E-02    0.745E-03
DAV:  43    -0.139962029525E+04   -0.14197E-04   -0.12572E-04 68610   0.487E-02    0.481E-03
DAV:  44    -0.139962029767E+04   -0.24187E-05   -0.80348E-05 64605   0.513E-02
   1 F= -.13996203E+04 E0= -.13995580E+04  d E =-.124674E+00  mag=    14.0212
```

This is critic2's table, with the atoms in order of atomic number. Volumes are in bohr³, each of 0.14818 Å³. The last column has the valence electrons in each basin, and the columns cp, ncp and mult, which label the sites, aren't used. Nor are Pop and Lap, the sums of the whole density and its Laplacian, which the cusps spoil.

```
* Integrated atomic properties
# Integrable properties 1 to 4
# Id   cp   ncp   Name  Z   mult     Volume            Pop             Lap          electrons
  1    1    1      Ti   22  --   6.83533124E+01  2.19091608E+01  7.80533768E+00  1.06314436E+01
  2    2    2      Ti   22  --   7.02441128E+01  2.06834802E+01  6.40305162E+00  1.06478225E+01
  3    3    3      Ti   22  --   7.03443188E+01  2.12337384E+01 -1.39359420E+01  1.06552610E+01
  4    4    4      Ti   22  --   7.04577073E+01  2.04237013E+01 -1.52240544E+01  1.06745216E+01
  5    5    5      Ti   22  --   7.06980578E+01  2.05499272E+01 -8.23396175E+00  1.06613521E+01
  6    6    6      Ti   22  --   6.86603396E+01  2.00993049E+01 -4.81135739E+00  1.06154964E+01
  7    7    7      Ti   22  --   6.91379352E+01  2.05104313E+01 -7.50682207E+00  1.06212493E+01
  8    8    8      Ti   22  --   6.97258565E+01  2.02050462E+01 -6.59083830E+00  1.06414164E+01
  9    9    9      Fe   26  --   8.25301958E+01  2.53849143E+01  1.83574170E+00  1.60075373E+01
  10   10   10     Fe   26  --   8.16501367E+01  2.52846082E+01  2.85721942E+01  1.60011250E+01
  11   11   11     Fe   26  --   7.74310624E+01  2.53415316E+01  2.72996592E+01  1.58539193E+01
  12   12   12     Fe   26  --   8.13812958E+01  2.74612159E+01 -1.26040308E+01  1.59723957E+01
  13   13   13     Fe   26  --   8.29905592E+01  2.58986553E+01  4.46020099E+01  1.60148756E+01
  14   14   14     Fe   26  --   8.56228018E+01  2.54283122E+01  1.98581848E+01  1.61844744E+01
  15   15   15     Fe   26  --   8.77020893E+01  2.79138167E+01  1.16724235E+01  1.61590317E+01
  16   16   16     Fe   26  --   8.49285247E+01  2.58475534E+01  5.79937591E+00  1.61485542E+01
  17   17   17     Lu   71  --   8.82475524E+01  6.79194912E+01 -5.98332619E+00  2.33217582E+01
  18   18   18     Lu   71  --   8.90087646E+01  6.76254763E+01 -2.70980025E+00  2.33131033E+01
  19   19   19     Lu   71  --   8.98748959E+01  6.86661731E+01 -2.15379603E-01  2.32970815E+01
  20   20   20     Lu   71  --   8.81464848E+01  6.75292845E+01  1.19848945E+00  2.33220299E+01
  21   21   21     Lu   71  --   9.09613740E+01  6.84204851E+01  1.25590301E+01  2.32883626E+01
  22   22   22     Lu   71  --   8.98634253E+01  6.92570097E+01  9.44395581E+00  2.32915661E+01
  23   23   23     Lu   71  --   8.87126353E+01  6.67649350E+01  4.49977617E+00  2.33025476E+01
  24   24   24     Lu   71  --   9.08229810E+01  6.77425235E+01 -2.43647582E+01  2.32835228E+01
  25   25   25     Ir   77  --   1.48773800E+02  7.56191737E+01  8.14741859E+00  1.83799403E+01
  26   26   26     Ir   77  --   1.52648837E+02  8.01006809E+01 -4.95535122E+00  1.85398435E+01
  27   27   27     Ir   77  --   1.37014056E+02  7.71031581E+01 -1.44662530E+01  1.84885286E+01
  28   28   28     Ir   77  --   1.31189236E+02  7.64091044E+01  8.67227410E+00  1.83585031E+01
  29   29   29     Ir   77  --   1.33372561E+02  7.61627537E+01  8.60372160E+00  1.83577887E+01
  30   30   30     Ir   77  --   1.38834882E+02  7.78934124E+01 -4.40634341E+01  1.84923592E+01
  31   31   31     Ir   77  --   1.64220847E+02  7.51696958E+01 -2.18229547E+00  1.85959054E+01
  32   32   32     Ir   77  --   1.66698738E+02  7.63417679E+01  9.20222755E+00  1.86127524E+01
  33   33   33     Pt   78  --   1.55044266E+02  7.71273973E+01  1.11018613E+01  1.94843334E+01
  34   34   34     Pt   78  --   1.69970006E+02  7.75759107E+01  2.64889182E-02  1.96442455E+01
  35   35   35     Pt   78  --   1.53441432E+02  8.50390383E+01 -2.76730536E+01  1.94797186E+01
  36   36   36     Pt   78  --   1.68800736E+02  7.95177643E+01  1.69618845E+01  1.95986908E+01
  37   37   37     Pt   78  --   1.58965300E+02  7.71170327E+01 -9.06005197E+00  1.96367368E+01
  38   38   38     Pt   78  --   1.54946383E+02  8.04601971E+01 -1.43878781E+01  1.94840013E+01
  39   39   39     Pt   78  --   1.52537457E+02  7.86044294E+01 -2.65895721E+01  1.94774295E+01
  40   40   40     Pt   78  --   1.53323176E+02  7.66429716E+01  1.29305382E+00  1.94587766E+01
------------------------------------------------------------------------------------------------
  Sum                            4.37727813E+03  2.16498526E+03  8.49986748E-12  7.04000002E+02
```

critic2 took 11.5 s, reading the grids included, with 16 threads (Intel(R) Xeon(R) Processor).

The basins hold 704.000 of the cell's 704 valence electrons, and fill 648.65 of its 648.65 Å³. An atom's charge is the valence count that the calculation gives it, less the electrons N in its basin. Its radius is that of a sphere of the basin's volume.

The moments are sums of VASP's spin density in soft-edged spheres round the atoms, as large as can be without overlapping (radii Fe 1.05 Å, Ti 1.17 Å, Ir 1.10 Å). They miss the spin between the spheres, so they can lie below VASP's projected moments.

| Site | Atoms | Fractional position | Valence | N | Charge (e) | Volume (Å³) | Radius (Å) | Moment in a sphere (μB) |
| --- | --- | --- | --- | --- | --- | --- | --- | --- |
| Lu1 | 1 | 0.477 0.844 0.082 | 25 | 23.322 | +1.678 | 13.08 | 1.46 | -0.03 |
| Lu2 | 1 | 0.522 0.159 0.921 | 25 | 23.313 | +1.687 | 13.19 | 1.47 | -0.03 |
| Lu3 | 1 | 0.482 0.842 0.580 | 25 | 23.297 | +1.703 | 13.32 | 1.47 | -0.04 |
| Lu4 | 1 | 0.514 0.148 0.414 | 25 | 23.322 | +1.678 | 13.06 | 1.46 | -0.05 |
| Lu5 | 1 | 0.983 0.344 0.580 | 25 | 23.288 | +1.712 | 13.48 | 1.48 | -0.05 |
| Lu6 | 1 | 0.021 0.658 0.420 | 25 | 23.292 | +1.708 | 13.32 | 1.47 | -0.05 |
| Lu7 | 1 | 0.977 0.341 0.078 | 25 | 23.302 | +1.698 | 13.15 | 1.46 | -0.04 |
| Lu8 | 1 | 0.016 0.658 0.914 | 25 | 23.284 | +1.716 | 13.46 | 1.48 | -0.03 |
| Ti1 | 1 | 0.583 0.407 0.247 | 12 | 10.631 | +1.369 | 10.13 | 1.34 | -0.46 |
| Ti2 | 1 | 0.416 0.585 0.751 | 12 | 10.648 | +1.352 | 10.41 | 1.35 | -0.57 |
| Ti3 | 1 | 0.583 0.418 0.747 | 12 | 10.655 | +1.345 | 10.42 | 1.36 | -0.62 |
| Ti4 | 1 | 0.410 0.579 0.247 | 12 | 10.675 | +1.325 | 10.44 | 1.36 | -0.68 |
| Ti5 | 1 | 0.085 0.923 0.753 | 12 | 10.661 | +1.339 | 10.48 | 1.36 | -0.63 |
| Ti6 | 1 | 0.909 0.082 0.245 | 12 | 10.616 | +1.384 | 10.17 | 1.34 | -0.40 |
| Ti7 | 1 | 0.090 0.920 0.249 | 12 | 10.621 | +1.379 | 10.25 | 1.35 | -0.47 |
| Ti8 | 1 | 0.911 0.077 0.749 | 12 | 10.641 | +1.359 | 10.33 | 1.35 | -0.62 |
| Fe1 | 1 | 0.248 0.252 0.748 | 16 | 16.008 | -0.008 | 12.23 | 1.43 | +2.49 |
| Fe2 | 1 | 0.248 0.247 0.996 | 16 | 16.001 | -0.001 | 12.10 | 1.42 | +2.48 |
| Fe3 | 1 | 0.749 0.750 0.003 | 16 | 15.854 | +0.146 | 11.47 | 1.40 | +2.57 |
| Fe4 | 1 | 0.750 0.750 0.248 | 16 | 15.972 | +0.028 | 12.06 | 1.42 | +2.54 |
| Fe5 | 1 | 0.737 0.737 0.485 | 16 | 16.015 | -0.015 | 12.30 | 1.43 | +2.50 |
| Fe6 | 1 | 0.492 0.495 0.490 | 16 | 16.184 | -0.184 | 12.69 | 1.45 | +2.38 |
| Fe7 | 1 | 0.255 0.257 0.501 | 16 | 16.159 | -0.159 | 13.00 | 1.46 | +2.50 |
| Fe8 | 1 | 0.260 0.256 0.254 | 16 | 16.149 | -0.149 | 12.59 | 1.44 | +2.47 |
| Ir1 | 1 | 0.682 0.961 0.917 | 17 | 18.380 | -1.380 | 22.05 | 1.74 | +0.06 |
| Ir2 | 1 | 0.319 0.043 0.092 | 17 | 18.540 | -1.540 | 22.62 | 1.75 | +0.09 |
| Ir3 | 1 | 0.500 0.498 0.000 | 17 | 18.488 | -1.488 | 20.30 | 1.69 | +0.33 |
| Ir4 | 1 | 0.001 0.006 0.009 | 17 | 18.358 | -1.358 | 19.44 | 1.67 | +0.24 |
| Ir5 | 1 | 0.743 0.740 0.742 | 17 | 18.358 | -1.358 | 19.76 | 1.68 | +0.24 |
| Ir6 | 1 | 0.999 0.000 0.498 | 17 | 18.492 | -1.492 | 20.57 | 1.70 | +0.31 |
| Ir7 | 1 | 0.749 0.247 0.249 | 17 | 18.596 | -1.596 | 24.34 | 1.80 | +0.05 |
| Ir8 | 1 | 0.245 0.746 0.245 | 17 | 18.613 | -1.613 | 24.70 | 1.81 | +0.07 |
| Pt1 | 1 | 0.182 0.464 0.912 | 18 | 19.484 | -1.484 | 22.98 | 1.76 | +0.01 |
| Pt2 | 1 | 0.265 0.768 0.760 | 18 | 19.644 | -1.644 | 25.19 | 1.82 | +0.01 |
| Pt3 | 1 | 0.825 0.543 0.094 | 18 | 19.480 | -1.480 | 22.74 | 1.76 | +0.05 |
| Pt4 | 1 | 0.748 0.248 0.747 | 18 | 19.599 | -1.599 | 25.01 | 1.81 | +0.02 |
| Pt5 | 1 | 0.182 0.464 0.405 | 18 | 19.637 | -1.637 | 23.56 | 1.78 | +0.05 |
| Pt6 | 1 | 0.796 0.513 0.563 | 18 | 19.484 | -1.484 | 22.96 | 1.76 | +0.02 |
| Pt7 | 1 | 0.679 0.960 0.407 | 18 | 19.477 | -1.477 | 22.60 | 1.75 | +0.04 |
| Pt8 | 1 | 0.318 0.038 0.589 | 18 | 19.459 | -1.459 | 22.72 | 1.76 | +0.01 |

For an error bar the charges were found again in r²SCAN with lighter settings: 500 eV, a 3×3×3 mesh, a grid of 128×128×144 points and no rVV10.

```
* Integrated atomic properties
# Integrable properties 1 to 4
# Id   cp   ncp   Name  Z   mult     Volume            Pop             Lap          electrons
  1    1    1      Ti   22  --   6.79949640E+01  1.98194095E+01  2.63865176E+00  1.06183829E+01
  2    2    2      Ti   22  --   6.99364839E+01  2.07418828E+01 -5.72811472E+00  1.06364613E+01
  3    3    3      Ti   22  --   7.00270986E+01  2.02632603E+01 -7.56625815E+00  1.06438647E+01
  4    4    4      Ti   22  --   7.01202790E+01  1.99016589E+01 -2.24642952E+01  1.06621009E+01
  5    5    5      Ti   22  --   7.04923755E+01  2.01588930E+01  8.83319512E+00  1.06530260E+01
  6    6    6      Ti   22  --   6.84571734E+01  2.04731614E+01 -1.75707369E+01  1.06079812E+01
  7    7    7      Ti   22  --   6.88969679E+01  2.05761974E+01 -2.29590637E+01  1.06127845E+01
  8    8    8      Ti   22  --   6.94822953E+01  2.07047366E+01 -1.39785418E+01  1.06322435E+01
  9    9    9      Fe   26  --   8.27350708E+01  2.53729532E+01  3.39991040E+00  1.60101215E+01
  10   10   10     Fe   26  --   8.16940066E+01  2.50868725E+01 -2.37305592E+01  1.59985614E+01
  11   11   11     Fe   26  --   7.73680008E+01  2.53490590E+01 -1.86876950E+01  1.58467177E+01
  12   12   12     Fe   26  --   8.16199589E+01  2.86834695E+01 -2.20457941E+00  1.59762813E+01
  13   13   13     Fe   26  --   8.30296645E+01  2.52629615E+01 -4.48162977E+01  1.60130567E+01
  14   14   14     Fe   26  --   8.56050665E+01  2.51587826E+01 -6.17968787E+01  1.61796398E+01
  15   15   15     Fe   26  --   8.78301731E+01  2.65918438E+01 -6.07090710E+01  1.61595960E+01
  16   16   16     Fe   26  --   8.51442172E+01  2.50523907E+01 -1.27738594E+00  1.61533433E+01
  17   17   17     Lu   71  --   8.83933564E+01  7.23204918E+01 -1.75302615E+01  2.33241371E+01
  18   18   18     Lu   71  --   8.91446483E+01  6.49846273E+01  4.00833094E+01  2.33152206E+01
  19   19   19     Lu   71  --   9.00141201E+01  6.79986714E+01  6.69965582E+01  2.32991327E+01
  20   20   20     Lu   71  --   8.82981421E+01  7.05182192E+01  2.50392046E+01  2.33249197E+01
  21   21   21     Lu   71  --   9.10866243E+01  6.76837018E+01  2.21543086E+01  2.32899396E+01
  22   22   22     Lu   71  --   8.99590558E+01  6.48723357E+01  2.43874080E+01  2.32927105E+01
  23   23   23     Lu   71  --   8.88254198E+01  6.68805367E+01 -2.63271583E+00  2.33041663E+01
  24   24   24     Lu   71  --   9.08880968E+01  6.61562123E+01 -6.65239615E+00  2.32836331E+01
  25   25   25     Ir   77  --   1.48567655E+02  8.21259955E+01 -3.60761545E+00  1.83761554E+01
  26   26   26     Ir   77  --   1.52509718E+02  7.39059084E+01  7.57743912E+00  1.85400501E+01
  27   27   27     Ir   77  --   1.37529587E+02  7.85072927E+01  1.76587027E+01  1.85093724E+01
  28   28   28     Ir   77  --   1.31611648E+02  7.68215406E+01  2.51516305E+01  1.83753394E+01
  29   29   29     Ir   77  --   1.34042311E+02  7.77890869E+01 -5.96904606E+01  1.83843181E+01
  30   30   30     Ir   77  --   1.39345458E+02  8.19189912E+01  2.23255676E+01  1.85131936E+01
  31   31   31     Ir   77  --   1.64184524E+02  7.97434041E+01  2.76001284E+01  1.85973296E+01
  32   32   32     Ir   77  --   1.66668348E+02  7.76350307E+01  3.74320420E+01  1.86154151E+01
  33   33   33     Pt   78  --   1.54791967E+02  7.82856760E+01  1.06181821E+01  1.94800815E+01
  34   34   34     Pt   78  --   1.69986756E+02  7.45260791E+01  7.35136954E+00  1.96466901E+01
  35   35   35     Pt   78  --   1.53199238E+02  7.64899206E+01  5.53122858E+00  1.94764320E+01
  36   36   36     Pt   78  --   1.68847035E+02  7.92723369E+01  1.21365574E+01  1.96025785E+01
  37   37   37     Pt   78  --   1.58764545E+02  8.00091333E+01  1.42538701E+01  1.96351775E+01
  38   38   38     Pt   78  --   1.54753485E+02  8.07255134E+01  1.90334783E+01  1.94802215E+01
  39   39   39     Pt   78  --   1.52313588E+02  7.89869572E+01  2.81714167E+01  1.94740386E+01
  40   40   40     Pt   78  --   1.53119009E+02  8.35739817E+01 -3.47712322E+01  1.94555851E+01
------------------------------------------------------------------------------------------------
  Sum                            4.37727813E+03  2.17092918E+03  1.39976919E-12  7.04000001E+02
```

critic2 took 7.9 s, reading the grids included, with 16 threads (AMD EPYC).

The error bar is the size of the change in each element's mean. It covers the settings, but neither the functional nor the choice of how to divide space.

| Element | First run (e) | Lighter settings (e) | ± |
| --- | --- | --- | --- |
| Lu | +1.698 | +1.696 | 0.002 |
| Ti | +1.356 | +1.367 | 0.010 |
| Fe | -0.043 | -0.042 | 0.001 |
| Ir | -1.478 | -1.489 | 0.011 |
| Pt | -1.533 | -1.531 | 0.002 |

Hirshfeld's rule divides space otherwise. It shares the density at each point among the atoms in proportion to their free, neutral densities, and usually gives smaller charges. Here it was applied to the smooth valence density of the first run.

```
* Integrated atomic properties
# Integrable properties 1 to 4
# Id   cp   ncp   Name  Z   mult     Volume            Pop             Lap          electrons
  1    1    1      Ti   22  --   9.89836495E+01  2.31831113E+01  1.88459610E+00  1.19035520E+01
  2    2    2      Ti   22  --   1.02098632E+02  2.19623652E+01  1.98397390E+00  1.19223248E+01
  3    3    3      Ti   22  --   1.02545831E+02  2.25179790E+01  2.03255993E+00  1.19349323E+01
  4    4    4      Ti   22  --   1.01242962E+02  2.16720620E+01  1.94325826E+00  1.19232413E+01
  5    5    5      Ti   22  --   1.02635380E+02  2.18235474E+01  2.02025453E+00  1.19271584E+01
  6    6    6      Ti   22  --   9.97396042E+01  2.13870443E+01  1.98675390E+00  1.18963329E+01
  7    7    7      Ti   22  --   1.00202253E+02  2.17922148E+01  1.97462338E+00  1.18969732E+01
  8    8    8      Ti   22  --   1.01700294E+02  2.14979552E+01  2.07606047E+00  1.19252651E+01
  9    9    9      Fe   26  --   8.31307869E+01  2.54946367E+01 -2.18010032E-03  1.60905310E+01
  10   10   10     Fe   26  --   8.17601486E+01  2.53773325E+01 -6.54208418E-02  1.60645879E+01
  11   11   11     Fe   26  --   8.04480229E+01  2.55692611E+01  4.59272330E-02  1.60461084E+01
  12   12   12     Fe   26  --   8.24620519E+01  2.75987840E+01  4.59270996E-02  1.60827198E+01
  13   13   13     Fe   26  --   8.31985414E+01  2.59938729E+01  3.96096801E-02  1.60843407E+01
  14   14   14     Fe   26  --   8.29872082E+01  2.53766628E+01 -1.05847338E-01  1.61137331E+01
  15   15   15     Fe   26  --   8.47767212E+01  2.78715836E+01 -8.14897967E-02  1.60981526E+01
  16   16   16     Fe   26  --   8.22645377E+01  2.58021970E+01 -1.52326270E-01  1.60818550E+01
  17   17   17     Lu   71  --   1.31069357E+02  6.94518436E+01  2.03174491E+00  2.47868005E+01
  18   18   18     Lu   71  --   1.32759492E+02  6.91678776E+01  2.10567205E+00  2.47908920E+01
  19   19   19     Lu   71  --   1.35069936E+02  7.02272193E+01  2.14696448E+00  2.47972572E+01
  20   20   20     Lu   71  --   1.31773422E+02  6.90774431E+01  2.11404916E+00  2.48051218E+01
  21   21   21     Lu   71  --   1.37996825E+02  6.99964679E+01  2.21987233E+00  2.48064099E+01
  22   22   22     Lu   71  --   1.35818508E+02  7.08292242E+01  2.20475424E+00  2.48029602E+01
  23   23   23     Lu   71  --   1.33073613E+02  6.83241939E+01  2.16131971E+00  2.47973518E+01
  24   24   24     Lu   71  --   1.36981092E+02  6.93089741E+01  2.21389053E+00  2.47896893E+01
  25   25   25     Ir   77  --   1.17321344E+02  7.44004280E+01 -1.56992215E+00  1.72093736E+01
  26   26   26     Ir   77  --   1.17411333E+02  7.87114796E+01 -1.80067421E+00  1.72054376E+01
  27   27   27     Ir   77  --   1.07108873E+02  7.57397639E+01 -1.39605545E+00  1.71792236E+01
  28   28   28     Ir   77  --   1.04339306E+02  7.51404262E+01 -1.51222402E+00  1.71379694E+01
  29   29   29     Ir   77  --   1.06174544E+02  7.49148916E+01 -1.39867206E+00  1.71558278E+01
  30   30   30     Ir   77  --   1.08236933E+02  7.65322982E+01 -1.45955403E+00  1.71827357E+01
  31   31   31     Ir   77  --   1.26090723E+02  7.37774193E+01 -1.68746926E+00  1.72507585E+01
  32   32   32     Ir   77  --   1.27668529E+02  7.49484544E+01 -1.69441574E+00  1.72659945E+01
  33   33   33     Pt   78  --   1.13167943E+02  7.55929634E+01 -2.48031478E+00  1.79937277E+01
  34   34   34     Pt   78  --   1.21175907E+02  7.59456717E+01 -2.47822568E+00  1.80533671E+01
  35   35   35     Pt   78  --   1.11970979E+02  8.34974425E+01 -2.66872185E+00  1.79830516E+01
  36   36   36     Pt   78  --   1.21608598E+02  7.79392498E+01 -2.47714002E+00  1.80585262E+01
  37   37   37     Pt   78  --   1.13118389E+02  7.54231343E+01 -2.61780577E+00  1.79914064E+01
  38   38   38     Pt   78  --   1.13070199E+02  7.89253725E+01 -2.56770324E+00  1.79936239E+01
  39   39   39     Pt   78  --   1.11501616E+02  7.70626694E+01 -2.54995941E+00  1.79812778E+01
  40   40   40     Pt   78  --   1.12594045E+02  7.51297464E+01 -2.46568988E+00  1.79894094E+01
------------------------------------------------------------------------------------------------
  Sum                            4.37727813E+03  2.16498526E+03 -8.45754577E-11  7.04000002E+02
```

critic2 took 37.2 s, reading the grids included, with 16 threads (Intel(R) Xeon(R) Processor).

| Element | Valence | Mean N | Hirshfeld charge (e) | Bader charge (e) |
| --- | --- | --- | --- | --- |
| Lu | 25 | 24.797 | +0.203 | +1.698 |
| Ti | 12 | 11.916 | +0.084 | +1.356 |
| Fe | 16 | 16.083 | -0.083 | -0.043 |
| Ir | 17 | 17.198 | -0.198 | -1.478 |
| Pt | 18 | 18.006 | -0.006 | -1.533 |

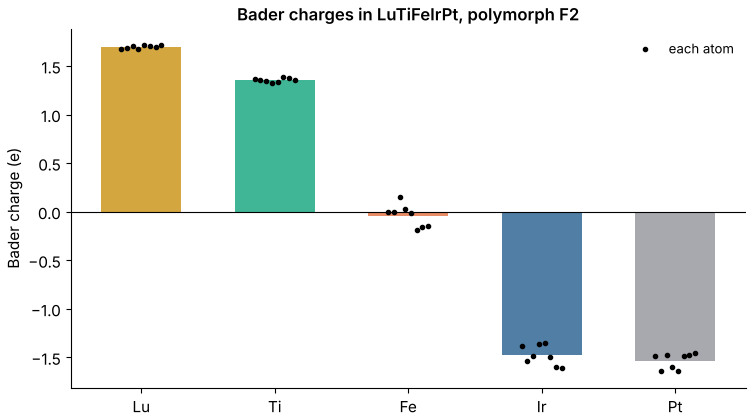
Ordering F2-362 (P1). The Bader charge of each atom (dots) and each element's mean (bars).

Neighbours are pairs with no third atom in the sphere that they span, and within 1.2 times either atom's nearest distance, with each distance scaled by the two covalent radii. A contact with under a fifth of the density of the densest one between the same elements is left out, as is one whose line dips twice. Along each pair's straight line the density of all electrons was interpolated, and its least value found. That lies close to the bond critical point of an unbent bond. It is low where closed shells touch, and higher where electrons are shared. Its place divides the distance into two radii.

| Pair | Distance (Å) | In the cell | Least density (e/Å³) | First radius (Å) | Second radius (Å) |
| --- | --- | --- | --- | --- | --- |
| Ir4–Ir5 | 2.588 | 1 | 0.546 | 1.29 | 1.29 |
| Ir1–Ir4 | 2.659 | 1 | 0.495 | 1.33 | 1.33 |
| Ir2–Ir4 | 2.687 | 1 | 0.474 | 1.34 | 1.34 |
| Ir1–Ir5 | 2.691 | 1 | 0.471 | 1.35 | 1.35 |
| Fe2–Ir3 | 2.416 | 1 | 0.536 | 1.09 | 1.33 |
| Fe3–Ir3 | 2.422 | 1 | 0.532 | 1.09 | 1.33 |
| Fe2–Ir4 | 2.429 | 1 | 0.520 | 1.09 | 1.34 |
| Fe4–Ir3 | 2.437 | 1 | 0.517 | 1.10 | 1.34 |
| Fe3–Ir4 | 2.438 | 1 | 0.510 | 1.10 | 1.34 |
| Fe8–Ir4 | 2.440 | 1 | 0.519 | 1.12 | 1.32 |
| Fe4–Ir6 | 2.442 | 1 | 0.509 | 1.10 | 1.34 |
| Fe6–Ir5 | 2.443 | 1 | 0.517 | 1.12 | 1.32 |
| Fe1–Ir6 | 2.446 | 1 | 0.507 | 1.10 | 1.35 |
| Fe1–Ir3 | 2.448 | 1 | 0.504 | 1.10 | 1.35 |
| Fe5–Ir5 | 2.463 | 1 | 0.497 | 1.11 | 1.35 |
| Fe7–Ir6 | 2.475 | 1 | 0.485 | 1.11 | 1.36 |
| Fe5–Ir6 | 2.487 | 1 | 0.475 | 1.12 | 1.37 |
| Fe3–Ir5 | 2.495 | 1 | 0.462 | 1.12 | 1.37 |
| Fe8–Ir2 | 2.563 | 1 | 0.412 | 1.15 | 1.41 |
| Fe3–Ir1 | 2.570 | 1 | 0.407 | 1.16 | 1.41 |
| Fe2–Ir2 | 2.573 | 1 | 0.410 | 1.16 | 1.42 |
| Ir6–Pt7 | 2.684 | 1 | 0.465 | 1.32 | 1.37 |
| Ir6–Pt8 | 2.684 | 1 | 0.462 | 1.32 | 1.37 |
| Ir5–Pt6 | 2.690 | 1 | 0.459 | 1.32 | 1.37 |
| Ir3–Pt1 | 2.702 | 1 | 0.449 | 1.32 | 1.38 |
| Ir3–Pt3 | 2.706 | 1 | 0.451 | 1.33 | 1.38 |
| Fe6–Fe8 | 2.305 | 1 | 0.477 | 1.15 | 1.15 |
| Fe6–Fe7 | 2.354 | 1 | 0.441 | 1.18 | 1.18 |
| Fe4–Fe5 | 2.356 | 1 | 0.438 | 1.18 | 1.18 |
| Fe3–Fe4 | 2.373 | 1 | 0.424 | 1.19 | 1.19 |
| Fe5–Fe6 | 2.391 | 1 | 0.411 | 1.20 | 1.20 |
| Fe7–Fe8 | 2.398 | 1 | 0.414 | 1.20 | 1.20 |
| Fe1–Fe2 | 2.407 | 1 | 0.407 | 1.20 | 1.20 |
| Fe1–Fe7 | 2.430 | 1 | 0.383 | 1.22 | 1.22 |
| Fe2–Fe8 | 2.452 | 1 | 0.368 | 1.23 | 1.23 |
| Fe3–Pt3 | 2.595 | 1 | 0.379 | 1.14 | 1.45 |
| Fe5–Pt7 | 2.595 | 1 | 0.377 | 1.14 | 1.45 |
| Fe4–Pt3 | 2.596 | 1 | 0.371 | 1.14 | 1.45 |
| Fe4–Pt7 | 2.600 | 1 | 0.371 | 1.14 | 1.46 |
| Fe7–Pt5 | 2.606 | 1 | 0.375 | 1.15 | 1.46 |
| Fe8–Pt5 | 2.607 | 1 | 0.369 | 1.15 | 1.46 |
| Fe5–Pt6 | 2.613 | 1 | 0.363 | 1.15 | 1.46 |
| Fe1–Pt1 | 2.615 | 1 | 0.364 | 1.15 | 1.46 |
| Fe2–Pt1 | 2.617 | 1 | 0.361 | 1.15 | 1.47 |
| Fe1–Pt8 | 2.624 | 1 | 0.358 | 1.15 | 1.47 |
| Fe7–Pt8 | 2.630 | 1 | 0.354 | 1.16 | 1.47 |
| Fe6–Pt5 | 2.632 | 1 | 0.364 | 1.16 | 1.47 |
| Fe6–Pt6 | 2.639 | 1 | 0.345 | 1.16 | 1.48 |
| Ti6–Ir7 | 2.582 | 1 | 0.394 | 1.14 | 1.45 |
| Ti1–Ir7 | 2.588 | 1 | 0.386 | 1.14 | 1.45 |
| Ti7–Ir8 | 2.607 | 1 | 0.381 | 1.15 | 1.46 |
| Ti4–Ir8 | 2.632 | 1 | 0.360 | 1.16 | 1.47 |
| Ti6–Ir4 | 2.682 | 1 | 0.353 | 1.18 | 1.50 |
| Ti3–Ir5 | 2.693 | 1 | 0.344 | 1.18 | 1.51 |
| Ti7–Ir4 | 2.700 | 1 | 0.338 | 1.19 | 1.51 |
| Ti2–Ir5 | 2.745 | 1 | 0.316 | 1.21 | 1.54 |
| Ti8–Ir5 | 2.760 | 1 | 0.302 | 1.21 | 1.55 |
| Ti1–Ir3 | 2.762 | 1 | 0.309 | 1.22 | 1.55 |
| Ti5–Ir6 | 2.764 | 1 | 0.308 | 1.22 | 1.55 |
| Ti1–Ir2 | 2.774 | 1 | 0.293 | 1.22 | 1.55 |
| Ti2–Ir3 | 2.774 | 1 | 0.306 | 1.22 | 1.55 |
| Ti4–Ir3 | 2.776 | 1 | 0.301 | 1.22 | 1.55 |
| Ti8–Ir4 | 2.776 | 1 | 0.294 | 1.19 | 1.58 |
| Ti3–Ir3 | 2.781 | 1 | 0.303 | 1.22 | 1.56 |
| Ti6–Ir6 | 2.781 | 1 | 0.297 | 1.22 | 1.56 |
| Ti8–Ir6 | 2.788 | 1 | 0.298 | 1.23 | 1.56 |
| Ti5–Ir5 | 2.791 | 1 | 0.297 | 1.23 | 1.56 |
| Ti7–Ir6 | 2.798 | 1 | 0.292 | 1.23 | 1.57 |
| Ti5–Ir4 | 2.816 | 1 | 0.276 | 1.21 | 1.61 |
| Ti2–Ir1 | 2.854 | 1 | 0.255 | 1.23 | 1.63 |
| Ti6–Ir1 | 2.886 | 1 | 0.240 | 1.24 | 1.65 |
| Ti7–Ir2 | 2.916 | 1 | 0.229 | 1.25 | 1.66 |
| Ti8–Ir1 | 2.990 | 1 | 0.203 | 1.29 | 1.70 |
| Ti5–Ir2 | 2.997 | 1 | 0.205 | 1.29 | 1.71 |
| Lu4–Pt7 | 2.805 | 1 | 0.293 | 1.29 | 1.51 |
| Lu7–Pt3 | 2.816 | 1 | 0.288 | 1.30 | 1.52 |
| Lu1–Pt7 | 2.819 | 1 | 0.285 | 1.30 | 1.52 |
| Lu4–Pt6 | 2.819 | 1 | 0.287 | 1.30 | 1.52 |
| Lu6–Pt5 | 2.823 | 1 | 0.285 | 1.30 | 1.52 |
| Lu6–Pt6 | 2.825 | 1 | 0.283 | 1.30 | 1.53 |
| Lu6–Pt3 | 2.825 | 1 | 0.284 | 1.30 | 1.53 |
| Lu7–Pt5 | 2.830 | 1 | 0.282 | 1.30 | 1.53 |
| Lu4–Pt8 | 2.832 | 1 | 0.276 | 1.30 | 1.53 |
| Lu5–Pt6 | 2.832 | 1 | 0.285 | 1.30 | 1.53 |
| Lu7–Pt1 | 2.839 | 1 | 0.275 | 1.31 | 1.53 |
| Lu3–Pt7 | 2.843 | 1 | 0.275 | 1.31 | 1.54 |
| Lu8–Pt3 | 2.855 | 1 | 0.272 | 1.31 | 1.54 |
| Lu8–Pt1 | 2.858 | 1 | 0.268 | 1.31 | 1.54 |
| Lu3–Pt8 | 2.859 | 1 | 0.267 | 1.32 | 1.54 |
| Lu2–Pt8 | 2.864 | 1 | 0.263 | 1.32 | 1.55 |
| Lu5–Pt1 | 2.864 | 1 | 0.266 | 1.32 | 1.55 |
| Lu5–Pt5 | 2.873 | 1 | 0.262 | 1.32 | 1.55 |
| Lu1–Pt2 | 2.916 | 1 | 0.235 | 1.34 | 1.57 |
| Lu1–Pt1 | 2.933 | 1 | 0.230 | 1.35 | 1.58 |
| Lu3–Pt5 | 2.934 | 1 | 0.235 | 1.35 | 1.58 |
| Lu6–Pt8 | 2.936 | 1 | 0.229 | 1.35 | 1.59 |
| Lu2–Pt2 | 2.940 | 1 | 0.227 | 1.35 | 1.59 |
| Lu3–Pt2 | 2.961 | 1 | 0.221 | 1.36 | 1.60 |
| Lu2–Pt3 | 2.975 | 1 | 0.215 | 1.37 | 1.61 |
| Lu5–Pt7 | 2.977 | 1 | 0.216 | 1.37 | 1.61 |
| Lu2–Pt4 | 2.979 | 1 | 0.213 | 1.37 | 1.61 |
| Lu7–Pt4 | 2.985 | 1 | 0.210 | 1.37 | 1.61 |
| Lu4–Pt4 | 2.992 | 1 | 0.207 | 1.38 | 1.62 |
| Lu5–Pt4 | 3.000 | 1 | 0.206 | 1.38 | 1.62 |
| Lu8–Pt2 | 3.004 | 1 | 0.208 | 1.38 | 1.62 |
| Lu8–Pt6 | 3.013 | 1 | 0.200 | 1.39 | 1.63 |
| Lu3–Pt4 | 3.052 | 1 | 0.190 | 1.40 | 1.65 |
| Lu6–Pt2 | 3.052 | 1 | 0.190 | 1.40 | 1.65 |
| Lu8–Pt4 | 3.081 | 1 | 0.183 | 1.39 | 1.69 |
| Lu5–Pt2 | 3.194 | 1 | 0.154 | 1.44 | 1.76 |
| Ti4–Fe6 | 2.693 | 1 | 0.269 | 1.27 | 1.43 |
| Ti4–Fe5 | 2.700 | 1 | 0.269 | 1.27 | 1.43 |
| Ti1–Fe8 | 2.701 | 1 | 0.264 | 1.27 | 1.43 |
| Ti4–Fe8 | 2.702 | 1 | 0.268 | 1.27 | 1.43 |
| Ti5–Fe2 | 2.703 | 1 | 0.261 | 1.27 | 1.43 |
| Ti3–Fe7 | 2.729 | 1 | 0.258 | 1.28 | 1.45 |
| Ti1–Fe5 | 2.737 | 1 | 0.253 | 1.29 | 1.45 |
| Ti5–Fe1 | 2.744 | 1 | 0.251 | 1.29 | 1.45 |
| Ti6–Fe3 | 2.747 | 1 | 0.244 | 1.29 | 1.46 |
| Ti2–Fe1 | 2.755 | 1 | 0.244 | 1.29 | 1.46 |
| Ti1–Fe6 | 2.760 | 1 | 0.251 | 1.30 | 1.46 |
| Ti6–Fe4 | 2.762 | 1 | 0.244 | 1.30 | 1.46 |
| Ti7–Fe8 | 2.764 | 1 | 0.233 | 1.30 | 1.46 |
| Ti2–Fe7 | 2.766 | 1 | 0.245 | 1.30 | 1.47 |
| Ti3–Fe1 | 2.777 | 1 | 0.241 | 1.31 | 1.47 |
| Ti8–Fe2 | 2.780 | 1 | 0.245 | 1.31 | 1.47 |
| Ti2–Fe3 | 2.781 | 1 | 0.230 | 1.31 | 1.47 |
| Ti3–Fe6 | 2.787 | 1 | 0.237 | 1.31 | 1.48 |
| Ti4–Fe2 | 2.790 | 1 | 0.232 | 1.31 | 1.48 |
| Ti1–Fe2 | 2.792 | 1 | 0.229 | 1.31 | 1.48 |
| Ti7–Fe3 | 2.794 | 1 | 0.238 | 1.31 | 1.48 |
| Ti8–Fe1 | 2.800 | 1 | 0.236 | 1.32 | 1.48 |
| Ti3–Fe3 | 2.805 | 1 | 0.229 | 1.32 | 1.49 |
| Ti4–Fe4 | 2.813 | 1 | 0.230 | 1.32 | 1.49 |
| Ti7–Fe7 | 2.817 | 1 | 0.226 | 1.32 | 1.49 |
| Ti7–Fe4 | 2.819 | 1 | 0.228 | 1.32 | 1.49 |
| Ti2–Fe6 | 2.825 | 1 | 0.231 | 1.33 | 1.50 |
| Ti1–Fe4 | 2.833 | 1 | 0.223 | 1.33 | 1.50 |
| Ti6–Fe7 | 2.860 | 1 | 0.211 | 1.34 | 1.52 |
| Ti8–Fe5 | 2.866 | 1 | 0.212 | 1.35 | 1.52 |
| Ti6–Fe8 | 2.868 | 1 | 0.218 | 1.35 | 1.52 |
| Ti5–Fe5 | 2.902 | 1 | 0.204 | 1.33 | 1.57 |
| Ti8–Pt4 | 2.652 | 1 | 0.349 | 1.19 | 1.46 |
| Ti2–Pt2 | 2.654 | 1 | 0.348 | 1.19 | 1.46 |
| Ti3–Pt4 | 2.657 | 1 | 0.345 | 1.20 | 1.46 |
| Ti5–Pt2 | 2.658 | 1 | 0.350 | 1.20 | 1.46 |
| Ti1–Pt6 | 2.793 | 1 | 0.264 | 1.20 | 1.59 |
| Ti7–Pt3 | 2.852 | 1 | 0.245 | 1.25 | 1.60 |
| Ti3–Pt8 | 2.877 | 1 | 0.232 | 1.24 | 1.64 |
| Ti4–Pt7 | 2.891 | 1 | 0.228 | 1.24 | 1.65 |
| Ti4–Pt5 | 2.894 | 1 | 0.224 | 1.24 | 1.65 |
| Ti6–Pt5 | 2.903 | 1 | 0.228 | 1.25 | 1.65 |
| Ti8–Pt1 | 2.936 | 1 | 0.215 | 1.26 | 1.67 |
| Ti6–Pt7 | 2.958 | 1 | 0.201 | 1.27 | 1.69 |
| Ti4–Pt1 | 2.963 | 1 | 0.200 | 1.27 | 1.69 |
| Ti2–Pt1 | 2.977 | 1 | 0.197 | 1.28 | 1.70 |
| Ti5–Pt8 | 2.979 | 1 | 0.195 | 1.28 | 1.70 |
| Ti3–Pt6 | 2.988 | 1 | 0.194 | 1.28 | 1.70 |
| Ti1–Pt3 | 2.994 | 1 | 0.193 | 1.29 | 1.71 |
| Ti7–Pt8 | 2.995 | 1 | 0.191 | 1.29 | 1.71 |
| Ti8–Pt7 | 3.018 | 1 | 0.187 | 1.30 | 1.72 |
| Ti2–Pt5 | 3.049 | 1 | 0.185 | 1.31 | 1.74 |
| Ti3–Pt3 | 3.064 | 1 | 0.179 | 1.32 | 1.75 |
| Ti5–Ti8 | 2.600 | 1 | 0.250 | 1.30 | 1.30 |
| Ti2–Ti3 | 2.645 | 1 | 0.230 | 1.32 | 1.32 |
| Ti6–Ti7 | 2.721 | 1 | 0.206 | 1.36 | 1.36 |
| Ti1–Ti4 | 2.732 | 1 | 0.207 | 1.37 | 1.37 |
| Lu4–Ir2 | 2.807 | 1 | 0.304 | 1.29 | 1.52 |
| Lu1–Ir1 | 2.814 | 1 | 0.300 | 1.29 | 1.52 |
| Lu1–Ir2 | 2.831 | 1 | 0.290 | 1.30 | 1.53 |
| Lu2–Ir1 | 2.842 | 1 | 0.287 | 1.31 | 1.53 |
| Lu2–Ir2 | 2.856 | 1 | 0.279 | 1.31 | 1.54 |
| Lu3–Ir1 | 2.910 | 1 | 0.252 | 1.34 | 1.57 |
| Lu7–Ir1 | 2.930 | 1 | 0.242 | 1.35 | 1.58 |
| Lu1–Ir8 | 2.955 | 1 | 0.232 | 1.36 | 1.60 |
| Lu6–Ir8 | 2.976 | 1 | 0.226 | 1.37 | 1.61 |
| Lu2–Ir7 | 2.978 | 1 | 0.225 | 1.37 | 1.61 |
| Lu8–Ir2 | 2.979 | 1 | 0.225 | 1.37 | 1.61 |
| Lu7–Ir7 | 2.982 | 1 | 0.226 | 1.37 | 1.61 |
| Lu4–Ir7 | 2.986 | 1 | 0.220 | 1.37 | 1.61 |
| Lu5–Ir7 | 2.986 | 1 | 0.223 | 1.37 | 1.61 |
| Lu8–Ir8 | 3.008 | 1 | 0.215 | 1.35 | 1.65 |
| Lu4–Ir8 | 3.027 | 1 | 0.207 | 1.39 | 1.63 |
| Lu3–Ir8 | 3.031 | 1 | 0.207 | 1.39 | 1.64 |
| Lu1–Ir7 | 3.035 | 1 | 0.204 | 1.37 | 1.67 |
| Lu7–Ir8 | 3.043 | 1 | 0.201 | 1.37 | 1.67 |
| Lu6–Ir7 | 3.091 | 1 | 0.188 | 1.39 | 1.70 |
| Lu7–Ir4 | 3.139 | 1 | 0.189 | 1.41 | 1.73 |
| Lu8–Ir5 | 3.156 | 1 | 0.182 | 1.42 | 1.74 |
| Lu2–Ir3 | 3.158 | 1 | 0.183 | 1.42 | 1.74 |
| Lu5–Ir6 | 3.172 | 1 | 0.180 | 1.43 | 1.74 |
| Lu3–Ir5 | 3.177 | 1 | 0.180 | 1.43 | 1.75 |
| Lu6–Ir6 | 3.194 | 1 | 0.174 | 1.44 | 1.76 |
| Lu8–Ir4 | 3.209 | 1 | 0.171 | 1.44 | 1.76 |
| Lu1–Ir3 | 3.238 | 1 | 0.163 | 1.46 | 1.78 |
| Lu5–Fe1 | 3.160 | 1 | 0.148 | 1.52 | 1.64 |
| Lu4–Fe8 | 3.165 | 1 | 0.158 | 1.49 | 1.68 |
| Lu3–Fe6 | 3.176 | 1 | 0.146 | 1.52 | 1.65 |
| Lu5–Fe7 | 3.193 | 1 | 0.145 | 1.53 | 1.66 |
| Lu3–Fe5 | 3.195 | 1 | 0.145 | 1.50 | 1.69 |
| Lu2–Fe2 | 3.197 | 1 | 0.149 | 1.50 | 1.69 |
| Lu8–Fe3 | 3.207 | 1 | 0.139 | 1.54 | 1.67 |
| Lu6–Fe5 | 3.209 | 1 | 0.141 | 1.54 | 1.67 |
| Lu4–Fe7 | 3.214 | 1 | 0.145 | 1.51 | 1.70 |
| Lu6–Fe4 | 3.219 | 1 | 0.142 | 1.51 | 1.71 |
| Lu1–Fe4 | 3.220 | 1 | 0.141 | 1.51 | 1.71 |
| Lu1–Fe3 | 3.225 | 1 | 0.145 | 1.52 | 1.71 |
| Lu4–Fe6 | 3.237 | 1 | 0.144 | 1.52 | 1.72 |
| Lu7–Fe2 | 3.237 | 1 | 0.139 | 1.52 | 1.72 |
| Lu2–Fe1 | 3.240 | 1 | 0.138 | 1.52 | 1.72 |
| Lu7–Fe8 | 3.273 | 1 | 0.137 | 1.54 | 1.73 |
| Lu2–Ti1 | 3.135 | 1 | 0.124 | 1.60 | 1.54 |
| Lu8–Ti5 | 3.146 | 1 | 0.112 | 1.60 | 1.54 |
| Lu7–Ti6 | 3.153 | 1 | 0.122 | 1.61 | 1.54 |
| Lu4–Ti7 | 3.154 | 1 | 0.125 | 1.61 | 1.55 |
| Lu4–Ti1 | 3.160 | 1 | 0.130 | 1.61 | 1.55 |
| Lu3–Ti2 | 3.165 | 1 | 0.115 | 1.61 | 1.55 |
| Lu1–Ti4 | 3.189 | 1 | 0.116 | 1.63 | 1.56 |
| Lu3–Ti8 | 3.192 | 1 | 0.113 | 1.63 | 1.56 |
| Lu3–Ti4 | 3.198 | 1 | 0.122 | 1.63 | 1.57 |
| Lu2–Ti3 | 3.199 | 1 | 0.110 | 1.63 | 1.57 |
| Lu7–Ti8 | 3.199 | 1 | 0.114 | 1.63 | 1.57 |
| Lu8–Ti7 | 3.199 | 1 | 0.120 | 1.63 | 1.57 |
| Lu5–Ti6 | 3.202 | 1 | 0.117 | 1.63 | 1.57 |
| Lu6–Ti7 | 3.204 | 1 | 0.116 | 1.63 | 1.57 |
| Lu1–Ti2 | 3.209 | 1 | 0.116 | 1.64 | 1.57 |
| Lu1–Ti6 | 3.214 | 1 | 0.123 | 1.61 | 1.61 |
| Lu7–Ti4 | 3.222 | 1 | 0.118 | 1.64 | 1.58 |
| Lu8–Ti3 | 3.223 | 1 | 0.109 | 1.64 | 1.58 |
| Lu5–Ti2 | 3.224 | 1 | 0.111 | 1.64 | 1.58 |
| Lu5–Ti8 | 3.225 | 1 | 0.110 | 1.64 | 1.58 |
| Lu6–Ti5 | 3.234 | 1 | 0.107 | 1.65 | 1.58 |
| Lu4–Ti3 | 3.237 | 1 | 0.114 | 1.65 | 1.59 |
| Lu2–Ti5 | 3.257 | 1 | 0.115 | 1.66 | 1.60 |
| Lu6–Ti1 | 3.264 | 1 | 0.117 | 1.66 | 1.60 |
| Lu2–Lu7 | 3.446 | 1 | 0.107 | 1.72 | 1.72 |
| Lu3–Lu6 | 3.493 | 1 | 0.102 | 1.75 | 1.75 |
| Lu1–Lu8 | 3.499 | 1 | 0.106 | 1.75 | 1.75 |
| Lu1–Lu4 | 3.524 | 1 | 0.115 | 1.76 | 1.76 |
| Lu3–Lu4 | 3.538 | 1 | 0.106 | 1.77 | 1.77 |
| Lu4–Lu5 | 3.545 | 1 | 0.105 | 1.77 | 1.77 |
| Lu5–Lu6 | 3.559 | 1 | 0.104 | 1.78 | 1.78 |
| Lu1–Lu2 | 3.568 | 1 | 0.117 | 1.78 | 1.78 |
| Lu5–Lu8 | 3.608 | 1 | 0.096 | 1.80 | 1.80 |
| Lu7–Lu8 | 3.613 | 1 | 0.105 | 1.81 | 1.81 |
| Lu6–Lu7 | 3.619 | 1 | 0.110 | 1.81 | 1.81 |
| Lu2–Lu3 | 3.627 | 1 | 0.106 | 1.81 | 1.81 |

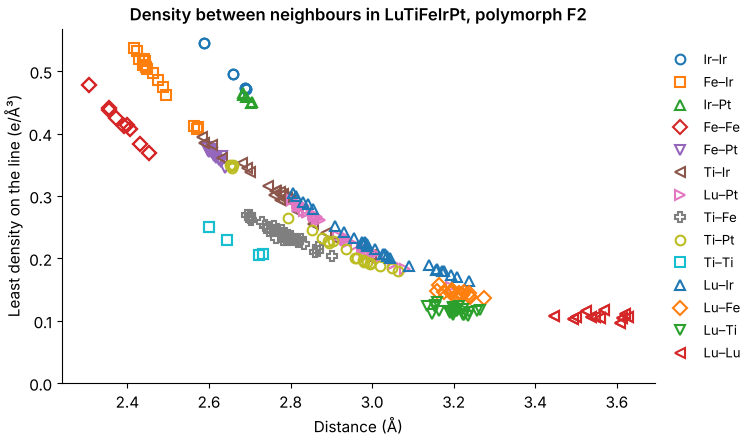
Ordering F2-362 (P1). The least electron density on the straight line between each pair of neighbours, against their distance.

This is the density in e/Å³ along the densest contact of each pair of elements, against the share of the way from the first atom to the second.

| Share | Ir–Ir, 2.59 Å | Fe–Ir, 2.42 Å | Ir–Pt, 2.68 Å | Fe–Fe, 2.31 Å | Fe–Pt, 2.60 Å | Ti–Ir, 2.58 Å | Lu–Pt, 2.80 Å | Ti–Fe, 2.69 Å | Ti–Pt, 2.66 Å | Ti–Ti, 2.60 Å | Lu–Ir, 2.81 Å | Lu–Fe, 3.16 Å | Lu–Ti, 3.16 Å | Lu–Lu, 3.57 Å |
| --- | --- | --- | --- | --- | --- | --- | --- | --- | --- | --- | --- | --- | --- | --- |
| 0.15 | 27.9 | 19.1 | 24.2 | 20.9 | 16.4 | 9.27 | 22.4 | 8.83 | 9.19 | 9.71 | 22.3 | 13.8 | 13.8 | 8.85 |
| 0.20 | 10.6 | 8.72 | 9.26 | 10.3 | 6.64 | 5.48 | 7.52 | 4.85 | 5.21 | 5.67 | 7.5 | 4.89 | 4.89 | 3 |
| 0.25 | 4.88 | 3.58 | 4.09 | 4.43 | 2.51 | 2.63 | 3.27 | 2.18 | 2.43 | 2.69 | 3.26 | 1.92 | 1.9 | 1.02 |
| 0.30 | 2.32 | 1.58 | 1.87 | 1.98 | 1.06 | 1.22 | 1.44 | 0.953 | 1.11 | 1.22 | 1.44 | 0.759 | 0.741 | 0.374 |
| 0.35 | 1.23 | 0.855 | 0.977 | 1.02 | 0.566 | 0.635 | 0.675 | 0.477 | 0.573 | 0.596 | 0.675 | 0.34 | 0.322 | 0.18 |
| 0.40 | 0.776 | 0.602 | 0.627 | 0.651 | 0.409 | 0.433 | 0.384 | 0.316 | 0.389 | 0.356 | 0.389 | 0.197 | 0.179 | 0.13 |
| 0.45 | 0.595 | 0.536 | 0.494 | 0.513 | 0.379 | 0.395 | 0.296 | 0.272 | 0.35 | 0.271 | 0.307 | 0.161 | 0.139 | 0.119 |
| 0.50 | 0.546 | 0.573 | 0.465 | 0.477 | 0.415 | 0.438 | 0.312 | 0.274 | 0.383 | 0.25 | 0.325 | 0.16 | 0.13 | 0.117 |
| 0.55 | 0.594 | 0.708 | 0.515 | 0.513 | 0.52 | 0.558 | 0.396 | 0.3 | 0.484 | 0.27 | 0.409 | 0.176 | 0.133 | 0.119 |
| 0.60 | 0.776 | 1.01 | 0.678 | 0.652 | 0.753 | 0.808 | 0.574 | 0.364 | 0.701 | 0.353 | 0.585 | 0.206 | 0.15 | 0.13 |
| 0.65 | 1.23 | 1.67 | 1.07 | 1.02 | 1.26 | 1.33 | 0.945 | 0.521 | 1.16 | 0.591 | 0.946 | 0.264 | 0.205 | 0.18 |
| 0.70 | 2.33 | 3.16 | 2.03 | 1.98 | 2.43 | 2.5 | 1.79 | 0.947 | 2.22 | 1.21 | 1.76 | 0.42 | 0.392 | 0.373 |
| 0.75 | 4.91 | 6.36 | 4.36 | 4.43 | 5.1 | 5.13 | 3.81 | 2.19 | 4.68 | 2.67 | 3.72 | 0.927 | 1.02 | 1.02 |
| 0.80 | 10.6 | 13.1 | 9.68 | 10.3 | 10.9 | 10.8 | 8.53 | 5.84 | 10.1 | 5.64 | 8.27 | 2.75 | 2.84 | 2.99 |
| 0.85 | 27.9 | 37.1 | 24.1 | 20.9 | 27.3 | 28.2 | 20.6 | 15.1 | 24.9 | 9.66 | 20.6 | 9.05 | 6.88 | 8.85 |

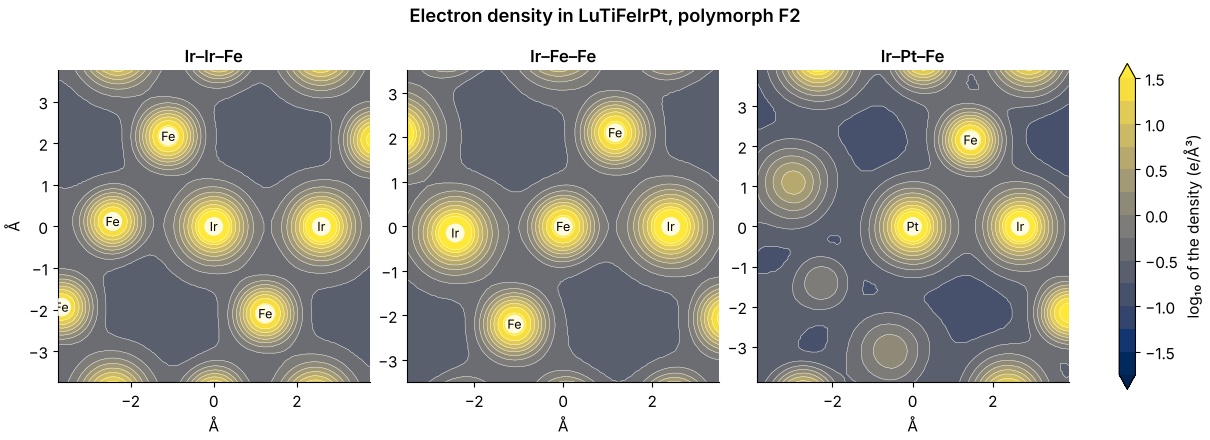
Ordering F2-362 (P1). The density of all electrons in planes through Ir–Ir–Fe, Ir–Fe–Fe and Ir–Pt–Fe, with contours a quarter of a decade apart. Atoms within 0.35 Å of a plane are labelled.

The electron localisation function, ELF, is near 1 where electrons pair, 0.5 in a uniform gas, and near 0 between closed shells. It was found from the smooth valence orbitals, as the mean of the two spins', on a grid of 56×56×60 points, so it is only qualitative near a nucleus, and means nothing inside the cores. These are its values along the same lines.

| Share | Ir–Ir | Fe–Ir | Ir–Pt | Fe–Fe | Fe–Pt | Ti–Ir | Lu–Pt | Ti–Fe | Ti–Pt | Ti–Ti | Lu–Ir | Lu–Fe | Lu–Ti | Lu–Lu |
| --- | --- | --- | --- | --- | --- | --- | --- | --- | --- | --- | --- | --- | --- | --- |
| 0.25 | 0.62 | 0.48 | 0.56 | 0.52 | 0.40 | 0.70 | 0.61 | 0.67 | 0.71 | 0.76 | 0.60 | 0.55 | 0.53 | 0.39 |
| 0.30 | 0.46 | 0.30 | 0.38 | 0.35 | 0.21 | 0.45 | 0.47 | 0.39 | 0.46 | 0.53 | 0.46 | 0.35 | 0.31 | 0.15 |
| 0.35 | 0.34 | 0.21 | 0.27 | 0.24 | 0.14 | 0.23 | 0.28 | 0.17 | 0.25 | 0.26 | 0.27 | 0.15 | 0.13 | 0.06 |
| 0.40 | 0.30 | 0.23 | 0.26 | 0.21 | 0.17 | 0.17 | 0.15 | 0.13 | 0.19 | 0.15 | 0.15 | 0.09 | 0.06 | 0.07 |
| 0.45 | 0.32 | 0.30 | 0.30 | 0.26 | 0.26 | 0.24 | 0.15 | 0.20 | 0.25 | 0.13 | 0.15 | 0.12 | 0.07 | 0.13 |
| 0.50 | 0.34 | 0.34 | 0.36 | 0.29 | 0.33 | 0.34 | 0.25 | 0.30 | 0.34 | 0.14 | 0.27 | 0.22 | 0.11 | 0.18 |
| 0.55 | 0.32 | 0.34 | 0.34 | 0.26 | 0.33 | 0.39 | 0.35 | 0.30 | 0.36 | 0.13 | 0.37 | 0.27 | 0.11 | 0.13 |
| 0.60 | 0.30 | 0.35 | 0.31 | 0.21 | 0.34 | 0.41 | 0.39 | 0.24 | 0.37 | 0.14 | 0.41 | 0.22 | 0.07 | 0.07 |
| 0.65 | 0.35 | 0.42 | 0.33 | 0.24 | 0.39 | 0.45 | 0.41 | 0.19 | 0.40 | 0.25 | 0.43 | 0.15 | 0.06 | 0.06 |
| 0.70 | 0.47 | 0.54 | 0.42 | 0.35 | 0.48 | 0.54 | 0.47 | 0.23 | 0.48 | 0.52 | 0.49 | 0.13 | 0.14 | 0.15 |
| 0.75 | 0.63 | 0.67 | 0.56 | 0.52 | 0.60 | 0.66 | 0.56 | 0.38 | 0.59 | 0.75 | 0.60 | 0.19 | 0.46 | 0.39 |

| Pair | Mean ELF where the density is least |
| --- | --- |
| Ir–Ir | 0.37 |
| Fe–Ir | 0.30 |
| Ir–Pt | 0.35 |
| Fe–Fe | 0.28 |
| Fe–Pt | 0.24 |
| Ti–Ir | 0.22 |
| Lu–Pt | 0.14 |
| Ti–Fe | 0.24 |
| Ti–Pt | 0.17 |
| Ti–Ti | 0.13 |
| Lu–Ir | 0.15 |
| Lu–Fe | 0.15 |
| Lu–Ti | 0.11 |
| Lu–Lu | 0.15 |

Its maxima above 0.6 that lie over 0.45 Å from every nucleus mark bonding pairs, lone pairs, or the closed outer shell of an anion or a cation. One this close to a heavy atom can lie inside its core. In a void with almost no density the function is unreliable. This is the highest beside each site.

| Nearest site | ELF | Fractional position | Distance (Å) | Next nearest | Its distance (Å) |
| --- | --- | --- | --- | --- | --- |
| Ti2 | 0.84 | 0.393 0.589 0.700 | 0.50 | Pt2 | 2.49 |
| Ti5 | 0.84 | 0.089 0.911 0.800 | 0.49 | Ir4 | 2.48 |
| Ti8 | 0.84 | 0.911 0.089 0.800 | 0.48 | Ir4 | 2.42 |
| Ti1 | 0.84 | 0.607 0.411 0.300 | 0.49 | Pt6 | 2.32 |
| Ti3 | 0.84 | 0.536 0.357 0.733 | 0.49 | Pt8 | 2.41 |
| Ti4 | 0.84 | 0.411 0.607 0.300 | 0.51 | Fe6 | 2.45 |
| Ti7 | 0.84 | 0.107 0.911 0.300 | 0.52 | Ir8 | 2.45 |
| Ti6 | 0.83 | 0.946 0.143 0.250 | 0.49 | Ir7 | 2.43 |
| Lu1 | 0.70 | 0.518 0.911 0.117 | 0.50 | Ir7 | 2.54 |
| Lu5 | 0.70 | 0.018 0.411 0.600 | 0.50 | Pt6 | 2.62 |
| Lu8 | 0.70 | 0.054 0.679 0.967 | 0.47 | Ir8 | 2.54 |
| Lu2 | 0.69 | 0.554 0.161 0.967 | 0.46 | Ir7 | 2.53 |
| Lu3 | 0.69 | 0.482 0.893 0.583 | 0.46 | Pt8 | 2.46 |
| Lu4 | 0.69 | 0.482 0.179 0.417 | 0.50 | Pt8 | 2.73 |
| Lu6 | 0.69 | 0.071 0.679 0.467 | 0.47 | Pt2 | 2.60 |
| Lu7 | 0.69 | 0.000 0.304 0.083 | 0.49 | Ir4 | 2.68 |

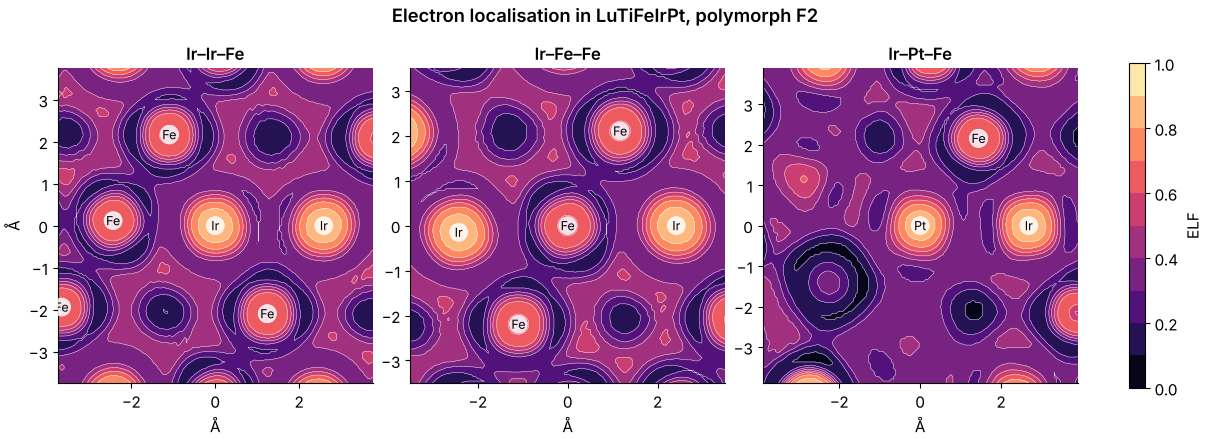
Ordering F2-362 (P1). The electron localisation function of the valence electrons in planes through Ir–Ir–Fe, Ir–Fe–Fe and Ir–Pt–Fe. Atoms within 0.35 Å of a plane are labelled, and values inside their cores mean nothing. Any specks or ragged edges where the density is low are numerical noise.

VASP averages an electron's electrostatic energy in the smooth density over a small sphere round each nucleus. Between atoms of one element, a lower energy tends to bind the core electrons more tightly. It isn't a core level, which also feels exchange and correlation, and the true shape of the atom's own shells inside its sphere. So calculated core levels can split by more or less. These are VASP's values in eV, with the atoms in order of atomic number.

```
 average (electrostatic) potential at core
       1-101.5334       2-101.5013       3-101.4844       4-101.4207       5-101.4242
       6-101.5864       7-101.5911       8-101.4598       9 -88.1447      10 -88.2089
      11 -88.3515      12 -88.1717      13 -88.1760      14 -88.0100      15 -88.1007
      16 -88.1154      17 -34.5763      18 -34.6923      19 -34.8215      20 -34.5865
      21 -34.9094      22 -34.8117      23 -34.6925      24 -34.9216      25 -93.9089
      26 -93.9204      27 -94.4914      28 -94.4878      29 -94.4797      30 -94.4470
      31 -94.0295      32 -93.9681      33 -93.7144      34 -93.7042      35 -93.7664
      36 -93.7278      37 -93.7158      38 -93.7261      39 -93.7464      40 -93.7218
```

| Site | Energy at the core (eV) | Below the element's mean (eV) | Madelung potential of the Bader charges (V) |
| --- | --- | --- | --- |
| Lu1 | -34.576 | -0.18 | -14.02 |
| Lu2 | -34.692 | -0.06 | -14.01 |
| Lu3 | -34.822 | +0.07 | -13.83 |
| Lu4 | -34.587 | -0.16 | -13.25 |
| Lu5 | -34.909 | +0.16 | -13.85 |
| Lu6 | -34.812 | +0.06 | -14.09 |
| Lu7 | -34.693 | -0.06 | -14.16 |
| Lu8 | -34.922 | +0.17 | -14.55 |
| Ti1 | -101.533 | +0.03 | -10.52 |
| Ti2 | -101.501 | 0.00 | -11.11 |
| Ti3 | -101.484 | -0.02 | -11.09 |
| Ti4 | -101.421 | -0.08 | -10.03 |
| Ti5 | -101.424 | -0.08 | -12.07 |
| Ti6 | -101.586 | +0.09 | -11.74 |
| Ti7 | -101.591 | +0.09 | -11.56 |
| Ti8 | -101.460 | -0.04 | -12.24 |
| Fe1 | -88.145 | -0.02 | -1.43 |
| Fe2 | -88.209 | +0.05 | -1.69 |
| Fe3 | -88.352 | +0.19 | -4.10 |
| Fe4 | -88.172 | +0.01 | -1.61 |
| Fe5 | -88.176 | +0.02 | -1.32 |
| Fe6 | -88.010 | -0.15 | +1.81 |
| Fe7 | -88.101 | -0.06 | +1.18 |
| Fe8 | -88.115 | -0.04 | +1.18 |
| Ir1 | -93.909 | -0.31 | +10.35 |
| Ir2 | -93.920 | -0.30 | +12.79 |
| Ir3 | -94.491 | +0.27 | +11.33 |
| Ir4 | -94.488 | +0.27 | +8.78 |
| Ir5 | -94.480 | +0.26 | +8.68 |
| Ir6 | -94.447 | +0.23 | +10.88 |
| Ir7 | -94.029 | -0.19 | +14.31 |
| Ir8 | -93.968 | -0.25 | +14.36 |
| Pt1 | -93.714 | -0.01 | +12.26 |
| Pt2 | -93.704 | -0.02 | +14.38 |
| Pt3 | -93.766 | +0.04 | +12.28 |
| Pt4 | -93.728 | 0.00 | +14.11 |
| Pt5 | -93.716 | -0.01 | +14.56 |
| Pt6 | -93.726 | 0.00 | +12.43 |
| Pt7 | -93.746 | +0.02 | +12.40 |
| Pt8 | -93.722 | -0.01 | +12.11 |

The Madelung potentials are Ewald sums over point charges at the other nuclei. A higher one binds electrons more tightly, but it leaves out the atom's own charge and the shapes of its neighbours, so it need not follow small shifts. Their energy, E = ½ Σ qV, is -7.64 eV per atom with the Bader charges.

### Means over the orderings

The weights are scaled to add to one: 0.669, 0.325 and 0.006. The spread is the weighted standard deviation.

| Element | Bader charge (e) | Spread between orderings (e) | Volume (Å³) |
| --- | --- | --- | --- |
| Lu | +1.698 | 0.000 | 13.26 |
| Ti | +1.368 | 0.001 | 10.29 |
| Fe | -0.003 | 0.003 | 12.06 |
| Ir | -1.548 | 0.006 | 22.11 |
| Pt | -1.514 | 0.002 | 23.32 |

| Pair | Distance (Å) | Least density (e/Å³) | Orderings that have it |
| --- | --- | --- | --- |
| Fe–Ir | 2.480 | 0.482 | F2-1 (P-1), F2-87 (C2) and F2-362 (P1) |
| Ir–Ir | 2.690 | 0.473 | F2-1 (P-1), F2-87 (C2) and F2-362 (P1) |
| Ir–Pt | 2.711 | 0.444 | F2-1 (P-1), F2-87 (C2) and F2-362 (P1) |
| Fe–Fe | 2.360 | 0.434 | F2-1 (P-1), F2-87 (C2) and F2-362 (P1) |
| Fe–Pt | 2.611 | 0.365 | F2-1 (P-1), F2-87 (C2) and F2-362 (P1) |
| Ti–Ir | 2.765 | 0.305 | F2-1 (P-1), F2-87 (C2) and F2-362 (P1) |
| Lu–Pt | 2.914 | 0.245 | F2-1 (P-1), F2-87 (C2) and F2-362 (P1) |
| Ti–Fe | 2.777 | 0.241 | F2-1 (P-1), F2-87 (C2) and F2-362 (P1) |
| Ti–Pt | 2.904 | 0.231 | F2-1 (P-1), F2-87 (C2) and F2-362 (P1) |
| Lu–Ir | 3.020 | 0.220 | F2-1 (P-1), F2-87 (C2) and F2-362 (P1) |
| Ti–Ti | 2.685 | 0.217 | F2-1 (P-1), F2-87 (C2) and F2-362 (P1) |
| Lu–Fe | 3.237 | 0.140 | F2-1 (P-1), F2-87 (C2) and F2-362 (P1) |
| Lu–Ti | 3.204 | 0.116 | F2-1 (P-1), F2-87 (C2) and F2-362 (P1) |
| Lu–Lu | 3.539 | 0.107 | F2-1 (P-1), F2-87 (C2) and F2-362 (P1) |

## Vibrations at the zone centre, in DFT: polymorph F2 of LuTiFeIrPt

Polymorph F2 of LuTiFeIrPt has several orderings, and each that is calculated stands for those nearest to it. At 300 K, ordering F2-1 (P-1) stands for 67% of the polymorph. Orderings that stand for the other 33% weren't taken further.

### The relaxed cell

A calculation with spin can converge on a state that isn't the lowest. No Hubbard U was used, and no other start of the spins was tried here. The relaxed cell has a net moment of 13.96 μB, with opposed moments (8 Fe and 1 Ir up, 8 Ti down). An atom's moment is a sum in a sphere about it, so the atoms' needn't add up to the cell's.

Frequencies are curvatures of the energy at its minimum, and a low one moves a lot with a small error in the structure. So the cell and the atoms were relaxed again with the settings that give the forces: r²SCAN+rVV10 in our DFT code, with projector-augmented waves up to 500 eV and a mesh of 5×5×4 k-points through Γ. All the runs here are without spin–orbit coupling. Our DFT code's steps follow, between which the energy can also shift slightly as the basis follows the cell. The aim was forces under 0.004 eV/Å and stresses under 0.01 GPa.

| Step | Energy above the lowest (meV/atom) | Largest force component (eV/Å) | Pressure (GPa) |
| --- | --- | --- | --- |
| 1 | 0.179 | 0.0722 | -0.624 |
| 2 | 0.093 | 0.0893 | 0.057 |
| 3 | 0.002 | 0.0119 | 0.005 |
| 4 | 0.000 | 0.0017 | 0.001 |

The volume went from 16.219 to 16.160 Å³ per atom. The total energy at rest is -9242.6253 eV per atom, which compares only with runs of the same build and settings. The space group is P-1 and the point group -1. The primitive cell that it returned, averaged over that symmetry, has these vectors, as rows in Å. They fix the Cartesian axes x, y and z of every tensor below:

```
 9.3309   0.0002  -0.0023
-4.2470   8.3304   0.0041
-2.5899  -4.1282   8.3151
```

| Atom | Fractional coordinates in the primitive cell | Moment (μB) |
| --- | --- | --- |
| Ti1 | 0.33781 0.16999 0.75084 | -0.53 |
| Ti2 | 0.16955 0.34130 0.24976 | -0.48 |
| Ti3 | 0.33242 0.16783 0.24735 | -0.65 |
| Ti4 | 0.16711 0.33813 0.75691 | -0.49 |
| Ti5 | 0.83289 0.66187 0.24309 | -0.49 |
| Ti6 | 0.66758 0.83217 0.75265 | -0.65 |
| Ti7 | 0.83045 0.65870 0.75024 | -0.48 |
| Ti8 | 0.66219 0.83001 0.24916 | -0.53 |
| Fe1 | 0.51162 0.51070 0.24951 | 2.42 |
| Fe2 | 0.50000 0.50000 0.00000 | 2.32 |
| Fe3 | 0.00000 0.00000 0.00000 | 2.47 |
| Fe4 | 0.01117 0.01277 0.25083 | 2.50 |
| Fe5 | 0.98883 0.98723 0.74917 | 2.50 |
| Fe6 | 0.74902 0.75187 0.49997 | 2.48 |
| Fe7 | 0.25098 0.24813 0.50003 | 2.48 |
| Fe8 | 0.48838 0.48930 0.75049 | 2.42 |
| Lu1 | 0.90802 0.27559 0.91937 | -0.04 |
| Lu2 | 0.59379 0.23138 0.08129 | -0.04 |
| Lu3 | 0.89574 0.26099 0.41764 | -0.04 |
| Lu4 | 0.60178 0.23951 0.58058 | -0.04 |
| Lu5 | 0.39822 0.76049 0.41942 | -0.04 |
| Lu6 | 0.10426 0.73901 0.58236 | -0.04 |
| Lu7 | 0.40621 0.76862 0.91871 | -0.04 |
| Lu8 | 0.09198 0.72441 0.08063 | -0.04 |
| Ir1 | 0.71084 0.43610 0.91098 | 0.06 |
| Ir2 | 0.25055 0.24608 0.99846 | 0.28 |
| Ir3 | 0.28916 0.56390 0.08902 | 0.06 |
| Ir4 | 0.74945 0.75392 0.00154 | 0.28 |
| Ir5 | 0.99407 0.49428 0.24897 | 0.03 |
| Ir6 | 0.00000 0.00000 0.50000 | 0.31 |
| Ir7 | 0.50000 0.50000 0.50000 | 0.29 |
| Ir8 | 0.00593 0.50572 0.75103 | 0.03 |
| Pt1 | 0.79304 0.07646 0.08922 | 0.04 |
| Pt2 | 0.20696 0.92354 0.91078 | 0.04 |
| Pt3 | 0.48266 0.98332 0.24743 | 0.02 |
| Pt4 | 0.26180 0.54287 0.58531 | 0.01 |
| Pt5 | 0.22776 0.94564 0.40988 | 0.03 |
| Pt6 | 0.77224 0.05436 0.59012 | 0.03 |
| Pt7 | 0.51734 0.01668 0.75257 | 0.02 |
| Pt8 | 0.73820 0.45713 0.41469 | 0.01 |

The spins are collinear and not all parallel, with 14.0 μB in the cell: opposed moments (8 Fe and 1 Ir up, 8 Ti down); started from the lowest order of the magnetic calculations.

The tensors are averaged over the crystal's symmetry without its spins, which this order may break slightly.

On the 5×5×4 k-mesh, r²SCAN+rVV10 gives this structure no gap. The levels are filled as a metal's, with a Gaussian smearing of 0.1 eV, and the frequencies can depend on both that width and the mesh. The response to an electric field wasn't calculated, as that is done here only for gaps above 0.3 eV.

### Displaced cells and force constants

Each atom that symmetry doesn't relate to an earlier one was moved by 0.015 Å, in as many directions as its site's symmetry needs, and in both senses unless symmetry turns one into the other. That takes 120 cells, where there would be 240 without symmetry. Our DFT code returned these energies in eV (at zero smearing) and forces along x, y and z in eV/Å, with the shifts in Å:

```
at rest; energy -369705.012552
Ti1 -0.00042 -0.00153 -0.00029
Ti2 -0.00033 -0.00017 0.00127
Ti3 0.00101 -0.00062 0.00008
Ti4 0.00052 -0.00073 -0.00069
Ti5 -0.00052 0.00073 0.00069
Ti6 -0.00101 0.00062 -0.00008
Ti7 0.00033 0.00017 -0.00127
Ti8 0.00042 0.00153 0.00029
Fe1 0.00073 0.00033 -0.00038
Fe2 0.00000 0.00000 0.00000
Fe3 0.00000 0.00000 0.00000
Fe4 0.00026 0.00025 -0.00074
Fe5 -0.00026 -0.00025 0.00074
Fe6 0.00023 -0.00152 -0.00055
Fe7 -0.00023 0.00152 0.00055
Fe8 -0.00073 -0.00033 0.00038
Lu1 0.00001 0.00046 -0.00050
Lu2 0.00018 -0.00020 0.00054
Lu3 -0.00029 -0.00025 0.00010
Lu4 0.00046 0.00040 0.00006
Lu5 -0.00046 -0.00040 -0.00006
Lu6 0.00029 0.00025 -0.00010
Lu7 -0.00018 0.00020 -0.00054
Lu8 -0.00001 -0.00046 0.00050
Ir1 0.00117 -0.00172 -0.00105
Ir2 -0.00073 -0.00011 -0.00029
Ir3 -0.00117 0.00172 0.00105
Ir4 0.00073 0.00011 0.00029
Ir5 -0.00034 -0.00039 0.00000
Ir6 0.00000 0.00000 0.00000
Ir7 0.00000 0.00000 0.00000
Ir8 0.00034 0.00039 0.00000
Pt1 -0.00008 -0.00059 -0.00019
Pt2 0.00008 0.00059 0.00019
Pt3 0.00070 0.00071 0.00027
Pt4 0.00049 0.00074 -0.00054
Pt5 0.00015 0.00081 0.00089
Pt6 -0.00015 -0.00081 -0.00089
Pt7 -0.00070 -0.00071 -0.00027
Pt8 -0.00049 -0.00074 0.00054

Ti1 moved by 0.01500 0.00000 0.00000; energy -369705.011452
Ti1 -0.13710 0.03706 0.00129
Ti2 -0.00166 0.00103 -0.00010
Ti3 0.00038 0.00051 -0.00135
Ti4 0.03197 -0.02206 -0.00068
Ti5 -0.00210 0.00216 0.00480
Ti6 -0.00011 -0.00502 0.00043
Ti7 -0.00066 0.00163 -0.00260
Ti8 0.00028 0.00275 0.00173
Fe1 0.00028 0.00077 0.00041
Fe2 -0.00188 -0.00870 -0.00719
Fe3 -0.00026 0.00003 0.00024
Fe4 0.00099 0.00209 -0.00170
Fe5 0.01871 0.01150 0.00198
Fe6 0.00092 -0.00137 -0.00055
Fe7 0.00291 -0.00979 0.01176
Fe8 -0.00275 0.00024 -0.00299
Lu1 0.00523 0.00049 0.00119
Lu2 0.00171 -0.00576 0.01676
Lu3 -0.00088 -0.00062 0.00027
Lu4 0.01840 0.01240 -0.01333
Lu5 0.00069 -0.00092 -0.00298
Lu6 -0.00317 -0.00358 -0.00192
Lu7 -0.00082 -0.00089 0.00026
Lu8 0.00264 0.00230 0.00088
Ir1 0.00600 -0.01117 -0.00415
Ir2 0.01806 -0.00062 -0.01649
Ir3 -0.00130 0.00228 -0.00015
Ir4 0.00176 0.00084 0.00101
Ir5 -0.00054 0.00190 -0.00125
Ir6 0.01361 0.00114 0.01364
Ir7 0.00041 0.00166 -0.00162
Ir8 -0.00053 0.00112 0.00106
Pt1 -0.00003 -0.00070 -0.00099
Pt2 -0.00141 0.00194 -0.00154
Pt3 0.00010 0.00022 0.00034
Pt4 -0.00080 -0.00076 -0.00172
Pt5 0.00006 -0.00030 0.00104
Pt6 0.00109 -0.00074 0.00041
Pt7 0.03046 -0.01154 0.00331
Pt8 -0.00068 -0.00147 0.00049

Ti1 moved by -0.01500 0.00000 0.00000; energy -369705.011620
Ti1 0.13575 -0.03923 -0.00183
Ti2 0.00104 -0.00136 0.00257
Ti3 0.00167 -0.00184 0.00150
Ti4 -0.03093 0.02071 -0.00080
Ti5 0.00104 -0.00071 -0.00332
Ti6 -0.00195 0.00645 -0.00057
Ti7 0.00151 -0.00121 0.00002
Ti8 0.00053 0.00035 -0.00112
Fe1 0.00121 -0.00016 -0.00116
Fe2 0.00187 0.00881 0.00743
Fe3 0.00021 0.00000 -0.00019
Fe4 -0.00052 -0.00160 0.00027
Fe5 -0.01995 -0.01247 -0.00054
Fe6 -0.00042 -0.00177 -0.00051
Fe7 -0.00324 0.01285 -0.01086
Fe8 0.00132 -0.00063 0.00380
Lu1 -0.00502 0.00042 -0.00212
Lu2 -0.00153 0.00527 -0.01541
Lu3 0.00033 0.00007 -0.00006
Lu4 -0.01698 -0.01111 0.01296
Lu5 -0.00157 0.00010 0.00273
Lu6 0.00369 0.00410 0.00174
Lu7 0.00040 0.00120 -0.00130
Lu8 -0.00262 -0.00310 0.00014
Ir1 -0.00329 0.00790 0.00210
Ir2 -0.02026 0.00023 0.01688
Ir3 -0.00102 0.00132 0.00243
Ir4 -0.00036 -0.00054 -0.00048
Ir5 -0.00013 -0.00266 0.00122
Ir6 -0.01433 -0.00119 -0.01465
Ir7 -0.00041 -0.00165 0.00165
Ir8 0.00099 -0.00024 -0.00105
Pt1 -0.00017 -0.00050 0.00065
Pt2 0.00155 -0.00091 0.00198
Pt3 0.00132 0.00122 0.00027
Pt4 0.00182 0.00228 0.00059
Pt5 0.00028 0.00195 0.00057
Pt6 -0.00149 -0.00098 -0.00220
Pt7 -0.03004 0.00871 -0.00385
Pt8 -0.00029 -0.00007 0.00056

Ti1 moved by -0.00681 0.01336 0.00001; energy -369705.011479
Ti1 0.09497 -0.11194 -0.00295
Ti2 0.00102 -0.00110 0.00183
Ti3 0.00111 -0.00046 0.00100
Ti4 -0.03272 0.01701 -0.00125
Ti5 0.00112 0.00059 -0.00028
Ti6 -0.00616 -0.00123 -0.00034
Ti7 0.00074 -0.00172 -0.00107
Ti8 0.00155 -0.00001 -0.00103
Fe1 0.00041 -0.00059 -0.00352
Fe2 -0.00439 0.01721 0.01686
Fe3 0.00119 -0.00032 -0.00029
Fe4 -0.00106 -0.00201 -0.00150
Fe5 -0.00512 -0.00280 0.00137
Fe6 0.00116 -0.00153 0.00047
Fe7 -0.00441 0.01878 -0.01225
Fe8 -0.00492 0.02161 -0.00029
Lu1 -0.00247 -0.00142 -0.00238
Lu2 -0.00531 0.00191 -0.01553
Lu3 0.00012 -0.00081 0.00020
Lu4 -0.00120 -0.00336 0.00167
Lu5 -0.00183 0.00028 0.00273
Lu6 0.00156 0.02317 0.01292
Lu7 0.00004 0.00115 -0.00145
Lu8 -0.00052 0.00141 -0.00050
Ir1 0.00987 0.00704 0.00753
Ir2 -0.01229 0.00044 0.00718
Ir3 -0.00088 0.00177 0.00190
Ir4 0.00327 0.00062 0.00189
Ir5 -0.00087 -0.00045 -0.00022
Ir6 -0.01197 0.00008 -0.00911
Ir7 0.00150 0.00073 -0.00073
Ir8 0.00126 0.00011 -0.00084
Pt1 -0.00050 0.00041 0.00109
Pt2 -0.00081 0.00183 -0.00154
Pt3 0.00219 0.00115 0.00103
Pt4 0.00142 0.00283 -0.00131
Pt5 -0.00090 0.00150 0.00094
Pt6 -0.00025 0.00108 -0.00220
Pt7 -0.02517 0.00799 -0.00049
Pt8 -0.00078 -0.00093 0.00049

Ti1 moved by 0.00681 -0.01336 -0.00001; energy -369705.011509
Ti1 -0.09690 0.10893 0.00253
Ti2 -0.00165 0.00077 0.00067
Ti3 0.00100 -0.00082 -0.00088
Ti4 0.03328 -0.01877 -0.00026
Ti5 -0.00206 0.00093 0.00155
Ti6 0.00395 0.00237 0.00017
Ti7 0.00000 0.00197 -0.00141
Ti8 -0.00070 0.00308 0.00154
Fe1 0.00106 0.00120 0.00269
Fe2 0.00435 -0.01678 -0.01624
Fe3 -0.00118 0.00028 0.00029
Fe4 0.00147 0.00252 0.00009
Fe5 0.00473 0.00233 0.00009
Fe6 -0.00069 -0.00155 -0.00157
Fe7 0.00377 -0.01537 0.01261
Fe8 0.00358 -0.02149 0.00115
Lu1 0.00253 0.00245 0.00143
Lu2 0.00566 -0.00216 0.01679
Lu3 -0.00065 0.00026 0.00000
Lu4 0.00213 0.00417 -0.00150
Lu5 0.00095 -0.00108 -0.00294
Lu6 -0.00116 -0.02324 -0.01356
Lu7 -0.00041 -0.00083 0.00038
Lu8 0.00039 -0.00243 0.00146
Ir1 -0.00699 -0.01000 -0.00925
Ir2 0.01054 -0.00071 -0.00751
Ir3 -0.00145 0.00172 0.00032
Ir4 -0.00170 -0.00026 -0.00125
Ir5 0.00016 -0.00039 0.00026
Ir6 0.01168 -0.00029 0.00863
Ir7 -0.00144 -0.00077 0.00069
Ir8 -0.00065 0.00084 0.00080
Pt1 0.00031 -0.00154 -0.00143
Pt2 0.00078 -0.00087 0.00208
Pt3 -0.00077 0.00028 -0.00044
Pt4 -0.00042 -0.00131 0.00028
Pt5 0.00118 0.00019 0.00087
Pt6 -0.00013 -0.00285 0.00039
Pt7 0.02566 -0.01018 -0.00011
Pt8 -0.00020 -0.00059 0.00057

Ti1 moved by -0.00403 -0.00642 0.01294; energy -369705.011839
Ti1 0.02162 0.03087 -0.08553
Ti2 -0.00275 0.00024 0.00306
Ti3 0.00183 -0.00333 0.00186
Ti4 -0.00014 0.00300 -0.00747
Ti5 -0.00021 0.00129 0.00061
Ti6 0.00079 0.00429 -0.00132
Ti7 0.00054 0.00117 -0.00228
Ti8 0.00116 0.00106 -0.00073
Fe1 0.00052 0.00143 0.00273
Fe2 0.00012 0.01121 0.00669
Fe3 -0.00184 0.00002 0.00075
Fe4 0.00199 0.00083 0.00260
Fe5 -0.00882 -0.00482 -0.00543
Fe6 0.00059 -0.00010 0.00000
Fe7 0.00152 -0.01570 0.01019
Fe8 -0.00025 -0.00917 0.00433
Lu1 -0.00065 0.00067 -0.00102
Lu2 0.01373 -0.00591 0.02227
Lu3 0.00058 -0.00092 -0.00044
Lu4 -0.01593 -0.00901 0.00715
Lu5 -0.00103 0.00055 0.00049
Lu6 0.00097 0.00280 -0.00419
Lu7 0.00038 -0.00006 -0.00083
Lu8 -0.00176 -0.00193 0.00522
Ir1 0.00006 -0.00144 0.00054
Ir2 -0.01371 -0.00092 0.01695
Ir3 -0.00250 -0.00391 0.00140
Ir4 -0.00029 -0.00028 -0.00004
Ir5 -0.00005 -0.00182 0.00054
Ir6 0.00978 0.00074 0.00784
Ir7 -0.00160 -0.00218 0.00046
Ir8 -0.00062 0.00074 0.00156
Pt1 -0.00079 -0.00159 0.00105
Pt2 0.00285 -0.00199 0.00254
Pt3 0.00149 0.00106 -0.00041
Pt4 -0.00025 0.00047 0.00165
Pt5 -0.00340 0.00434 0.00548
Pt6 -0.00213 -0.00211 0.00148
Pt7 -0.00223 0.00108 0.00083
Pt8 0.00044 -0.00068 -0.00060

Ti1 moved by 0.00403 0.00642 -0.01294; energy -369705.011870
Ti1 -0.02168 -0.03429 0.08477
Ti2 0.00210 -0.00060 -0.00047
Ti3 0.00018 0.00207 -0.00154
Ti4 0.00122 -0.00432 0.00594
Ti5 -0.00080 0.00013 0.00073
Ti6 -0.00307 -0.00300 0.00110
Ti7 0.00014 -0.00085 -0.00027
Ti8 -0.00034 0.00198 0.00127
Fe1 0.00100 -0.00065 -0.00340
Fe2 -0.00002 -0.01106 -0.00671
Fe3 0.00171 -0.00019 -0.00068
Fe4 -0.00144 -0.00032 -0.00426
Fe5 0.00809 0.00424 0.00681
Fe6 -0.00014 -0.00303 -0.00110
Fe7 -0.00224 0.01935 -0.00972
Fe8 -0.00122 0.00877 -0.00337
Lu1 0.00059 0.00023 -0.00002
Lu2 -0.01293 0.00544 -0.02074
Lu3 -0.00116 0.00040 0.00065
Lu4 0.01746 0.01008 -0.00714
Lu5 0.00018 -0.00139 -0.00060
Lu6 -0.00042 -0.00217 0.00401
Lu7 -0.00071 0.00045 -0.00023
Lu8 0.00166 0.00098 -0.00428
Ir1 0.00226 -0.00195 -0.00264
Ir2 0.01131 0.00065 -0.01652
Ir3 0.00006 0.00733 0.00064
Ir4 0.00176 0.00050 0.00062
Ir5 -0.00060 0.00112 -0.00057
Ir6 -0.01022 -0.00087 -0.00813
Ir7 0.00163 0.00226 -0.00040
Ir8 0.00132 0.00002 -0.00156
Pt1 0.00056 0.00045 -0.00139
Pt2 -0.00263 0.00285 -0.00197
Pt3 -0.00009 0.00031 0.00097
Pt4 0.00124 0.00101 -0.00278
Pt5 0.00391 -0.00287 -0.00408
Pt6 0.00179 0.00056 -0.00324
Pt7 0.00094 -0.00272 -0.00137
Pt8 -0.00139 -0.00087 0.00165

Ti2 moved by 0.01500 0.00000 0.00000; energy -369705.011517
Ti1 -0.00178 -0.00073 -0.00311
Ti2 -0.13721 0.02633 -0.00308
Ti3 0.02832 -0.02301 -0.00049
Ti4 -0.00018 0.00008 -0.00177
Ti5 0.00474 -0.00740 0.00203
Ti6 -0.00121 0.00173 0.00260
Ti7 0.00097 0.00073 0.00007
Ti8 -0.00080 0.00139 0.00011
Fe1 0.02426 0.01349 0.00041
Fe2 0.00012 0.00000 0.00140
Fe3 -0.00133 -0.00702 -0.00668
Fe4 0.00074 -0.00216 -0.00133
Fe5 -0.00021 0.00056 0.00138
Fe6 0.00097 -0.00167 -0.00102
Fe7 0.00085 -0.00708 0.00943
Fe8 0.00101 0.00173 0.00019
Lu1 0.00299 -0.00429 0.01754
Lu2 0.00649 0.00100 0.00332
Lu3 0.01571 0.01162 -0.01169
Lu4 0.00049 0.00035 0.00023
Lu5 -0.00548 -0.00430 -0.00275
Lu6 0.00181 -0.00105 -0.00561
Lu7 0.00190 0.00153 -0.00068
Lu8 -0.00086 -0.00494 0.00275
Ir1 0.00021 -0.00280 -0.00254
Ir2 0.01561 0.00118 -0.01741
Ir3 -0.00132 0.00780 -0.00370
Ir4 0.00182 0.00055 0.00020
Ir5 0.02014 -0.00770 0.00132
Ir6 0.00105 0.00144 -0.00099
Ir7 0.01341 0.00189 0.01638
Ir8 -0.00005 0.00060 0.00010
Pt1 0.00661 0.00067 0.00294
Pt2 -0.00025 0.00119 -0.00132
Pt3 0.00161 0.00074 0.00072
Pt4 0.00136 -0.00015 -0.00066
Pt5 -0.00057 -0.00057 0.00126
Pt6 -0.00082 -0.00106 -0.00058
Pt7 -0.00077 -0.00006 -0.00158
Pt8 -0.00035 -0.00062 0.00256

Ti2 moved by -0.01500 0.00000 0.00000; energy -369705.011541
Ti1 0.00092 -0.00236 0.00255
Ti2 0.13719 -0.02738 0.00597
Ti3 -0.02634 0.02141 0.00064
Ti4 0.00124 -0.00147 0.00034
Ti5 -0.00580 0.00857 -0.00061
Ti6 -0.00087 -0.00038 -0.00274
Ti7 -0.00032 -0.00044 -0.00267
Ti8 0.00137 0.00167 0.00047
Fe1 -0.02194 -0.01233 -0.00100
Fe2 -0.00014 0.00002 -0.00140
Fe3 0.00135 0.00689 0.00636
Fe4 -0.00030 0.00244 -0.00014
Fe5 -0.00030 -0.00107 0.00012
Fe6 -0.00055 -0.00134 -0.00011
Fe7 -0.00136 0.01010 -0.00813
Fe8 -0.00241 -0.00231 0.00047
Lu1 -0.00279 0.00540 -0.01879
Lu2 -0.00633 -0.00143 -0.00231
Lu3 -0.01673 -0.01253 0.01233
Lu4 0.00043 0.00049 -0.00012
Lu5 0.00463 0.00346 0.00255
Lu6 -0.00130 0.00160 0.00554
Lu7 -0.00232 -0.00128 -0.00038
Lu8 0.00098 0.00409 -0.00184
Ir1 0.00215 -0.00065 0.00045
Ir2 -0.01642 -0.00121 0.01597
Ir3 -0.00090 -0.00373 0.00540
Ir4 -0.00029 -0.00044 0.00037
Ir5 -0.02268 0.00808 -0.00130
Ir6 -0.00108 -0.00148 0.00099
Ir7 -0.01275 -0.00184 -0.01536
Ir8 0.00072 0.00011 -0.00014
Pt1 -0.00721 -0.00223 -0.00357
Pt2 0.00040 -0.00005 0.00164
Pt3 0.00002 0.00066 -0.00013
Pt4 -0.00038 0.00169 -0.00028
Pt5 0.00084 0.00207 0.00059
Pt6 0.00047 -0.00054 -0.00121
Pt7 -0.00065 -0.00138 0.00101
Pt8 -0.00055 -0.00084 -0.00154

Ti2 moved by -0.00681 0.01336 0.00001; energy -369705.011586
Ti1 0.00122 -0.00226 0.00158
Ti2 0.08648 -0.09688 -0.00292
Ti3 -0.02543 0.01690 -0.00035
Ti4 0.00204 -0.00170 -0.00226
Ti5 -0.00936 0.00116 0.00076
Ti6 -0.00047 0.00098 -0.00095
Ti7 0.00054 -0.00036 -0.00223
Ti8 0.00214 0.00044 0.00121
Fe1 0.00187 -0.00424 0.00128
Fe2 -0.00042 0.00095 0.00047
Fe3 -0.00336 0.01454 0.01408
Fe4 -0.00155 0.01770 -0.00011
Fe5 -0.00022 -0.00228 -0.00232
Fe6 0.00150 0.00006 0.00113
Fe7 -0.00214 0.01493 -0.01088
Fe8 -0.00144 -0.00191 -0.00090
Lu1 -0.00560 0.00066 -0.01878
Lu2 -0.00397 -0.00325 -0.00212
Lu3 -0.00250 -0.00510 0.00162
Lu4 0.00031 -0.00028 0.00016
Lu5 0.00260 0.02863 0.01797
Lu6 -0.00166 0.00138 0.00512
Lu7 0.00045 0.00329 -0.00122
Lu8 -0.00087 0.00439 -0.00158
Ir1 0.00036 -0.00092 0.00173
Ir2 -0.00754 -0.00480 0.00863
Ir3 -0.01127 0.00060 -0.00031
Ir4 0.00184 -0.00036 0.00102
Ir5 -0.01894 0.01115 -0.00002
Ir6 -0.00020 0.00020 -0.00084
Ir7 -0.01185 -0.00080 -0.01065
Ir8 0.00288 0.00118 0.00113
Pt1 0.00612 0.00362 0.00365
Pt2 -0.00026 0.00150 0.00106
Pt3 0.00015 -0.00021 -0.00034
Pt4 -0.00084 0.00087 -0.00215
Pt5 0.00112 0.00165 -0.00112
Pt6 -0.00052 -0.00063 -0.00179
Pt7 -0.00097 -0.00033 -0.00001
Pt8 -0.00026 -0.00048 0.00126

Ti2 moved by 0.00681 -0.01336 -0.00001; energy -369705.011663
Ti1 -0.00213 -0.00073 -0.00213
Ti2 -0.08603 0.09628 0.00521
Ti3 0.02770 -0.01805 0.00054
Ti4 -0.00106 0.00022 0.00078
Ti5 0.00861 0.00038 0.00067
Ti6 -0.00163 0.00027 0.00095
Ti7 0.00009 0.00067 -0.00037
Ti8 -0.00137 0.00272 -0.00064
Fe1 -0.00055 0.00496 -0.00201
Fe2 0.00044 -0.00094 -0.00053
Fe3 0.00351 -0.01492 -0.01468
Fe4 0.00199 -0.01819 -0.00150
Fe5 -0.00033 0.00178 0.00381
Fe6 -0.00110 -0.00305 -0.00223
Fe7 0.00183 -0.01225 0.01263
Fe8 0.00004 0.00121 0.00159
Lu1 0.00563 0.00014 0.01758
Lu2 0.00425 0.00273 0.00314
Lu3 0.00190 0.00457 -0.00142
Lu4 0.00057 0.00112 -0.00003
Lu5 -0.00333 -0.02873 -0.01750
Lu6 0.00218 -0.00080 -0.00522
Lu7 -0.00072 -0.00279 0.00017
Lu8 0.00081 -0.00518 0.00251
Ir1 0.00213 -0.00260 -0.00385
Ir2 0.00624 0.00463 -0.00942
Ir3 0.00895 0.00324 0.00225
Ir4 -0.00048 0.00045 -0.00046
Ir5 0.01641 -0.01101 0.00001
Ir6 0.00012 -0.00020 0.00087
Ir7 0.01216 0.00103 0.01110
Ir8 -0.00219 -0.00042 -0.00110
Pt1 -0.00666 -0.00509 -0.00416
Pt2 0.00044 -0.00035 -0.00071
Pt3 0.00147 0.00156 0.00092
Pt4 0.00186 0.00060 0.00112
Pt5 -0.00082 -0.00010 0.00291
Pt6 0.00019 -0.00096 0.00002
Pt7 -0.00045 -0.00115 -0.00061
Pt8 -0.00066 -0.00103 -0.00021

Ti2 moved by -0.00403 -0.00642 0.01294; energy -369705.011901
Ti1 -0.00173 -0.00154 0.00158
Ti2 0.02067 0.02742 -0.08157
Ti3 0.00057 0.00285 -0.00633
Ti4 0.00025 -0.00241 0.00237
Ti5 0.00031 0.00401 -0.00081
Ti6 -0.00152 0.00085 0.00030
Ti7 0.00108 -0.00016 -0.00142
Ti8 -0.00105 0.00174 -0.00162
Fe1 -0.01220 -0.00365 -0.00629
Fe2 -0.00098 -0.00122 -0.00029
Fe3 0.00112 0.00693 0.00339
Fe4 -0.00028 -0.00577 -0.00008
Fe5 -0.00101 0.00095 0.00392
Fe6 0.00037 -0.00122 -0.00009
Fe7 0.00139 -0.01234 0.01118
Fe8 -0.00059 -0.00117 0.00293
Lu1 0.01329 -0.00399 0.02125
Lu2 -0.00080 -0.00005 -0.00028
Lu3 -0.01507 -0.00926 0.00587
Lu4 0.00141 -0.00043 -0.00036
Lu5 -0.00002 0.00281 -0.00532
Lu6 -0.00066 0.00151 0.00017
Lu7 -0.00163 -0.00127 0.00501
Lu8 0.00187 -0.00157 -0.00002
Ir1 0.00047 -0.00188 0.00025
Ir2 -0.01510 0.00065 0.01564
Ir3 0.00753 -0.00076 0.00539
Ir4 0.00110 -0.00130 0.00004
Ir5 -0.00185 -0.00194 0.00394
Ir6 -0.00020 -0.00159 0.00128
Ir7 0.01006 0.00026 0.00820
Ir8 0.00084 0.00046 -0.00137
Pt1 -0.00072 0.00002 -0.00035
Pt2 -0.00033 -0.00211 0.00138
Pt3 -0.00032 0.00163 0.00176
Pt4 -0.00385 0.00564 0.00741
Pt5 0.00001 0.00146 0.00244
Pt6 0.00105 -0.00116 -0.00152
Pt7 -0.00094 -0.00123 0.00001
Pt8 -0.00253 -0.00116 0.00203

Ti2 moved by 0.00403 0.00642 -0.01294; energy -369705.011879
Ti1 0.00088 -0.00143 -0.00218
Ti2 -0.02222 -0.02744 0.08409
Ti3 0.00158 -0.00425 0.00662
Ti4 0.00081 0.00101 -0.00394
Ti5 -0.00097 -0.00278 0.00223
Ti6 -0.00048 0.00041 -0.00044
Ti7 -0.00043 0.00051 -0.00118
Ti8 0.00184 0.00133 0.00221
Fe1 0.01398 0.00450 0.00574
Fe2 0.00115 0.00135 0.00027
Fe3 -0.00115 -0.00703 -0.00339
Fe4 0.00078 0.00601 -0.00156
Fe5 0.00046 -0.00159 -0.00261
Fe6 0.00010 -0.00176 -0.00104
Fe7 -0.00162 0.01492 -0.00956
Fe8 -0.00085 0.00049 -0.00205
Lu1 -0.01373 0.00499 -0.02270
Lu2 0.00123 -0.00033 0.00141
Lu3 0.01391 0.00849 -0.00554
Lu4 -0.00049 0.00126 0.00048
Lu5 -0.00087 -0.00380 0.00512
Lu6 0.00117 -0.00098 -0.00038
Lu7 0.00134 0.00165 -0.00602
Lu8 -0.00195 0.00066 0.00102
Ir1 0.00194 -0.00163 -0.00240
Ir2 0.01443 -0.00095 -0.01701
Ir3 -0.00996 0.00474 -0.00368
Ir4 0.00028 0.00148 0.00057
Ir5 0.00091 0.00142 -0.00386
Ir6 0.00014 0.00155 -0.00132
Ir7 -0.00965 -0.00021 -0.00785
Ir8 -0.00015 0.00034 0.00139
Pt1 0.00060 -0.00121 0.00005
Pt2 0.00057 0.00329 -0.00098
Pt3 0.00168 -0.00021 -0.00123
Pt4 0.00462 -0.00403 -0.00792
Pt5 0.00033 0.00019 -0.00066
Pt6 -0.00139 -0.00037 -0.00025
Pt7 -0.00046 -0.00021 -0.00052
Pt8 0.00162 -0.00038 -0.00098

Ti3 moved by 0.01500 0.00000 0.00000; energy -369705.011465
Ti1 -0.00102 -0.00183 0.00028
Ti2 0.02704 -0.01593 0.00132
Ti3 -0.13068 0.03526 -0.00376
Ti4 -0.00026 -0.00056 0.00008
Ti5 -0.00260 0.00035 0.00109
Ti6 -0.00298 0.00192 -0.00129
Ti7 0.00020 0.00070 -0.00165
Ti8 0.00125 -0.00355 0.00021
Fe1 0.00286 -0.00537 -0.00002
Fe2 -0.00090 0.00077 -0.00187
Fe3 0.01663 0.00384 0.01516
Fe4 0.01958 0.00684 -0.00111
Fe5 -0.00151 -0.00231 0.00030
Fe6 -0.00053 -0.00027 -0.00049
Fe7 0.01563 0.00492 -0.01573
Fe8 -0.00169 -0.00042 0.00229
Lu1 -0.00114 0.00029 -0.00092
Lu2 0.02067 0.01170 -0.01248
Lu3 -0.00013 0.00030 0.00071
Lu4 0.00387 -0.00355 0.01457
Lu5 -0.00089 -0.00339 0.00175
Lu6 0.00264 0.00181 0.00107
Lu7 0.00105 -0.00063 -0.00304
Lu8 -0.00214 -0.00267 -0.00018
Ir1 0.00127 -0.00269 -0.00128
Ir2 0.00497 -0.01435 0.01326
Ir3 -0.00107 0.00191 0.00187
Ir4 0.00034 0.00170 0.00108
Ir5 0.00067 -0.00061 0.00112
Ir6 -0.00011 0.00120 -0.00085
Ir7 0.00422 -0.00873 -0.00774
Ir8 0.00012 0.00200 -0.00058
Pt1 0.00117 0.00064 0.00047
Pt2 0.00117 0.00009 0.00066
Pt3 0.01879 -0.01650 -0.00133
Pt4 0.00088 0.00054 -0.00210
Pt5 0.00058 0.00715 -0.00342
Pt6 0.00079 -0.00083 -0.00219
Pt7 0.00034 -0.00016 0.00052
Pt8 0.00090 0.00041 0.00426

Ti3 moved by -0.01500 0.00000 0.00000; energy -369705.011685
Ti1 0.00027 -0.00129 -0.00096
Ti2 -0.02764 0.01583 0.00122
Ti3 0.13258 -0.03571 0.00415
Ti4 0.00119 -0.00088 -0.00148
Ti5 0.00177 0.00103 0.00033
Ti6 0.00091 -0.00067 0.00115
Ti7 0.00054 -0.00043 -0.00090
Ti8 -0.00059 0.00686 0.00033
Fe1 -0.00140 0.00590 -0.00071
Fe2 0.00095 -0.00074 0.00189
Fe3 -0.01706 -0.00386 -0.01589
Fe4 -0.02006 -0.00690 -0.00031
Fe5 0.00097 0.00183 0.00128
Fe6 0.00101 -0.00277 -0.00058
Fe7 -0.01644 -0.00198 0.01739
Fe8 0.00026 -0.00026 -0.00154
Lu1 0.00120 0.00062 -0.00006
Lu2 -0.01980 -0.01164 0.01309
Lu3 -0.00041 -0.00078 -0.00050
Lu4 -0.00305 0.00434 -0.01425
Lu5 -0.00006 0.00248 -0.00185
Lu6 -0.00205 -0.00122 -0.00129
Lu7 -0.00137 0.00097 0.00192
Lu8 0.00215 0.00172 0.00118
Ir1 0.00113 -0.00079 -0.00082
Ir2 -0.00632 0.01437 -0.01412
Ir3 -0.00122 0.00171 0.00013
Ir4 0.00115 -0.00160 -0.00053
Ir5 -0.00161 -0.00006 -0.00113
Ir6 -0.00005 -0.00125 0.00094
Ir7 -0.00432 0.00894 0.00787
Ir8 0.00055 -0.00122 0.00055
Pt1 -0.00137 -0.00185 -0.00084
Pt2 -0.00104 0.00114 -0.00025
Pt3 -0.01591 0.01667 0.00191
Pt4 0.00011 0.00097 0.00116
Pt5 -0.00030 -0.00574 0.00530
Pt6 -0.00113 -0.00079 0.00042
Pt7 -0.00176 -0.00132 -0.00112
Pt8 -0.00178 -0.00163 -0.00307

Ti3 moved by -0.00681 0.01336 0.00001; energy -369705.011575
Ti1 0.00097 -0.00070 -0.00269
Ti2 -0.03269 0.01443 0.00245
Ti3 0.09206 -0.10937 0.00926
Ti4 0.00038 -0.00029 -0.00079
Ti5 0.00067 0.00059 0.00069
Ti6 0.00100 0.00009 0.00140
Ti7 0.00138 0.00075 -0.00016
Ti8 -0.00519 -0.00054 0.00029
Fe1 0.00285 0.02829 -0.00137
Fe2 -0.00040 0.00003 0.00068
Fe3 -0.01109 -0.00338 -0.01151
Fe4 -0.00388 0.00080 0.00072
Fe5 0.00105 0.00140 0.00124
Fe6 -0.00042 -0.00219 -0.00190
Fe7 -0.00739 -0.00274 0.00796
Fe8 -0.00048 -0.00082 0.00097
Lu1 0.00063 0.00011 -0.00048
Lu2 -0.00010 -0.00437 0.00138
Lu3 -0.00057 -0.00174 -0.00054
Lu4 -0.00458 0.00020 -0.01394
Lu5 -0.00169 0.00382 -0.00214
Lu6 0.00045 0.00317 -0.00001
Lu7 -0.00112 0.00092 0.00239
Lu8 0.00159 0.01653 0.01019
Ir1 0.00150 -0.00239 -0.00053
Ir2 -0.00712 0.01696 -0.02089
Ir3 -0.00190 0.00205 -0.00111
Ir4 0.00221 0.00014 0.00201
Ir5 -0.00090 0.00036 -0.00110
Ir6 0.00036 0.00168 -0.00114
Ir7 -0.00874 0.01622 0.01797
Ir8 0.00028 0.00010 -0.00058
Pt1 -0.00115 -0.00170 0.00014
Pt2 -0.00021 -0.00001 0.00097
Pt3 -0.01761 0.02046 -0.00115
Pt4 0.00124 0.00130 0.00158
Pt5 -0.00143 0.00532 -0.00064
Pt6 -0.00096 -0.00118 0.00008
Pt7 -0.00093 -0.00119 -0.00071
Pt8 0.00195 -0.00313 0.00101

Ti3 moved by 0.00681 -0.01336 -0.00001; energy -369705.011463
Ti1 -0.00171 -0.00238 0.00208
Ti2 0.03172 -0.01478 0.00015
Ti3 -0.09073 0.10806 -0.00918
Ti4 0.00063 -0.00117 -0.00052
Ti5 -0.00162 0.00074 0.00068
Ti6 -0.00308 0.00114 -0.00162
Ti7 -0.00066 -0.00040 -0.00237
Ti8 0.00586 0.00354 0.00027
Fe1 -0.00132 -0.02678 0.00055
Fe2 0.00045 -0.00003 -0.00068
Fe3 0.01117 0.00332 0.01136
Fe4 0.00430 -0.00039 -0.00223
Fe5 -0.00156 -0.00190 0.00022
Fe6 0.00082 -0.00084 0.00086
Fe7 0.00683 0.00573 -0.00665
Fe8 -0.00098 0.00016 -0.00018
Lu1 -0.00060 0.00082 -0.00050
Lu2 0.00045 0.00403 -0.00030
Lu3 0.00004 0.00132 0.00080
Lu4 0.00551 0.00077 0.01434
Lu5 0.00086 -0.00479 0.00210
Lu6 0.00004 -0.00272 -0.00017
Lu7 0.00081 -0.00055 -0.00359
Lu8 -0.00178 -0.01802 -0.00963
Ir1 0.00093 -0.00110 -0.00158
Ir2 0.00533 -0.01651 0.01935
Ir3 -0.00036 0.00157 0.00318
Ir4 -0.00079 0.00004 -0.00140
Ir5 -0.00001 -0.00098 0.00111
Ir6 -0.00042 -0.00167 0.00115
Ir7 0.00849 -0.01555 -0.01703
Ir8 0.00038 0.00065 0.00058
Pt1 0.00092 0.00043 -0.00054
Pt2 0.00041 0.00118 -0.00070
Pt3 0.02096 -0.02009 0.00175
Pt4 -0.00027 0.00016 -0.00257
Pt5 0.00164 -0.00410 0.00259
Pt6 0.00064 -0.00039 -0.00184
Pt7 -0.00045 -0.00026 0.00011
Pt8 -0.00282 0.00169 0.00004

Ti3 moved by -0.00403 -0.00642 0.01294; energy -369705.011836
Ti1 -0.00197 -0.00150 0.00198
Ti2 0.00133 -0.00008 -0.00626
Ti3 0.01810 0.04137 -0.09013
Ti4 0.00253 -0.00119 -0.00186
Ti5 0.00055 0.00102 -0.00027
Ti6 -0.00215 0.00118 0.00147
Ti7 0.00223 -0.00012 -0.00041
Ti8 0.00292 0.00511 -0.00078
Fe1 -0.00147 -0.00796 -0.00507
Fe2 0.00025 -0.00196 0.00165
Fe3 0.01177 0.00521 0.00886
Fe4 -0.00921 -0.00333 0.00102
Fe5 0.00065 -0.00072 0.00337
Fe6 0.00036 -0.00094 0.00057
Fe7 -0.01618 -0.00229 0.01345
Fe8 -0.00155 0.00027 0.00103
Lu1 0.00119 0.00039 -0.00061
Lu2 -0.02068 -0.00906 0.00783
Lu3 0.00046 0.00011 -0.00015
Lu4 0.01181 -0.00429 0.01967
Lu5 0.00087 -0.00084 -0.00074
Lu6 -0.00150 -0.00184 0.00408
Lu7 -0.00147 0.00043 -0.00035
Lu8 0.00112 0.00121 -0.00295
Ir1 0.00238 -0.00135 -0.00209
Ir2 0.00331 -0.01449 0.01610
Ir3 -0.00167 0.00316 0.00431
Ir4 0.00096 -0.00033 -0.00168
Ir5 -0.00170 -0.00010 0.00131
Ir6 -0.00037 -0.00242 0.00141
Ir7 0.00014 0.00603 0.00873
Ir8 0.00055 -0.00169 0.00032
Pt1 -0.00052 -0.00010 0.00027
Pt2 -0.00430 0.00337 0.00445
Pt3 0.00046 -0.00190 0.00511
Pt4 0.00137 0.00196 -0.00028
Pt5 0.00062 -0.01128 0.00705
Pt6 -0.00027 -0.00020 0.00091
Pt7 -0.00096 -0.00040 -0.00063
Pt8 0.00002 -0.00043 -0.00066

Ti3 moved by 0.00403 0.00642 -0.01294; energy -369705.011764
Ti1 0.00115 -0.00152 -0.00263
Ti2 -0.00202 -0.00016 0.00882
Ti3 -0.01536 -0.04306 0.09084
Ti4 -0.00139 -0.00023 0.00035
Ti5 -0.00151 0.00037 0.00162
Ti6 0.00002 0.00008 -0.00160
Ti7 -0.00155 0.00047 -0.00214
Ti8 -0.00236 -0.00186 0.00135
Fe1 0.00292 0.00879 0.00434
Fe2 -0.00020 0.00213 -0.00162
Fe3 -0.01204 -0.00530 -0.00902
Fe4 0.00925 0.00362 -0.00256
Fe5 -0.00129 0.00006 -0.00206
Fe6 0.00023 -0.00201 -0.00160
Fe7 0.01538 0.00537 -0.01197
Fe8 0.00013 -0.00086 -0.00022
Lu1 -0.00123 0.00054 -0.00038
Lu2 0.02157 0.00884 -0.00687
Lu3 -0.00102 -0.00062 0.00035
Lu4 -0.01052 0.00503 -0.01908
Lu5 -0.00173 0.00005 0.00058
Lu6 0.00199 0.00233 -0.00431
Lu7 0.00116 -0.00007 -0.00068
Lu8 -0.00112 -0.00205 0.00398
Ir1 0.00008 -0.00213 -0.00002
Ir2 -0.00507 0.01528 -0.01763
Ir3 -0.00081 0.00021 -0.00224
Ir4 0.00050 0.00040 0.00222
Ir5 0.00101 -0.00068 -0.00127
Ir6 0.00020 0.00229 -0.00140
Ir7 -0.00041 -0.00578 -0.00851
Ir8 0.00011 0.00246 -0.00032
Pt1 0.00039 -0.00098 -0.00063
Pt2 0.00465 -0.00231 -0.00443
Pt3 0.00120 0.00322 -0.00458
Pt4 -0.00037 -0.00044 -0.00080
Pt5 -0.00041 0.01211 -0.00487
Pt6 -0.00006 -0.00140 -0.00268
Pt7 -0.00042 -0.00103 0.00004
Pt8 -0.00102 -0.00115 0.00166

Ti4 moved by 0.01500 0.00000 0.00000; energy -369705.011589
Ti1 0.03104 -0.02282 -0.00172
Ti2 -0.00101 0.00122 0.00149
Ti3 0.00031 -0.00113 0.00186
Ti4 -0.13272 0.02813 -0.00686
Ti5 -0.00241 0.00165 -0.00078
Ti6 -0.00324 0.00089 0.00052
Ti7 0.00558 -0.00737 -0.00254
Ti8 -0.00117 0.00259 0.00061
Fe1 -0.00156 -0.00303 -0.00013
Fe2 0.01728 0.00635 0.01244
Fe3 0.00030 0.00152 -0.00155
Fe4 -0.00144 -0.00074 0.00155
Fe5 -0.00225 -0.00493 -0.00096
Fe6 0.00073 -0.00144 -0.00010
Fe7 0.01361 0.00484 -0.01264
Fe8 0.01881 0.00954 0.00123
Lu1 0.02442 0.01544 -0.01617
Lu2 -0.00051 0.00027 0.00046
Lu3 0.00295 -0.00380 0.01588
Lu4 0.00385 0.00228 0.00227
Lu5 0.00123 0.00072 -0.00007
Lu6 -0.00049 -0.00441 0.00233
Lu7 -0.00412 -0.00372 -0.00227
Lu8 0.00203 -0.00232 -0.00458
Ir1 -0.00122 -0.00250 0.00243
Ir2 0.00279 -0.01151 0.01058
Ir3 0.00381 0.00234 0.00791
Ir4 0.00035 0.00087 -0.00028
Ir5 -0.00005 -0.00084 -0.00018
Ir6 0.00179 -0.00791 -0.00746
Ir7 -0.00108 0.00144 -0.00060
Ir8 0.01567 -0.01079 -0.00128
Pt1 0.00005 -0.00122 0.00036
Pt2 0.00063 0.00147 0.00132
Pt3 0.00049 0.00215 -0.00023
Pt4 0.00151 0.00841 -0.00414
Pt5 0.00072 0.00113 -0.00031
Pt6 0.00414 -0.00185 0.00240
Pt7 -0.00103 -0.00037 -0.00018
Pt8 0.00024 -0.00056 -0.00063

Ti4 moved by -0.01500 0.00000 0.00000; energy -369705.011522
Ti1 -0.03185 0.01920 0.00111
Ti2 0.00041 -0.00153 0.00121
Ti3 0.00175 -0.00012 -0.00172
Ti4 0.13443 -0.03007 0.00521
Ti5 0.00128 -0.00017 0.00224
Ti6 0.00113 0.00055 -0.00068
Ti7 -0.00496 0.00743 0.00004
Ti8 0.00197 0.00062 -0.00007
Fe1 0.00307 0.00352 -0.00057
Fe2 -0.01687 -0.00633 -0.01181
Fe3 -0.00035 -0.00151 0.00150
Fe4 0.00192 0.00127 -0.00296
Fe5 0.00160 0.00449 0.00251
Fe6 -0.00025 -0.00166 -0.00100
Fe7 -0.01367 -0.00176 0.01313
Fe8 -0.01941 -0.00955 -0.00065
Lu1 -0.02498 -0.01498 0.01575
Lu2 0.00082 -0.00066 0.00063
Lu3 -0.00338 0.00335 -0.01586
Lu4 -0.00301 -0.00150 -0.00218
Lu5 -0.00219 -0.00165 -0.00006
Lu6 0.00110 0.00503 -0.00259
Lu7 0.00374 0.00411 0.00119
Lu8 -0.00209 0.00141 0.00568
Ir1 0.00362 -0.00098 -0.00442
Ir2 -0.00426 0.01088 -0.01067
Ir3 -0.00608 0.00123 -0.00583
Ir4 0.00109 -0.00061 0.00076
Ir5 -0.00063 0.00001 0.00014
Ir6 -0.00180 0.00771 0.00710
Ir7 0.00117 -0.00134 0.00056
Ir8 -0.01659 0.01274 0.00123
Pt1 -0.00026 0.00007 -0.00075
Pt2 -0.00047 -0.00036 -0.00091
Pt3 0.00088 -0.00074 0.00083
Pt4 -0.00036 -0.00644 0.00298
Pt5 -0.00039 0.00053 0.00203
Pt6 -0.00469 -0.00010 -0.00441
Pt7 -0.00025 -0.00115 -0.00039
Pt8 -0.00117 -0.00095 0.00169

Ti4 moved by -0.00681 0.01336 0.00001; energy -369705.011491
Ti1 -0.03371 0.01624 0.00221
Ti2 0.00068 -0.00142 -0.00063
Ti3 0.00149 0.00014 -0.00096
Ti4 0.08744 -0.10773 0.01129
Ti5 0.00111 0.00002 0.00224
Ti6 -0.00038 0.00039 -0.00022
Ti7 -0.00905 0.00033 -0.00099
Ti8 0.00240 0.00155 0.00136
Fe1 0.00174 0.00358 0.00181
Fe2 -0.00851 -0.00455 -0.01030
Fe3 -0.00044 0.00035 0.00016
Fe4 0.00139 0.00073 -0.00120
Fe5 0.00162 0.02155 -0.00004
Fe6 0.00069 -0.00233 -0.00110
Fe7 -0.00599 -0.00272 0.00704
Fe8 -0.00278 -0.00087 -0.00005
Lu1 -0.00182 -0.00620 0.00156
Lu2 0.00003 -0.00086 0.00023
Lu3 -0.00560 -0.00137 -0.01613
Lu4 -0.00264 -0.00250 -0.00222
Lu5 0.00089 0.00306 0.00053
Lu6 -0.00176 0.00644 -0.00255
Lu7 0.00388 0.02433 0.01374
Lu8 -0.00224 0.00097 0.00592
Ir1 0.00241 -0.00261 -0.00078
Ir2 -0.00465 0.01452 -0.01733
Ir3 -0.00491 0.00112 -0.00509
Ir4 0.00136 0.00113 0.00106
Ir5 0.00160 0.00066 0.00153
Ir6 -0.00642 0.01205 0.01241
Ir7 0.00023 0.00073 -0.00039
Ir8 -0.01739 0.01733 -0.00044
Pt1 -0.00082 -0.00078 -0.00031
Pt2 0.00032 0.00051 -0.00250
Pt3 0.00053 0.00028 -0.00021
Pt4 -0.00212 0.00809 -0.00441
Pt5 0.00115 0.00080 0.00235
Pt6 0.00170 -0.00083 0.00174
Pt7 -0.00040 -0.00088 -0.00037
Pt8 -0.00097 -0.00127 0.00104

Ti4 moved by 0.00681 -0.01336 -0.00001; energy -369705.011614
Ti1 0.03296 -0.01921 -0.00288
Ti2 -0.00135 0.00104 0.00320
Ti3 0.00055 -0.00135 0.00106
Ti4 -0.08577 0.10573 -0.01274
Ti5 -0.00219 0.00148 -0.00075
Ti6 -0.00176 0.00101 0.00007
Ti7 0.00996 0.00008 -0.00152
Ti8 -0.00159 0.00148 -0.00080
Fe1 -0.00024 -0.00301 -0.00264
Fe2 0.00849 0.00461 0.01057
Fe3 0.00039 -0.00036 -0.00020
Fe4 -0.00089 -0.00022 -0.00029
Fe5 -0.00229 -0.02296 0.00162
Fe6 -0.00019 -0.00074 -0.00004
Fe7 0.00564 0.00580 -0.00621
Fe8 0.00155 0.00035 0.00082
Lu1 0.00190 0.00706 -0.00258
Lu2 0.00028 0.00043 0.00085
Lu3 0.00502 0.00068 0.01611
Lu4 0.00352 0.00316 0.00226
Lu5 -0.00174 -0.00378 -0.00067
Lu6 0.00225 -0.00575 0.00229
Lu7 -0.00409 -0.02323 -0.01431
Lu8 0.00217 -0.00186 -0.00478
Ir1 0.00004 -0.00071 -0.00125
Ir2 0.00350 -0.01535 0.01780
Ir3 0.00249 0.00247 0.00730
Ir4 0.00014 -0.00085 -0.00056
Ir5 -0.00229 -0.00145 -0.00151
Ir6 0.00661 -0.01264 -0.01322
Ir7 -0.00011 -0.00077 0.00043
Ir8 0.01631 -0.01545 0.00045
Pt1 0.00060 -0.00038 -0.00005
Pt2 -0.00021 0.00056 0.00287
Pt3 0.00091 0.00119 0.00076
Pt4 0.00322 -0.00606 0.00307
Pt5 -0.00080 0.00088 -0.00065
Pt6 -0.00215 -0.00100 -0.00367
Pt7 -0.00086 -0.00066 -0.00020
Pt8 0.00002 -0.00026 -0.00001

Ti4 moved by -0.00403 -0.00642 0.01294; energy -369705.011894
Ti1 0.00036 -0.00027 -0.00772
Ti2 -0.00139 -0.00222 0.00410
Ti3 0.00177 -0.00052 -0.00103
Ti4 0.01854 0.04558 -0.08191
Ti5 -0.00169 0.00139 0.00164
Ti6 0.00002 0.00090 -0.00105
Ti7 0.00365 0.00422 -0.00161
Ti8 0.00376 0.00194 0.00109
Fe1 0.00109 0.00044 0.00093
Fe2 0.01275 0.00296 0.01021
Fe3 -0.00086 -0.00319 0.00194
Fe4 -0.00001 0.00099 0.00050
Fe5 -0.00101 -0.00728 -0.00223
Fe6 -0.00078 -0.00040 0.00004
Fe7 -0.01405 -0.00285 0.01089
Fe8 -0.00914 -0.00328 0.00176
Lu1 -0.02425 -0.01006 0.00804
Lu2 0.00167 -0.00036 0.00038
Lu3 0.01054 -0.00445 0.01936
Lu4 0.00129 0.00049 -0.00056
Lu5 -0.00205 -0.00270 0.00442
Lu6 0.00196 -0.00031 -0.00062
Lu7 0.00132 0.00184 -0.00528
Lu8 -0.00209 0.00046 0.00049
Ir1 0.00048 -0.00082 -0.00312
Ir2 0.00600 -0.01748 0.01596
Ir3 -0.01141 0.00505 0.00269
Ir4 0.00098 0.00039 -0.00007
Ir5 -0.00093 0.00006 -0.00025
Ir6 0.00048 0.00397 0.00509
Ir7 0.00202 -0.00125 0.00114
Ir8 -0.00089 -0.00125 0.00524
Pt1 0.00074 -0.00045 -0.00108
Pt2 -0.00106 0.00186 0.00335
Pt3 0.00103 -0.00174 -0.00007
Pt4 0.00086 -0.01352 0.00642
Pt5 0.00177 0.00247 0.00165
Pt6 -0.00051 0.00020 -0.00223
Pt7 -0.00112 -0.00075 0.00014
Pt8 0.00018 -0.00005 0.00136

Ti4 moved by 0.00403 0.00642 -0.01294; energy -369705.011805
Ti1 -0.00116 -0.00279 0.00717
Ti2 0.00070 0.00181 -0.00142
Ti3 0.00018 -0.00072 0.00133
Ti4 -0.01787 -0.04673 0.08007
Ti5 0.00070 0.00001 -0.00027
Ti6 -0.00210 0.00043 0.00092
Ti7 -0.00264 -0.00412 -0.00089
Ti8 -0.00286 0.00113 -0.00050
Fe1 0.00053 0.00033 -0.00152
Fe2 -0.01254 -0.00290 -0.01009
Fe3 0.00075 0.00302 -0.00196
Fe4 0.00053 -0.00050 -0.00206
Fe5 0.00045 0.00662 0.00374
Fe6 0.00119 -0.00269 -0.00116
Fe7 0.01394 0.00593 -0.01020
Fe8 0.00797 0.00272 -0.00097
Lu1 0.02361 0.01076 -0.00894
Lu2 -0.00127 -0.00003 0.00069
Lu3 -0.01150 0.00397 -0.01960
Lu4 -0.00034 0.00031 0.00071
Lu5 0.00121 0.00191 -0.00453
Lu6 -0.00147 0.00083 0.00043
Lu7 -0.00171 -0.00155 0.00417
Lu8 0.00199 -0.00133 0.00048
Ir1 0.00192 -0.00275 0.00103
Ir2 -0.00706 0.01636 -0.01563
Ir3 0.00882 -0.00155 -0.00013
Ir4 0.00049 -0.00007 0.00067
Ir5 0.00026 -0.00078 0.00029
Ir6 -0.00032 -0.00422 -0.00527
Ir7 -0.00187 0.00136 -0.00119
Ir8 0.00115 0.00218 -0.00525
Pt1 -0.00097 -0.00071 0.00069
Pt2 0.00129 -0.00069 -0.00296
Pt3 0.00037 0.00315 0.00061
Pt4 0.00027 0.01603 -0.00802
Pt5 -0.00147 -0.00089 0.00013
Pt6 0.00021 -0.00171 0.00050
Pt7 -0.00027 -0.00066 -0.00074
Pt8 -0.00111 -0.00144 -0.00030

Fe1 moved by 0.01500 0.00000 0.00000; energy -369705.011490
Ti1 -0.00090 -0.00214 -0.00101
Ti2 0.02248 0.01271 -0.00014
Ti3 0.00302 0.00257 -0.00014
Ti4 -0.00177 -0.00077 -0.00120
Ti5 0.01879 0.00813 0.00039
Ti6 -0.00202 0.00046 -0.00143
Ti7 0.00200 0.00017 -0.00061
Ti8 -0.00158 -0.00406 -0.00268
Fe1 -0.14074 -0.00208 -0.03052
Fe2 0.00400 0.00577 -0.01101
Fe3 -0.00186 -0.00042 0.00067
Fe4 0.00203 0.00316 -0.00064
Fe5 0.00077 0.00264 0.00391
Fe6 0.00376 0.00527 0.01077
Fe7 -0.00082 0.00194 0.00056
Fe8 -0.00278 0.00110 -0.00301
Lu1 0.00160 0.00121 0.00097
Lu2 0.00494 -0.00315 -0.00314
Lu3 0.00023 -0.00087 -0.00029
Lu4 0.00088 0.00020 -0.00065
Lu5 0.00642 -0.00493 -0.00543
Lu6 0.00067 0.00041 -0.00007
Lu7 -0.00126 -0.00168 0.00038
Lu8 0.00098 -0.00150 0.00111
Ir1 -0.00009 -0.00028 -0.00426
Ir2 0.00474 0.00651 0.01742
Ir3 0.03298 -0.01299 0.02183
Ir4 0.00070 0.00073 -0.00113
Ir5 0.00494 -0.00118 0.00110
Ir6 -0.00032 -0.00057 0.00255
Ir7 0.00904 0.00636 -0.02084
Ir8 0.00088 -0.00035 -0.00149
Pt1 0.00025 -0.00105 0.00001
Pt2 0.00044 -0.00056 -0.00083
Pt3 0.00113 -0.00070 0.00047
Pt4 0.00061 0.00154 -0.00178
Pt5 0.00081 0.00222 0.00072
Pt6 0.00003 -0.00143 -0.00113
Pt7 -0.00077 -0.00099 0.00006
Pt8 0.02577 -0.02138 0.03053

Fe1 moved by -0.01500 0.00000 0.00000; energy -369705.011489
Ti1 0.00003 -0.00094 0.00043
Ti2 -0.02372 -0.01357 0.00277
Ti3 -0.00123 -0.00430 0.00022
Ti4 0.00287 -0.00064 -0.00034
Ti5 -0.01942 -0.00648 0.00105
Ti6 -0.00007 0.00089 0.00134
Ti7 -0.00142 0.00008 -0.00201
Ti8 0.00249 0.00757 0.00324
Fe1 0.14277 0.00328 0.02980
Fe2 -0.00412 -0.00571 0.01089
Fe3 0.00185 0.00040 -0.00069
Fe4 -0.00143 -0.00262 -0.00086
Fe5 -0.00131 -0.00318 -0.00250
Fe6 -0.00352 -0.00837 -0.01185
Fe7 0.00038 0.00116 0.00047
Fe8 0.00131 -0.00173 0.00358
Lu1 -0.00161 -0.00031 -0.00196
Lu2 -0.00430 0.00253 0.00401
Lu3 -0.00077 0.00045 0.00048
Lu4 -0.00001 0.00060 0.00079
Lu5 -0.00769 0.00433 0.00557
Lu6 -0.00008 0.00009 -0.00018
Lu7 0.00093 0.00215 -0.00150
Lu8 -0.00113 0.00055 -0.00006
Ir1 0.00242 -0.00324 0.00211
Ir2 -0.00587 -0.00699 -0.01797
Ir3 -0.03644 0.01773 -0.02086
Ir4 0.00053 -0.00052 0.00167
Ir5 -0.00556 0.00035 -0.00109
Ir6 0.00028 0.00053 -0.00249
Ir7 -0.00887 -0.00666 0.02118
Ir8 -0.00022 0.00106 0.00148
Pt1 -0.00046 -0.00021 -0.00044
Pt2 -0.00031 0.00175 0.00123
Pt3 0.00030 0.00212 0.00010
Pt4 0.00041 -0.00001 0.00075
Pt5 -0.00047 -0.00052 0.00113
Pt6 -0.00036 -0.00016 -0.00066
Pt7 -0.00061 -0.00043 -0.00064
Pt8 -0.02555 0.01894 -0.02821

Fe1 moved by -0.00681 0.01336 0.00001; energy -369705.011585
Ti1 0.00027 -0.00191 0.00092
Ti2 0.00061 -0.00506 0.00195
Ti3 -0.00496 0.02255 0.00236
Ti4 -0.00138 0.00111 -0.00048
Ti5 -0.00049 0.00129 0.00225
Ti6 -0.00061 0.00019 0.00083
Ti7 0.00137 -0.00046 -0.00216
Ti8 0.00181 0.02612 0.00332
Fe1 0.06274 -0.11732 0.03123
Fe2 0.00543 0.00655 -0.01439
Fe3 0.00099 0.00002 0.00033
Fe4 0.00292 0.00429 -0.00115
Fe5 0.00153 -0.00198 0.00249
Fe6 0.00388 0.00368 0.01325
Fe7 -0.00018 -0.00006 0.00078
Fe8 0.00140 0.00019 -0.00180
Lu1 -0.00073 -0.00056 -0.00114
Lu2 -0.00606 0.00387 0.00504
Lu3 -0.00111 -0.00005 0.00014
Lu4 0.00022 0.00182 -0.00038
Lu5 -0.00532 0.00279 0.00409
Lu6 -0.00072 -0.00098 -0.00019
Lu7 0.00020 0.00080 -0.00119
Lu8 -0.00075 0.00081 0.00030
Ir1 0.00028 -0.00257 -0.00053
Ir2 0.00148 0.00945 0.02275
Ir3 -0.03750 0.01471 -0.02454
Ir4 -0.00017 -0.00190 -0.00079
Ir5 -0.00245 0.00094 -0.00112
Ir6 0.00020 -0.00073 0.00132
Ir7 0.00191 0.00988 -0.02150
Ir8 -0.00102 -0.00014 0.00178
Pt1 0.00028 0.00037 -0.00068
Pt2 0.00169 0.00126 0.00075
Pt3 -0.00109 0.00342 -0.00034
Pt4 -0.00028 0.00018 0.00113
Pt5 0.00010 0.00105 0.00091
Pt6 0.00077 0.00032 0.00068
Pt7 -0.00119 -0.00095 -0.00050
Pt8 -0.02404 0.01700 -0.02572

Fe1 moved by 0.00681 -0.01336 -0.00001; energy -369705.011524
Ti1 -0.00098 -0.00109 -0.00146
Ti2 -0.00142 0.00435 0.00063
Ti3 0.00702 -0.02427 -0.00217
Ti4 0.00235 -0.00258 -0.00096
Ti5 -0.00013 0.00048 -0.00086
Ti6 -0.00136 0.00104 -0.00103
Ti7 -0.00068 0.00086 -0.00029
Ti8 -0.00081 -0.02263 -0.00268
Fe1 -0.06124 0.11918 -0.03223
Fe2 -0.00539 -0.00679 0.01422
Fe3 -0.00097 0.00003 -0.00033
Fe4 -0.00240 -0.00369 -0.00029
Fe5 -0.00201 0.00141 -0.00092
Fe6 -0.00338 -0.00688 -0.01425
Fe7 -0.00029 0.00307 0.00033
Fe8 -0.00297 -0.00090 0.00275
Lu1 0.00071 0.00137 0.00008
Lu2 0.00673 -0.00443 -0.00419
Lu3 0.00055 -0.00061 0.00002
Lu4 0.00070 -0.00103 0.00046
Lu5 0.00405 -0.00342 -0.00396
Lu6 0.00131 0.00152 0.00003
Lu7 -0.00052 -0.00034 0.00016
Lu8 0.00076 -0.00163 0.00069
Ir1 0.00223 -0.00099 -0.00155
Ir2 -0.00333 -0.00976 -0.02380
Ir3 0.03377 -0.01115 0.02565
Ir4 0.00159 0.00196 0.00141
Ir5 0.00172 -0.00170 0.00108
Ir6 -0.00016 0.00053 -0.00130
Ir7 -0.00233 -0.00972 0.02169
Ir8 0.00169 0.00091 -0.00179
Pt1 -0.00039 -0.00145 0.00023
Pt2 -0.00151 -0.00007 -0.00047
Pt3 0.00239 -0.00200 0.00097
Pt4 0.00129 0.00128 -0.00222
Pt5 0.00018 0.00051 0.00092
Pt6 -0.00109 -0.00188 -0.00241
Pt7 -0.00025 -0.00048 -0.00005
Pt8 0.02459 -0.01904 0.02789

Fe1 moved by -0.00403 -0.00642 0.01294; energy -369705.010740
Ti1 0.00016 -0.00364 0.00148
Ti2 -0.01166 -0.00259 -0.00332
Ti3 0.00311 -0.01448 -0.00591
Ti4 0.00273 0.00059 0.00172
Ti5 -0.00881 -0.00289 0.00178
Ti6 0.00091 0.00240 0.00203
Ti7 -0.00111 -0.00077 0.00075
Ti8 -0.00203 -0.00948 0.00213
Fe1 0.01417 0.07679 -0.23514
Fe2 -0.02158 -0.02702 0.04887
Fe3 0.00021 -0.00020 -0.00081
Fe4 -0.00163 -0.00329 -0.00155
Fe5 0.00040 0.00216 0.00321
Fe6 0.00872 0.01572 0.02691
Fe7 0.00018 0.00190 0.00032
Fe8 -0.00359 -0.00486 0.00714
Lu1 0.00012 0.00142 0.00023
Lu2 -0.00235 0.00078 0.00066
Lu3 0.00107 -0.00054 -0.00011
Lu4 0.00039 -0.00038 0.00191
Lu5 -0.00488 0.00252 0.00149
Lu6 0.00027 0.00093 0.00057
Lu7 -0.00061 0.00101 0.00018
Lu8 0.00135 -0.00232 -0.00036
Ir1 0.00506 -0.00471 0.00361
Ir2 0.01230 0.02214 0.03276
Ir3 0.01744 -0.00381 0.01695
Ir4 -0.00004 0.00061 0.00078
Ir5 -0.00082 -0.00067 0.00031
Ir6 0.00008 0.00138 -0.00166
Ir7 -0.02760 -0.03785 0.07740
Ir8 0.00106 0.00073 -0.00055
Pt1 -0.00080 -0.00064 0.00138
Pt2 -0.00006 0.00112 0.00044
Pt3 0.00135 -0.00042 0.00122
Pt4 0.00136 0.00056 -0.00166
Pt5 -0.00061 0.00065 0.00172
Pt6 0.00148 -0.00225 -0.00105
Pt7 -0.00032 -0.00097 -0.00065
Pt8 0.01456 -0.00961 0.01484

Fe1 moved by 0.00403 0.00642 -0.01294; energy -369705.010807
Ti1 -0.00105 0.00071 -0.00198
Ti2 0.01060 0.00187 0.00567
Ti3 -0.00116 0.01291 0.00609
Ti4 -0.00171 -0.00222 -0.00329
Ti5 0.00801 0.00464 -0.00029
Ti6 -0.00298 -0.00101 -0.00210
Ti7 0.00178 0.00118 -0.00310
Ti8 0.00313 0.01269 -0.00155
Fe1 -0.01224 -0.07474 0.23358
Fe2 0.02218 0.02843 -0.05195
Fe3 -0.00025 0.00008 0.00075
Fe4 0.00205 0.00374 0.00002
Fe5 -0.00085 -0.00264 -0.00173
Fe6 -0.00802 -0.01830 -0.02714
Fe7 -0.00058 0.00111 0.00074
Fe8 0.00220 0.00435 -0.00700
Lu1 -0.00014 -0.00054 -0.00124
Lu2 0.00280 -0.00123 0.00038
Lu3 -0.00162 -0.00001 0.00030
Lu4 0.00056 0.00110 -0.00177
Lu5 0.00384 -0.00320 -0.00159
Lu6 0.00031 -0.00038 -0.00074
Lu7 0.00025 -0.00054 -0.00128
Lu8 -0.00138 0.00146 0.00135
Ir1 -0.00278 0.00121 -0.00561
Ir2 -0.01413 -0.02298 -0.03416
Ir3 -0.01976 0.00733 -0.01517
Ir4 0.00154 -0.00041 -0.00017
Ir5 0.00012 -0.00011 -0.00027
Ir6 -0.00005 -0.00128 0.00168
Ir7 0.02614 0.03531 -0.07269
Ir8 -0.00037 0.00000 0.00053
Pt1 0.00067 -0.00053 -0.00178
Pt2 0.00023 0.00006 -0.00004
Pt3 0.00004 0.00184 -0.00063
Pt4 -0.00037 0.00102 0.00054
Pt5 0.00089 0.00093 0.00009
Pt6 -0.00181 0.00065 -0.00076
Pt7 -0.00109 -0.00044 0.00005
Pt8 -0.01499 0.00796 -0.01372

Fe2 moved by 0.01500 0.00000 0.00000; energy -369705.010920
Ti1 -0.00233 -0.00747 -0.00390
Ti2 -0.00017 -0.00060 -0.00005
Ti3 0.00008 -0.00161 -0.00043
Ti4 0.01743 -0.00162 0.01847
Ti5 0.01672 -0.00007 0.02064
Ti6 -0.00194 -0.00029 -0.00055
Ti7 0.00043 -0.00023 -0.00275
Ti8 -0.00143 -0.00426 -0.00294
Fe1 0.00485 0.00842 -0.02020
Fe2 -0.21783 -0.08101 0.03569
Fe3 0.00544 0.00890 -0.00081
Fe4 -0.00055 0.00036 -0.00064
Fe5 -0.00107 -0.00017 0.00081
Fe6 0.00024 -0.00175 -0.00078
Fe7 -0.00022 0.00129 0.00037
Fe8 0.00325 0.00790 -0.01991
Lu1 0.00281 0.00022 -0.00007
Lu2 0.00205 -0.00520 0.00211
Lu3 -0.00033 -0.00022 0.00067
Lu4 0.00013 0.00093 -0.00168
Lu5 -0.00078 0.00012 -0.00168
Lu6 0.00021 0.00031 0.00041
Lu7 0.00155 -0.00450 0.00092
Lu8 0.00280 -0.00066 0.00095
Ir1 0.05866 -0.00265 -0.01570
Ir2 0.02340 0.04118 0.00135
Ir3 0.05322 0.00117 -0.01263
Ir4 0.02514 0.04268 0.00208
Ir5 0.00221 -0.00110 0.00037
Ir6 -0.00035 0.00159 -0.00015
Ir7 -0.00033 0.00067 -0.00251
Ir8 0.00284 -0.00032 0.00028
Pt1 0.00081 -0.00146 0.00007
Pt2 0.00097 -0.00029 0.00045
Pt3 0.00197 0.00137 -0.00022
Pt4 0.00076 -0.00032 0.00104
Pt5 -0.00029 0.00111 0.00072
Pt6 -0.00066 -0.00052 -0.00108
Pt7 0.00057 -0.00002 -0.00082
Pt8 -0.00027 -0.00188 0.00210

Fe2 moved by -0.00681 0.01336 0.00001; energy -369705.011289
Ti1 -0.00733 0.01396 0.01657
Ti2 -0.00041 0.00097 0.00101
Ti3 0.00207 0.00013 -0.00139
Ti4 -0.00169 -0.00205 -0.00573
Ti5 -0.00252 -0.00059 -0.00415
Ti6 0.00011 0.00148 -0.00158
Ti7 0.00029 0.00129 -0.00147
Ti8 -0.00656 0.01740 0.01762
Fe1 0.00400 0.00588 -0.01357
Fe2 0.02678 -0.17527 -0.00072
Fe3 0.00511 0.00386 -0.00020
Fe4 0.00077 0.00046 -0.00030
Fe5 0.00025 -0.00004 0.00112
Fe6 -0.00035 -0.00220 -0.00128
Fe7 -0.00081 0.00085 -0.00022
Fe8 0.00252 0.00526 -0.01298
Lu1 -0.00120 0.00051 -0.00133
Lu2 -0.00573 0.00817 -0.00304
Lu3 0.00009 -0.00040 0.00013
Lu4 0.00041 -0.00007 0.00108
Lu5 -0.00051 -0.00087 0.00094
Lu6 0.00068 0.00010 -0.00007
Lu7 -0.00651 0.00906 -0.00427
Lu8 -0.00119 -0.00043 -0.00035
Ir1 -0.03000 0.00243 0.01023
Ir2 0.02591 0.05010 -0.00179
Ir3 -0.03326 0.00588 0.01243
Ir4 0.02846 0.05133 -0.00122
Ir5 -0.00150 -0.00022 -0.00049
Ir6 0.00092 -0.00135 0.00050
Ir7 0.00110 0.00112 -0.00108
Ir8 -0.00075 0.00058 -0.00053
Pt1 0.00014 -0.00064 -0.00004
Pt2 0.00030 0.00053 0.00034
Pt3 -0.00016 0.00068 0.00050
Pt4 0.00078 0.00199 -0.00318
Pt5 0.00090 0.00100 0.00124
Pt6 0.00064 -0.00061 -0.00056
Pt7 -0.00155 -0.00077 -0.00010
Pt8 -0.00023 0.00048 -0.00206

Fe2 moved by -0.00403 -0.00642 0.01294; energy -369705.010885
Ti1 -0.00257 0.00656 0.00419
Ti2 0.00085 0.00046 0.00270
Ti3 -0.00072 -0.00067 0.00211
Ti4 0.00345 -0.00461 0.00286
Ti5 0.00287 -0.00285 0.00491
Ti6 -0.00267 0.00049 0.00191
Ti7 0.00150 0.00105 0.00016
Ti8 -0.00154 0.00968 0.00488
Fe1 -0.01269 -0.02576 0.05563
Fe2 0.12397 0.13883 -0.15157
Fe3 -0.00497 -0.00626 0.00078
Fe4 0.00078 0.00070 -0.00126
Fe5 0.00024 0.00011 0.00015
Fe6 0.00111 -0.00083 0.00440
Fe7 0.00066 0.00213 0.00545
Fe8 -0.01331 -0.02497 0.05307
Lu1 -0.00136 0.00090 0.00000
Lu2 0.00225 -0.00280 0.00296
Lu3 -0.00104 -0.00038 -0.00061
Lu4 0.00141 -0.00071 -0.00046
Lu5 0.00050 -0.00149 -0.00048
Lu6 -0.00045 0.00018 -0.00078
Lu7 0.00183 -0.00231 0.00186
Lu8 -0.00132 0.00017 0.00108
Ir1 -0.02527 -0.00182 -0.00100
Ir2 -0.02336 -0.04190 -0.00559
Ir3 -0.02749 0.00145 0.00081
Ir4 -0.02123 -0.04073 -0.00478
Ir5 -0.00046 -0.00016 0.00112
Ir6 0.00117 0.00142 0.00219
Ir7 0.00041 -0.00297 0.00682
Ir8 0.00033 0.00062 0.00120
Pt1 -0.00005 -0.00106 -0.00030
Pt2 0.00015 0.00016 0.00008
Pt3 0.00015 0.00059 0.00077
Pt4 -0.00024 -0.00003 0.00205
Pt5 -0.00009 0.00033 0.00054
Pt6 -0.00040 -0.00127 -0.00113
Pt7 -0.00127 -0.00084 0.00022
Pt8 -0.00116 -0.00137 0.00308

Fe3 moved by 0.01500 0.00000 0.00000; energy -369705.010918
Ti1 -0.00065 -0.00029 -0.00186
Ti2 -0.00163 -0.00463 0.00013
Ti3 0.01803 -0.00451 0.01749
Ti4 0.00083 -0.00102 -0.00168
Ti5 -0.00018 0.00042 -0.00028
Ti6 0.01566 -0.00331 0.01672
Ti7 -0.00105 -0.00445 -0.00285
Ti8 0.00017 0.00270 -0.00121
Fe1 -0.00113 0.00049 -0.00060
Fe2 0.00544 0.00851 0.00016
Fe3 -0.21752 -0.09153 0.04024
Fe4 0.00403 0.00761 -0.01924
Fe5 0.00338 0.00719 -0.01802
Fe6 0.00059 -0.00220 -0.00020
Fe7 0.00010 0.00088 0.00088
Fe8 -0.00258 -0.00019 0.00012
Lu1 0.00116 -0.00279 0.00090
Lu2 0.00405 -0.00139 0.00163
Lu3 -0.00078 0.00023 -0.00198
Lu4 0.00043 0.00098 0.00036
Lu5 -0.00049 0.00016 0.00027
Lu6 -0.00023 0.00075 -0.00230
Lu7 0.00370 -0.00104 0.00055
Lu8 0.00125 -0.00396 0.00201
Ir1 0.00182 -0.00373 -0.00109
Ir2 0.02883 0.04636 -0.00003
Ir3 -0.00053 -0.00025 0.00103
Ir4 0.02996 0.04504 0.00050
Ir5 0.00051 -0.00064 -0.00072
Ir6 -0.00389 0.00261 -0.00202
Ir7 -0.00050 0.00270 0.00020
Ir8 0.00120 0.00018 -0.00073
Pt1 0.05264 0.00338 -0.01660
Pt2 0.05611 0.00416 -0.01735
Pt3 0.00159 -0.00214 0.00197
Pt4 0.00021 0.00140 -0.00097
Pt5 0.00020 -0.00120 0.00241
Pt6 -0.00009 -0.00279 0.00067
Pt7 0.00011 -0.00357 0.00136
Pt8 -0.00075 -0.00009 0.00012

Fe3 moved by -0.00681 0.01336 0.00001; energy -369705.011433
Ti1 -0.00028 -0.00238 0.00038
Ti2 -0.00596 0.01363 0.01308
Ti3 -0.00316 -0.00043 -0.00192
Ti4 0.00173 0.00049 -0.00251
Ti5 0.00067 0.00188 -0.00112
Ti6 -0.00527 0.00077 -0.00221
Ti7 -0.00522 0.01363 0.01019
Ti8 0.00052 0.00070 0.00094
Fe1 0.00122 0.00007 -0.00061
Fe2 0.00546 0.00404 -0.00014
Fe3 0.01726 -0.15861 0.00490
Fe4 0.00501 0.00621 -0.01559
Fe5 0.00450 0.00575 -0.01425
Fe6 -0.00054 -0.00175 -0.00097
Fe7 -0.00100 0.00127 0.00014
Fe8 -0.00026 -0.00058 0.00011
Lu1 -0.00488 0.00718 -0.00335
Lu2 -0.00155 0.00100 -0.00088
Lu3 0.00014 -0.00031 0.00167
Lu4 0.00072 -0.00051 0.00056
Lu5 -0.00022 -0.00129 0.00044
Lu6 0.00070 0.00019 0.00148
Lu7 -0.00195 0.00140 -0.00194
Lu8 -0.00457 0.00587 -0.00224
Ir1 0.00129 -0.00094 -0.00135
Ir2 0.02704 0.05083 -0.00069
Ir3 -0.00103 0.00254 0.00075
Ir4 0.02746 0.05018 -0.00010
Ir5 -0.00186 0.00017 0.00053
Ir6 0.00393 -0.00023 -0.00205
Ir7 0.00185 -0.00032 0.00203
Ir8 -0.00114 0.00092 0.00050
Pt1 -0.03174 -0.00533 0.01025
Pt2 -0.03056 -0.00412 0.01035
Pt3 0.00075 0.00289 -0.00115
Pt4 0.00104 0.00094 0.00011
Pt5 0.00040 0.00245 -0.00154
Pt6 0.00007 0.00083 -0.00331
Pt7 -0.00062 0.00149 -0.00169
Pt8 0.00004 -0.00054 0.00119

Fe3 moved by -0.00403 -0.00642 0.01294; energy -369705.010811
Ti1 -0.00017 -0.00182 0.00081
Ti2 -0.00259 0.00658 0.00353
Ti3 0.00835 -0.00296 0.00399
Ti4 -0.00152 -0.00167 0.00194
Ti5 -0.00259 -0.00017 0.00335
Ti6 0.00607 -0.00189 0.00335
Ti7 -0.00198 0.00684 0.00084
Ti8 0.00066 0.00109 0.00141
Fe1 0.00202 0.00107 -0.00038
Fe2 -0.00597 -0.00664 0.00028
Fe3 0.13233 0.14338 -0.15694
Fe4 -0.01742 -0.02686 0.05809
Fe5 -0.01707 -0.02599 0.05637
Fe6 0.00046 -0.00113 0.00318
Fe7 0.00006 0.00199 0.00442
Fe8 0.00050 0.00027 0.00026
Lu1 0.00201 -0.00157 0.00092
Lu2 -0.00183 0.00069 0.00045
Lu3 0.00031 -0.00104 0.00011
Lu4 0.00012 0.00008 -0.00072
Lu5 -0.00081 -0.00075 -0.00084
Lu6 0.00088 -0.00053 -0.00016
Lu7 -0.00219 0.00102 -0.00069
Lu8 0.00208 -0.00259 0.00194
Ir1 0.00115 -0.00140 -0.00108
Ir2 -0.02511 -0.04279 -0.00490
Ir3 -0.00122 0.00199 0.00101
Ir4 -0.02443 -0.04387 -0.00456
Ir5 -0.00060 0.00019 0.00071
Ir6 -0.00096 -0.00287 0.00671
Ir7 0.00094 -0.00055 0.00235
Ir8 0.00010 0.00094 0.00072
Pt1 -0.02554 -0.00136 0.00522
Pt2 -0.02512 -0.00025 0.00565
Pt3 0.00055 0.00133 0.00058
Pt4 0.00036 -0.00004 -0.00037
Pt5 -0.00004 0.00229 0.00178
Pt6 -0.00038 0.00062 -0.00003
Pt7 -0.00082 -0.00009 0.00008
Pt8 -0.00061 -0.00153 0.00062

Fe4 moved by 0.01500 0.00000 0.00000; energy -369705.011615
Ti1 0.00034 -0.00258 0.00140
Ti2 0.00025 -0.00173 -0.00005
Ti3 0.02111 0.00498 -0.00172
Ti4 -0.00121 -0.00028 -0.00130
Ti5 -0.00255 0.00180 -0.00016
Ti6 -0.00223 0.00150 0.00102
Ti7 0.00034 0.00028 -0.00204
Ti8 0.01952 0.00578 -0.00133
Fe1 0.00250 0.00421 -0.00007
Fe2 -0.00081 0.00015 0.00041
Fe3 0.00362 0.00724 -0.01528
Fe4 -0.12665 -0.00019 -0.03522
Fe5 -0.00239 0.00119 -0.00049
Fe6 -0.00071 -0.00150 -0.00098
Fe7 0.00246 0.00866 0.01622
Fe8 0.00029 0.00215 0.00266
Lu1 -0.00101 -0.00085 0.00016
Lu2 0.00122 -0.00054 0.00095
Lu3 0.00587 -0.00330 -0.00444
Lu4 0.00048 0.00108 0.00038
Lu5 0.00171 -0.00143 -0.00073
Lu6 -0.00027 -0.00065 -0.00007
Lu7 0.00069 0.00031 0.00005
Lu8 0.00362 -0.00297 -0.00271
Ir1 0.00098 -0.00322 -0.00291
Ir2 -0.00127 0.00096 -0.00239
Ir3 -0.00021 0.00188 0.00139
Ir4 0.00765 0.00718 0.02006
Ir5 0.00124 -0.00184 0.00089
Ir6 0.00717 0.00612 -0.02165
Ir7 -0.00107 -0.00154 0.00104
Ir8 0.00036 0.00011 -0.00007
Pt1 0.02654 -0.01549 0.02575
Pt2 0.00054 0.00162 -0.00145
Pt3 0.00433 0.00106 0.00122
Pt4 0.00085 -0.00047 -0.00091
Pt5 0.02617 -0.01741 0.02863
Pt6 0.00054 -0.00011 -0.00121
Pt7 -0.00060 -0.00176 -0.00600
Pt8 0.00058 -0.00041 0.00096

Fe4 moved by -0.01500 0.00000 0.00000; energy -369705.011583
Ti1 -0.00118 -0.00051 -0.00201
Ti2 -0.00079 0.00172 0.00256
Ti3 -0.01852 -0.00603 0.00186
Ti4 0.00216 -0.00113 -0.00005
Ti5 0.00129 -0.00063 0.00152
Ti6 0.00025 -0.00016 -0.00127
Ti7 0.00026 0.00010 -0.00045
Ti8 -0.01914 -0.00287 0.00193
Fe1 -0.00096 -0.00353 -0.00071
Fe2 0.00081 -0.00016 -0.00043
Fe3 -0.00380 -0.00723 0.01520
Fe4 0.12773 0.00108 0.03409
Fe5 0.00181 -0.00172 0.00196
Fe6 0.00120 -0.00154 -0.00017
Fe7 -0.00321 -0.00558 -0.01511
Fe8 -0.00179 -0.00288 -0.00194
Lu1 0.00105 0.00178 -0.00118
Lu2 -0.00093 0.00011 0.00015
Lu3 -0.00673 0.00296 0.00487
Lu4 0.00044 -0.00025 -0.00025
Lu5 -0.00257 0.00066 0.00060
Lu6 0.00076 0.00110 -0.00008
Lu7 -0.00108 0.00010 -0.00109
Lu8 -0.00339 0.00186 0.00350
Ir1 0.00133 -0.00024 0.00086
Ir2 -0.00037 -0.00118 0.00179
Ir3 -0.00222 0.00148 0.00067
Ir4 -0.00587 -0.00724 -0.01967
Ir5 -0.00189 0.00107 -0.00087
Ir6 -0.00704 -0.00641 0.02192
Ir7 0.00100 0.00145 -0.00106
Ir8 0.00034 0.00067 0.00004
Pt1 -0.02791 0.01544 -0.02728
Pt2 -0.00033 -0.00042 0.00173
Pt3 -0.00291 0.00027 -0.00065
Pt4 0.00009 0.00198 -0.00013
Pt5 -0.02473 0.01810 -0.02589
Pt6 -0.00083 -0.00149 -0.00051
Pt7 -0.00083 0.00029 0.00541
Pt8 -0.00152 -0.00103 0.00012

Fe4 moved by -0.00681 0.01336 0.00001; energy -369705.011565
Ti1 0.00090 -0.00246 -0.00063
Ti2 -0.00260 0.01776 0.00356
Ti3 -0.00178 0.00070 0.00107
Ti4 0.00040 -0.00091 0.00007
Ti5 -0.00379 0.02006 0.00255
Ti6 -0.00233 0.00093 -0.00119
Ti7 0.00109 -0.00155 -0.00020
Ti8 0.00223 0.00230 0.00111
Fe1 0.00251 0.00391 -0.00071
Fe2 0.00044 0.00020 0.00039
Fe3 0.00493 0.00593 -0.01358
Fe4 0.05764 -0.11874 0.03248
Fe5 0.00196 0.00126 -0.00089
Fe6 0.00076 -0.00278 -0.00102
Fe7 0.00311 0.00774 0.01279
Fe8 0.00139 -0.00186 0.00247
Lu1 0.00034 0.00092 -0.00071
Lu2 -0.00132 0.00009 0.00071
Lu3 -0.00492 0.00259 0.00382
Lu4 0.00003 -0.00056 -0.00022
Lu5 -0.00207 0.00031 -0.00020
Lu6 0.00027 0.00161 -0.00101
Lu7 -0.00008 -0.00018 -0.00007
Lu8 -0.00519 0.00253 0.00443
Ir1 0.00229 -0.00044 -0.00053
Ir2 -0.00094 -0.00107 -0.00164
Ir3 0.00032 0.00298 0.00075
Ir4 0.00352 0.01025 0.02252
Ir5 -0.00247 0.00366 -0.00047
Ir6 0.00207 0.00924 -0.01990
Ir7 0.00109 -0.00019 0.00121
Ir8 -0.00015 0.00032 -0.00013
Pt1 -0.02890 0.01550 -0.02914
Pt2 -0.00085 0.00067 0.00070
Pt3 -0.00160 0.00028 0.00025
Pt4 0.00083 0.00191 0.00124
Pt5 -0.02564 0.01868 -0.02464
Pt6 -0.00075 -0.00079 -0.00035
Pt7 -0.00157 -0.00069 0.00489
Pt8 -0.00115 -0.00012 0.00023

Fe4 moved by 0.00681 -0.01336 -0.00001; energy -369705.011557
Ti1 -0.00170 -0.00055 0.00012
Ti2 0.00196 -0.01759 -0.00097
Ti3 0.00398 -0.00172 -0.00088
Ti4 0.00065 -0.00055 -0.00149
Ti5 0.00286 -0.01906 -0.00122
Ti6 0.00023 0.00026 0.00110
Ti7 -0.00034 0.00185 -0.00235
Ti8 -0.00156 0.00049 -0.00052
Fe1 -0.00107 -0.00318 -0.00002
Fe2 -0.00045 -0.00016 -0.00036
Fe3 -0.00486 -0.00617 0.01370
Fe4 -0.05678 0.11986 -0.03416
Fe5 -0.00253 -0.00181 0.00241
Fe6 -0.00031 -0.00027 -0.00006
Fe7 -0.00352 -0.00493 -0.01174
Fe8 -0.00286 0.00117 -0.00164
Lu1 -0.00033 0.00000 -0.00025
Lu2 0.00171 -0.00045 0.00039
Lu3 0.00403 -0.00293 -0.00341
Lu4 0.00090 0.00139 0.00037
Lu5 0.00114 -0.00121 0.00004
Lu6 0.00032 -0.00112 0.00077
Lu7 -0.00026 0.00052 -0.00103
Lu8 0.00539 -0.00360 -0.00361
Ir1 0.00008 -0.00296 -0.00167
Ir2 -0.00057 0.00078 0.00101
Ir3 -0.00256 0.00061 0.00136
Ir4 -0.00240 -0.01007 -0.02229
Ir5 0.00170 -0.00444 0.00046
Ir6 -0.00238 -0.00908 0.02003
Ir7 -0.00105 0.00003 -0.00123
Ir8 0.00081 0.00046 0.00014
Pt1 0.02727 -0.01602 0.02759
Pt2 0.00106 0.00048 -0.00032
Pt3 0.00298 0.00115 0.00028
Pt4 0.00013 -0.00043 -0.00224
Pt5 0.02755 -0.01775 0.02774
Pt6 0.00047 -0.00086 -0.00146
Pt7 0.00017 -0.00073 -0.00545
Pt8 0.00013 -0.00142 0.00089

Fe4 moved by -0.00403 -0.00642 0.01294; energy -369705.010811
Ti1 -0.00226 -0.00176 0.00171
Ti2 0.00006 -0.00739 0.00159
Ti3 -0.00742 -0.00244 0.00281
Ti4 0.00332 -0.00026 0.00146
Ti5 0.00051 -0.01088 -0.00402
Ti6 -0.00019 0.00027 0.00259
Ti7 0.00046 -0.00170 0.00069
Ti8 -0.00903 -0.00003 -0.00458
Fe1 -0.00087 -0.00365 -0.00130
Fe2 0.00020 0.00021 -0.00069
Fe3 -0.01987 -0.02848 0.05344
Fe4 0.00515 0.07595 -0.23800
Fe5 -0.00135 -0.00385 0.00597
Fe6 0.00017 -0.00106 0.00028
Fe7 0.01060 0.01992 0.02708
Fe8 0.00052 0.00223 0.00307
Lu1 -0.00011 0.00105 -0.00009
Lu2 0.00171 -0.00115 -0.00038
Lu3 -0.00395 0.00230 0.00145
Lu4 0.00021 0.00074 0.00080
Lu5 0.00095 -0.00051 0.00003
Lu6 0.00078 -0.00065 0.00166
Lu7 -0.00013 0.00026 0.00005
Lu8 -0.00155 0.00067 0.00036
Ir1 0.00186 -0.00090 -0.00091
Ir2 -0.00145 -0.00154 0.00086
Ir3 -0.00315 0.00106 0.00315
Ir4 0.01340 0.02539 0.03437
Ir5 0.00013 -0.00239 0.00026
Ir6 -0.02387 -0.03997 0.07843
Ir7 0.00046 0.00250 -0.00115
Ir8 0.00056 0.00076 -0.00071
Pt1 0.01706 -0.01101 0.01496
Pt2 0.00149 -0.00087 0.00100
Pt3 0.00089 0.00127 -0.00031
Pt4 0.00133 -0.00037 -0.00091
Pt5 0.01526 -0.01116 0.01375
Pt6 -0.00053 -0.00207 -0.00100
Pt7 -0.00007 -0.00035 0.00002
Pt8 -0.00130 -0.00012 0.00220

Fe4 moved by 0.00403 0.00642 -0.01294; energy -369705.010749
Ti1 0.00142 -0.00127 -0.00212
Ti2 -0.00060 0.00710 0.00092
Ti3 0.00980 0.00160 -0.00260
Ti4 -0.00233 -0.00112 -0.00271
Ti5 -0.00156 0.01223 0.00543
Ti6 -0.00179 0.00083 -0.00284
Ti7 0.00010 0.00213 -0.00326
Ti8 0.00944 0.00271 0.00501
Fe1 0.00235 0.00427 0.00057
Fe2 -0.00030 -0.00034 0.00071
Fe3 0.02060 0.02975 -0.05649
Fe4 -0.00391 -0.07369 0.23480
Fe5 0.00088 0.00332 -0.00466
Fe6 0.00023 -0.00203 -0.00139
Fe7 -0.01063 -0.01633 -0.02494
Fe8 -0.00196 -0.00290 -0.00242
Lu1 0.00012 -0.00010 -0.00094
Lu2 -0.00136 0.00084 0.00143
Lu3 0.00328 -0.00270 -0.00124
Lu4 0.00075 0.00011 -0.00065
Lu5 -0.00187 -0.00035 -0.00014
Lu6 -0.00020 0.00106 -0.00187
Lu7 -0.00025 0.00010 -0.00113
Lu8 0.00162 -0.00167 0.00064
Ir1 0.00050 -0.00257 -0.00118
Ir2 0.00003 0.00127 -0.00144
Ir3 0.00082 0.00247 -0.00114
Ir4 -0.01244 -0.02598 -0.03465
Ir5 -0.00085 0.00162 -0.00026
Ir6 0.02236 0.03734 -0.07359
Ir7 -0.00044 -0.00250 0.00116
Ir8 0.00011 0.00003 0.00074
Pt1 -0.01746 0.00995 -0.01543
Pt2 -0.00134 0.00200 -0.00060
Pt3 0.00049 0.00012 0.00086
Pt4 -0.00037 0.00187 -0.00016
Pt5 -0.01444 0.01269 -0.01189
Pt6 0.00021 0.00057 -0.00083
Pt7 -0.00133 -0.00106 -0.00059
Pt8 0.00035 -0.00138 -0.00113

Fe6 moved by 0.01500 0.00000 0.00000; energy -369705.011439
Ti1 0.00028 -0.00012 0.00103
Ti2 0.00041 0.00165 0.00257
Ti3 0.00026 -0.00173 -0.00063
Ti4 0.00094 0.00001 -0.00132
Ti5 0.01329 0.00121 -0.01124
Ti6 0.01487 0.00080 -0.01311
Ti7 0.00144 -0.00154 0.00004
Ti8 0.00348 -0.00147 0.00186
Fe1 0.00436 0.00623 0.01325
Fe2 0.00002 -0.00064 0.00072
Fe3 0.00035 -0.00068 0.00008
Fe4 -0.00069 0.00036 -0.00104
Fe5 0.00258 0.00493 0.01656
Fe6 -0.15008 -0.05877 -0.00516
Fe7 0.00074 0.00796 0.00084
Fe8 -0.00132 -0.00054 0.00053
Lu1 -0.00043 0.00076 -0.00125
Lu2 -0.00002 0.00007 -0.00120
Lu3 0.00204 -0.00125 0.00149
Lu4 0.00136 -0.00065 0.00189
Lu5 0.00878 -0.00223 0.00323
Lu6 0.00878 -0.00078 0.00332
Lu7 -0.00079 0.00033 -0.00137
Lu8 -0.00042 -0.00041 0.00003
Ir1 0.00033 -0.00106 -0.00199
Ir2 -0.00152 0.00249 0.00168
Ir3 -0.00076 0.00438 0.00477
Ir4 -0.00058 0.00107 0.00014
Ir5 0.00067 -0.00162 -0.00020
Ir6 0.03338 0.04844 0.00061
Ir7 0.03052 0.04590 0.00124
Ir8 0.00193 0.00071 0.00135
Pt1 -0.00017 0.00013 -0.00038
Pt2 0.00134 0.00122 0.00261
Pt3 0.00254 0.00143 0.00233
Pt4 0.00095 0.00058 -0.00080
Pt5 0.00067 0.00068 0.00086
Pt6 0.00936 -0.02658 -0.01116
Pt7 0.00035 -0.00106 -0.00097
Pt8 0.01074 -0.03017 -0.01122

Fe6 moved by -0.01500 0.00000 0.00000; energy -369705.011409
Ti1 -0.00106 -0.00287 -0.00161
Ti2 -0.00110 -0.00205 -0.00004
Ti3 0.00180 0.00044 0.00078
Ti4 -0.00003 -0.00148 -0.00008
Ti5 -0.01399 0.00035 0.01227
Ti6 -0.01720 0.00041 0.01329
Ti7 -0.00076 0.00178 -0.00246
Ti8 -0.00267 0.00456 -0.00140
Fe1 -0.00292 -0.00561 -0.01427
Fe2 -0.00001 0.00064 -0.00070
Fe3 -0.00034 0.00069 -0.00005
Fe4 0.00122 0.00013 -0.00050
Fe5 -0.00309 -0.00538 -0.01492
Fe6 0.15036 0.05566 0.00413
Fe7 -0.00122 -0.00496 0.00027
Fe8 -0.00012 -0.00005 0.00026
Lu1 0.00045 0.00013 0.00022
Lu2 0.00039 -0.00047 0.00228
Lu3 -0.00264 0.00075 -0.00126
Lu4 -0.00039 0.00142 -0.00179
Lu5 -0.01026 0.00157 -0.00349
Lu6 -0.00767 0.00117 -0.00340
Lu7 0.00039 0.00007 0.00031
Lu8 0.00044 -0.00049 0.00097
Ir1 0.00198 -0.00233 -0.00008
Ir2 0.00004 -0.00272 -0.00223
Ir3 -0.00161 -0.00096 -0.00271
Ir4 0.00207 -0.00086 0.00042
Ir5 -0.00133 0.00082 0.00017
Ir6 -0.03301 -0.04696 -0.00058
Ir7 -0.03082 -0.04724 -0.00121
Ir8 -0.00124 0.00011 -0.00131
Pt1 0.00000 -0.00133 -0.00001
Pt2 -0.00115 -0.00003 -0.00222
Pt3 -0.00115 -0.00002 -0.00178
Pt4 0.00000 0.00086 -0.00029
Pt5 -0.00033 0.00096 0.00093
Pt6 -0.01002 0.02576 0.00958
Pt7 -0.00177 -0.00033 0.00046
Pt8 -0.01125 0.02785 0.01204

Fe6 moved by -0.00681 0.01336 0.00001; energy -369705.010991
Ti1 -0.00052 -0.00205 0.00076
Ti2 -0.00082 0.00047 0.00164
Ti3 0.00245 -0.00024 0.00119
Ti4 0.00039 -0.00185 0.00046
Ti5 -0.00374 -0.00217 0.00086
Ti6 -0.00524 -0.00221 0.00176
Ti7 -0.00779 0.01046 -0.01321
Ti8 -0.01110 0.01500 -0.01603
Fe1 0.00513 0.00600 0.01686
Fe2 -0.00020 -0.00049 -0.00007
Fe3 -0.00076 -0.00024 -0.00004
Fe4 0.00072 -0.00104 -0.00075
Fe5 0.00484 0.00691 0.01915
Fe6 0.01737 -0.22720 -0.03998
Fe7 0.00507 0.00975 0.00063
Fe8 -0.00011 -0.00161 0.00015
Lu1 0.00077 0.00021 0.00081
Lu2 0.00075 -0.00055 0.00230
Lu3 -0.00372 0.00272 -0.00070
Lu4 -0.00143 0.00329 -0.00136
Lu5 -0.00518 -0.00077 -0.00197
Lu6 -0.00339 -0.00065 -0.00180
Lu7 -0.00003 0.00017 -0.00025
Lu8 0.00049 -0.00038 0.00032
Ir1 0.00238 -0.00062 -0.00069
Ir2 0.00255 -0.00128 0.00234
Ir3 -0.00300 0.00030 -0.00112
Ir4 0.00359 0.00084 -0.00010
Ir5 -0.00117 0.00027 0.00084
Ir6 0.02844 0.04463 -0.00081
Ir7 0.02455 0.04431 -0.00017
Ir8 -0.00229 0.00043 -0.00147
Pt1 0.00059 -0.00028 -0.00013
Pt2 -0.00181 0.00004 -0.00202
Pt3 -0.00212 0.00035 -0.00214
Pt4 -0.00022 0.00080 -0.00067
Pt5 -0.00169 0.00058 0.00093
Pt6 -0.02053 0.04787 0.01578
Pt7 -0.00154 0.00002 0.00111
Pt8 -0.02167 0.04822 0.01758

Fe6 moved by 0.00681 -0.01336 -0.00001; energy -369705.010973
Ti1 -0.00027 -0.00100 -0.00128
Ti2 0.00015 -0.00081 0.00089
Ti3 -0.00048 -0.00101 -0.00113
Ti4 0.00063 0.00032 -0.00179
Ti5 0.00279 0.00375 0.00015
Ti6 0.00320 0.00331 -0.00158
Ti7 0.00852 -0.01042 0.01122
Ti8 0.01186 -0.01161 0.01605
Fe1 -0.00375 -0.00538 -0.01789
Fe2 0.00023 0.00049 0.00013
Fe3 0.00073 0.00021 0.00002
Fe4 -0.00018 0.00155 -0.00078
Fe5 -0.00530 -0.00754 -0.01747
Fe6 -0.01717 0.22483 0.03893
Fe7 -0.00555 -0.00672 0.00048
Fe8 -0.00135 0.00095 0.00062
Lu1 -0.00072 0.00071 -0.00171
Lu2 -0.00040 0.00015 -0.00132
Lu3 0.00319 -0.00323 0.00090
Lu4 0.00232 -0.00250 0.00151
Lu5 0.00395 -0.00007 0.00173
Lu6 0.00428 0.00119 0.00171
Lu7 -0.00031 0.00024 -0.00079
Lu8 -0.00053 -0.00053 0.00064
Ir1 -0.00005 -0.00289 -0.00136
Ir2 -0.00401 0.00107 -0.00289
Ir3 0.00064 0.00313 0.00324
Ir4 -0.00210 -0.00064 0.00070
Ir5 0.00045 -0.00106 -0.00084
Ir6 -0.02729 -0.04385 0.00070
Ir7 -0.02573 -0.04527 0.00029
Ir8 0.00304 0.00028 0.00155
Pt1 -0.00077 -0.00086 -0.00026
Pt2 0.00199 0.00121 0.00237
Pt3 0.00350 0.00114 0.00263
Pt4 0.00119 0.00067 -0.00037
Pt5 0.00199 0.00103 0.00083
Pt6 0.01852 -0.04690 -0.01655
Pt7 0.00016 -0.00141 -0.00166
Pt8 0.02260 -0.05255 -0.01759

Fe6 moved by -0.00403 -0.00642 0.01294; energy -369705.011353
Ti1 -0.00064 -0.00101 -0.00034
Ti2 -0.00089 0.00008 0.00149
Ti3 0.00075 -0.00169 0.00029
Ti4 0.00068 -0.00082 -0.00035
Ti5 -0.01651 0.00266 0.01361
Ti6 -0.02136 0.00168 0.01371
Ti7 0.01142 -0.01186 0.01322
Ti8 0.01408 -0.01016 0.01647
Fe1 0.00636 0.01246 0.02310
Fe2 -0.00007 -0.00032 0.00418
Fe3 0.00051 0.00027 0.00373
Fe4 0.00010 0.00012 -0.00017
Fe5 0.00977 0.01303 0.02433
Fe6 0.06089 0.09475 -0.11213
Fe7 -0.00301 -0.00537 0.00006
Fe8 -0.00059 0.00073 0.00026
Lu1 0.00053 0.00031 -0.00097
Lu2 0.00076 -0.00009 -0.00012
Lu3 -0.00110 -0.00094 -0.00040
Lu4 0.00023 -0.00023 -0.00053
Lu5 -0.00161 0.00081 0.00005
Lu6 -0.00156 0.00116 0.00021
Lu7 -0.00054 0.00053 -0.00052
Lu8 0.00001 -0.00031 0.00073
Ir1 0.00143 -0.00217 -0.00119
Ir2 0.00043 0.00016 0.00294
Ir3 -0.00137 0.00202 0.00197
Ir4 -0.00083 -0.00232 0.00348
Ir5 -0.00093 0.00009 0.00060
Ir6 -0.03039 -0.04620 -0.00402
Ir7 -0.02842 -0.04956 -0.00541
Ir8 0.00058 -0.00076 -0.00017
Pt1 -0.00051 -0.00126 0.00022
Pt2 -0.00020 0.00060 0.00097
Pt3 0.00123 -0.00026 0.00052
Pt4 0.00174 0.00033 -0.00007
Pt5 0.00138 0.00107 0.00115
Pt6 -0.00003 0.00162 -0.00083
Pt7 -0.00138 -0.00097 0.00003
Pt8 -0.00095 0.00181 -0.00008

Fe6 moved by 0.00403 0.00642 -0.01294; energy -369705.011440
Ti1 -0.00007 -0.00213 -0.00013
Ti2 0.00017 -0.00035 0.00101
Ti3 0.00133 0.00025 -0.00018
Ti4 0.00025 -0.00051 -0.00101
Ti5 0.01587 -0.00125 -0.01240
Ti6 0.01878 -0.00036 -0.01384
Ti7 -0.01050 0.01160 -0.01530
Ti8 -0.01348 0.01382 -0.01636
Fe1 -0.00538 -0.01287 -0.02506
Fe2 0.00009 0.00021 -0.00416
Fe3 -0.00046 -0.00012 -0.00378
Fe4 0.00030 0.00028 -0.00124
Fe5 -0.00966 -0.01253 -0.02180
Fe6 -0.06075 -0.09788 0.11138
Fe7 0.00256 0.00844 0.00101
Fe8 -0.00066 -0.00122 0.00033
Lu1 -0.00057 0.00058 -0.00001
Lu2 -0.00035 -0.00030 0.00121
Lu3 0.00048 0.00045 0.00057
Lu4 0.00071 0.00105 0.00069
Lu5 0.00068 -0.00161 -0.00014
Lu6 0.00215 -0.00067 -0.00048
Lu7 0.00022 -0.00012 -0.00052
Lu8 -0.00007 -0.00062 0.00027
Ir1 0.00090 -0.00131 -0.00103
Ir2 -0.00188 -0.00037 -0.00345
Ir3 -0.00095 0.00146 0.00015
Ir4 0.00230 0.00249 -0.00291
Ir5 0.00036 -0.00089 -0.00063
Ir6 0.03114 0.04787 0.00461
Ir7 0.02767 0.04791 0.00486
Ir8 0.00018 0.00151 0.00022
Pt1 0.00031 0.00010 -0.00052
Pt2 0.00036 0.00059 -0.00060
Pt3 0.00008 0.00167 0.00002
Pt4 -0.00078 0.00114 -0.00101
Pt5 -0.00105 0.00053 0.00066
Pt6 0.00019 -0.00338 -0.00108
Pt7 -0.00010 -0.00044 -0.00059
Pt8 -0.00036 -0.00305 0.00125

Lu1 moved by 0.01500 0.00000 0.00000; energy -369705.011611
Ti1 0.00466 -0.00171 0.00047
Ti2 0.00248 -0.00501 0.01543
Ti3 -0.00016 -0.00054 0.00118
Ti4 0.02544 0.00995 -0.01574
Ti5 0.00155 -0.00070 -0.00170
Ti6 -0.00317 0.00152 0.00098
Ti7 -0.00056 -0.00125 -0.00006
Ti8 0.00303 0.00236 -0.00046
Fe1 0.00235 0.00033 0.00030
Fe2 0.00281 0.00009 -0.00065
Fe3 0.00124 -0.00475 0.00043
Fe4 -0.00077 0.00010 -0.00125
Fe5 0.00334 -0.00447 -0.00212
Fe6 -0.00022 -0.00091 0.00025
Fe7 -0.00066 0.00187 0.00064
Fe8 0.00030 -0.00065 0.00213
Lu1 -0.12146 -0.01512 -0.00088
Lu2 0.01408 0.00411 -0.00562
Lu3 0.00051 0.00091 -0.00138
Lu4 0.00386 -0.00330 0.00951
Lu5 -0.00360 -0.00120 0.00324
Lu6 0.00279 0.00145 0.00002
Lu7 0.00051 0.00332 -0.00211
Lu8 -0.00244 -0.00602 -0.00189
Ir1 0.02716 -0.01730 -0.00069
Ir2 0.00636 0.00005 0.00208
Ir3 0.00802 0.01619 0.01076
Ir4 0.00051 -0.00109 -0.00078
Ir5 0.00437 -0.00181 -0.00885
Ir6 0.00046 0.00044 -0.00077
Ir7 -0.00013 0.00011 -0.00008
Ir8 0.00190 0.00086 0.00051
Pt1 0.00155 0.00990 -0.00552
Pt2 -0.00054 0.00201 0.00068
Pt3 0.00122 0.00023 0.00042
Pt4 0.00187 0.00248 -0.00033
Pt5 -0.00058 0.00095 0.00039
Pt6 -0.00064 -0.00182 -0.00854
Pt7 0.01356 0.00893 0.00949
Pt8 -0.00103 -0.00051 0.00050

Lu1 moved by -0.01500 0.00000 0.00000; energy -369705.011663
Ti1 -0.00559 -0.00133 -0.00110
Ti2 -0.00329 0.00466 -0.01286
Ti3 0.00218 -0.00072 -0.00098
Ti4 -0.02396 -0.01107 0.01392
Ti5 -0.00257 0.00215 0.00317
Ti6 0.00112 -0.00007 -0.00108
Ti7 0.00128 0.00157 -0.00251
Ti8 -0.00223 0.00070 0.00104
Fe1 -0.00085 0.00032 -0.00100
Fe2 -0.00279 -0.00009 0.00062
Fe3 -0.00117 0.00463 -0.00041
Fe4 0.00128 0.00040 -0.00020
Fe5 -0.00367 0.00383 0.00348
Fe6 0.00067 -0.00213 -0.00136
Fe7 0.00020 0.00116 0.00046
Fe8 -0.00181 -0.00004 -0.00137
Lu1 0.12265 0.01509 -0.00004
Lu2 -0.01413 -0.00469 0.00695
Lu3 -0.00108 -0.00142 0.00160
Lu4 -0.00293 0.00417 -0.00955
Lu5 0.00268 0.00040 -0.00334
Lu6 -0.00221 -0.00097 -0.00024
Lu7 -0.00088 -0.00292 0.00103
Lu8 0.00250 0.00501 0.00284
Ir1 -0.02651 0.01488 -0.00147
Ir2 -0.00703 -0.00040 -0.00247
Ir3 -0.00991 -0.01214 -0.00822
Ir4 0.00100 0.00135 0.00137
Ir5 -0.00513 0.00104 0.00910
Ir6 -0.00046 -0.00044 0.00074
Ir7 0.00011 -0.00011 0.00006
Ir8 -0.00121 -0.00001 -0.00054
Pt1 -0.00165 -0.01105 0.00516
Pt2 0.00067 -0.00084 -0.00028
Pt3 0.00014 0.00120 0.00012
Pt4 -0.00083 -0.00097 -0.00076
Pt5 0.00088 0.00066 0.00136
Pt6 0.00024 0.00022 0.00681
Pt7 -0.01569 -0.01103 -0.01064
Pt8 0.00002 -0.00098 0.00057

Lu1 moved by -0.00681 0.01336 0.00001; energy -369705.011679
Ti1 -0.00273 -0.00338 -0.00138
Ti2 -0.00598 0.00015 -0.01208
Ti3 0.00139 -0.00111 -0.00073
Ti4 0.00270 -0.00525 -0.00030
Ti5 -0.00310 0.00193 0.00251
Ti6 -0.00200 0.01636 0.00848
Ti7 -0.00328 0.00355 -0.00287
Ti8 0.00161 0.00428 0.00144
Fe1 0.00067 -0.00030 0.00025
Fe2 -0.00147 -0.00011 0.00074
Fe3 -0.00342 0.00694 -0.00075
Fe4 -0.00044 0.00018 -0.00033
Fe5 -0.00391 0.00354 0.00346
Fe6 0.00071 -0.00191 -0.00103
Fe7 -0.00001 0.00145 0.00073
Fe8 -0.00213 0.00056 -0.00230
Lu1 0.04276 -0.11056 0.00016
Lu2 -0.00152 -0.00295 0.00114
Lu3 0.00060 -0.00352 -0.00372
Lu4 -0.00441 0.00143 -0.00952
Lu5 0.00045 0.00068 0.00157
Lu6 0.00040 0.00266 0.00019
Lu7 0.00232 0.00246 0.00112
Lu8 -0.00384 0.02221 0.01214
Ir1 -0.02626 0.01291 -0.00038
Ir2 -0.00246 -0.00076 -0.00109
Ir3 0.00297 0.00689 0.00339
Ir4 0.00144 0.00106 0.00117
Ir5 -0.00277 0.00355 0.00794
Ir6 -0.00018 -0.00031 -0.00019
Ir7 0.00043 0.00002 0.00039
Ir8 0.00192 0.01613 -0.00640
Pt1 0.00859 0.02025 -0.01375
Pt2 0.00026 -0.00017 -0.00044
Pt3 -0.00014 0.00080 -0.00011
Pt4 -0.00006 0.00047 -0.00148
Pt5 0.00071 0.00062 0.00116
Pt6 -0.00118 -0.00084 0.00848
Pt7 0.00147 0.00147 0.00156
Pt8 -0.00013 -0.00138 0.00083

Lu1 moved by 0.00681 -0.01336 -0.00001; energy -369705.011660
Ti1 0.00187 0.00028 0.00076
Ti2 0.00527 -0.00036 0.01464
Ti3 0.00062 -0.00017 0.00092
Ti4 -0.00195 0.00373 -0.00099
Ti5 0.00210 -0.00050 -0.00107
Ti6 -0.00004 -0.01548 -0.00890
Ti7 0.00392 -0.00320 0.00033
Ti8 -0.00081 -0.00124 -0.00085
Fe1 0.00078 0.00095 -0.00098
Fe2 0.00147 0.00009 -0.00076
Fe3 0.00369 -0.00731 0.00083
Fe4 0.00097 0.00032 -0.00113
Fe5 0.00358 -0.00417 -0.00212
Fe6 -0.00025 -0.00114 -0.00009
Fe7 -0.00046 0.00160 0.00038
Fe8 0.00066 -0.00122 0.00303
Lu1 -0.04119 0.11094 -0.00161
Lu2 0.00194 0.00256 -0.00010
Lu3 -0.00118 0.00300 0.00395
Lu4 0.00529 -0.00066 0.00950
Lu5 -0.00137 -0.00147 -0.00168
Lu6 0.00021 -0.00214 -0.00041
Lu7 -0.00269 -0.00207 -0.00218
Lu8 0.00375 -0.02248 -0.01078
Ir1 0.02698 -0.01568 -0.00167
Ir2 0.00129 0.00048 0.00056
Ir3 -0.00526 -0.00346 -0.00126
Ir4 0.00006 -0.00087 -0.00060
Ir5 0.00202 -0.00430 -0.00770
Ir6 0.00017 0.00029 0.00017
Ir7 -0.00042 -0.00001 -0.00040
Ir8 -0.00104 -0.01443 0.00590
Pt1 -0.00919 -0.02216 0.01394
Pt2 -0.00009 0.00134 0.00083
Pt3 0.00153 0.00064 0.00065
Pt4 0.00111 0.00100 0.00040
Pt5 -0.00043 0.00101 0.00061
Pt6 0.00082 -0.00074 -0.01024
Pt7 -0.00285 -0.00289 -0.00213
Pt8 -0.00087 -0.00011 0.00024

Lu1 moved by -0.00403 -0.00642 0.01294; energy -369705.011424
Ti1 -0.00037 -0.00168 -0.00075
Ti2 0.01687 -0.00759 0.02308
Ti3 0.00103 -0.00061 -0.00038
Ti4 -0.02612 -0.00861 0.00804
Ti5 -0.00473 0.00378 0.00108
Ti6 -0.00008 0.00193 -0.00377
Ti7 0.00446 -0.00173 -0.00148
Ti8 -0.00113 -0.00100 0.00456
Fe1 0.00123 0.00068 0.00016
Fe2 -0.00028 -0.00062 0.00030
Fe3 0.00242 -0.00323 0.00097
Fe4 0.00169 0.00042 -0.00001
Fe5 -0.00282 0.00242 0.00106
Fe6 -0.00040 -0.00078 -0.00096
Fe7 -0.00055 0.00104 0.00034
Fe8 -0.00008 -0.00055 0.00015
Lu1 0.03882 0.06241 -0.13264
Lu2 -0.01206 -0.00301 0.00331
Lu3 -0.00231 -0.00327 0.00649
Lu4 0.00976 -0.00341 0.01052
Lu5 0.00363 0.00262 0.00131
Lu6 -0.00096 -0.00111 0.00305
Lu7 -0.00318 -0.00171 -0.00320
Lu8 0.00100 0.00147 -0.00266
Ir1 0.00156 -0.00021 -0.00234
Ir2 -0.00136 0.00007 0.00000
Ir3 -0.00092 0.00206 0.00099
Ir4 0.00045 0.00050 0.00019
Ir5 -0.00694 0.00118 0.02010
Ir6 -0.00069 -0.00037 0.00094
Ir7 -0.00057 0.00022 0.00011
Ir8 -0.00266 -0.01334 0.00824
Pt1 -0.01128 -0.03337 0.01812
Pt2 0.00054 0.00094 -0.00008
Pt3 0.00098 0.00081 0.00003
Pt4 -0.00002 -0.00059 0.00075
Pt5 0.00089 0.00132 0.00121
Pt6 -0.00454 0.00453 0.03371
Pt7 -0.00103 -0.00098 -0.00041
Pt8 -0.00022 -0.00064 -0.00008

Lu1 moved by 0.00403 0.00642 -0.01294; energy -369705.011420
Ti1 -0.00044 -0.00138 0.00020
Ti2 -0.01710 0.00720 -0.02014
Ti3 0.00101 -0.00062 0.00052
Ti4 0.02771 0.00734 -0.00950
Ti5 0.00362 -0.00229 0.00026
Ti6 -0.00194 -0.00058 0.00366
Ti7 -0.00386 0.00209 -0.00104
Ti8 0.00195 0.00404 -0.00399
Fe1 0.00021 -0.00003 -0.00093
Fe2 0.00028 0.00062 -0.00030
Fe3 -0.00233 0.00318 -0.00098
Fe4 -0.00115 0.00006 -0.00143
Fe5 0.00236 -0.00297 0.00046
Fe6 0.00090 -0.00235 -0.00016
Fe7 0.00006 0.00204 0.00075
Fe8 -0.00140 -0.00014 0.00062
Lu1 -0.03894 -0.06025 0.13161
Lu2 0.01210 0.00257 -0.00220
Lu3 0.00173 0.00279 -0.00622
Lu4 -0.00907 0.00429 -0.01061
Lu5 -0.00458 -0.00345 -0.00147
Lu6 0.00157 0.00161 -0.00323
Lu7 0.00278 0.00207 0.00212
Lu8 -0.00096 -0.00253 0.00358
Ir1 0.00082 -0.00339 0.00023
Ir2 -0.00009 -0.00031 -0.00055
Ir3 -0.00135 0.00139 0.00113
Ir4 0.00107 -0.00035 0.00035
Ir5 0.00583 -0.00175 -0.01881
Ir6 0.00072 0.00037 -0.00095
Ir7 0.00056 -0.00021 -0.00013
Ir8 0.00356 0.01521 -0.00879
Pt1 0.01059 0.03039 -0.01763
Pt2 -0.00039 0.00025 0.00048
Pt3 0.00038 0.00060 0.00052
Pt4 0.00104 0.00212 -0.00183
Pt5 -0.00061 0.00031 0.00057
Pt6 0.00446 -0.00671 -0.03725
Pt7 -0.00035 -0.00037 -0.00008
Pt8 -0.00077 -0.00086 0.00116

Lu2 moved by 0.01500 0.00000 0.00000; energy -369705.011666
Ti1 0.00128 -0.00684 0.01299
Ti2 0.00612 -0.00152 0.00145
Ti3 0.02104 0.00923 -0.01292
Ti4 -0.00015 -0.00120 0.00055
Ti5 -0.00444 0.00309 0.00242
Ti6 0.00022 0.00016 -0.00147
Ti7 0.00245 0.00189 -0.00148
Ti8 -0.00020 0.00147 0.00070
Fe1 0.00526 -0.00440 -0.00424
Fe2 0.00176 -0.00586 -0.00004
Fe3 0.00385 0.00000 -0.00110
Fe4 0.00136 -0.00089 0.00081
Fe5 0.00061 0.00030 0.00133
Fe6 0.00003 -0.00099 0.00029
Fe7 -0.00082 0.00139 -0.00015
Fe8 -0.00183 -0.00050 -0.00054
Lu1 0.01433 0.00582 -0.00763
Lu2 -0.12076 -0.00318 0.00059
Lu3 0.00340 -0.00457 0.01100
Lu4 0.00081 0.00109 -0.00132
Lu5 0.00170 0.00053 -0.00074
Lu6 -0.00245 -0.00043 0.00293
Lu7 -0.00269 -0.00401 -0.00223
Lu8 0.00069 0.00272 -0.00116
Ir1 0.00517 0.00660 -0.00374
Ir2 0.00754 0.00017 0.00257
Ir3 -0.00196 0.00297 0.00146
Ir4 0.00063 -0.00033 0.00019
Ir5 0.01055 0.00683 0.00704
Ir6 0.00011 0.00002 0.00038
Ir7 0.00112 0.00032 -0.00038
Ir8 0.00078 -0.00031 -0.00004
Pt1 0.03267 -0.01912 0.00080
Pt2 0.00773 0.00987 0.00660
Pt3 0.00068 0.00038 0.00134
Pt4 0.00013 0.00087 -0.00126
Pt5 0.00117 0.00144 0.00103
Pt6 -0.00057 -0.00020 -0.00109
Pt7 0.00285 -0.00124 -0.00963
Pt8 -0.00015 -0.00155 -0.00530

Lu2 moved by -0.01500 0.00000 0.00000; energy -369705.011635
Ti1 -0.00196 0.00382 -0.01361
Ti2 -0.00671 0.00117 0.00113
Ti3 -0.01944 -0.01081 0.01350
Ti4 0.00117 -0.00024 -0.00198
Ti5 0.00341 -0.00185 -0.00110
Ti6 -0.00221 0.00108 0.00128
Ti7 -0.00177 -0.00157 -0.00107
Ti8 0.00101 0.00158 -0.00013
Fe1 -0.00399 0.00525 0.00364
Fe2 -0.00184 0.00603 0.00001
Fe3 -0.00391 -0.00002 0.00113
Fe4 -0.00079 0.00141 -0.00228
Fe5 -0.00116 -0.00080 0.00009
Fe6 0.00045 -0.00208 -0.00140
Fe7 0.00037 0.00167 0.00125
Fe8 0.00035 -0.00019 0.00128
Lu1 -0.01388 -0.00468 0.00638
Lu2 0.11990 0.00372 0.00053
Lu3 -0.00399 0.00400 -0.01060
Lu4 0.00011 -0.00028 0.00144
Lu5 -0.00263 -0.00130 0.00062
Lu6 0.00300 0.00093 -0.00316
Lu7 0.00228 0.00445 0.00117
Lu8 -0.00071 -0.00362 0.00216
Ir1 -0.00287 -0.01004 0.00157
Ir2 -0.00995 -0.00021 -0.00341
Ir3 -0.00037 0.00054 0.00063
Ir4 0.00082 0.00047 0.00037
Ir5 -0.01057 -0.00708 -0.00659
Ir6 -0.00008 -0.00003 -0.00037
Ir7 -0.00113 -0.00033 0.00039
Ir8 -0.00007 0.00108 0.00005
Pt1 -0.03093 0.01672 -0.00110
Pt2 -0.00784 -0.00909 -0.00654
Pt3 0.00072 0.00102 -0.00075
Pt4 0.00085 0.00061 0.00020
Pt5 -0.00091 0.00018 0.00079
Pt6 0.00030 -0.00139 -0.00069
Pt7 -0.00424 -0.00020 0.00883
Pt8 -0.00079 0.00007 0.00635

Lu2 moved by -0.00681 0.01336 0.00001; energy -369705.011703
Ti1 -0.00606 0.00037 -0.01396
Ti2 -0.00216 -0.00199 0.00049
Ti3 0.00231 -0.00403 0.00058
Ti4 0.00123 -0.00093 -0.00154
Ti5 -0.00220 0.02185 0.01165
Ti6 -0.00228 0.00120 0.00075
Ti7 0.00064 0.00306 -0.00047
Ti8 -0.00022 0.00207 -0.00021
Fe1 -0.00402 0.00547 0.00315
Fe2 -0.00530 0.00934 -0.00085
Fe3 -0.00283 0.00064 0.00137
Fe4 -0.00052 0.00089 -0.00248
Fe5 -0.00057 -0.00080 0.00040
Fe6 0.00057 -0.00201 -0.00086
Fe7 0.00016 0.00162 0.00124
Fe8 -0.00195 -0.00056 0.00090
Lu1 -0.00250 -0.00268 0.00065
Lu2 0.05107 -0.10016 -0.00135
Lu3 -0.00509 0.00158 -0.01035
Lu4 0.00103 -0.00220 -0.00288
Lu5 -0.00061 0.00255 0.00032
Lu6 0.00091 0.00122 0.00108
Lu7 -0.00280 0.01778 0.00776
Lu8 0.00246 0.00179 0.00200
Ir1 0.00934 0.01521 -0.01191
Ir2 -0.00406 -0.00011 -0.00178
Ir3 -0.00026 -0.00019 -0.00016
Ir4 0.00066 -0.00004 0.00101
Ir5 0.00015 0.00290 0.00038
Ir6 0.00027 0.00019 -0.00016
Ir7 -0.00062 -0.00047 -0.00052
Ir8 -0.00055 0.00015 -0.00022
Pt1 -0.02874 0.01352 -0.00051
Pt2 0.00341 0.00452 0.00198
Pt3 0.00279 0.00732 -0.00190
Pt4 0.00108 0.00077 -0.00028
Pt5 -0.00058 0.00147 0.00077
Pt6 0.00025 -0.00110 -0.00062
Pt7 -0.00289 0.00004 0.00629
Pt8 -0.00154 -0.00025 0.01023

Lu2 moved by 0.00681 -0.01336 -0.00001; energy -369705.011715
Ti1 0.00524 -0.00354 0.01336
Ti2 0.00150 0.00167 0.00209
Ti3 -0.00008 0.00287 -0.00050
Ti4 -0.00020 -0.00050 0.00013
Ti5 0.00120 -0.01992 -0.00994
Ti6 0.00025 0.00005 -0.00093
Ti7 0.00006 -0.00272 -0.00207
Ti8 0.00109 0.00099 0.00076
Fe1 0.00525 -0.00463 -0.00376
Fe2 0.00498 -0.00889 0.00074
Fe3 0.00286 -0.00065 -0.00137
Fe4 0.00104 -0.00039 0.00103
Fe5 0.00005 0.00031 0.00105
Fe6 -0.00009 -0.00105 -0.00023
Fe7 -0.00062 0.00143 -0.00015
Fe8 0.00047 -0.00010 -0.00016
Lu1 0.00247 0.00361 -0.00164
Lu2 -0.05209 0.09954 0.00276
Lu3 0.00456 -0.00207 0.01074
Lu4 -0.00009 0.00300 0.00298
Lu5 -0.00035 -0.00336 -0.00043
Lu6 -0.00034 -0.00073 -0.00131
Lu7 0.00248 -0.01791 -0.00912
Lu8 -0.00247 -0.00270 -0.00100
Ir1 -0.00670 -0.01788 0.00926
Ir2 0.00227 -0.00003 0.00115
Ir3 -0.00209 0.00364 0.00225
Ir4 0.00077 0.00025 -0.00044
Ir5 -0.00080 -0.00364 -0.00037
Ir6 -0.00026 -0.00020 0.00017
Ir7 0.00063 0.00048 0.00052
Ir8 0.00125 0.00060 0.00023
Pt1 0.03029 -0.01537 0.00011
Pt2 -0.00327 -0.00332 -0.00165
Pt3 -0.00157 -0.00644 0.00277
Pt4 -0.00008 0.00068 -0.00079
Pt5 0.00085 0.00015 0.00102
Pt6 -0.00054 -0.00051 -0.00115
Pt7 0.00150 -0.00147 -0.00701
Pt8 0.00059 -0.00124 -0.00910

Lu2 moved by -0.00403 -0.00642 0.01294; energy -369705.011570
Ti1 0.01516 -0.00842 0.02116
Ti2 -0.00016 0.00007 0.00082
Ti3 -0.02069 -0.00873 0.00782
Ti4 0.00042 -0.00073 -0.00124
Ti5 0.00073 0.00223 -0.00421
Ti6 -0.00309 0.00236 0.00060
Ti7 -0.00097 -0.00279 0.00357
Ti8 0.00171 0.00074 -0.00006
Fe1 -0.00241 0.00317 0.00048
Fe2 0.00286 -0.00433 0.00180
Fe3 0.00040 -0.00120 -0.00038
Fe4 0.00047 0.00084 -0.00129
Fe5 -0.00004 0.00047 0.00169
Fe6 -0.00135 -0.00054 -0.00145
Fe7 -0.00084 0.00143 0.00028
Fe8 0.00118 -0.00038 0.00140
Lu1 -0.01093 -0.00272 0.00234
Lu2 0.03402 0.04687 -0.11518
Lu3 0.00935 -0.00511 0.01144
Lu4 -0.00124 -0.00180 0.00501
Lu5 -0.00169 -0.00216 0.00336
Lu6 0.00391 0.00288 0.00106
Lu7 0.00080 0.00116 -0.00232
Lu8 -0.00287 -0.00216 -0.00204
Ir1 -0.00958 -0.02404 0.01197
Ir2 -0.00148 -0.00031 0.00057
Ir3 -0.00109 0.00261 0.00118
Ir4 0.00053 0.00089 -0.00074
Ir5 -0.00134 -0.00212 0.00180
Ir6 -0.00040 -0.00012 0.00100
Ir7 0.00045 0.00062 0.00105
Ir8 0.00043 0.00055 -0.00061
Pt1 -0.00132 0.00151 -0.00173
Pt2 0.00078 0.00108 -0.00058
Pt3 -0.00101 -0.00570 0.00332
Pt4 0.00123 0.00139 -0.00014
Pt5 -0.00006 0.00010 0.00145
Pt6 -0.00022 -0.00055 -0.00111
Pt7 -0.00771 -0.00098 0.01726
Pt8 -0.00392 0.00391 0.03064

Lu2 moved by 0.00403 0.00642 -0.01294; energy -369705.011593
Ti1 -0.01646 0.00544 -0.02215
Ti2 -0.00053 -0.00038 0.00168
Ti3 0.02224 0.00733 -0.00759
Ti4 0.00060 -0.00073 -0.00012
Ti5 -0.00174 -0.00093 0.00553
Ti6 0.00115 -0.00114 -0.00072
Ti7 0.00162 0.00315 -0.00608
Ti8 -0.00085 0.00230 0.00060
Fe1 0.00381 -0.00245 -0.00126
Fe2 -0.00295 0.00439 -0.00178
Fe3 -0.00043 0.00120 0.00039
Fe4 0.00007 -0.00032 -0.00021
Fe5 -0.00046 -0.00096 -0.00021
Fe6 0.00177 -0.00245 0.00034
Fe7 0.00041 0.00159 0.00083
Fe8 -0.00267 -0.00027 -0.00070
Lu1 0.01126 0.00370 -0.00336
Lu2 -0.03361 -0.04863 0.11650
Lu3 -0.00967 0.00451 -0.01102
Lu4 0.00219 0.00260 -0.00496
Lu5 0.00076 0.00135 -0.00352
Lu6 -0.00331 -0.00233 -0.00123
Lu7 -0.00122 -0.00065 0.00129
Lu8 0.00289 0.00127 0.00305
Ir1 0.01240 0.02213 -0.01484
Ir2 0.00003 0.00010 -0.00117
Ir3 -0.00125 0.00084 0.00093
Ir4 0.00086 -0.00064 0.00137
Ir5 0.00066 0.00131 -0.00182
Ir6 0.00040 0.00011 -0.00100
Ir7 -0.00047 -0.00063 -0.00103
Ir8 0.00029 0.00022 0.00061
Pt1 0.00107 -0.00255 0.00140
Pt2 -0.00066 0.00008 0.00094
Pt3 0.00228 0.00647 -0.00248
Pt4 -0.00023 0.00009 -0.00093
Pt5 0.00034 0.00147 0.00033
Pt6 -0.00008 -0.00105 -0.00066
Pt7 0.00673 -0.00069 -0.01902
Pt8 0.00278 -0.00486 -0.02799

Lu3 moved by 0.01500 0.00000 0.00000; energy -369705.011669
Ti1 -0.00101 -0.00139 0.00061
Ti2 0.01606 0.00573 -0.00773
Ti3 0.00116 -0.00089 0.00086
Ti4 0.00362 -0.00509 0.01090
Ti5 -0.00129 -0.00193 0.00109
Ti6 0.00134 0.00206 -0.00066
Ti7 0.00191 -0.00120 -0.00250
Ti8 -0.00304 0.00142 -0.00004
Fe1 0.00123 -0.00035 0.00099
Fe2 -0.00006 0.00040 -0.00069
Fe3 -0.00052 0.00022 0.00064
Fe4 0.00670 -0.00163 -0.00394
Fe5 -0.00078 -0.00054 0.00102
Fe6 0.00255 -0.00420 -0.00207
Fe7 0.00822 0.00137 0.00095
Fe8 -0.00035 -0.00129 0.00002
Lu1 0.00080 0.00186 -0.00189
Lu2 0.00388 -0.00370 0.01088
Lu3 -0.11492 -0.00804 0.00160
Lu4 0.01939 0.00679 -0.00962
Lu5 0.00036 0.00261 -0.00155
Lu6 -0.00210 -0.00287 -0.00139
Lu7 -0.00291 -0.00049 0.00246
Lu8 0.00250 0.00090 0.00049
Ir1 0.00043 -0.00133 -0.00103
Ir2 -0.00056 0.00086 -0.00015
Ir3 -0.00008 0.00242 0.00149
Ir4 0.00084 -0.00032 0.00046
Ir5 0.00193 0.00097 -0.00062
Ir6 0.00081 -0.00162 0.00107
Ir7 0.00012 0.00046 -0.00059
Ir8 0.00376 -0.00035 -0.00604
Pt1 0.00051 -0.00159 -0.01170
Pt2 -0.00074 0.00074 -0.00010
Pt3 0.00713 0.00522 0.00281
Pt4 0.01733 0.02126 0.01539
Pt5 -0.00072 0.00063 0.00171
Pt6 0.00178 0.00521 -0.00365
Pt7 -0.00056 -0.00168 0.00010
Pt8 0.02528 -0.02067 0.00044

Lu3 moved by -0.01500 0.00000 0.00000; energy -369705.011710
Ti1 0.00019 -0.00164 -0.00115
Ti2 -0.01638 -0.00587 0.01000
Ti3 0.00088 -0.00035 -0.00068
Ti4 -0.00270 0.00362 -0.01227
Ti5 0.00029 0.00339 0.00026
Ti6 -0.00335 -0.00078 0.00051
Ti7 -0.00120 0.00152 -0.00001
Ti8 0.00382 0.00187 0.00070
Fe1 0.00024 0.00101 -0.00177
Fe2 0.00006 -0.00040 0.00069
Fe3 0.00049 -0.00021 -0.00064
Fe4 -0.00591 0.00198 0.00232
Fe5 0.00026 0.00005 0.00049
Fe6 -0.00212 0.00117 0.00097
Fe7 -0.00822 0.00160 0.00024
Fe8 -0.00110 0.00061 0.00076
Lu1 -0.00079 -0.00096 0.00091
Lu2 -0.00352 0.00336 -0.00995
Lu3 0.11504 0.00596 -0.00197
Lu4 -0.01899 -0.00620 0.01008
Lu5 -0.00129 -0.00339 0.00142
Lu6 0.00271 0.00336 0.00117
Lu7 0.00255 0.00090 -0.00351
Lu8 -0.00250 -0.00186 0.00049
Ir1 0.00187 -0.00214 -0.00110
Ir2 -0.00092 -0.00108 -0.00045
Ir3 -0.00223 0.00102 0.00062
Ir4 0.00064 0.00054 0.00011
Ir5 -0.00260 -0.00171 0.00060
Ir6 -0.00062 0.00138 -0.00102
Ir7 -0.00011 -0.00049 0.00059
Ir8 -0.00313 0.00116 0.00624
Pt1 -0.00075 0.00045 0.01130
Pt2 0.00089 0.00045 0.00048
Pt3 -0.00616 -0.00421 -0.00258
Pt4 -0.01582 -0.01898 -0.01582
Pt5 0.00102 0.00097 0.00008
Pt6 -0.00204 -0.00682 0.00191
Pt7 -0.00086 0.00026 -0.00066
Pt8 -0.02763 0.02045 0.00067

Lu3 moved by -0.00681 0.01336 0.00001; energy -369705.011658
Ti1 -0.00045 -0.00227 -0.00178
Ti2 0.00297 -0.00220 -0.00017
Ti3 0.00144 -0.00179 -0.00038
Ti4 -0.00412 -0.00134 -0.01259
Ti5 -0.00438 0.00591 0.00055
Ti6 -0.00072 0.00361 0.00026
Ti7 -0.00155 0.00128 0.00048
Ti8 -0.00148 0.02286 0.01243
Fe1 -0.00009 0.00065 -0.00148
Fe2 0.00007 -0.00031 0.00016
Fe3 0.00065 0.00007 -0.00089
Fe4 -0.00527 0.00234 0.00298
Fe5 -0.00080 0.00084 0.00000
Fe6 -0.00172 0.00219 0.00039
Fe7 -0.00476 0.00021 0.00040
Fe8 -0.00076 -0.00108 0.00069
Lu1 0.00069 -0.00292 -0.00401
Lu2 -0.00534 0.00127 -0.01050
Lu3 0.04653 -0.11120 -0.00127
Lu4 -0.00256 -0.00432 0.00214
Lu5 0.00218 0.00190 0.00168
Lu6 -0.00139 0.01517 0.00683
Lu7 0.00046 0.00118 0.00095
Lu8 -0.00005 0.00186 0.00089
Ir1 0.00194 -0.00226 0.00006
Ir2 -0.00062 -0.00046 -0.00024
Ir3 0.00015 0.00336 0.00088
Ir4 0.00018 0.00136 0.00053
Ir5 0.00030 0.01225 -0.00615
Ir6 -0.00278 0.00469 -0.00190
Ir7 -0.00044 -0.00039 0.00024
Ir8 -0.00283 0.00444 0.00792
Pt1 -0.00096 -0.00100 0.00724
Pt2 0.00093 0.00058 0.00029
Pt3 0.00059 0.00068 -0.00086
Pt4 0.00947 0.00784 0.00479
Pt5 0.00155 0.00092 0.00060
Pt6 0.00648 0.01410 -0.01059
Pt7 -0.00130 -0.00031 -0.00049
Pt8 -0.03221 0.02032 -0.00007

Lu3 moved by 0.00681 -0.01336 -0.00001; energy -369705.011654
Ti1 -0.00039 -0.00078 0.00126
Ti2 -0.00379 0.00178 0.00276
Ti3 0.00060 0.00053 0.00053
Ti4 0.00512 0.00000 0.01123
Ti5 0.00331 -0.00441 0.00080
Ti6 -0.00130 -0.00236 -0.00042
Ti7 0.00223 -0.00094 -0.00298
Ti8 0.00226 -0.02026 -0.01221
Fe1 0.00155 0.00006 0.00071
Fe2 -0.00007 0.00032 -0.00014
Fe3 -0.00068 -0.00006 0.00088
Fe4 0.00604 -0.00197 -0.00461
Fe5 0.00028 -0.00136 0.00153
Fe6 0.00219 -0.00529 -0.00150
Fe7 0.00445 0.00284 0.00073
Fe8 -0.00070 0.00041 0.00007
Lu1 -0.00067 0.00382 0.00304
Lu2 0.00565 -0.00170 0.01139
Lu3 -0.04546 0.11001 0.00133
Lu4 0.00357 0.00509 -0.00204
Lu5 -0.00310 -0.00270 -0.00180
Lu6 0.00197 -0.01419 -0.00679
Lu7 -0.00082 -0.00078 -0.00201
Lu8 0.00006 -0.00278 0.00010
Ir1 0.00040 -0.00119 -0.00220
Ir2 -0.00086 0.00028 -0.00035
Ir3 -0.00248 0.00004 0.00118
Ir4 0.00128 -0.00115 0.00004
Ir5 -0.00084 -0.01221 0.00573
Ir6 0.00328 -0.00532 0.00210
Ir7 0.00037 0.00033 -0.00021
Ir8 0.00345 -0.00361 -0.00767
Pt1 0.00075 -0.00011 -0.00756
Pt2 -0.00077 0.00062 0.00009
Pt3 0.00078 0.00073 0.00137
Pt4 -0.00847 -0.00645 -0.00583
Pt5 -0.00123 0.00072 0.00119
Pt6 -0.00710 -0.01628 0.00924
Pt7 -0.00012 -0.00109 -0.00007
Pt8 0.02926 -0.02060 0.00109

Lu3 moved by -0.00403 -0.00642 0.01294; energy -369705.011524
Ti1 0.00003 -0.00106 -0.00041
Ti2 -0.01997 -0.00576 0.00685
Ti3 0.00126 -0.00032 -0.00035
Ti4 0.01508 -0.00695 0.01904
Ti5 0.00380 -0.00172 0.00008
Ti6 -0.00125 -0.00093 0.00484
Ti7 -0.00436 0.00288 -0.00147
Ti8 0.00140 0.00337 -0.00403
Fe1 0.00055 0.00040 -0.00088
Fe2 0.00046 0.00022 -0.00017
Fe3 -0.00189 0.00046 -0.00021
Fe4 -0.00406 0.00151 -0.00022
Fe5 0.00026 -0.00150 0.00234
Fe6 0.00125 -0.00222 -0.00047
Fe7 0.00085 0.00201 0.00159
Fe8 -0.00085 0.00041 0.00104
Lu1 -0.00198 -0.00294 0.00566
Lu2 0.01020 -0.00461 0.01205
Lu3 0.03499 0.05618 -0.12256
Lu4 -0.01649 -0.00277 0.00544
Lu5 -0.00346 -0.00216 -0.00276
Lu6 0.00116 0.00071 -0.00281
Lu7 0.00346 0.00255 0.00049
Lu8 -0.00106 -0.00189 0.00366
Ir1 0.00108 -0.00266 -0.00180
Ir2 -0.00072 -0.00008 0.00029
Ir3 -0.00174 0.00069 0.00263
Ir4 0.00096 -0.00076 0.00051
Ir5 -0.00213 -0.01114 0.00803
Ir6 0.00238 -0.00265 0.00162
Ir7 -0.00037 -0.00079 0.00013
Ir8 -0.00292 0.00229 0.01548
Pt1 -0.00685 0.00176 0.03687
Pt2 0.00003 0.00039 -0.00020
Pt3 0.00030 0.00030 0.00185
Pt4 0.00082 0.00112 -0.00168
Pt5 -0.00067 0.00046 0.00051
Pt6 -0.00961 -0.02328 0.01085
Pt7 -0.00069 -0.00052 -0.00097
Pt8 0.00078 -0.00100 -0.00085

Lu3 moved by 0.00403 0.00642 -0.01294; energy -369705.011483
Ti1 -0.00088 -0.00199 -0.00018
Ti2 0.01981 0.00560 -0.00437
Ti3 0.00076 -0.00094 0.00052
Ti4 -0.01369 0.00543 -0.02006
Ti5 -0.00492 0.00318 0.00135
Ti6 -0.00074 0.00214 -0.00502
Ti7 0.00496 -0.00249 -0.00112
Ti8 -0.00059 -0.00016 0.00470
Fe1 0.00091 0.00023 0.00014
Fe2 -0.00047 -0.00022 0.00015
Fe3 0.00195 -0.00044 0.00019
Fe4 0.00468 -0.00108 -0.00124
Fe5 -0.00077 0.00100 -0.00081
Fe6 -0.00072 -0.00091 -0.00066
Fe7 -0.00137 0.00108 -0.00050
Fe8 -0.00060 -0.00106 -0.00028
Lu1 0.00201 0.00393 -0.00666
Lu2 -0.01012 0.00431 -0.01118
Lu3 -0.03584 -0.05612 0.12372
Lu4 0.01706 0.00353 -0.00527
Lu5 0.00250 0.00133 0.00261
Lu6 -0.00059 -0.00027 0.00258
Lu7 -0.00385 -0.00218 -0.00159
Lu8 0.00109 0.00099 -0.00266
Ir1 0.00124 -0.00078 -0.00031
Ir2 -0.00078 -0.00010 -0.00086
Ir3 -0.00056 0.00281 -0.00050
Ir4 0.00052 0.00093 0.00008
Ir5 0.00160 0.01126 -0.00853
Ir6 -0.00227 0.00252 -0.00160
Ir7 0.00038 0.00077 -0.00012
Ir8 0.00333 -0.00124 -0.01441
Pt1 0.00717 -0.00322 -0.03943
Pt2 0.00013 0.00083 0.00057
Pt3 0.00104 0.00109 -0.00133
Pt4 0.00013 0.00029 0.00058
Pt5 0.00096 0.00119 0.00128
Pt6 0.00892 0.02029 -0.01205
Pt7 -0.00072 -0.00089 0.00041
Pt8 -0.00171 -0.00062 0.00187

Lu4 moved by 0.01500 0.00000 0.00000; energy -369705.011719
Ti1 0.01709 0.00551 -0.01043
Ti2 -0.00031 -0.00030 0.00231
Ti3 0.00453 -0.00452 0.01213
Ti4 0.00395 -0.00244 0.00047
Ti5 0.00121 0.00305 0.00049
Ti6 -0.00143 -0.00103 0.00050
Ti7 -0.00470 0.00078 -0.00204
Ti8 0.00154 0.00055 -0.00056
Fe1 0.00117 0.00028 -0.00036
Fe2 -0.00032 -0.00022 0.00090
Fe3 -0.00003 0.00027 -0.00028
Fe4 0.00027 -0.00023 -0.00129
Fe5 0.00188 -0.00096 0.00271
Fe6 0.00112 -0.00320 -0.00139
Fe7 0.00902 0.00130 0.00200
Fe8 0.00620 -0.00192 -0.00323
Lu1 0.00341 -0.00328 0.00972
Lu2 0.00054 0.00061 -0.00095
Lu3 0.01917 0.00620 -0.01038
Lu4 -0.11556 -0.00474 -0.00021
Lu5 -0.00192 -0.00354 -0.00110
Lu6 0.00111 0.00363 -0.00162
Lu7 0.00198 0.00117 -0.00081
Lu8 -0.00315 -0.00105 0.00398
Ir1 0.00201 -0.00204 -0.00998
Ir2 -0.00124 0.00014 -0.00008
Ir3 -0.00189 0.00168 0.00011
Ir4 0.00040 -0.00031 0.00063
Ir5 0.00013 -0.00115 0.00002
Ir6 0.00087 0.00097 -0.00072
Ir7 0.00029 -0.00263 0.00188
Ir8 0.01104 0.00736 0.00529
Pt1 -0.00040 0.00002 -0.00029
Pt2 0.00033 0.00019 0.00084
Pt3 0.00241 -0.00046 -0.00577
Pt4 -0.00026 0.00058 0.00048
Pt5 0.01207 0.01435 0.01140
Pt6 0.02615 -0.02104 -0.00057
Pt7 -0.00002 0.00138 -0.00154
Pt8 0.00133 0.00502 -0.00225

Lu4 moved by -0.01500 0.00000 0.00000; energy -369705.011651
Ti1 -0.01829 -0.00880 0.01015
Ti2 -0.00037 -0.00005 0.00021
Ti3 -0.00239 0.00329 -0.01202
Ti4 -0.00291 0.00098 -0.00185
Ti5 -0.00222 -0.00164 0.00087
Ti6 -0.00060 0.00226 -0.00062
Ti7 0.00541 -0.00071 -0.00062
Ti8 -0.00072 0.00252 0.00112
Fe1 0.00028 0.00036 -0.00041
Fe2 0.00033 0.00022 -0.00089
Fe3 0.00003 -0.00027 0.00028
Fe4 0.00024 0.00073 -0.00020
Fe5 -0.00241 0.00046 -0.00120
Fe6 -0.00063 0.00012 0.00027
Fe7 -0.01002 0.00185 -0.00100
Fe8 -0.00791 0.00140 0.00414
Lu1 -0.00339 0.00415 -0.01053
Lu2 -0.00016 -0.00100 0.00201
Lu3 -0.01921 -0.00649 0.01026
Lu4 0.11561 0.00668 0.00054
Lu5 0.00097 0.00279 0.00100
Lu6 -0.00054 -0.00313 0.00142
Lu7 -0.00236 -0.00075 -0.00026
Lu8 0.00313 0.00012 -0.00300
Ir1 0.00032 -0.00145 0.00793
Ir2 -0.00021 -0.00035 -0.00048
Ir3 -0.00045 0.00176 0.00201
Ir4 0.00105 0.00052 -0.00004
Ir5 -0.00079 0.00036 -0.00001
Ir6 -0.00089 -0.00095 0.00072
Ir7 -0.00050 0.00290 -0.00193
Ir8 -0.00973 -0.00606 -0.00485
Pt1 0.00027 -0.00120 -0.00007
Pt2 -0.00021 0.00103 -0.00046
Pt3 -0.00099 0.00187 0.00614
Pt4 0.00121 0.00089 -0.00157
Pt5 -0.01220 -0.01334 -0.01008
Pt6 -0.02505 0.01819 -0.00123
Pt7 -0.00138 -0.00278 0.00102
Pt8 -0.00234 -0.00647 0.00328

Lu4 moved by -0.00681 0.01336 0.00001; energy -369705.011597
Ti1 0.00210 -0.00315 -0.00146
Ti2 -0.00041 -0.00084 -0.00049
Ti3 -0.00405 -0.00099 -0.01237
Ti4 0.00062 -0.00191 -0.00157
Ti5 -0.00022 0.00361 0.00068
Ti6 -0.00340 0.00431 -0.00011
Ti7 -0.00078 0.02703 0.01499
Ti8 -0.00055 0.00242 0.00173
Fe1 0.00034 0.00170 -0.00056
Fe2 0.00062 -0.00013 -0.00152
Fe3 0.00052 -0.00077 -0.00039
Fe4 0.00085 -0.00020 -0.00033
Fe5 -0.00217 0.00034 -0.00037
Fe6 -0.00108 0.00167 0.00008
Fe7 -0.00632 0.00043 -0.00003
Fe8 -0.00819 0.00147 0.00429
Lu1 -0.00483 0.00151 -0.01033
Lu2 0.00063 -0.00284 -0.00202
Lu3 -0.00326 -0.00487 0.00248
Lu4 0.04720 -0.11169 0.00029
Lu5 -0.00262 0.01375 0.00608
Lu6 0.00258 0.00238 0.00144
Lu7 -0.00037 0.00312 -0.00029
Lu8 0.00071 0.00051 0.00217
Ir1 0.00103 -0.00148 0.00617
Ir2 -0.00047 -0.00009 -0.00016
Ir3 0.00023 0.00135 0.00124
Ir4 0.00039 0.00063 0.00047
Ir5 -0.00102 -0.00040 0.00007
Ir6 -0.00136 -0.00059 0.00034
Ir7 -0.00323 0.00694 -0.00286
Ir8 -0.00097 0.00168 -0.00069
Pt1 0.00006 -0.00082 0.00041
Pt2 0.00107 0.00228 0.00019
Pt3 -0.00110 0.00247 0.00822
Pt4 0.00198 0.00132 -0.00116
Pt5 0.00684 0.00661 0.00492
Pt6 -0.02821 0.01709 -0.00228
Pt7 0.00079 0.01363 -0.00971
Pt8 0.00608 0.01252 -0.00759

Lu4 moved by 0.00681 -0.01336 -0.00001; energy -369705.011682
Ti1 -0.00276 0.00020 0.00082
Ti2 -0.00026 0.00051 0.00298
Ti3 0.00612 -0.00038 0.01246
Ti4 0.00036 0.00048 0.00020
Ti5 -0.00078 -0.00218 0.00067
Ti6 0.00145 -0.00313 0.00000
Ti7 0.00154 -0.02613 -0.01706
Ti8 0.00138 0.00063 -0.00119
Fe1 0.00109 -0.00101 -0.00023
Fe2 -0.00061 0.00013 0.00151
Fe3 -0.00052 0.00076 0.00037
Fe4 -0.00032 0.00070 -0.00117
Fe5 0.00164 -0.00087 0.00187
Fe6 0.00156 -0.00468 -0.00117
Fe7 0.00570 0.00261 0.00109
Fe8 0.00647 -0.00204 -0.00338
Lu1 0.00491 -0.00056 0.00952
Lu2 -0.00027 0.00246 0.00308
Lu3 0.00261 0.00440 -0.00224
Lu4 -0.04764 0.11304 -0.00038
Lu5 0.00171 -0.01501 -0.00645
Lu6 -0.00201 -0.00188 -0.00165
Lu7 -0.00003 -0.00275 -0.00077
Lu8 -0.00073 -0.00144 -0.00119
Ir1 0.00131 -0.00204 -0.00824
Ir2 -0.00098 -0.00015 -0.00039
Ir3 -0.00256 0.00207 0.00087
Ir4 0.00107 -0.00042 0.00012
Ir5 0.00037 -0.00040 -0.00006
Ir6 0.00141 0.00064 -0.00037
Ir7 0.00269 -0.00623 0.00263
Ir8 0.00171 -0.00089 0.00071
Pt1 -0.00022 -0.00037 -0.00077
Pt2 -0.00089 -0.00105 0.00021
Pt3 0.00251 -0.00106 -0.00789
Pt4 -0.00101 0.00013 0.00007
Pt5 -0.00656 -0.00495 -0.00317
Pt6 0.02976 -0.01976 0.00057
Pt7 -0.00242 -0.01591 0.00973
Pt8 -0.00678 -0.01348 0.00831

Lu4 moved by -0.00403 -0.00642 0.01294; energy -369705.011550
Ti1 -0.02183 -0.00854 0.00682
Ti2 -0.00015 0.00039 0.00131
Ti3 0.01406 -0.00591 0.01959
Ti4 0.00069 -0.00050 -0.00147
Ti5 -0.00150 -0.00121 0.00554
Ti6 0.00196 -0.00162 -0.00115
Ti7 0.00108 0.00293 -0.00666
Ti8 -0.00211 0.00305 0.00052
Fe1 0.00008 -0.00103 0.00096
Fe2 -0.00162 0.00040 -0.00049
Fe3 0.00004 0.00086 -0.00006
Fe4 0.00023 0.00055 0.00006
Fe5 -0.00097 -0.00059 0.00001
Fe6 0.00199 -0.00279 -0.00083
Fe7 0.00095 0.00185 0.00094
Fe8 -0.00544 0.00116 0.00113
Lu1 0.00906 -0.00328 0.01009
Lu2 -0.00140 -0.00279 0.00540
Lu3 -0.01654 -0.00340 0.00553
Lu4 0.03382 0.05737 -0.11795
Lu5 0.00037 -0.00013 -0.00199
Lu6 -0.00248 -0.00136 -0.00266
Lu7 -0.00175 -0.00164 0.00277
Lu8 0.00404 0.00238 0.00178
Ir1 -0.00285 -0.00016 0.03387
Ir2 -0.00043 0.00005 0.00048
Ir3 -0.00146 0.00122 0.00093
Ir4 0.00090 0.00035 0.00002
Ir5 0.00009 0.00006 -0.00061
Ir6 0.00035 -0.00005 -0.00037
Ir7 0.00179 -0.00356 0.00187
Ir8 0.00001 -0.00024 0.00350
Pt1 -0.00038 -0.00189 -0.00004
Pt2 -0.00051 0.00048 0.00053
Pt3 -0.00126 0.00484 0.01324
Pt4 -0.00031 -0.00005 -0.00118
Pt5 -0.00026 0.00016 0.00019
Pt6 0.00240 -0.00123 -0.00174
Pt7 -0.00273 -0.01778 0.01142
Pt8 -0.00792 -0.01834 0.00872

Lu4 moved by 0.00403 0.00642 -0.01294; energy -369705.011534
Ti1 0.02042 0.00531 -0.00730
Ti2 -0.00050 -0.00072 0.00124
Ti3 -0.01234 0.00472 -0.01977
Ti4 0.00032 -0.00094 0.00006
Ti5 0.00045 0.00271 -0.00416
Ti6 -0.00388 0.00287 0.00095
Ti7 -0.00039 -0.00280 0.00402
Ti8 0.00298 -0.00003 0.00007
Fe1 0.00139 0.00168 -0.00175
Fe2 0.00155 -0.00042 0.00052
Fe3 -0.00003 -0.00085 0.00009
Fe4 0.00027 -0.00005 -0.00154
Fe5 0.00044 0.00012 0.00143
Fe6 -0.00159 -0.00019 -0.00022
Fe7 -0.00136 0.00116 0.00018
Fe8 0.00387 -0.00173 -0.00038
Lu1 -0.00877 0.00414 -0.01087
Lu2 0.00175 0.00234 -0.00429
Lu3 0.01632 0.00294 -0.00537
Lu4 -0.03250 -0.05664 0.11699
Lu5 -0.00130 -0.00059 0.00189
Lu6 0.00309 0.00191 0.00248
Lu7 0.00136 0.00200 -0.00384
Lu8 -0.00401 -0.00328 -0.00076
Ir1 0.00481 -0.00300 -0.03400
Ir2 -0.00101 -0.00028 -0.00107
Ir3 -0.00088 0.00218 0.00118
Ir4 0.00056 -0.00009 0.00053
Ir5 -0.00075 -0.00085 0.00061
Ir6 -0.00034 0.00006 0.00037
Ir7 -0.00191 0.00370 -0.00188
Ir8 0.00070 0.00103 -0.00349
Pt1 0.00022 0.00069 -0.00032
Pt2 0.00066 0.00069 -0.00017
Pt3 0.00286 -0.00375 -0.01361
Pt4 0.00130 0.00150 0.00010
Pt5 0.00056 0.00148 0.00157
Pt6 -0.00275 -0.00022 0.00000
Pt7 0.00119 0.01520 -0.01143
Pt8 0.00725 0.01801 -0.00806

Ir1 moved by 0.01500 0.00000 0.00000; energy -369705.011261
Ti1 0.00395 0.00996 0.00557
Ti2 -0.00127 -0.00160 -0.00062
Ti3 0.00109 -0.00028 0.00158
Ti4 -0.00189 -0.00065 -0.00223
Ti5 0.00449 -0.00091 -0.01005
Ti6 -0.00082 -0.00012 -0.00098
Ti7 0.00028 -0.01131 0.00309
Ti8 0.00028 0.00173 -0.00106
Fe1 -0.00049 -0.00141 0.00289
Fe2 0.05445 -0.00686 -0.01597
Fe3 0.00064 0.00050 0.00040
Fe4 0.00010 0.00140 0.00057
Fe5 0.00071 0.00187 -0.00018
Fe6 -0.00060 -0.00058 -0.00004
Fe7 0.00023 -0.00027 -0.00046
Fe8 0.03339 -0.02194 0.02100
Lu1 0.02770 -0.01619 0.00028
Lu2 0.00425 0.01069 -0.00536
Lu3 -0.00100 0.00023 0.00006
Lu4 0.00140 0.00069 -0.00409
Lu5 -0.00117 0.00079 -0.00004
Lu6 0.00137 0.00224 0.00055
Lu7 -0.00099 0.00080 -0.00041
Lu8 0.00925 0.00897 0.00827
Ir1 -0.16521 0.05748 0.00444
Ir2 0.00273 0.00140 -0.00084
Ir3 0.00507 0.00034 0.00248
Ir4 0.01407 -0.02053 -0.00818
Ir5 0.00151 -0.00268 0.00205
Ir6 -0.00018 -0.00037 -0.00016
Ir7 -0.00157 0.00218 -0.00148
Ir8 0.00327 -0.00347 0.00091
Pt1 0.00155 -0.00614 0.00109
Pt2 0.00000 0.00012 -0.00027
Pt3 0.00249 0.00198 -0.00040
Pt4 -0.00262 -0.00057 0.00084
Pt5 0.00031 0.00016 0.00123
Pt6 0.00201 -0.00345 -0.00217
Pt7 0.00019 -0.00371 -0.00218
Pt8 0.00104 -0.00051 -0.00016

Ir1 moved by -0.01500 0.00000 0.00000; energy -369705.011348
Ti1 -0.00534 -0.01369 -0.00652
Ti2 0.00067 0.00137 0.00316
Ti3 0.00094 -0.00100 -0.00150
Ti4 0.00295 -0.00085 0.00085
Ti5 -0.00539 0.00235 0.01193
Ti6 -0.00096 0.00153 0.00079
Ti7 0.00068 0.01160 -0.00567
Ti8 0.00056 0.00123 0.00174
Fe1 0.00202 0.00206 -0.00369
Fe2 -0.05744 0.00711 0.01734
Fe3 -0.00065 -0.00044 -0.00039
Fe4 0.00045 -0.00090 -0.00204
Fe5 -0.00130 -0.00239 0.00167
Fe6 0.00104 -0.00246 -0.00108
Fe7 -0.00063 0.00338 0.00156
Fe8 -0.03603 0.02268 -0.02164
Lu1 -0.02598 0.01621 -0.00121
Lu2 -0.00378 -0.01141 0.00665
Lu3 0.00044 -0.00076 0.00020
Lu4 -0.00028 0.00015 0.00400
Lu5 0.00027 -0.00161 -0.00010
Lu6 -0.00078 -0.00180 -0.00076
Lu7 0.00060 -0.00044 -0.00071
Lu8 -0.00868 -0.00942 -0.00693
Ir1 0.16887 -0.06173 -0.00720
Ir2 -0.00422 -0.00173 0.00034
Ir3 -0.00760 0.00323 -0.00038
Ir4 -0.01304 0.02143 0.00893
Ir5 -0.00208 0.00187 -0.00176
Ir6 0.00014 0.00037 0.00012
Ir7 0.00169 -0.00220 0.00144
Ir8 -0.00213 0.00441 -0.00109
Pt1 -0.00172 0.00495 -0.00147
Pt2 0.00017 0.00111 0.00070
Pt3 -0.00108 -0.00050 0.00100
Pt4 0.00364 0.00192 -0.00200
Pt5 0.00001 0.00148 0.00059
Pt6 -0.00235 0.00183 0.00032
Pt7 -0.00163 0.00214 0.00154
Pt8 -0.00209 -0.00106 0.00123

Ir1 moved by -0.00681 0.01336 0.00001; energy -369705.011187
Ti1 -0.01112 -0.00280 -0.00334
Ti2 -0.00086 0.00088 0.00189
Ti3 0.00015 -0.00187 -0.00102
Ti4 0.00092 -0.00213 0.00014
Ti5 -0.00224 0.00099 0.00932
Ti6 -0.00087 0.00132 0.00201
Ti7 0.00571 0.00686 -0.00399
Ti8 0.00093 0.00160 -0.00470
Fe1 0.00263 0.00099 -0.00461
Fe2 -0.02635 0.00701 0.00925
Fe3 -0.00209 -0.00032 -0.00044
Fe4 -0.00100 0.00032 -0.00062
Fe5 -0.00054 0.00007 0.00113
Fe6 0.00117 -0.00051 -0.00037
Fe7 0.00195 0.00219 0.00194
Fe8 -0.03076 0.01601 -0.01671
Lu1 -0.02574 0.01441 -0.00016
Lu2 0.00565 0.01470 -0.00791
Lu3 0.00041 -0.00086 -0.00090
Lu4 -0.00015 0.00042 0.00330
Lu5 -0.00017 -0.00132 -0.00078
Lu6 0.00044 0.00134 -0.00032
Lu7 0.00127 -0.00146 -0.00003
Lu8 0.00865 0.00699 0.00715
Ir1 0.13122 -0.15438 -0.01475
Ir2 0.00069 -0.00055 -0.00115
Ir3 -0.00540 0.00140 0.00088
Ir4 -0.03655 0.06657 0.02006
Ir5 -0.00135 0.00285 -0.00043
Ir6 0.00141 0.00092 0.00045
Ir7 -0.00180 -0.00136 -0.00006
Ir8 -0.00102 0.00025 0.00131
Pt1 -0.00587 0.00837 0.00057
Pt2 -0.00054 0.00134 0.00056
Pt3 0.00130 0.00241 0.00026
Pt4 -0.00051 -0.00223 -0.00143
Pt5 -0.00020 0.00113 0.00148
Pt6 -0.00307 -0.00036 0.00101
Pt7 -0.00472 0.00914 0.00148
Pt8 -0.00159 -0.00032 -0.00047

Ir1 moved by 0.00681 -0.01336 -0.00001; energy -369705.011017
Ti1 0.01010 -0.00044 0.00275
Ti2 0.00017 -0.00118 0.00068
Ti3 0.00190 0.00060 0.00116
Ti4 0.00008 0.00056 -0.00154
Ti5 0.00125 0.00036 -0.00737
Ti6 -0.00099 -0.00001 -0.00219
Ti7 -0.00474 -0.00613 0.00119
Ti8 -0.00005 0.00135 0.00513
Fe1 -0.00114 -0.00036 0.00379
Fe2 0.02576 -0.00698 -0.00888
Fe3 0.00204 0.00032 0.00052
Fe4 0.00150 0.00021 -0.00090
Fe5 0.00002 -0.00055 0.00036
Fe6 -0.00070 -0.00249 -0.00076
Fe7 -0.00241 0.00094 -0.00083
Fe8 0.02813 -0.01617 0.01674
Lu1 0.02730 -0.01429 -0.00078
Lu2 -0.00552 -0.01591 0.00950
Lu3 -0.00097 0.00030 0.00110
Lu4 0.00115 0.00038 -0.00332
Lu5 -0.00076 0.00052 0.00064
Lu6 0.00017 -0.00078 0.00010
Lu7 -0.00162 0.00184 -0.00104
Lu8 -0.00845 -0.00787 -0.00603
Ir1 -0.12675 0.14872 0.01146
Ir2 -0.00215 0.00033 0.00056
Ir3 0.00292 0.00208 0.00117
Ir4 0.03556 -0.06254 -0.01821
Ir5 0.00075 -0.00369 0.00070
Ir6 -0.00143 -0.00087 -0.00052
Ir7 0.00192 0.00129 -0.00001
Ir8 0.00186 0.00064 -0.00139
Pt1 0.00561 -0.00937 -0.00081
Pt2 0.00066 -0.00016 -0.00017
Pt3 0.00007 -0.00098 0.00033
Pt4 0.00150 0.00377 0.00037
Pt5 0.00049 0.00054 0.00028
Pt6 0.00275 -0.00123 -0.00282
Pt7 0.00342 -0.01159 -0.00251
Pt8 0.00058 -0.00118 0.00158

Ir1 moved by -0.00403 -0.00642 0.01294; energy -369705.011821
Ti1 -0.00047 -0.00016 0.00219
Ti2 -0.00087 0.00209 0.00385
Ti3 0.00121 0.00021 -0.00104
Ti4 0.00440 0.00157 -0.00072
Ti5 0.00398 -0.00167 0.00414
Ti6 -0.00025 -0.00092 0.00198
Ti7 -0.00591 -0.00054 -0.00063
Ti8 -0.00088 0.00148 0.00349
Fe1 -0.00234 -0.00009 0.00340
Fe2 -0.02724 0.00487 0.00224
Fe3 0.00067 -0.00035 -0.00013
Fe4 -0.00068 -0.00060 -0.00193
Fe5 -0.00033 -0.00153 0.00318
Fe6 -0.00070 -0.00253 -0.00128
Fe7 0.00175 0.00164 0.00205
Fe8 0.01479 -0.01199 0.01229
Lu1 0.00003 0.00227 -0.00181
Lu2 -0.00696 -0.02517 0.01510
Lu3 -0.00023 0.00089 0.00043
Lu4 -0.00714 0.00317 0.03248
Lu5 -0.00104 -0.00078 -0.00025
Lu6 0.00011 -0.00120 0.00141
Lu7 -0.00013 -0.00031 -0.00111
Lu8 -0.00026 -0.00207 -0.00073
Ir1 0.02590 0.03284 -0.07935
Ir2 -0.00369 -0.00168 0.00087
Ir3 -0.00113 0.00311 -0.00059
Ir4 0.00012 -0.00210 0.00264
Ir5 0.00196 -0.00347 -0.00153
Ir6 -0.00227 -0.00147 -0.00168
Ir7 0.00444 -0.00210 0.00101
Ir8 0.00028 0.00506 -0.00224
Pt1 0.00289 -0.00134 -0.00184
Pt2 0.00031 0.00059 0.00015
Pt3 -0.00076 -0.00079 0.00431
Pt4 0.00454 0.00323 -0.00483
Pt5 0.00049 0.00185 0.00171
Pt6 -0.00154 0.00098 -0.00094
Pt7 -0.00131 -0.00185 0.00052
Pt8 -0.00175 -0.00113 0.00316

Ir1 moved by 0.00403 0.00642 -0.01294; energy -369705.011962
Ti1 -0.00075 -0.00326 -0.00305
Ti2 0.00026 -0.00245 -0.00129
Ti3 0.00084 -0.00145 0.00121
Ti4 -0.00346 -0.00309 -0.00083
Ti5 -0.00474 0.00301 -0.00209
Ti6 -0.00163 0.00231 -0.00221
Ti7 0.00677 0.00103 -0.00226
Ti8 0.00167 0.00146 -0.00285
Fe1 0.00374 0.00068 -0.00402
Fe2 0.02661 -0.00471 -0.00215
Fe3 -0.00064 0.00040 0.00017
Fe4 0.00120 0.00113 0.00049
Fe5 -0.00024 0.00112 -0.00170
Fe6 0.00105 -0.00047 0.00018
Fe7 -0.00218 0.00140 -0.00096
Fe8 -0.01654 0.01160 -0.01183
Lu1 0.00000 -0.00129 0.00079
Lu2 0.00691 0.02318 -0.01317
Lu3 -0.00034 -0.00140 -0.00023
Lu4 0.00850 -0.00260 -0.03435
Lu5 0.00017 -0.00002 0.00009
Lu6 0.00053 0.00169 -0.00157
Lu7 -0.00023 0.00068 0.00003
Lu8 0.00032 0.00118 0.00168
Ir1 -0.02283 -0.03464 0.07889
Ir2 0.00226 0.00152 -0.00153
Ir3 -0.00143 0.00041 0.00270
Ir4 0.00119 0.00223 -0.00218
Ir5 -0.00254 0.00254 0.00178
Ir6 0.00221 0.00144 0.00166
Ir7 -0.00453 0.00235 -0.00128
Ir8 0.00067 -0.00422 0.00208
Pt1 -0.00290 0.00012 0.00143
Pt2 -0.00016 0.00059 0.00023
Pt3 0.00216 0.00217 -0.00378
Pt4 -0.00361 -0.00184 0.00377
Pt5 -0.00023 -0.00031 0.00005
Pt6 0.00130 -0.00260 -0.00077
Pt7 -0.00013 0.00049 -0.00108
Pt8 0.00080 -0.00037 -0.00206

Ir2 moved by 0.01500 0.00000 0.00000; energy -369705.011348
Ti1 0.01909 -0.00457 -0.01064
Ti2 0.01533 0.00032 -0.01029
Ti3 0.00667 -0.00489 0.00482
Ti4 0.00399 -0.00329 0.00638
Ti5 -0.00086 0.00122 0.00110
Ti6 -0.00144 0.00211 0.00079
Ti7 0.00143 0.00197 0.00047
Ti8 0.00142 0.00481 0.00101
Fe1 0.00605 0.00579 0.01933
Fe2 0.02452 0.04346 0.00308
Fe3 0.02912 0.04488 0.00304
Fe4 -0.00015 -0.00017 -0.00197
Fe5 0.00653 0.00644 0.02104
Fe6 -0.00055 0.00176 0.00217
Fe7 -0.00156 0.00405 -0.00043
Fe8 -0.00067 -0.00127 -0.00096
Lu1 0.00633 0.00186 0.00144
Lu2 0.00930 0.00062 0.00291
Lu3 -0.00012 -0.00003 0.00031
Lu4 -0.00005 0.00042 0.00024
Lu5 -0.00078 -0.00095 -0.00025
Lu6 0.00038 -0.00031 -0.00010
Lu7 -0.00027 0.00007 -0.00081
Lu8 -0.00025 0.00019 0.00038
Ir1 0.00468 0.00172 -0.00172
Ir2 -0.16216 -0.04922 -0.01812
Ir3 0.01209 -0.03148 -0.01188
Ir4 0.00041 0.00626 0.00103
Ir5 0.00174 -0.00054 -0.00085
Ir6 0.00034 -0.00041 -0.00131
Ir7 0.00028 -0.00062 -0.00191
Ir8 0.00208 -0.00127 0.00111
Pt1 0.00351 -0.00031 -0.00122
Pt2 0.00993 -0.02887 -0.01382
Pt3 0.00200 -0.00106 0.00206
Pt4 0.00051 0.00087 0.00054
Pt5 -0.00001 0.00097 0.00139
Pt6 0.00044 0.00035 0.00096
Pt7 0.00026 -0.00167 -0.00124
Pt8 0.00044 0.00077 0.00189

Ir2 moved by -0.01500 0.00000 0.00000; energy -369705.011339
Ti1 -0.01921 0.00153 0.00945
Ti2 -0.01669 -0.00055 0.01354
Ti3 -0.00461 0.00331 -0.00431
Ti4 -0.00306 0.00226 -0.00819
Ti5 -0.00012 0.00022 0.00027
Ti6 -0.00063 -0.00084 -0.00096
Ti7 -0.00068 -0.00171 -0.00297
Ti8 -0.00069 -0.00185 -0.00058
Fe1 -0.00457 -0.00498 -0.01996
Fe2 -0.02402 -0.04231 -0.00293
Fe3 -0.02967 -0.04627 -0.00309
Fe4 0.00075 0.00069 0.00046
Fe5 -0.00700 -0.00707 -0.01982
Fe6 0.00101 -0.00480 -0.00327
Fe7 0.00109 -0.00098 0.00154
Fe8 -0.00084 0.00061 0.00175
Lu1 -0.00705 -0.00074 -0.00256
Lu2 -0.00817 -0.00119 -0.00169
Lu3 -0.00048 -0.00048 -0.00010
Lu4 0.00099 0.00038 -0.00012
Lu5 -0.00013 0.00015 0.00011
Lu6 0.00018 0.00083 -0.00011
Lu7 -0.00009 0.00029 -0.00026
Lu8 0.00024 -0.00110 0.00062
Ir1 -0.00227 -0.00501 -0.00033
Ir2 0.16081 0.04909 0.01754
Ir3 -0.01503 0.03560 0.01421
Ir4 0.00108 -0.00608 -0.00046
Ir5 -0.00243 -0.00019 0.00089
Ir6 -0.00030 0.00037 0.00144
Ir7 -0.00032 0.00062 0.00182
Ir8 -0.00137 0.00198 -0.00116
Pt1 -0.00374 -0.00096 0.00084
Pt2 -0.00935 0.02941 0.01397
Pt3 -0.00061 0.00254 -0.00144
Pt4 0.00051 0.00065 -0.00161
Pt5 0.00028 0.00059 0.00036
Pt6 -0.00078 -0.00196 -0.00276
Pt7 -0.00162 0.00018 0.00067
Pt8 -0.00138 -0.00223 -0.00076

Ir2 moved by -0.00681 0.01336 0.00001; energy -369705.010623
Ti1 -0.00936 0.00024 0.00336
Ti2 -0.00667 -0.00459 0.00598
Ti3 -0.01421 0.01111 -0.01593
Ti4 -0.01120 0.01069 -0.02012
Ti5 0.00034 0.00182 0.00159
Ti6 0.00060 0.00080 0.00001
Ti7 0.00032 -0.00091 -0.00344
Ti8 0.00055 0.00078 0.00005
Fe1 0.00439 0.01053 0.02227
Fe2 0.02680 0.05076 0.00223
Fe3 0.02690 0.05013 0.00193
Fe4 0.00145 0.00006 -0.00160
Fe5 0.00305 0.01016 0.02654
Fe6 0.00291 -0.00302 -0.00076
Fe7 0.00122 0.00155 -0.00063
Fe8 -0.00025 -0.00157 0.00090
Lu1 -0.00307 -0.00061 -0.00146
Lu2 -0.00339 -0.00059 -0.00059
Lu3 0.00053 -0.00030 0.00034
Lu4 0.00091 0.00053 0.00028
Lu5 -0.00070 0.00019 0.00032
Lu6 -0.00013 0.00157 -0.00058
Lu7 -0.00051 -0.00009 0.00010
Lu8 -0.00099 -0.00034 0.00084
Ir1 0.00097 -0.00297 -0.00181
Ir2 0.02887 -0.27843 -0.07019
Ir3 -0.02702 0.07408 0.02702
Ir4 0.00638 0.00089 0.00103
Ir5 -0.00313 -0.00028 0.00079
Ir6 0.00135 0.00075 0.00004
Ir7 0.00203 0.00100 0.00024
Ir8 -0.00147 0.00292 -0.00144
Pt1 -0.00207 -0.00127 -0.00022
Pt2 -0.01913 0.06354 0.02553
Pt3 0.00073 0.00517 -0.00104
Pt4 0.00046 0.00096 0.00051
Pt5 0.00070 0.00020 0.00211
Pt6 -0.00268 -0.00209 -0.00346
Pt7 -0.00273 -0.00069 0.00078
Pt8 -0.00275 -0.00268 -0.00153

Ir2 moved by 0.00681 -0.01336 -0.00001; energy -369705.010568
Ti1 0.00880 -0.00329 -0.00428
Ti2 0.00575 0.00416 -0.00302
Ti3 0.01651 -0.01302 0.01677
Ti4 0.01196 -0.01153 0.01786
Ti5 -0.00132 -0.00038 -0.00023
Ti6 -0.00271 0.00054 -0.00015
Ti7 0.00039 0.00112 0.00090
Ti8 0.00028 0.00231 0.00046
Fe1 -0.00283 -0.00993 -0.02285
Fe2 -0.02586 -0.04979 -0.00222
Fe3 -0.02782 -0.05099 -0.00190
Fe4 -0.00086 0.00054 0.00004
Fe5 -0.00367 -0.01058 -0.02534
Fe6 -0.00243 -0.00006 -0.00029
Fe7 -0.00170 0.00148 0.00174
Fe8 -0.00128 0.00087 -0.00010
Lu1 0.00261 0.00162 0.00036
Lu2 0.00421 0.00014 0.00176
Lu3 -0.00103 -0.00023 -0.00011
Lu4 0.00000 0.00026 -0.00017
Lu5 -0.00026 -0.00099 -0.00040
Lu6 0.00073 -0.00107 0.00036
Lu7 0.00012 0.00047 -0.00118
Lu8 0.00096 -0.00057 0.00013
Ir1 0.00134 -0.00047 -0.00027
Ir2 -0.03026 0.27815 0.06955
Ir3 0.02270 -0.06642 -0.02333
Ir4 -0.00493 -0.00069 -0.00046
Ir5 0.00240 -0.00051 -0.00076
Ir6 -0.00132 -0.00079 0.00013
Ir7 -0.00204 -0.00093 -0.00027
Ir8 0.00205 -0.00217 0.00125
Pt1 0.00194 0.00008 -0.00019
Pt2 0.02115 -0.06659 -0.02666
Pt3 0.00075 -0.00369 0.00182
Pt4 0.00061 0.00067 -0.00158
Pt5 -0.00044 0.00132 -0.00031
Pt6 0.00239 0.00035 0.00162
Pt7 0.00135 -0.00071 -0.00136
Pt8 0.00174 0.00131 0.00268

Ir2 moved by -0.00403 -0.00642 0.01294; energy -369705.011246
Ti1 -0.01933 -0.00104 0.01441
Ti2 -0.01996 0.00311 0.01789
Ti3 0.01774 -0.01839 0.02020
Ti4 0.01337 -0.01668 0.01687
Ti5 -0.00113 0.00048 -0.00022
Ti6 -0.00096 0.00187 -0.00124
Ti7 -0.00019 0.00037 -0.00105
Ti8 0.00044 0.00217 0.00081
Fe1 0.01199 0.02359 0.03301
Fe2 -0.02256 -0.04505 -0.00739
Fe3 -0.02782 -0.04758 -0.00739
Fe4 -0.00190 -0.00162 -0.00036
Fe5 0.01166 0.02138 0.03278
Fe6 0.00102 0.00099 0.00362
Fe7 -0.00040 -0.00016 0.00452
Fe8 -0.00224 -0.00099 0.00011
Lu1 -0.00005 0.00059 -0.00009
Lu2 0.00039 -0.00060 0.00165
Lu3 -0.00062 -0.00023 0.00058
Lu4 0.00067 0.00054 0.00079
Lu5 0.00010 -0.00011 -0.00016
Lu6 0.00058 0.00021 0.00052
Lu7 -0.00004 0.00103 -0.00148
Lu8 -0.00035 -0.00045 0.00022
Ir1 -0.00089 -0.00380 0.00017
Ir2 0.04840 0.08225 -0.13737
Ir3 -0.00313 -0.00110 0.00271
Ir4 -0.00118 -0.00224 0.00052
Ir5 -0.00016 -0.00008 0.00105
Ir6 -0.00017 0.00118 0.00216
Ir7 -0.00138 0.00102 0.00187
Ir8 0.00071 0.00037 0.00028
Pt1 -0.00134 -0.00058 0.00064
Pt2 -0.00121 -0.00173 0.00256
Pt3 0.00040 0.00032 -0.00030
Pt4 0.00077 0.00138 -0.00265
Pt5 -0.00052 0.00168 -0.00032
Pt6 0.00016 -0.00143 -0.00101
Pt7 -0.00051 0.00006 -0.00018
Pt8 -0.00037 -0.00070 0.00125

Ir2 moved by 0.00403 0.00642 -0.01294; energy -369705.011375
Ti1 0.01939 -0.00184 -0.01598
Ti2 0.01846 -0.00346 -0.01448
Ti3 -0.01518 0.01615 -0.01881
Ti4 -0.01266 0.01598 -0.01935
Ti5 0.00020 0.00091 0.00153
Ti6 -0.00116 -0.00059 0.00117
Ti7 0.00094 -0.00017 -0.00156
Ti8 0.00032 0.00098 -0.00018
Fe1 -0.00993 -0.02194 -0.03271
Fe2 0.02345 0.04647 0.00783
Fe3 0.02672 0.04600 0.00706
Fe4 0.00237 0.00212 -0.00132
Fe5 -0.01283 -0.02291 -0.03230
Fe6 -0.00054 -0.00402 -0.00476
Fe7 -0.00005 0.00322 -0.00344
Fe8 0.00075 0.00029 0.00076
Lu1 -0.00019 0.00038 -0.00099
Lu2 0.00010 0.00014 -0.00048
Lu3 0.00004 -0.00029 -0.00035
Lu4 0.00026 0.00029 -0.00066
Lu5 -0.00101 -0.00072 0.00002
Lu6 -0.00003 0.00029 -0.00077
Lu7 -0.00028 -0.00068 0.00036
Lu8 0.00032 -0.00047 0.00081
Ir1 0.00333 0.00045 -0.00226
Ir2 -0.04965 -0.08233 0.13669
Ir3 0.00095 0.00424 -0.00068
Ir4 0.00263 0.00244 0.00005
Ir5 -0.00065 -0.00059 -0.00103
Ir6 0.00018 -0.00127 -0.00225
Ir7 0.00133 -0.00090 -0.00182
Ir8 -0.00021 0.00049 -0.00025
Pt1 0.00113 -0.00064 -0.00102
Pt2 0.00121 0.00333 -0.00196
Pt3 0.00115 0.00108 0.00079
Pt4 0.00031 0.00024 0.00156
Pt5 0.00073 -0.00014 0.00214
Pt6 -0.00060 -0.00022 -0.00080
Pt7 -0.00080 -0.00162 -0.00041
Pt8 -0.00049 -0.00069 -0.00015

Ir5 moved by 0.01500 0.00000 0.00000; energy -369705.011700
Ti1 -0.00063 -0.00223 -0.00036
Ti2 0.02183 -0.00948 0.00188
Ti3 0.00215 -0.00053 -0.00109
Ti4 0.00079 0.00160 -0.00011
Ti5 0.01494 -0.00956 -0.00075
Ti6 -0.00120 0.00047 0.00002
Ti7 -0.00004 0.00283 0.00048
Ti8 -0.00034 0.00220 -0.00073
Fe1 0.00596 0.00065 0.00088
Fe2 0.00253 0.00002 0.00069
Fe3 0.00085 -0.00127 -0.00065
Fe4 0.00183 -0.00133 -0.00046
Fe5 -0.00025 -0.00079 0.00074
Fe6 0.00121 -0.00193 -0.00116
Fe7 0.00133 -0.00064 0.00021
Fe8 -0.00017 -0.00158 0.00077
Lu1 0.00481 0.00016 -0.00673
Lu2 0.01040 0.00549 0.00538
Lu3 0.00195 0.00140 -0.00039
Lu4 0.00093 -0.00014 0.00041
Lu5 0.01027 0.00361 0.00487
Lu6 0.00370 -0.00146 -0.00337
Lu7 0.00023 -0.00060 -0.00071
Lu8 0.00160 0.00216 -0.00149
Ir1 0.00296 -0.00195 0.00187
Ir2 0.00139 -0.00216 -0.00039
Ir3 0.00167 0.00157 0.00148
Ir4 0.00248 -0.00100 0.00078
Ir5 -0.11550 0.01699 0.00296
Ir6 0.00151 -0.00105 -0.00061
Ir7 0.00308 -0.00182 0.00067
Ir8 0.00053 0.00152 -0.00193
Pt1 0.00144 -0.00430 -0.00240
Pt2 0.00172 0.00228 -0.00047
Pt3 0.00151 0.00308 0.00031
Pt4 0.00334 -0.00043 0.00299
Pt5 -0.00129 -0.00233 -0.00103
Pt6 0.00095 0.00049 -0.00111
Pt7 -0.00093 -0.00017 0.00142
Pt8 0.01046 0.00023 -0.00288

Ir5 moved by -0.01500 0.00000 0.00000; energy -369705.011675
Ti1 -0.00023 -0.00087 -0.00019
Ti2 -0.02100 0.00837 0.00061
Ti3 -0.00012 -0.00071 0.00125
Ti4 0.00020 -0.00306 -0.00124
Ti5 -0.01733 0.01181 0.00218
Ti6 -0.00077 0.00081 -0.00019
Ti7 0.00073 -0.00246 -0.00305
Ti8 0.00119 0.00083 0.00131
Fe1 -0.00454 -0.00002 -0.00164
Fe2 -0.00252 -0.00003 -0.00076
Fe3 -0.00086 0.00123 0.00063
Fe4 -0.00130 0.00177 -0.00103
Fe5 -0.00028 0.00028 0.00073
Fe6 -0.00079 -0.00113 0.00011
Fe7 -0.00184 0.00373 0.00092
Fe8 -0.00128 0.00090 0.00000
Lu1 -0.00469 0.00069 0.00538
Lu2 -0.01072 -0.00635 -0.00476
Lu3 -0.00257 -0.00219 0.00075
Lu4 0.00001 0.00095 -0.00031
Lu5 -0.01051 -0.00397 -0.00456
Lu6 -0.00319 0.00207 0.00349
Lu7 -0.00062 0.00099 -0.00035
Lu8 -0.00151 -0.00276 0.00232
Ir1 -0.00062 -0.00143 -0.00421
Ir2 -0.00279 0.00191 -0.00024
Ir3 -0.00373 0.00206 0.00048
Ir4 -0.00098 0.00118 -0.00028
Ir5 0.11494 -0.01765 -0.00315
Ir6 -0.00147 0.00110 0.00064
Ir7 -0.00310 0.00181 -0.00057
Ir8 0.00017 -0.00074 0.00190
Pt1 -0.00169 0.00297 0.00193
Pt2 -0.00156 -0.00115 0.00084
Pt3 -0.00013 -0.00167 0.00024
Pt4 -0.00241 0.00183 -0.00385
Pt5 0.00169 0.00414 0.00290
Pt6 -0.00121 -0.00204 -0.00067
Pt7 -0.00044 -0.00122 -0.00192
Pt8 -0.01214 -0.00198 0.00438

Ir5 moved by -0.00681 0.01336 0.00001; energy -369705.011622
Ti1 0.00171 -0.00023 -0.00065
Ti2 -0.01640 0.01096 0.00076
Ti3 0.00025 -0.00013 0.00110
Ti4 0.00000 -0.00095 -0.00022
Ti5 -0.01901 0.01712 0.00183
Ti6 0.00051 0.00118 -0.00159
Ti7 0.00072 -0.00009 -0.00149
Ti8 0.00139 0.00117 0.00130
Fe1 -0.00234 0.00114 -0.00096
Fe2 -0.00177 -0.00017 -0.00036
Fe3 -0.00058 0.00099 0.00100
Fe4 -0.00175 0.00432 -0.00166
Fe5 -0.00052 -0.00021 0.00094
Fe6 -0.00131 -0.00125 -0.00004
Fe7 -0.00068 0.00273 -0.00024
Fe8 -0.00162 -0.00061 -0.00003
Lu1 -0.00338 0.00385 0.00485
Lu2 0.00148 0.00346 0.00151
Lu3 -0.00016 0.01136 -0.00424
Lu4 -0.00042 0.00028 -0.00003
Lu5 0.00092 0.00232 0.00124
Lu6 -0.00201 0.00478 0.00506
Lu7 -0.00099 0.00005 -0.00074
Lu8 -0.00027 0.01436 -0.00580
Ir1 -0.00169 0.00061 -0.00518
Ir2 -0.00184 0.00087 -0.00003
Ir3 -0.00585 -0.00006 0.00347
Ir4 -0.00150 0.00239 0.00040
Ir5 0.06743 -0.10140 -0.00273
Ir6 -0.00292 0.00100 0.00055
Ir7 -0.00200 0.00096 -0.00085
Ir8 0.00127 0.00050 -0.00224
Pt1 -0.00375 0.00995 0.00342
Pt2 0.00062 0.00195 -0.00011
Pt3 0.00254 0.00283 0.00022
Pt4 0.00042 0.00259 -0.00260
Pt5 -0.00128 0.00190 0.00064
Pt6 0.00024 0.00091 -0.00042
Pt7 -0.00039 -0.00089 0.00117
Pt8 -0.00505 -0.00055 0.00276

Ir5 moved by 0.00681 -0.01336 -0.00001; energy -369705.011669
Ti1 -0.00253 -0.00286 0.00005
Ti2 0.01710 -0.01214 0.00173
Ti3 0.00177 -0.00113 -0.00095
Ti4 0.00102 -0.00056 -0.00119
Ti5 0.01661 -0.01468 -0.00040
Ti6 -0.00255 0.00012 0.00145
Ti7 -0.00007 0.00049 -0.00105
Ti8 -0.00052 0.00190 -0.00070
Fe1 0.00379 -0.00050 0.00023
Fe2 0.00178 0.00014 0.00036
Fe3 0.00061 -0.00103 -0.00106
Fe4 0.00226 -0.00386 0.00018
Fe5 -0.00001 -0.00030 0.00054
Fe6 0.00177 -0.00183 -0.00106
Fe7 0.00022 0.00032 0.00140
Fe8 0.00014 -0.00004 0.00079
Lu1 0.00348 -0.00295 -0.00616
Lu2 -0.00132 -0.00401 -0.00059
Lu3 -0.00050 -0.01269 0.00487
Lu4 0.00134 0.00047 0.00012
Lu5 -0.00160 -0.00289 -0.00119
Lu6 0.00247 -0.00418 -0.00494
Lu7 0.00063 0.00041 -0.00032
Lu8 0.00037 -0.01436 0.00633
Ir1 0.00399 -0.00410 0.00283
Ir2 0.00038 -0.00105 -0.00056
Ir3 0.00362 0.00370 -0.00150
Ir4 0.00296 -0.00221 0.00010
Ir5 -0.06811 0.10075 0.00300
Ir6 0.00285 -0.00093 -0.00049
Ir7 0.00196 -0.00090 0.00096
Ir8 -0.00058 0.00029 0.00221
Pt1 0.00362 -0.01195 -0.00422
Pt2 -0.00042 -0.00074 0.00049
Pt3 -0.00115 -0.00142 0.00034
Pt4 0.00063 -0.00116 0.00176
Pt5 0.00159 0.00004 0.00126
Pt6 -0.00056 -0.00255 -0.00136
Pt7 -0.00099 -0.00051 -0.00171
Pt8 0.00396 -0.00108 -0.00157

Ir5 moved by -0.00403 -0.00642 0.01294; energy -369705.011811
Ti1 -0.00239 -0.00264 -0.00022
Ti2 -0.00162 -0.00073 0.00575
Ti3 0.00176 -0.00146 0.00144
Ti4 0.00046 -0.00038 -0.00083
Ti5 -0.00082 -0.00283 0.00529
Ti6 -0.00213 -0.00034 0.00035
Ti7 0.00046 0.00016 -0.00282
Ti8 0.00124 0.00104 0.00201
Fe1 0.00059 -0.00081 -0.00039
Fe2 -0.00005 -0.00032 0.00088
Fe3 -0.00077 0.00029 0.00041
Fe4 0.00122 -0.00104 0.00001
Fe5 -0.00019 -0.00017 -0.00017
Fe6 0.00034 -0.00076 0.00044
Fe7 0.00032 0.00117 0.00088
Fe8 -0.00185 0.00152 -0.00001
Lu1 -0.00819 0.00249 0.01808
Lu2 0.00026 -0.00150 0.00288
Lu3 -0.00207 -0.01336 0.00792
Lu4 0.00070 0.00079 -0.00065
Lu5 -0.00176 -0.00196 0.00267
Lu6 -0.00576 0.00393 0.01535
Lu7 -0.00006 0.00044 -0.00110
Lu8 -0.00008 -0.01382 0.00988
Ir1 0.00321 -0.00237 -0.00184
Ir2 -0.00197 0.00082 0.00062
Ir3 0.00082 0.00458 -0.00152
Ir4 0.00198 -0.00130 0.00010
Ir5 0.02592 0.03834 -0.08607
Ir6 -0.00040 0.00087 0.00120
Ir7 0.00184 -0.00005 -0.00046
Ir8 -0.00183 -0.00320 0.00695
Pt1 -0.00084 -0.00227 0.00147
Pt2 -0.00153 -0.00149 0.00423
Pt3 -0.00052 -0.00136 -0.00031
Pt4 -0.00035 -0.00258 -0.00172
Pt5 0.00014 0.00107 0.00072
Pt6 -0.00083 -0.00177 0.00259
Pt7 0.00046 0.00128 0.00201
Pt8 -0.00568 -0.00027 0.00396

Ir5 moved by 0.00403 0.00642 -0.01294; energy -369705.011825
Ti1 0.00158 -0.00049 -0.00032
Ti2 0.00086 0.00056 -0.00316
Ti3 0.00019 0.00026 -0.00132
Ti4 0.00053 -0.00110 -0.00058
Ti5 -0.00006 0.00402 -0.00391
Ti6 0.00010 0.00163 -0.00054
Ti7 0.00026 0.00019 0.00026
Ti8 -0.00040 0.00202 -0.00139
Fe1 0.00088 0.00147 -0.00032
Fe2 0.00014 0.00026 -0.00091
Fe3 0.00074 -0.00032 -0.00044
Fe4 -0.00070 0.00151 -0.00152
Fe5 -0.00033 -0.00033 0.00166
Fe6 0.00015 -0.00234 -0.00155
Fe7 -0.00086 0.00195 0.00028
Fe8 0.00040 -0.00212 0.00079
Lu1 0.00862 -0.00173 -0.02021
Lu2 0.00013 0.00114 -0.00178
Lu3 0.00135 0.01200 -0.00727
Lu4 0.00027 0.00002 0.00077
Lu5 0.00081 0.00114 -0.00283
Lu6 0.00604 -0.00318 -0.01459
Lu7 -0.00035 -0.00003 0.00001
Lu8 0.00023 0.01384 -0.00944
Ir1 -0.00106 -0.00094 -0.00073
Ir2 0.00050 -0.00098 -0.00117
Ir3 -0.00283 -0.00096 0.00341
Ir4 -0.00044 0.00145 0.00042
Ir5 -0.02641 -0.03918 0.08612
Ir6 0.00046 -0.00085 -0.00120
Ir7 -0.00199 0.00010 0.00050
Ir8 0.00253 0.00400 -0.00695
Pt1 0.00063 0.00100 -0.00191
Pt2 0.00170 0.00267 -0.00385
Pt3 0.00190 0.00276 0.00085
Pt4 0.00142 0.00390 0.00106
Pt5 0.00019 0.00068 0.00112
Pt6 0.00053 0.00011 -0.00438
Pt7 -0.00183 -0.00267 -0.00253
Pt8 0.00412 -0.00151 -0.00247

Ir6 moved by 0.01500 0.00000 0.00000; energy -369705.010592
Ti1 0.01384 -0.00768 0.01287
Ti2 0.00069 0.00020 0.00161
Ti3 0.00103 -0.00018 -0.00006
Ti4 0.00226 -0.00704 -0.00269
Ti5 0.00133 -0.00577 -0.00162
Ti6 -0.00109 0.00103 -0.00020
Ti7 0.00143 0.00053 -0.00098
Ti8 0.01409 -0.00463 0.01289
Fe1 0.00046 0.00042 -0.00034
Fe2 -0.00035 0.00085 0.00167
Fe3 -0.00389 0.00243 -0.00112
Fe4 0.00729 0.00641 -0.02239
Fe5 0.00693 0.00587 -0.02068
Fe6 0.03319 0.04603 -0.00194
Fe7 0.03320 0.05038 -0.00086
Fe8 -0.00106 -0.00032 0.00035
Lu1 0.00047 0.00052 -0.00112
Lu2 0.00027 0.00018 0.00027
Lu3 0.00030 -0.00310 0.00147
Lu4 0.00134 -0.00070 0.00019
Lu5 0.00042 -0.00151 0.00007
Lu6 0.00113 -0.00296 0.00136
Lu7 -0.00008 0.00052 -0.00079
Lu8 0.00046 -0.00044 -0.00018
Ir1 0.00104 -0.00015 -0.00293
Ir2 -0.00046 0.00155 0.00038
Ir3 -0.00137 0.00317 -0.00086
Ir4 0.00109 0.00176 0.00105
Ir5 0.00115 -0.00290 -0.00128
Ir6 -0.26139 -0.10291 0.07394
Ir7 -0.00140 0.00580 -0.00043
Ir8 0.00184 -0.00206 -0.00125
Pt1 -0.00063 -0.00360 0.00139
Pt2 -0.00056 -0.00241 0.00178
Pt3 0.00196 0.00023 0.00359
Pt4 0.00102 -0.00131 -0.00032
Pt5 0.07432 0.01379 -0.02834
Pt6 0.06911 0.01202 -0.02848
Pt7 0.00059 -0.00126 0.00320
Pt8 0.00002 -0.00276 0.00077

Ir6 moved by -0.00681 0.01336 0.00001; energy -369705.011417
Ti1 -0.00557 0.00202 -0.00448
Ti2 0.00047 0.00053 0.00033
Ti3 0.00214 0.00139 -0.00081
Ti4 -0.00742 0.01123 0.00697
Ti5 -0.00813 0.01218 0.00785
Ti6 0.00007 0.00268 -0.00104
Ti7 0.00116 0.00087 -0.00219
Ti8 -0.00503 0.00499 -0.00419
Fe1 0.00038 -0.00056 0.00041
Fe2 0.00157 -0.00102 0.00084
Fe3 0.00409 -0.00015 -0.00126
Fe4 0.00266 0.00949 -0.02327
Fe5 0.00201 0.00895 -0.02151
Fe6 0.02717 0.04204 -0.00251
Fe7 0.02766 0.04599 -0.00145
Fe8 -0.00109 -0.00125 0.00115
Lu1 0.00020 0.00033 -0.00050
Lu2 0.00016 -0.00016 0.00064
Lu3 -0.00219 0.00571 -0.00153
Lu4 0.00090 0.00072 0.00012
Lu5 0.00001 -0.00008 0.00000
Lu6 -0.00114 0.00568 -0.00163
Lu7 -0.00021 0.00025 -0.00043
Lu8 0.00017 -0.00057 0.00048
Ir1 0.00093 -0.00167 -0.00146
Ir2 -0.00126 -0.00027 0.00079
Ir3 -0.00144 0.00175 0.00069
Ir4 0.00027 -0.00004 0.00146
Ir5 -0.00194 0.00122 0.00138
Ir6 0.02705 -0.15619 0.02177
Ir7 0.00753 0.00157 -0.00137
Ir8 -0.00133 0.00198 0.00142
Pt1 0.00038 0.00056 -0.00094
Pt2 0.00055 0.00172 -0.00052
Pt3 -0.00014 0.00245 -0.00315
Pt4 -0.00062 0.00516 0.00014
Pt5 -0.03274 -0.00629 0.01586
Pt6 -0.03401 -0.00780 0.01437
Pt7 -0.00160 0.00101 -0.00362
Pt8 -0.00169 0.00356 0.00121

Ir6 moved by -0.00403 -0.00642 0.01294; energy -369705.010211
Ti1 0.00776 -0.00254 0.00642
Ti2 -0.00209 -0.00193 0.00201
Ti3 -0.00028 -0.00325 0.00102
Ti4 -0.00294 0.00616 0.00475
Ti5 -0.00389 0.00722 0.00581
Ti6 -0.00230 -0.00214 0.00083
Ti7 -0.00144 -0.00162 -0.00061
Ti8 0.00814 0.00042 0.00642
Fe1 0.00324 0.00312 -0.00049
Fe2 -0.00072 0.00048 0.00114
Fe3 -0.00181 -0.00399 0.00589
Fe4 -0.02233 -0.03483 0.07394
Fe5 -0.02445 -0.03796 0.08014
Fe6 -0.02913 -0.04740 -0.00349
Fe7 -0.02855 -0.04281 -0.00201
Fe8 0.00174 0.00246 0.00010
Lu1 -0.00097 0.00001 0.00034
Lu2 0.00048 -0.00038 0.00171
Lu3 0.00095 -0.00287 0.00131
Lu4 -0.00081 0.00085 -0.00057
Lu5 -0.00173 -0.00002 -0.00072
Lu6 0.00176 -0.00261 0.00115
Lu7 0.00010 0.00001 0.00065
Lu8 -0.00096 -0.00094 0.00129
Ir1 0.00127 -0.00205 -0.00146
Ir2 -0.00183 -0.00149 0.00036
Ir3 -0.00111 0.00136 0.00067
Ir4 -0.00037 -0.00126 0.00090
Ir5 -0.00079 0.00027 0.00108
Ir6 0.17804 0.17892 -0.21778
Ir7 -0.00280 -0.00481 0.00181
Ir8 -0.00016 0.00107 0.00111
Pt1 -0.00003 0.00180 -0.00121
Pt2 0.00012 0.00303 -0.00086
Pt3 0.00030 -0.00061 -0.00019
Pt4 0.00039 -0.00030 -0.00044
Pt5 -0.03496 -0.00310 0.01543
Pt6 -0.03613 -0.00452 0.01366
Pt7 -0.00113 -0.00205 -0.00075
Pt8 -0.00057 -0.00171 0.00062

Ir7 moved by 0.01500 0.00000 0.00000; energy -369705.010690
Ti1 0.00003 0.00032 -0.00112
Ti2 0.01242 -0.00701 0.01311
Ti3 0.00533 -0.00824 -0.00214
Ti4 -0.00066 -0.00111 0.00100
Ti5 -0.00160 0.00034 0.00242
Ti6 0.00321 -0.00675 -0.00200
Ti7 0.01373 -0.00662 0.01111
Ti8 0.00079 0.00339 -0.00053
Fe1 0.00964 0.00727 -0.02536
Fe2 -0.00033 0.00106 0.00090
Fe3 -0.00050 0.00182 0.00184
Fe4 -0.00076 0.00095 -0.00018
Fe5 -0.00131 0.00038 0.00125
Fe6 0.03107 0.04288 -0.00172
Fe7 0.03028 0.04483 -0.00065
Fe8 0.00828 0.00666 -0.02445
Lu1 -0.00011 0.00087 -0.00096
Lu2 0.00133 -0.00033 0.00135
Lu3 -0.00017 -0.00064 -0.00049
Lu4 0.00100 -0.00289 0.00082
Lu5 -0.00021 -0.00335 0.00062
Lu6 0.00040 -0.00014 -0.00070
Lu7 0.00092 0.00008 0.00029
Lu8 -0.00013 -0.00004 -0.00001
Ir1 -0.00053 -0.00471 0.00224
Ir2 -0.00041 0.00233 -0.00052
Ir3 -0.00273 -0.00112 0.00425
Ir4 0.00100 0.00254 -0.00002
Ir5 0.00272 -0.00098 0.00277
Ir6 -0.00140 0.00775 0.00016
Ir7 -0.24865 -0.09753 0.07006
Ir8 0.00347 -0.00030 0.00296
Pt1 0.00060 0.00004 -0.00082
Pt2 0.00082 0.00134 -0.00042
Pt3 0.00137 -0.00128 -0.00091
Pt4 0.06320 0.01273 -0.02661
Pt5 0.00067 -0.00089 0.00135
Pt6 0.00040 -0.00253 -0.00045
Pt7 -0.00003 -0.00268 -0.00145
Pt8 0.06683 0.01156 -0.02701

Ir7 moved by -0.00681 0.01336 0.00001; energy -369705.011346
Ti1 0.00088 -0.00085 -0.00099
Ti2 -0.00477 0.00281 -0.00366
Ti3 -0.00863 0.01438 0.01029
Ti4 0.00223 0.00085 -0.00179
Ti5 0.00128 0.00226 -0.00032
Ti6 -0.01099 0.01617 0.01067
Ti7 -0.00376 0.00324 -0.00588
Ti8 0.00170 0.00216 -0.00044
Fe1 0.00254 0.00996 -0.01875
Fe2 0.00075 0.00095 -0.00257
Fe3 0.00263 0.00008 -0.00021
Fe4 -0.00060 -0.00081 0.00081
Fe5 -0.00112 -0.00137 0.00226
Fe6 0.02826 0.04504 -0.00475
Fe7 0.02686 0.04701 -0.00351
Fe8 0.00089 0.00923 -0.01779
Lu1 0.00016 0.00034 0.00002
Lu2 -0.00004 -0.00047 0.00074
Lu3 0.00010 -0.00021 -0.00038
Lu4 -0.00193 0.00686 -0.00208
Lu5 -0.00336 0.00662 -0.00232
Lu6 0.00064 0.00028 -0.00058
Lu7 -0.00040 -0.00007 -0.00034
Lu8 0.00015 -0.00059 0.00099
Ir1 0.00389 -0.00075 -0.00436
Ir2 -0.00143 -0.00053 0.00103
Ir3 0.00150 0.00273 -0.00229
Ir4 0.00006 -0.00033 0.00154
Ir5 -0.00334 0.00002 -0.00186
Ir6 0.00580 0.00069 -0.00134
Ir7 0.02605 -0.16712 0.02048
Ir8 -0.00270 0.00078 -0.00181
Pt1 -0.00044 -0.00067 -0.00120
Pt2 -0.00026 0.00057 -0.00087
Pt3 0.00004 0.00146 0.00111
Pt4 -0.02943 -0.00227 0.01376
Pt5 -0.00103 0.00345 0.00149
Pt6 -0.00123 0.00192 -0.00029
Pt7 -0.00141 0.00004 0.00058
Pt8 -0.02951 -0.00385 0.01462

Ir7 moved by -0.00403 -0.00642 0.01294; energy -369705.010194
Ti1 -0.00264 -0.00421 -0.00028
Ti2 0.00882 -0.00188 0.00789
Ti3 -0.00301 0.00891 0.00907
Ti4 -0.00028 -0.00199 -0.00034
Ti5 -0.00131 -0.00044 0.00106
Ti6 -0.00518 0.01071 0.00932
Ti7 0.00994 -0.00151 0.00594
Ti8 -0.00181 -0.00105 0.00035
Fe1 -0.02179 -0.03663 0.07273
Fe2 -0.00236 -0.00312 0.00588
Fe3 -0.00085 0.00113 0.00263
Fe4 0.00208 0.00208 -0.00173
Fe5 0.00156 0.00161 -0.00039
Fe6 -0.02641 -0.04396 -0.00248
Fe7 -0.02786 -0.04238 -0.00169
Fe8 -0.02484 -0.03980 0.07795
Lu1 -0.00008 0.00068 -0.00022
Lu2 -0.00059 -0.00071 0.00062
Lu3 -0.00102 -0.00015 0.00055
Lu4 0.00330 -0.00325 0.00228
Lu5 0.00214 -0.00383 0.00211
Lu6 -0.00046 0.00042 0.00038
Lu7 -0.00096 -0.00025 -0.00039
Lu8 -0.00007 -0.00026 0.00077
Ir1 -0.00061 -0.00148 -0.00059
Ir2 -0.00216 -0.00167 0.00030
Ir3 -0.00291 0.00204 0.00147
Ir4 -0.00069 -0.00144 0.00085
Ir5 0.00014 -0.00086 -0.00109
Ir6 -0.00248 -0.00562 0.00151
Ir7 0.16897 0.17860 -0.22318
Ir8 0.00082 -0.00011 -0.00116
Pt1 -0.00067 -0.00062 0.00030
Pt2 -0.00049 0.00057 0.00068
Pt3 0.00065 0.00149 0.00096
Pt4 -0.03279 -0.00457 0.01305
Pt5 -0.00005 0.00064 0.00105
Pt6 -0.00036 -0.00104 -0.00071
Pt7 -0.00078 0.00009 0.00042
Pt8 -0.03288 -0.00615 0.01416

Pt1 moved by 0.01500 0.00000 0.00000; energy -369705.011448
Ti1 -0.00036 -0.00197 -0.00123
Ti2 0.00681 0.01080 0.00817
Ti3 0.00227 -0.00114 -0.00032
Ti4 0.00068 -0.00144 0.00000
Ti5 0.00001 0.00127 -0.00020
Ti6 0.00006 0.00087 -0.00488
Ti7 0.00001 -0.00040 -0.00220
Ti8 -0.00111 -0.00003 0.00215
Fe1 0.00109 0.00087 -0.00086
Fe2 0.00090 0.00073 0.00069
Fe3 0.05606 -0.00755 -0.01659
Fe4 0.02817 -0.01797 0.01952
Fe5 0.00016 -0.00111 0.00213
Fe6 0.00014 -0.00081 -0.00068
Fe7 0.00098 0.00004 -0.00015
Fe8 -0.00035 0.00167 0.00131
Lu1 0.00155 0.01131 -0.00736
Lu2 0.03104 -0.01656 0.00061
Lu3 0.00035 -0.00090 -0.00806
Lu4 0.00013 0.00038 -0.00040
Lu5 -0.00020 0.00086 -0.00003
Lu6 -0.00053 0.00079 -0.00015
Lu7 0.00745 0.00773 0.00642
Lu8 -0.00060 -0.00056 0.00080
Ir1 0.00281 -0.00732 0.00004
Ir2 0.00291 -0.00050 -0.00080
Ir3 -0.00126 0.00101 0.00094
Ir4 0.01060 -0.01796 -0.00701
Ir5 0.00124 -0.00369 -0.00200
Ir6 -0.00059 0.00022 -0.00006
Ir7 0.00076 -0.00004 -0.00045
Ir8 0.00198 0.00180 -0.00067
Pt1 -0.15420 0.04538 0.00961
Pt2 0.00212 0.00141 0.00102
Pt3 -0.00027 -0.00090 0.00047
Pt4 0.00071 0.00027 -0.00015
Pt5 -0.00158 0.00002 0.00107
Pt6 0.00012 -0.00109 -0.00190
Pt7 -0.00066 -0.00237 0.00278
Pt8 0.00062 -0.00313 -0.00158

Pt1 moved by -0.01500 0.00000 0.00000; energy -369705.011369
Ti1 -0.00050 -0.00112 0.00071
Ti2 -0.00702 -0.01059 -0.00524
Ti3 -0.00027 -0.00012 0.00046
Ti4 0.00037 0.00000 -0.00136
Ti5 -0.00109 0.00012 0.00162
Ti6 -0.00215 0.00043 0.00458
Ti7 0.00066 0.00072 -0.00040
Ti8 0.00183 0.00327 -0.00163
Fe1 0.00038 -0.00024 0.00008
Fe2 -0.00087 -0.00068 -0.00068
Fe3 -0.05270 0.00695 0.01549
Fe4 -0.02628 0.01733 -0.01995
Fe5 -0.00072 0.00059 -0.00058
Fe6 0.00031 -0.00225 -0.00040
Fe7 -0.00151 0.00304 0.00122
Fe8 -0.00111 -0.00230 -0.00056
Lu1 -0.00165 -0.01029 0.00627
Lu2 -0.03256 0.01728 0.00036
Lu3 -0.00091 0.00038 0.00846
Lu4 0.00080 0.00041 0.00051
Lu5 -0.00074 -0.00162 -0.00009
Lu6 0.00110 -0.00028 -0.00006
Lu7 -0.00812 -0.00771 -0.00776
Lu8 0.00061 -0.00035 0.00021
Ir1 -0.00046 0.00390 -0.00213
Ir2 -0.00434 0.00031 0.00020
Ir3 -0.00109 0.00244 0.00115
Ir4 -0.00867 0.01740 0.00735
Ir5 -0.00188 0.00299 0.00205
Ir6 0.00060 -0.00022 -0.00001
Ir7 -0.00067 0.00002 0.00048
Ir8 -0.00130 -0.00104 0.00064
Pt1 0.15087 -0.04595 -0.00949
Pt2 -0.00193 -0.00027 -0.00072
Pt3 0.00156 0.00239 0.00013
Pt4 0.00026 0.00118 -0.00098
Pt5 0.00200 0.00172 0.00075
Pt6 -0.00040 -0.00049 0.00012
Pt7 -0.00081 0.00103 -0.00349
Pt8 -0.00160 0.00165 0.00268

Pt1 moved by -0.00681 0.01336 0.00001; energy -369705.011213
Ti1 -0.00054 -0.00043 -0.00045
Ti2 -0.00222 -0.00006 0.00171
Ti3 0.00155 -0.00089 0.00080
Ti4 -0.00012 -0.00087 -0.00128
Ti5 0.00010 0.00083 0.00289
Ti6 -0.00204 -0.00030 0.00435
Ti7 0.00104 0.00164 -0.00283
Ti8 0.00225 0.00414 -0.00162
Fe1 0.00018 0.00079 0.00001
Fe2 -0.00117 -0.00076 -0.00126
Fe3 -0.02100 0.00022 0.00592
Fe4 -0.02512 0.01660 -0.02006
Fe5 0.00043 0.00070 -0.00076
Fe6 0.00092 -0.00124 -0.00066
Fe7 -0.00027 0.00190 0.00084
Fe8 -0.00191 -0.00109 0.00028
Lu1 0.00879 0.02187 -0.01479
Lu2 -0.03107 0.01418 0.00074
Lu3 -0.00149 -0.00090 0.00568
Lu4 0.00115 0.00047 -0.00087
Lu5 -0.00096 0.00049 0.00043
Lu6 0.00080 0.00006 -0.00025
Lu7 0.00466 0.00486 0.00342
Lu8 0.00153 -0.00051 0.00106
Ir1 -0.00446 0.00712 -0.00074
Ir2 -0.00209 -0.00047 -0.00019
Ir3 -0.00156 0.00257 0.00123
Ir4 -0.02844 0.05798 0.01796
Ir5 -0.00436 0.01091 0.00305
Ir6 -0.00242 -0.00028 0.00151
Ir7 0.00032 0.00027 0.00053
Ir8 0.00112 0.00187 -0.00034
Pt1 0.10857 -0.13788 -0.00682
Pt2 -0.00006 -0.00031 0.00013
Pt3 0.00068 -0.00182 0.00107
Pt4 0.00022 0.00102 -0.00017
Pt5 0.00031 -0.00213 -0.00031
Pt6 -0.00056 -0.00060 -0.00136
Pt7 -0.00066 0.00008 -0.00119
Pt8 -0.00210 -0.00007 0.00231

Pt1 moved by 0.00681 -0.01336 -0.00001; energy -369705.011288
Ti1 -0.00030 -0.00267 -0.00009
Ti2 0.00147 -0.00037 0.00073
Ti3 0.00049 -0.00036 -0.00065
Ti4 0.00116 -0.00055 -0.00009
Ti5 -0.00104 0.00057 -0.00147
Ti6 -0.00010 0.00157 -0.00470
Ti7 -0.00037 -0.00129 0.00038
Ti8 -0.00163 -0.00134 0.00231
Fe1 0.00125 -0.00014 -0.00079
Fe2 0.00121 0.00079 0.00123
Fe3 0.02165 -0.00035 -0.00610
Fe4 0.02715 -0.01690 0.01941
Fe5 -0.00099 -0.00119 0.00231
Fe6 -0.00045 -0.00183 -0.00040
Fe7 -0.00025 0.00114 0.00016
Fe8 0.00049 0.00043 0.00054
Lu1 -0.00841 -0.02025 0.01324
Lu2 0.02975 -0.01380 0.00033
Lu3 0.00091 0.00035 -0.00550
Lu4 -0.00024 0.00035 0.00099
Lu5 0.00003 -0.00134 -0.00056
Lu6 -0.00020 0.00046 0.00004
Lu7 -0.00516 -0.00457 -0.00459
Lu8 -0.00156 -0.00039 -0.00007
Ir1 0.00691 -0.01067 -0.00148
Ir2 0.00063 0.00022 -0.00037
Ir3 -0.00076 0.00087 0.00088
Ir4 0.03228 -0.06174 -0.01863
Ir5 0.00355 -0.01071 -0.00262
Ir6 0.00239 0.00036 -0.00160
Ir7 -0.00026 -0.00028 -0.00048
Ir8 -0.00044 -0.00108 0.00031
Pt1 -0.11137 0.13972 0.00753
Pt2 0.00028 0.00148 0.00023
Pt3 0.00065 0.00321 -0.00049
Pt4 0.00076 0.00039 -0.00092
Pt5 0.00001 0.00379 0.00218
Pt6 0.00027 -0.00102 -0.00042
Pt7 -0.00084 -0.00145 0.00041
Pt8 0.00111 -0.00142 -0.00121

Pt1 moved by -0.00403 -0.00642 0.01294; energy -369705.011729
Ti1 -0.00110 -0.00101 0.00170
Ti2 0.00003 -0.00015 0.00107
Ti3 0.00072 0.00038 0.00086
Ti4 0.00123 -0.00019 -0.00143
Ti5 -0.00011 -0.00175 0.00253
Ti6 -0.00072 0.00194 0.00482
Ti7 -0.00110 -0.00004 0.00083
Ti8 -0.00141 -0.00168 0.00093
Fe1 0.00102 -0.00053 0.00112
Fe2 0.00036 0.00028 0.00034
Fe3 -0.03048 0.00576 0.00708
Fe4 0.02277 -0.01515 0.01366
Fe5 -0.00219 -0.00051 0.00110
Fe6 -0.00020 -0.00204 -0.00011
Fe7 0.00123 0.00102 0.00160
Fe8 -0.00123 -0.00080 0.00002
Lu1 -0.00926 -0.02979 0.01770
Lu2 0.00013 0.00146 -0.00087
Lu3 -0.01018 0.00257 0.03865
Lu4 0.00020 0.00091 0.00110
Lu5 0.00018 -0.00118 0.00035
Lu6 0.00020 0.00006 -0.00047
Lu7 -0.00069 -0.00122 -0.00262
Lu8 -0.00002 -0.00076 -0.00027
Ir1 0.00415 -0.00202 -0.00244
Ir2 -0.00271 -0.00023 0.00026
Ir3 -0.00134 0.00184 0.00094
Ir4 -0.00128 -0.00095 0.00306
Ir5 -0.00105 -0.00126 0.00207
Ir6 0.00287 -0.00002 -0.00136
Ir7 -0.00101 -0.00140 -0.00033
Ir8 -0.00140 -0.00156 0.00408
Pt1 0.02873 0.04050 -0.09244
Pt2 -0.00003 0.00093 0.00016
Pt3 0.00182 0.00412 -0.00246
Pt4 0.00112 0.00186 -0.00005
Pt5 0.00125 0.00195 0.00032
Pt6 -0.00009 -0.00150 0.00065
Pt7 0.00130 -0.00139 -0.00369
Pt8 -0.00172 0.00154 0.00155

Pt1 moved by 0.00403 0.00642 -0.01294; energy -369705.011803
Ti1 0.00027 -0.00206 -0.00227
Ti2 -0.00062 -0.00001 0.00154
Ti3 0.00134 -0.00161 -0.00069
Ti4 -0.00019 -0.00127 0.00002
Ti5 -0.00094 0.00316 -0.00106
Ti6 -0.00136 -0.00076 -0.00557
Ti7 0.00182 0.00041 -0.00336
Ti8 0.00206 0.00442 -0.00018
Fe1 0.00047 0.00115 -0.00189
Fe2 -0.00037 -0.00030 -0.00036
Fe3 0.03123 -0.00605 -0.00700
Fe4 -0.02159 0.01538 -0.01503
Fe5 0.00166 -0.00002 0.00040
Fe6 0.00070 -0.00102 -0.00099
Fe7 -0.00173 0.00205 -0.00055
Fe8 -0.00024 0.00013 0.00074
Lu1 0.00978 0.03253 -0.01965
Lu2 0.00024 -0.00181 0.00195
Lu3 0.00911 -0.00285 -0.03623
Lu4 0.00073 -0.00010 -0.00097
Lu5 -0.00115 0.00036 -0.00048
Lu6 0.00038 0.00045 0.00029
Lu7 0.00028 0.00154 0.00151
Lu8 0.00005 -0.00012 0.00126
Ir1 -0.00193 -0.00139 0.00034
Ir2 0.00129 -0.00002 -0.00078
Ir3 -0.00098 0.00168 0.00121
Ir4 0.00291 0.00107 -0.00241
Ir5 0.00041 0.00040 -0.00211
Ir6 -0.00276 -0.00009 0.00134
Ir7 0.00104 0.00138 0.00031
Ir8 0.00208 0.00241 -0.00403
Pt1 -0.03056 -0.04304 0.09094
Pt2 0.00027 0.00022 0.00019
Pt3 -0.00041 -0.00259 0.00296
Pt4 -0.00012 -0.00035 -0.00103
Pt5 -0.00082 -0.00024 0.00153
Pt6 -0.00022 -0.00011 -0.00243
Pt7 -0.00280 0.00009 0.00303
Pt8 0.00070 -0.00301 -0.00049

Pt3 moved by 0.01500 0.00000 0.00000; energy -369705.011826
Ti1 -0.00101 -0.00019 0.00111
Ti2 0.00046 -0.00050 0.00018
Ti3 0.01772 -0.01296 -0.00127
Ti4 0.00032 -0.00103 -0.00054
Ti5 -0.00088 0.00078 0.00011
Ti6 0.00002 0.00091 0.00008
Ti7 0.00028 -0.00017 -0.00172
Ti8 0.03147 -0.01207 0.00134
Fe1 0.00117 -0.00142 -0.00035
Fe2 0.00126 -0.00032 -0.00041
Fe3 0.00086 0.00052 0.00033
Fe4 0.00386 -0.00049 0.00026
Fe5 -0.00014 -0.00117 0.00106
Fe6 0.00206 -0.00371 -0.00039
Fe7 0.00080 0.00110 -0.00005
Fe8 -0.00081 -0.00090 0.00052
Lu1 0.00053 -0.00022 -0.00032
Lu2 0.00021 0.00231 -0.00022
Lu3 0.00659 0.00319 0.00352
Lu4 0.00218 -0.00076 -0.00230
Lu5 0.00021 0.00174 -0.00104
Lu6 0.00045 -0.00032 -0.00033
Lu7 0.00339 -0.00046 -0.00825
Lu8 0.01429 0.00914 0.00930
Ir1 0.00295 -0.00014 -0.00141
Ir2 0.00060 0.00051 -0.00003
Ir3 -0.00028 -0.00249 -0.00143
Ir4 0.00169 -0.00171 -0.00016
Ir5 0.00048 0.00210 0.00009
Ir6 0.00125 -0.00034 -0.00022
Ir7 0.00068 -0.00042 -0.00008
Ir8 0.00010 0.00062 0.00138
Pt1 -0.00092 -0.00102 0.00057
Pt2 0.00011 0.00076 0.00257
Pt3 -0.09901 0.02089 0.00111
Pt4 0.00129 0.00156 -0.00042
Pt5 0.00845 0.00160 -0.00188
Pt6 0.00043 -0.00141 0.00112
Pt7 -0.00106 -0.00065 -0.00138
Pt8 -0.00206 -0.00288 -0.00043

Pt3 moved by -0.01500 0.00000 0.00000; energy -369705.011780
Ti1 0.00021 -0.00289 -0.00169
Ti2 -0.00112 0.00017 0.00234
Ti3 -0.01698 0.01263 0.00147
Ti4 0.00071 -0.00040 -0.00087
Ti5 -0.00010 0.00065 0.00128
Ti6 -0.00208 0.00038 -0.00023
Ti7 0.00040 0.00048 -0.00081
Ti8 -0.02903 0.01415 -0.00080
Fe1 0.00034 0.00206 -0.00040
Fe2 -0.00128 0.00029 0.00041
Fe3 -0.00083 -0.00050 -0.00039
Fe4 -0.00338 0.00096 -0.00173
Fe5 -0.00038 0.00067 0.00044
Fe6 -0.00163 0.00072 -0.00068
Fe7 -0.00132 0.00193 0.00119
Fe8 -0.00065 0.00024 0.00025
Lu1 -0.00054 0.00111 -0.00069
Lu2 0.00025 -0.00257 0.00119
Lu3 -0.00670 -0.00337 -0.00302
Lu4 -0.00122 0.00157 0.00257
Lu5 -0.00115 -0.00256 0.00095
Lu6 0.00016 0.00086 0.00013
Lu7 -0.00370 0.00085 0.00693
Lu8 -0.01496 -0.01061 -0.00883
Ir1 -0.00062 -0.00333 -0.00072
Ir2 -0.00201 -0.00080 -0.00062
Ir3 -0.00210 0.00572 0.00345
Ir4 -0.00020 0.00191 0.00071
Ir5 -0.00116 -0.00288 -0.00009
Ir6 -0.00129 0.00032 0.00028
Ir7 -0.00066 0.00043 0.00008
Ir8 0.00060 0.00020 -0.00133
Pt1 0.00091 -0.00012 -0.00100
Pt2 -0.00003 0.00048 -0.00236
Pt3 0.10055 -0.01894 -0.00043
Pt4 -0.00027 -0.00006 -0.00066
Pt5 -0.00886 -0.00029 0.00406
Pt6 -0.00066 -0.00025 -0.00274
Pt7 -0.00031 -0.00074 0.00081
Pt8 0.00107 0.00152 0.00154

Pt3 moved by -0.00681 0.01336 0.00001; energy -369705.011836
Ti1 -0.00059 -0.00193 -0.00057
Ti2 -0.00067 -0.00084 0.00228
Ti3 -0.02240 0.01842 -0.00020
Ti4 0.00188 -0.00037 -0.00278
Ti5 0.00001 0.00076 0.00106
Ti6 -0.00100 0.00030 0.00024
Ti7 0.00097 0.00102 -0.00107
Ti8 -0.02161 0.01158 0.00117
Fe1 -0.00071 0.00317 -0.00092
Fe2 0.00002 0.00039 0.00036
Fe3 -0.00290 0.00066 0.00012
Fe4 -0.00105 0.00032 -0.00062
Fe5 -0.00123 -0.00028 0.00045
Fe6 0.00005 -0.00057 -0.00141
Fe7 -0.00105 0.00225 0.00073
Fe8 -0.00094 -0.00043 -0.00021
Lu1 -0.00066 0.00063 -0.00068
Lu2 -0.00005 0.00569 -0.00231
Lu3 0.00094 0.00044 0.00063
Lu4 -0.00137 0.00218 0.00601
Lu5 0.00100 0.01395 -0.00799
Lu6 -0.00064 0.00046 -0.00010
Lu7 -0.00226 0.00103 0.00278
Lu8 0.00223 0.00177 0.00216
Ir1 0.00148 -0.00015 -0.00096
Ir2 -0.00291 0.00316 0.00045
Ir3 -0.00414 0.01222 0.00443
Ir4 -0.00051 0.00053 0.00088
Ir5 0.00140 0.00168 0.00008
Ir6 -0.00109 0.00166 -0.00062
Ir7 -0.00208 0.00005 0.00023
Ir8 0.00093 0.00036 0.00161
Pt1 -0.00108 -0.00363 0.00084
Pt2 -0.00151 0.00054 -0.00226
Pt3 0.06381 -0.07418 -0.00303
Pt4 0.00124 0.00275 -0.00006
Pt5 -0.00273 -0.00224 0.00342
Pt6 0.00033 -0.00125 -0.00323
Pt7 -0.00048 -0.00027 -0.00108
Pt8 -0.00063 -0.00180 0.00017

Pt3 moved by 0.00681 -0.01336 -0.00001; energy -369705.011833
Ti1 -0.00025 -0.00112 0.00001
Ti2 -0.00003 0.00059 0.00024
Ti3 0.02292 -0.01869 0.00039
Ti4 -0.00087 -0.00105 0.00142
Ti5 -0.00104 0.00068 0.00034
Ti6 -0.00107 0.00095 -0.00040
Ti7 -0.00026 -0.00069 -0.00149
Ti8 0.02390 -0.00932 -0.00063
Fe1 0.00217 -0.00255 0.00015
Fe2 -0.00003 -0.00042 -0.00039
Fe3 0.00296 -0.00067 -0.00013
Fe4 0.00153 0.00017 -0.00086
Fe5 0.00071 -0.00022 0.00101
Fe6 0.00043 -0.00244 0.00038
Fe7 0.00057 0.00076 0.00037
Fe8 -0.00052 -0.00023 0.00098
Lu1 0.00070 0.00031 -0.00032
Lu2 0.00051 -0.00556 0.00311
Lu3 -0.00142 -0.00080 -0.00031
Lu4 0.00226 -0.00134 -0.00566
Lu5 -0.00209 -0.01552 0.00840
Lu6 0.00122 0.00003 -0.00011
Lu7 0.00190 -0.00060 -0.00404
Lu8 -0.00227 -0.00268 -0.00119
Ir1 0.00089 -0.00322 -0.00114
Ir2 0.00148 -0.00347 -0.00108
Ir3 0.00189 -0.00959 -0.00273
Ir4 0.00199 -0.00028 -0.00032
Ir5 -0.00208 -0.00245 -0.00008
Ir6 0.00099 -0.00163 0.00070
Ir7 0.00206 -0.00004 -0.00022
Ir8 -0.00024 0.00045 -0.00158
Pt1 0.00102 0.00248 -0.00122
Pt2 0.00158 0.00068 0.00246
Pt3 -0.06232 0.07610 0.00349
Pt4 -0.00027 -0.00130 -0.00100
Pt5 0.00292 0.00373 -0.00156
Pt6 -0.00055 -0.00038 0.00160
Pt7 -0.00090 -0.00112 0.00048
Pt8 -0.00037 0.00046 0.00096

Pt3 moved by -0.00403 -0.00642 0.01294; energy -369705.012002
Ti1 0.00001 -0.00126 -0.00115
Ti2 -0.00021 -0.00007 0.00269
Ti3 0.00221 -0.00563 0.00426
Ti4 -0.00052 -0.00142 -0.00062
Ti5 -0.00048 0.00064 0.00126
Ti6 -0.00086 0.00061 -0.00044
Ti7 -0.00102 -0.00038 -0.00136
Ti8 -0.00042 0.00437 0.00211
Fe1 0.00140 -0.00075 0.00056
Fe2 -0.00109 -0.00009 0.00036
Fe3 0.00244 -0.00121 0.00020
Fe4 -0.00007 0.00096 -0.00141
Fe5 -0.00476 0.00274 0.00072
Fe6 0.00117 -0.00226 -0.00007
Fe7 -0.00097 0.00238 0.00139
Fe8 -0.00029 -0.00007 0.00031
Lu1 0.00020 0.00041 -0.00086
Lu2 0.00128 -0.00560 0.00431
Lu3 -0.00181 -0.00208 0.00063
Lu4 -0.00474 0.00545 0.01327
Lu5 -0.00270 -0.01903 0.01073
Lu6 0.00100 0.00040 -0.00060
Lu7 -0.00867 0.00240 0.01782
Lu8 0.00056 -0.00006 0.00097
Ir1 -0.00044 -0.00356 0.00277
Ir2 0.00123 -0.00264 -0.00120
Ir3 -0.00178 -0.00048 0.00134
Ir4 0.00006 0.00141 0.00037
Ir5 -0.00155 -0.00263 -0.00068
Ir6 0.00274 -0.00240 0.00002
Ir7 -0.00033 0.00048 0.00044
Ir8 0.00163 0.00244 0.00237
Pt1 0.00109 0.00190 -0.00330
Pt2 0.00337 0.00120 -0.00225
Pt3 0.01979 0.02470 -0.05813
Pt4 -0.00010 -0.00009 0.00224
Pt5 -0.00552 0.00254 0.00113
Pt6 -0.00014 -0.00149 -0.00357
Pt7 -0.00156 -0.00217 0.00391
Pt8 -0.00014 0.00034 -0.00054

Pt3 moved by 0.00403 0.00642 -0.01294; energy -369705.012123
Ti1 -0.00081 -0.00179 0.00057
Ti2 -0.00049 -0.00024 -0.00017
Ti3 0.00012 0.00399 -0.00409
Ti4 0.00152 0.00001 -0.00081
Ti5 -0.00053 0.00081 0.00013
Ti6 -0.00121 0.00064 0.00027
Ti7 0.00174 0.00068 -0.00117
Ti8 0.00098 -0.00113 -0.00148
Fe1 0.00009 0.00140 -0.00134
Fe2 0.00107 0.00007 -0.00035
Fe3 -0.00242 0.00121 -0.00023
Fe4 0.00060 -0.00047 -0.00004
Fe5 0.00427 -0.00318 0.00074
Fe6 -0.00076 -0.00071 -0.00100
Fe7 0.00052 0.00063 -0.00030
Fe8 -0.00117 -0.00059 0.00046
Lu1 -0.00019 0.00052 -0.00014
Lu2 -0.00081 0.00579 -0.00356
Lu3 0.00116 0.00151 -0.00047
Lu4 0.00543 -0.00435 -0.01229
Lu5 0.00165 0.01720 -0.01037
Lu6 -0.00040 0.00011 0.00040
Lu7 0.00871 -0.00221 -0.01997
Lu8 -0.00040 -0.00072 0.00016
Ir1 0.00279 0.00015 -0.00486
Ir2 -0.00264 0.00241 0.00057
Ir3 -0.00059 0.00379 0.00070
Ir4 0.00142 -0.00119 0.00020
Ir5 0.00086 0.00186 0.00067
Ir6 -0.00287 0.00243 0.00002
Ir7 0.00037 -0.00049 -0.00047
Ir8 -0.00093 -0.00164 -0.00233
Pt1 -0.00110 -0.00314 0.00295
Pt2 -0.00345 0.00007 0.00232
Pt3 -0.01810 -0.02257 0.05841
Pt4 0.00108 0.00154 -0.00333
Pt5 0.00522 -0.00122 0.00101
Pt6 -0.00004 -0.00022 0.00201
Pt7 0.00017 0.00076 -0.00448
Pt8 -0.00086 -0.00172 0.00165

Pt4 moved by 0.01500 0.00000 0.00000; energy -369705.011287
Ti1 -0.00170 -0.00117 -0.00137
Ti2 0.00047 -0.00121 -0.00398
Ti3 0.00138 0.00041 0.00176
Ti4 0.00145 -0.00317 -0.00139
Ti5 0.00024 0.00050 0.00157
Ti6 0.00037 0.00419 0.00269
Ti7 0.00050 0.00038 -0.00348
Ti8 0.00021 0.00110 0.00110
Fe1 0.00084 -0.00051 0.00028
Fe2 0.00022 0.00046 -0.00059
Fe3 -0.00025 0.00047 0.00001
Fe4 0.00063 0.00085 0.00071
Fe5 0.00079 -0.00042 0.00002
Fe6 0.00069 -0.00209 0.00077
Fe7 0.01099 -0.01794 -0.00601
Fe8 0.02558 -0.01499 0.01884
Lu1 0.00135 0.00052 -0.00068
Lu2 -0.00017 0.00028 0.00150
Lu3 0.01604 0.01792 0.01456
Lu4 -0.00028 0.00170 -0.00044
Lu5 0.00136 0.00782 -0.00427
Lu6 0.02605 -0.02019 -0.00085
Lu7 0.00014 -0.00082 -0.00484
Lu8 -0.00054 -0.00032 0.00071
Ir1 -0.00198 -0.00448 0.00143
Ir2 -0.00071 -0.00021 -0.00003
Ir3 0.00044 0.00132 -0.00012
Ir4 0.00160 -0.00194 -0.00045
Ir5 0.00252 0.00101 0.00041
Ir6 0.00052 -0.00103 -0.00046
Ir7 0.06730 -0.00011 -0.01836
Ir8 0.01121 0.00094 -0.00161
Pt1 0.00015 -0.00078 0.00049
Pt2 0.00120 -0.00064 -0.00146
Pt3 0.00147 0.00196 0.00044
Pt4 -0.17500 0.03421 0.00306
Pt5 -0.00130 0.00001 0.00109
Pt6 0.00013 -0.00074 -0.00121
Pt7 -0.00226 -0.00164 -0.00080
Pt8 0.00835 -0.00162 0.00096

Pt4 moved by -0.01500 0.00000 0.00000; energy -369705.011216
Ti1 0.00092 -0.00190 0.00081
Ti2 -0.00128 0.00093 0.00635
Ti3 0.00061 -0.00167 -0.00152
Ti4 -0.00043 0.00186 -0.00015
Ti5 -0.00116 0.00090 -0.00016
Ti6 -0.00232 -0.00254 -0.00270
Ti7 0.00031 -0.00017 0.00099
Ti8 0.00060 0.00195 -0.00047
Fe1 0.00063 0.00115 -0.00096
Fe2 -0.00026 -0.00041 0.00044
Fe3 0.00028 -0.00047 0.00001
Fe4 -0.00013 -0.00033 -0.00209
Fe5 -0.00131 -0.00005 0.00146
Fe6 -0.00025 -0.00099 -0.00190
Fe7 -0.01101 0.02050 0.00691
Fe8 -0.02575 0.01343 -0.01729
Lu1 -0.00135 0.00045 -0.00033
Lu2 0.00055 -0.00065 -0.00044
Lu3 -0.01712 -0.01911 -0.01495
Lu4 0.00120 -0.00091 0.00059
Lu5 -0.00231 -0.00848 0.00408
Lu6 -0.02686 0.02182 0.00064
Lu7 -0.00051 0.00124 0.00376
Lu8 0.00051 -0.00062 0.00025
Ir1 0.00429 0.00097 -0.00338
Ir2 -0.00071 -0.00005 -0.00049
Ir3 -0.00269 0.00216 0.00227
Ir4 -0.00022 0.00217 0.00089
Ir5 -0.00323 -0.00169 -0.00066
Ir6 -0.00052 0.00104 0.00045
Ir7 -0.06274 -0.00021 0.01726
Ir8 -0.01140 -0.00046 0.00202
Pt1 -0.00029 -0.00040 -0.00090
Pt2 -0.00103 0.00182 0.00187
Pt3 -0.00008 -0.00052 0.00010
Pt4 0.17223 -0.03179 -0.00316
Pt5 0.00161 0.00155 0.00067
Pt6 -0.00041 -0.00090 -0.00058
Pt7 0.00087 0.00025 0.00028
Pt8 -0.00924 0.00013 0.00002

Pt4 moved by -0.00681 0.01336 0.00001; energy -369705.011316
Ti1 -0.00118 -0.00036 0.00018
Ti2 -0.00159 0.00008 0.00816
Ti3 0.00066 -0.00063 0.00074
Ti4 0.00656 0.01054 -0.00824
Ti5 -0.00064 0.00042 0.00089
Ti6 -0.00084 -0.00279 -0.00164
Ti7 0.00043 0.00039 -0.00045
Ti8 -0.00011 0.00122 -0.00039
Fe1 0.00137 0.00049 -0.00079
Fe2 -0.00111 0.00056 -0.00045
Fe3 0.00071 0.00029 -0.00038
Fe4 -0.00100 0.00060 -0.00253
Fe5 -0.00045 0.00062 0.00220
Fe6 -0.00012 -0.00129 -0.00159
Fe7 -0.03007 0.04609 0.01586
Fe8 -0.02954 0.01469 -0.01755
Lu1 0.00091 0.00096 -0.00108
Lu2 0.00047 -0.00031 0.00085
Lu3 0.01004 0.00765 0.00745
Lu4 0.00067 0.00031 -0.00029
Lu5 0.00393 0.01178 -0.00773
Lu6 -0.03097 0.02152 -0.00018
Lu7 -0.00106 0.00082 0.00589
Lu8 0.00044 -0.00105 0.00032
Ir1 0.00146 -0.00416 -0.00163
Ir2 -0.00062 0.00009 0.00033
Ir3 -0.00164 0.00248 0.00153
Ir4 0.00163 -0.00024 0.00029
Ir5 -0.00269 0.00039 -0.00332
Ir6 -0.00206 0.00389 0.00030
Ir7 -0.01825 0.00239 0.00704
Ir8 -0.00385 0.00079 0.00219
Pt1 -0.00059 -0.00042 0.00056
Pt2 -0.00255 0.00073 0.00245
Pt3 0.00107 0.00256 0.00076
Pt4 0.10779 -0.11836 -0.00782
Pt5 -0.00025 0.00307 0.00026
Pt6 0.00033 -0.00054 -0.00090
Pt7 -0.00201 -0.00240 -0.00064
Pt8 -0.00526 -0.00287 -0.00066

Pt4 moved by 0.00681 -0.01336 -0.00001; energy -369705.011447
Ti1 0.00034 -0.00278 -0.00076
Ti2 0.00084 -0.00033 -0.00573
Ti3 0.00139 -0.00063 -0.00061
Ti4 -0.00581 -0.01265 0.00721
Ti5 -0.00036 0.00108 0.00055
Ti6 -0.00143 0.00415 0.00141
Ti7 0.00032 -0.00001 -0.00206
Ti8 0.00096 0.00181 0.00100
Fe1 0.00009 0.00014 0.00003
Fe2 0.00107 -0.00052 0.00040
Fe3 -0.00070 -0.00028 0.00038
Fe4 0.00153 -0.00009 0.00114
Fe5 -0.00004 -0.00113 -0.00072
Fe6 0.00057 -0.00178 0.00054
Fe7 0.03164 -0.04580 -0.01589
Fe8 0.02969 -0.01595 0.01939
Lu1 -0.00094 -0.00004 0.00008
Lu2 -0.00010 -0.00010 0.00020
Lu3 -0.01077 -0.00811 -0.00735
Lu4 0.00028 0.00044 0.00041
Lu5 -0.00463 -0.01203 0.00731
Lu6 0.02970 -0.01981 -0.00010
Lu7 0.00068 -0.00037 -0.00676
Lu8 -0.00046 0.00014 0.00069
Ir1 0.00083 0.00050 -0.00045
Ir2 -0.00081 -0.00038 -0.00089
Ir3 -0.00071 0.00099 0.00053
Ir4 -0.00021 0.00053 0.00017
Ir5 0.00193 -0.00111 0.00313
Ir6 0.00204 -0.00391 -0.00032
Ir7 0.01916 -0.00247 -0.00723
Ir8 0.00446 -0.00011 -0.00211
Pt1 0.00042 -0.00080 -0.00094
Pt2 0.00271 0.00043 -0.00203
Pt3 0.00034 -0.00110 -0.00022
Pt4 -0.10874 0.12225 0.00720
Pt5 0.00059 -0.00147 0.00146
Pt6 -0.00062 -0.00107 -0.00090
Pt7 0.00049 0.00099 0.00008
Pt8 0.00429 0.00138 0.00176

Pt4 moved by -0.00403 -0.00642 0.01294; energy -369705.011768
Ti1 -0.00040 -0.00361 0.00131
Ti2 -0.00033 -0.00138 0.00694
Ti3 -0.00037 0.00014 -0.00059
Ti4 -0.00617 -0.01064 0.00722
Ti5 -0.00177 0.00096 0.00069
Ti6 0.00140 0.00280 0.00023
Ti7 0.00207 0.00157 0.00228
Ti8 0.00074 0.00180 -0.00093
Fe1 -0.00070 0.00169 -0.00139
Fe2 0.00175 -0.00235 0.00256
Fe3 -0.00057 0.00007 0.00040
Fe4 0.00035 0.00131 -0.00026
Fe5 -0.00031 -0.00072 0.00210
Fe6 -0.00005 -0.00162 -0.00042
Fe7 -0.00074 0.00076 -0.00177
Fe8 0.02668 -0.01390 0.01619
Lu1 -0.00094 -0.00062 0.00080
Lu2 -0.00040 -0.00045 0.00007
Lu3 0.00011 -0.00106 -0.00163
Lu4 0.00161 -0.00035 0.00005
Lu5 -0.00564 -0.01848 0.00858
Lu6 0.00183 -0.00004 -0.00141
Lu7 -0.00508 0.00744 0.03043
Lu8 0.00000 0.00002 -0.00003
Ir1 0.00373 0.00046 -0.00599
Ir2 0.00017 0.00124 -0.00174
Ir3 -0.00235 0.00028 0.00318
Ir4 0.00101 -0.00014 0.00089
Ir5 0.00223 -0.00196 0.00042
Ir6 0.00094 -0.00062 0.00061
Ir7 -0.04497 0.00064 0.01260
Ir8 -0.00657 0.00021 0.00250
Pt1 0.00043 -0.00003 0.00000
Pt2 -0.00103 0.00189 0.00074
Pt3 0.00026 -0.00024 0.00304
Pt4 0.03480 0.03645 -0.08605
Pt5 0.00087 -0.00059 0.00117
Pt6 -0.00035 -0.00044 -0.00129
Pt7 -0.00018 -0.00026 -0.00161
Pt8 -0.00203 -0.00023 0.00010

Pt4 moved by 0.00403 0.00642 -0.01294; energy -369705.011871
Ti1 -0.00041 0.00047 -0.00183
Ti2 -0.00033 0.00112 -0.00498
Ti3 0.00246 -0.00143 0.00073
Ti4 0.00683 0.00844 -0.00820
Ti5 0.00078 0.00045 0.00067
Ti6 -0.00333 -0.00142 -0.00033
Ti7 -0.00133 -0.00120 -0.00484
Ti8 0.00009 0.00121 0.00149
Fe1 0.00220 -0.00108 0.00064
Fe2 -0.00176 0.00229 -0.00249
Fe3 0.00058 -0.00008 -0.00043
Fe4 0.00017 -0.00082 -0.00121
Fe5 -0.00021 0.00021 -0.00061
Fe6 0.00052 -0.00140 -0.00069
Fe7 0.00039 0.00238 0.00295
Fe8 -0.02746 0.01308 -0.01535
Lu1 0.00089 0.00153 -0.00181
Lu2 0.00077 0.00004 0.00100
Lu3 -0.00067 0.00054 0.00180
Lu4 -0.00069 0.00114 0.00008
Lu5 0.00503 0.01877 -0.00916
Lu6 -0.00136 0.00060 0.00122
Lu7 0.00444 -0.00657 -0.02992
Lu8 -0.00001 -0.00094 0.00102
Ir1 -0.00147 -0.00394 0.00386
Ir2 -0.00158 -0.00159 0.00123
Ir3 -0.00007 0.00319 -0.00106
Ir4 0.00050 0.00040 -0.00037
Ir5 -0.00310 0.00129 -0.00061
Ir6 -0.00092 0.00061 -0.00059
Ir7 0.04659 -0.00088 -0.01262
Ir8 0.00671 0.00033 -0.00218
Pt1 -0.00056 -0.00112 -0.00035
Pt2 0.00120 -0.00070 -0.00038
Pt3 0.00116 0.00172 -0.00246
Pt4 -0.03555 -0.03531 0.08362
Pt5 -0.00054 0.00216 0.00060
Pt6 0.00010 -0.00110 -0.00046
Pt7 -0.00120 -0.00119 0.00106
Pt8 0.00114 -0.00120 0.00096

Pt5 moved by 0.01500 0.00000 0.00000; energy -369705.011223
Ti1 -0.00049 -0.00278 -0.00507
Ti2 -0.00104 0.00058 0.00124
Ti3 0.00144 -0.00222 0.00014
Ti4 0.00108 0.00065 0.00199
Ti5 0.00385 0.00493 0.00375
Ti6 -0.00006 0.00022 -0.00009
Ti7 -0.00031 -0.00055 -0.00044
Ti8 0.00170 0.00211 -0.00130
Fe1 0.00136 0.00060 -0.00090
Fe2 -0.00048 0.00063 -0.00014
Fe3 0.00002 0.00029 -0.00005
Fe4 0.02504 -0.01615 0.01566
Fe5 0.00042 -0.00058 0.00034
Fe6 0.00073 -0.00331 0.00013
Fe7 0.00929 -0.01518 -0.00488
Fe8 -0.00053 0.00080 0.00287
Lu1 -0.00071 0.00072 0.00028
Lu2 0.00122 -0.00048 0.00049
Lu3 -0.00114 0.00086 -0.00056
Lu4 0.01280 0.01438 0.01041
Lu5 0.02585 -0.02043 0.00125
Lu6 0.00221 0.00880 -0.00594
Lu7 -0.00062 0.00043 -0.00064
Lu8 -0.00046 -0.00182 -0.00553
Ir1 0.00131 -0.00202 -0.00071
Ir2 -0.00088 0.00049 -0.00080
Ir3 0.00099 -0.00043 -0.00100
Ir4 0.00139 -0.00244 -0.00034
Ir5 -0.00185 -0.00281 -0.00169
Ir6 0.06928 -0.00067 -0.01869
Ir7 0.00052 -0.00100 -0.00057
Ir8 0.00142 0.00139 0.00005
Pt1 -0.00189 -0.00135 0.00007
Pt2 0.00032 0.00024 0.00016
Pt3 0.00978 0.00212 -0.00285
Pt4 -0.00098 -0.00046 -0.00076
Pt5 -0.16930 0.03556 0.01399
Pt6 0.00904 -0.00110 -0.00089
Pt7 -0.00012 0.00003 0.00030
Pt8 -0.00023 -0.00006 0.00069

Pt5 moved by -0.01500 0.00000 0.00000; energy -369705.011312
Ti1 -0.00027 -0.00034 0.00469
Ti2 0.00036 -0.00088 0.00132
Ti3 0.00057 0.00078 0.00019
Ti4 -0.00003 -0.00210 -0.00348
Ti5 -0.00499 -0.00390 -0.00254
Ti6 -0.00199 0.00103 -0.00004
Ti7 0.00098 0.00091 -0.00214
Ti8 -0.00089 0.00091 0.00184
Fe1 0.00008 0.00004 0.00016
Fe2 0.00047 -0.00062 0.00009
Fe3 -0.00008 -0.00030 0.00011
Fe4 -0.02586 0.01759 -0.01788
Fe5 -0.00094 0.00009 0.00112
Fe6 -0.00027 0.00031 -0.00120
Fe7 -0.01010 0.01874 0.00617
Fe8 -0.00093 -0.00149 -0.00221
Lu1 0.00075 0.00018 -0.00128
Lu2 -0.00086 0.00006 0.00057
Lu3 0.00060 -0.00136 0.00076
Lu4 -0.01147 -0.01302 -0.00982
Lu5 -0.02535 0.01852 -0.00133
Lu6 -0.00161 -0.00841 0.00581
Lu7 0.00025 -0.00001 -0.00044
Lu8 0.00041 0.00087 0.00653
Ir1 0.00102 -0.00140 -0.00132
Ir2 -0.00059 -0.00064 0.00017
Ir3 -0.00337 0.00387 0.00306
Ir4 0.00018 0.00263 0.00092
Ir5 0.00113 0.00193 0.00165
Ir6 -0.07416 0.00116 0.02001
Ir7 -0.00055 0.00100 0.00056
Ir8 -0.00074 -0.00060 -0.00004
Pt1 0.00168 0.00012 -0.00048
Pt2 -0.00020 0.00091 0.00018
Pt3 -0.00753 -0.00036 0.00297
Pt4 0.00192 0.00197 -0.00029
Pt5 0.17380 -0.03477 -0.01334
Pt6 -0.00946 -0.00050 -0.00077
Pt7 -0.00120 -0.00152 -0.00069
Pt8 -0.00077 -0.00141 0.00037

Pt5 moved by -0.00681 0.01336 0.00001; energy -369705.011477
Ti1 -0.00133 -0.00086 0.00548
Ti2 -0.00122 -0.00022 0.00173
Ti3 0.00671 0.00799 -0.00657
Ti4 0.00053 -0.00126 -0.00005
Ti5 -0.00316 -0.00160 -0.00010
Ti6 -0.00148 0.00036 0.00035
Ti7 0.00038 0.00057 -0.00214
Ti8 -0.00005 0.00323 0.00065
Fe1 0.00164 0.00109 0.00055
Fe2 0.00047 0.00004 -0.00021
Fe3 -0.00180 0.00059 0.00138
Fe4 -0.02800 0.01845 -0.02111
Fe5 0.00006 0.00026 -0.00009
Fe6 -0.00012 -0.00097 -0.00076
Fe7 -0.02889 0.04606 0.01654
Fe8 -0.00140 -0.00006 -0.00210
Lu1 0.00047 0.00021 -0.00033
Lu2 0.00030 0.00087 0.00049
Lu3 -0.00003 -0.00072 -0.00002
Lu4 0.00737 0.00625 0.00469
Lu5 -0.02871 0.01742 -0.00185
Lu6 0.00466 0.01400 -0.00918
Lu7 0.00055 0.00008 -0.00009
Lu8 -0.00073 -0.00038 0.00847
Ir1 0.00053 -0.00155 -0.00024
Ir2 -0.00052 -0.00083 0.00070
Ir3 -0.00453 0.00195 0.00268
Ir4 0.00152 0.00053 -0.00006
Ir5 -0.00249 -0.00002 -0.00027
Ir6 -0.02152 -0.00067 0.00795
Ir7 -0.00176 0.00237 0.00053
Ir8 0.00097 0.00223 0.00051
Pt1 0.00000 -0.00359 -0.00110
Pt2 -0.00031 0.00081 -0.00056
Pt3 -0.00235 -0.00233 0.00249
Pt4 0.00044 0.00321 -0.00107
Pt5 0.11040 -0.10960 -0.00547
Pt6 -0.00463 -0.00138 -0.00121
Pt7 -0.00142 -0.00178 -0.00160
Pt8 -0.00055 -0.00074 0.00097

Pt5 moved by 0.00681 -0.01336 -0.00001; energy -369705.011426
Ti1 0.00057 -0.00225 -0.00592
Ti2 0.00049 -0.00011 0.00085
Ti3 -0.00439 -0.00866 0.00639
Ti4 0.00051 -0.00019 -0.00130
Ti5 0.00240 0.00303 0.00157
Ti6 -0.00057 0.00080 -0.00050
Ti7 0.00027 -0.00019 -0.00044
Ti8 0.00091 -0.00026 -0.00009
Fe1 -0.00021 -0.00044 -0.00128
Fe2 -0.00049 -0.00005 0.00016
Fe3 0.00180 -0.00061 -0.00133
Fe4 0.02675 -0.01718 0.01853
Fe5 -0.00055 -0.00075 0.00156
Fe6 0.00058 -0.00205 -0.00036
Fe7 0.02658 -0.04036 -0.01437
Fe8 -0.00008 -0.00063 0.00276
Lu1 -0.00046 0.00071 -0.00062
Lu2 0.00012 -0.00126 0.00058
Lu3 -0.00053 0.00024 0.00020
Lu4 -0.00628 -0.00544 -0.00443
Lu5 0.02949 -0.01930 0.00180
Lu6 -0.00432 -0.01403 0.00931
Lu7 -0.00090 0.00032 -0.00100
Lu8 0.00070 -0.00057 -0.00755
Ir1 0.00184 -0.00183 -0.00182
Ir2 -0.00098 0.00063 -0.00127
Ir3 0.00215 0.00152 -0.00064
Ir4 0.00002 -0.00037 0.00067
Ir5 0.00192 -0.00110 0.00013
Ir6 0.02063 0.00087 -0.00774
Ir7 0.00176 -0.00235 -0.00051
Ir8 -0.00031 -0.00147 -0.00050
Pt1 -0.00011 0.00242 0.00068
Pt2 0.00046 0.00036 0.00096
Pt3 0.00384 0.00391 -0.00202
Pt4 0.00050 -0.00173 0.00007
Pt5 -0.10809 0.10902 0.00672
Pt6 0.00431 -0.00024 -0.00057
Pt7 0.00010 0.00032 0.00118
Pt8 -0.00044 -0.00073 0.00009

Pt5 moved by -0.00403 -0.00642 0.01294; energy -369705.011804
Ti1 0.00030 -0.00116 0.00452
Ti2 0.00070 -0.00226 0.00180
Ti3 -0.00545 -0.00708 0.00610
Ti4 -0.00078 -0.00019 -0.00139
Ti5 0.00159 0.00375 0.00112
Ti6 -0.00239 0.00130 0.00136
Ti7 0.00088 -0.00038 -0.00220
Ti8 0.00115 -0.00030 0.00328
Fe1 -0.00022 -0.00027 0.00014
Fe2 -0.00016 -0.00008 -0.00008
Fe3 0.00214 -0.00209 -0.00014
Fe4 0.02417 -0.01337 0.01407
Fe5 -0.00103 0.00008 0.00133
Fe6 0.00012 -0.00086 -0.00053
Fe7 -0.00066 0.00010 -0.00139
Fe8 -0.00071 0.00039 0.00081
Lu1 -0.00028 0.00050 -0.00074
Lu2 -0.00024 -0.00064 0.00114
Lu3 0.00073 -0.00049 0.00034
Lu4 0.00054 -0.00041 -0.00053
Lu5 0.00139 -0.00103 -0.00123
Lu6 -0.00536 -0.02216 0.01284
Lu7 -0.00049 0.00031 -0.00091
Lu8 -0.00592 0.00556 0.03494
Ir1 0.00168 -0.00093 -0.00031
Ir2 -0.00035 0.00140 -0.00093
Ir3 -0.00171 0.00398 0.00150
Ir4 0.00165 -0.00055 0.00034
Ir5 -0.00028 -0.00064 -0.00040
Ir6 -0.05006 0.00314 0.01362
Ir7 0.00095 0.00015 0.00069
Ir8 -0.00069 -0.00066 0.00331
Pt1 0.00089 0.00007 -0.00102
Pt2 -0.00073 -0.00026 0.00138
Pt3 -0.00431 0.00281 0.00027
Pt4 0.00137 -0.00034 -0.00004
Pt5 0.04391 0.03663 -0.08884
Pt6 -0.00260 -0.00073 -0.00108
Pt7 0.00115 -0.00208 -0.00283
Pt8 -0.00088 -0.00122 -0.00032

Pt5 moved by 0.00403 0.00642 -0.01294; energy -369705.011727
Ti1 -0.00113 -0.00195 -0.00458
Ti2 -0.00138 0.00201 0.00070
Ti3 0.00784 0.00643 -0.00628
Ti4 0.00179 -0.00123 0.00005
Ti5 -0.00266 -0.00242 0.00019
Ti6 0.00037 -0.00002 -0.00150
Ti7 -0.00024 0.00075 -0.00035
Ti8 -0.00031 0.00333 -0.00264
Fe1 0.00165 0.00093 -0.00092
Fe2 0.00015 0.00008 0.00007
Fe3 -0.00220 0.00212 0.00016
Fe4 -0.02440 0.01407 -0.01566
Fe5 0.00053 -0.00053 0.00013
Fe6 0.00033 -0.00218 -0.00058
Fe7 0.00003 0.00293 0.00240
Fe8 -0.00074 -0.00101 -0.00002
Lu1 0.00029 0.00042 -0.00027
Lu2 0.00065 0.00026 -0.00006
Lu3 -0.00129 -0.00002 -0.00015
Lu4 0.00039 0.00128 0.00074
Lu5 -0.00222 0.00012 0.00107
Lu6 0.00561 0.02137 -0.01243
Lu7 0.00013 0.00008 -0.00018
Lu8 0.00621 -0.00702 -0.03571
Ir1 0.00063 -0.00255 -0.00180
Ir2 -0.00116 -0.00154 0.00034
Ir3 -0.00066 -0.00054 0.00065
Ir4 -0.00024 0.00071 0.00022
Ir5 -0.00046 -0.00010 0.00039
Ir6 0.04850 -0.00278 -0.01362
Ir7 -0.00101 -0.00012 -0.00071
Ir8 0.00135 0.00137 -0.00337
Pt1 -0.00108 -0.00127 0.00064
Pt2 0.00090 0.00143 -0.00100
Pt3 0.00627 -0.00120 -0.00002
Pt4 -0.00044 0.00183 -0.00102
Pt5 -0.04168 -0.03448 0.09206
Pt6 0.00222 -0.00090 -0.00066
Pt7 -0.00239 0.00064 0.00234
Pt8 -0.00013 -0.00030 0.00138
```

The force constants are Φ(iα, jβ) = −ΔF(jβ)/Δu(iα), with the forces at rest taken off. In the first cell the force on Ti1 changes by -0.13667 eV/Å along its shift, so its spring that way is 0.13667/0.015 = 9.112 eV/Å² from this one sense. The two senses are averaged, and symmetry supplies the other atoms.

An exact Φ is symmetric, and each row sums to zero over the atoms, since moving the whole crystal costs nothing. The raw one is asymmetric by 0.00028 eV/Å² in root mean square and 0.0053 at most, and its sums miss zero by up to 0.0012. Both faults were taken out. That repair, weighted by the masses and applied to a mode's eigenvector, measures the mode's noise, which is taken as no less than the root-mean-square asymmetry divided by the mode's mean mass, weighted by the squared displacements. For the lowest mode its size is 6.35e-06 eV/Å²/amu, which is worth 521.47 × √6.35e-06 = 1.3 cm⁻¹. A mode whose frequency is under its own noise can't be told from zero.

Each site's own block of Φ gives the springs that hold it when all other atoms stand still, and the frequencies at which it would rattle alone:

| Site | Atoms | Principal springs (eV/Å²) | Lone frequencies (cm⁻¹) |
| --- | --- | --- | --- |
| Ti1 | 2 | 5.27 6.62 10.79 | 173 194 248 |
| Ti2 | 2 | 5.25 6.92 10.02 | 173 198 239 |
| Ti3 | 2 | 5.25 6.78 10.47 | 173 196 244 |
| Ti4 | 2 | 5.48 6.23 10.24 | 176 188 241 |
| Fe1 | 2 | 8.41 9.37 18.68 | 202 214 302 |
| Fe2 | 1 | 8.81 10.78 21.20 | 207 229 321 |
| Fe3 | 1 | 8.26 9.94 21.71 | 201 220 325 |
| Fe4 | 2 | 7.85 8.90 19.01 | 196 208 304 |
| Fe6 | 2 | 8.14 9.88 21.12 | 199 219 321 |
| Lu1 | 2 | 7.41 9.53 10.19 | 107 122 126 |
| Lu2 | 2 | 7.48 8.12 9.04 | 108 112 119 |
| Lu3 | 2 | 7.45 8.72 9.50 | 108 116 122 |
| Lu4 | 2 | 7.57 8.74 9.08 | 108 117 119 |
| Ir1 | 2 | 5.85 6.60 14.38 | 91 97 143 |
| Ir2 | 2 | 9.84 11.07 26.21 | 118 125 193 |
| Ir5 | 2 | 6.12 6.62 8.56 | 93 97 110 |
| Ir6 | 1 | 9.35 10.09 26.40 | 115 119 193 |
| Ir7 | 1 | 9.60 10.84 25.81 | 117 124 191 |
| Pt1 | 2 | 6.30 7.01 12.69 | 94 99 133 |
| Pt3 | 2 | 4.16 4.65 7.39 | 76 81 101 |
| Pt4 | 2 | 6.44 7.11 12.62 | 95 100 133 |
| Pt5 | 2 | 5.81 6.75 12.56 | 90 97 132 |

### The modes

Dividing Φ by the square roots of the two masses gives the dynamical matrix, whose eigenvalues are the squared frequencies. Three are the crystal's rigid translations, which leaves 117 optical modes. The matrix was first split by the point group's representations, so that each mode has a label however close two frequencies lie. By symmetry the optical modes are 54Ag, allowed in Raman spectra alone; 63Au, allowed in infrared spectra alone.

For the highest mode the eigenvalue is 0.5063 eV/Å²/amu, and 521.47 × √0.5063 = 371.0 cm⁻¹. The number of atoms that take part is the inverse of the sum of the squares of their shares of the kinetic energy.

| Mode | cm⁻¹ | THz | Symmetry | Allowed in | Atoms taking part | Kinetic energy and motion |
| --- | --- | --- | --- | --- | --- | --- |
| 1 | 44.3 | 1.33 | Au | infrared | 14.0 | Pt 54%, Ir 22%, Lu 20% |
| 2 | 45.8 | 1.37 | Au | infrared | 14.2 | Pt 48%, Ir 28%, Lu 19% |
| 3 | 46.5 | 1.39 | Ag | Raman | 13.8 | Pt 64%, Lu 20% |
| 4 | 55.0 | 1.65 | Ag | Raman | 12.4 | Ir 47%, Pt 37% |
| 5 | 55.7 | 1.67 | Au | infrared | 13.9 | Pt 52%, Ir 33% |
| 6 | 59.5 | 1.78 | Ag | Raman | 10.9 | Pt 56%, Lu 24%, Ir 18% |
| 7 | 60.7 | 1.82 | Au | infrared | 17.1 | Pt 51%, Ir 27% |
| 8 | 63.4 | 1.90 | Ag | Raman | 18.3 | Pt 47%, Lu 23%, Ir 22% |
| 9 | 65.0 | 1.95 | Au | infrared | 16.0 | Pt 43%, Ir 29%, Lu 24% |
| 10 | 65.1 | 1.95 | Ag | Raman | 13.7 | Pt 49%, Ir 24%, Lu 24% |
| 11 | 66.9 | 2.01 | Ag | Raman | 13.9 | Pt 50%, Lu 30%, Ir 18% |
| 12 | 69.3 | 2.08 | Au | infrared | 11.8 | Pt 54%, Ir 24%, Lu 19% |
| 13 | 71.9 | 2.16 | Au | infrared | 19.3 | Lu 47%, Pt 32%, Ir 18% |
| 14 | 71.9 | 2.16 | Ag | Raman | 10.5 | Pt 62%, Lu 32% |
| 15 | 74.6 | 2.24 | Au | infrared | 7.5 | Ir 66%, Pt 15% |
| 16 | 75.2 | 2.25 | Au | infrared | 12.7 | Pt 51%, Ir 27%, Lu 16% |
| 17 | 75.9 | 2.28 | Ag | Raman | 17.7 | Pt 44%, Lu 24%, Ir 21% |
| 18 | 78.6 | 2.36 | Ag | Raman | 11.2 | Pt 75% |
| 19 | 79.0 | 2.37 | Au | infrared | 8.0 | Pt 62%, Ir 27% |
| 20 | 81.7 | 2.45 | Au | infrared | 13.0 | Ir 56% |
| 21 | 82.6 | 2.48 | Ag | Raman | 15.8 | Lu 38%, Ir 31%, Pt 28% |
| 22 | 86.5 | 2.59 | Ag | Raman | 16.7 | Pt 39%, Ir 36%, Lu 19% |
| 23 | 86.6 | 2.60 | Au | infrared | 17.2 | Lu 38%, Pt 28%, Ir 27% |
| 24 | 87.5 | 2.62 | Au | infrared | 10.9 | Ir 61%, Fe 21% |
| 25 | 88.4 | 2.65 | Ag | Raman | 7.9 | Pt 67%, Lu 24% |
| 26 | 89.3 | 2.68 | Au | infrared | 19.2 | Ir 49%, Pt 26% |
| 27 | 89.4 | 2.68 | Ag | Raman | 7.5 | Ir 55%, Pt 22% |
| 28 | 91.4 | 2.74 | Au | infrared | 20.9 | Lu 46%, Ir 27%, Pt 16% |
| 29 | 92.7 | 2.78 | Au | infrared | 10.0 | Ir 65%, Pt 15% |
| 30 | 94.2 | 2.82 | Ag | Raman | 16.1 | Lu 47%, Pt 29%, Ir 18% |
| 31 | 95.0 | 2.85 | Ag | Raman | 12.2 | Ir 54%, Lu 24%, Pt 16% |
| 32 | 95.1 | 2.85 | Au | infrared | 17.1 | Ir 35%, Lu 34%, Pt 16% |
| 33 | 95.9 | 2.88 | Au | infrared | 7.6 | Pt 54%, Ir 32% |
| 34 | 96.9 | 2.90 | Ag | Raman | 12.7 | Pt 41%, Lu 38%, Ir 16% |
| 35 | 98.0 | 2.94 | Au | infrared | 12.4 | Ir 44%, Pt 35%, Lu 16% |
| 36 | 99.5 | 2.98 | Ag | Raman | 8.5 | Ir 46%, Lu 37% |
| 37 | 101.1 | 3.03 | Ag | Raman | 17.3 | Ir 42%, Lu 34% |
| 38 | 103.1 | 3.09 | Au | infrared | 14.9 | Lu 44%, Ir 25%, Pt 20% |
| 39 | 103.2 | 3.09 | Ag | Raman | 8.9 | Ir 41%, Lu 32%, Pt 18% |
| 40 | 104.2 | 3.12 | Au | infrared | 17.4 | Lu 55%, Pt 18%, Ir 16% |
| 41 | 108.3 | 3.25 | Ag | Raman | 13.2 | Lu 49%, Pt 24%, Ir 23% |
| 42 | 110.0 | 3.30 | Ag | Raman | 13.0 | Lu 55%, Pt 23%, Ir 18% |
| 43 | 110.8 | 3.32 | Au | infrared | 7.0 | Ir 60%, Lu 18% |
| 44 | 111.4 | 3.34 | Au | infrared | 18.5 | Ir 33%, Lu 32%, Pt 20% |
| 45 | 114.0 | 3.42 | Ag | Raman | 15.9 | Lu 47%, Ir 19% |
| 46 | 115.2 | 3.45 | Au | infrared | 16.0 | Lu 44%, Pt 29%, Ir 21% |
| 47 | 116.1 | 3.48 | Au | infrared | 16.1 | Lu 56%, Ir 20% |
| 48 | 117.3 | 3.52 | Ag | Raman | 17.0 | Pt 42%, Lu 30%, Ir 25% |
| 49 | 118.3 | 3.55 | Au | infrared | 22.5 | Lu 37%, Pt 31%, Ir 19% |
| 50 | 119.2 | 3.57 | Ag | Raman | 9.4 | Lu 54%, Ir 25% |
| 51 | 121.6 | 3.64 | Au | infrared | 15.7 | Lu 58%, Pt 24% |
| 52 | 122.4 | 3.67 | Au | infrared | 13.9 | Lu 62%, Ir 15% |
| 53 | 123.1 | 3.69 | Au | infrared | 17.2 | Lu 55%, Ir 22%, Pt 16% |
| 54 | 124.7 | 3.74 | Ag | Raman | 16.3 | Lu 57%, Pt 19% |
| 55 | 125.8 | 3.77 | Au | infrared | 15.3 | Lu 63%, Pt 20% |
| 56 | 126.7 | 3.80 | Ag | Raman | 14.3 | Lu 56%, Pt 25% |
| 57 | 129.9 | 3.89 | Ag | Raman | 9.5 | Lu 58%, Pt 19% |
| 58 | 130.4 | 3.91 | Au | infrared | 10.0 | Lu 62%, Ir 15% |
| 59 | 131.4 | 3.94 | Ag | Raman | 13.9 | Lu 58%, Pt 24% |
| 60 | 135.8 | 4.07 | Au | infrared | 18.0 | Lu 34%, Ir 29%, Pt 23% |
| 61 | 137.2 | 4.11 | Ag | Raman | 17.1 | Ir 33%, Lu 31%, Pt 20% |
| 62 | 138.9 | 4.16 | Ag | Raman | 17.8 | Pt 47%, Lu 28%, Ir 15% |
| 63 | 139.2 | 4.17 | Au | infrared | 14.9 | Pt 41%, Lu 26%, Ir 23% |
| 64 | 143.2 | 4.29 | Ag | Raman | 8.5 | Pt 64%, Lu 27% |
| 65 | 145.6 | 4.37 | Ag | Raman | 9.4 | Pt 36%, Ir 30%, Lu 27% |
| 66 | 149.5 | 4.48 | Au | infrared | 20.6 | Ir 44%, Ti 22%, Fe 16% |
| 67 | 153.8 | 4.61 | Au | infrared | 13.9 | Ir 28%, Pt 23%, Fe 20% |
| 68 | 155.6 | 4.67 | Au | infrared | 13.4 | Ir 29%, Pt 26%, Fe 22% |
| 69 | 157.4 | 4.72 | Ag | Raman | 15.8 | Ir 37%, Fe 29%, Ti 19% |
| 70 | 160.5 | 4.81 | Ag | Raman | 13.7 | Ti 43%, Fe 33% |
| 71 | 164.6 | 4.93 | Ag | Raman | 10.6 | Ti 55%, Fe 21% |
| 72 | 164.6 | 4.94 | Au | infrared | 17.7 | Ti 61%, Fe 21% |
| 73 | 169.0 | 5.07 | Ag | Raman | 9.8 | Ti 75%, Lu 18% |
| 74 | 169.2 | 5.07 | Au | infrared | 12.6 | Ti 55%, Ir 20% |
| 75 | 170.9 | 5.12 | Au | infrared | 17.0 | Ti 59% |
| 76 | 172.8 | 5.18 | Au | infrared | 8.7 | Ti 57%, Ir 24% |
| 77 | 176.4 | 5.29 | Ag | Raman | 12.1 | Ti 61%, Ir 16% |
| 78 | 180.4 | 5.41 | Ag | Raman | 9.2 | Ti 65%, Fe 17% |
| 79 | 182.6 | 5.47 | Au | infrared | 11.3 | Fe 42%, Ir 30%, Ti 20% |
| 80 | 183.9 | 5.51 | Au | infrared | 16.4 | Ti 35%, Fe 34%, Ir 21% |
| 81 | 186.3 | 5.59 | Au | infrared | 14.8 | Ti 54%, Fe 24% |
| 82 | 187.7 | 5.63 | Ag | Raman | 16.2 | Ti 56%, Fe 26% |
| 83 | 191.8 | 5.75 | Ag | Raman | 11.3 | Ti 78% |
| 84 | 193.9 | 5.81 | Ag | Raman | 16.8 | Ti 52%, Fe 29% |
| 85 | 193.9 | 5.81 | Au | infrared | 12.4 | Ti 51%, Fe 28%, Ir 16% |
| 86 | 197.5 | 5.92 | Au | infrared | 14.2 | Ti 64%, Fe 18% |
| 87 | 199.4 | 5.98 | Au | infrared | 15.3 | Ti 53%, Fe 29% |
| 88 | 203.2 | 6.09 | Au | infrared | 13.6 | Fe 52%, Ti 38% |
| 89 | 207.8 | 6.23 | Au | infrared | 12.7 | Ti 46%, Fe 40% |
| 90 | 210.5 | 6.31 | Ag | Raman | 10.0 | Fe 50%, Ti 40% |
| 91 | 212.5 | 6.37 | Ag | Raman | 10.8 | Ti 64%, Fe 19% |
| 92 | 215.5 | 6.46 | Au | infrared | 11.2 | Fe 49%, Ir 28%, Ti 19% |
| 93 | 215.9 | 6.47 | Ag | Raman | 12.6 | Ti 49%, Ir 24%, Fe 22% |
| 94 | 222.7 | 6.67 | Au | infrared | 10.6 | Ti 61%, Fe 27% |
| 95 | 223.5 | 6.70 | Ag | Raman | 11.1 | Ti 53%, Fe 32% |
| 96 | 224.4 | 6.73 | Au | infrared | 12.4 | Fe 55%, Ti 35% |
| 97 | 225.7 | 6.77 | Ag | Raman | 10.0 | Fe 56%, Ti 36% |
| 98 | 226.5 | 6.79 | Ag | Raman | 9.5 | Ti 61%, Fe 30% |
| 99 | 232.5 | 6.97 | Au | infrared | 13.2 | Fe 63%, Ti 28% |
| 100 | 234.7 | 7.04 | Au | infrared | 12.9 | Fe 63%, Ti 28% |
| 101 | 236.0 | 7.08 | Ag | Raman | 9.2 | Fe 54%, Ti 36% |
| 102 | 239.9 | 7.19 | Au | infrared | 7.9 | Fe 56%, Ti 34% |
| 103 | 239.9 | 7.19 | Ag | Raman | 9.0 | Fe 59%, Ti 38% |
| 104 | 249.1 | 7.47 | Au | infrared | 4.2 | Fe 61%, Ti 29% |
| 105 | 262.7 | 7.88 | Au | infrared | 16.9 | Fe 59%, Ti 26% |
| 106 | 279.1 | 8.37 | Ag | Raman | 7.8 | Ti 97% |
| 107 | 284.4 | 8.53 | Ag | Raman | 12.8 | Ti 49%, Fe 48% |
| 108 | 284.6 | 8.53 | Au | infrared | 12.8 | Fe 51%, Ti 46% |
| 109 | 290.2 | 8.70 | Au | infrared | 15.4 | Ti 48%, Fe 47% |
| 110 | 295.7 | 8.86 | Au | infrared | 13.6 | Fe 66%, Ti 26% |
| 111 | 303.4 | 9.10 | Ag | Raman | 9.0 | Fe 70%, Ti 24% |
| 112 | 307.6 | 9.22 | Au | infrared | 9.4 | Fe 68%, Ti 27% |
| 113 | 311.1 | 9.33 | Ag | Raman | 4.2 | Fe 97% |
| 114 | 344.8 | 10.34 | Au | infrared | 6.5 | Fe 79% |
| 115 | 353.2 | 10.59 | Ag | Raman | 4.5 | Fe 97% |
| 116 | 355.6 | 10.66 | Au | infrared | 4.5 | Fe 96% |
| 117 | 371.0 | 11.12 | Au | infrared | 9.0 | Fe 88% |

The eigenvectors of the lowest and highest modes follow, weighted by mass and of unit length, with one partner of any degenerate set:

| Atom | 44 cm⁻¹ (Au) | 46 cm⁻¹ (Au) | 47 cm⁻¹ (Ag) | 356 cm⁻¹ (Au) | 371 cm⁻¹ (Au) |
| --- | --- | --- | --- | --- | --- |
| Ti1 | -0.007 -0.014 0.033 | 0.035 0.033 0.016 | 0.037 0.002 0.017 | -0.012 -0.014 0.025 | -0.003 -0.013 0.011 |
| Ti2 | 0.007 0.036 -0.026 | 0.004 0.044 -0.009 | 0.009 0.019 0.022 | 0.005 0.007 -0.019 | 0.002 -0.008 0.011 |
| Ti3 | 0.004 -0.009 0.021 | -0.008 -0.010 0.006 | 0.003 -0.025 -0.021 | -0.010 -0.002 -0.039 | 0.015 0.000 0.023 |
| Ti4 | 0.013 0.002 -0.043 | -0.022 -0.026 0.015 | 0.015 -0.026 -0.032 | 0.024 0.005 0.043 | 0.018 0.000 0.014 |
| Ti5 | 0.013 0.002 -0.043 | -0.022 -0.026 0.015 | -0.015 0.026 0.032 | 0.024 0.005 0.043 | 0.018 0.000 0.014 |
| Ti6 | 0.004 -0.009 0.021 | -0.008 -0.010 0.006 | -0.003 0.025 0.021 | -0.010 -0.002 -0.039 | 0.015 0.000 0.023 |
| Ti7 | 0.007 0.036 -0.026 | 0.004 0.044 -0.009 | -0.009 -0.019 -0.022 | 0.005 0.007 -0.019 | 0.002 -0.008 0.011 |
| Ti8 | -0.007 -0.014 0.033 | 0.035 0.033 0.016 | -0.037 -0.002 -0.017 | -0.012 -0.014 0.025 | -0.003 -0.013 0.011 |
| Fe1 | 0.010 -0.027 0.018 | -0.016 0.028 0.004 | 0.038 -0.009 0.020 | -0.023 0.073 -0.316 | -0.038 0.021 -0.259 |
| Fe2 | -0.060 0.026 0.016 | -0.069 -0.007 0.004 | 0.000 0.000 0.000 | -0.376 -0.393 0.212 | -0.185 -0.209 0.113 |
| Fe3 | 0.087 -0.034 -0.019 | -0.058 -0.001 0.006 | 0.000 0.000 0.000 | 0.341 0.345 -0.209 | -0.277 -0.299 0.180 |
| Fe4 | -0.037 0.042 -0.021 | 0.004 0.011 0.005 | -0.066 0.015 -0.014 | 0.005 -0.068 0.239 | -0.039 0.038 -0.334 |
| Fe5 | -0.037 0.042 -0.021 | 0.004 0.011 0.005 | 0.066 -0.015 0.014 | 0.005 -0.068 0.239 | -0.039 0.038 -0.334 |
| Fe6 | 0.003 -0.006 -0.005 | -0.034 0.077 0.009 | -0.073 0.055 0.029 | 0.020 0.057 0.023 | 0.112 0.280 0.143 |
| Fe7 | 0.003 -0.006 -0.005 | -0.034 0.077 0.009 | 0.073 -0.055 -0.029 | 0.020 0.057 0.023 | 0.112 0.280 0.143 |
| Fe8 | 0.010 -0.027 0.018 | -0.016 0.028 0.004 | -0.038 0.009 -0.020 | -0.023 0.073 -0.316 | -0.038 0.021 -0.259 |
| Lu1 | 0.041 0.105 -0.150 | -0.108 -0.122 -0.015 | 0.038 0.102 0.122 | 0.005 -0.002 0.002 | -0.003 0.001 -0.001 |
| Lu2 | -0.008 -0.080 0.133 | -0.076 -0.130 0.026 | -0.028 0.058 0.120 | -0.008 0.002 -0.002 | -0.002 0.001 -0.001 |
| Lu3 | 0.037 0.025 -0.119 | 0.056 0.154 -0.006 | -0.106 -0.054 -0.126 | 0.000 -0.001 -0.001 | -0.002 0.002 -0.001 |
| Lu4 | -0.083 -0.035 0.137 | 0.078 0.119 0.005 | -0.043 -0.064 -0.144 | -0.001 0.001 0.000 | -0.002 0.002 -0.001 |
| Lu5 | -0.083 -0.035 0.137 | 0.078 0.119 0.005 | 0.043 0.064 0.144 | -0.001 0.001 0.000 | -0.002 0.002 -0.001 |
| Lu6 | 0.037 0.025 -0.119 | 0.056 0.154 -0.006 | 0.106 0.054 0.126 | 0.000 -0.001 -0.001 | -0.002 0.002 -0.001 |
| Lu7 | -0.008 -0.080 0.133 | -0.076 -0.130 0.026 | 0.028 -0.058 -0.120 | -0.008 0.002 -0.002 | -0.002 0.001 -0.001 |
| Lu8 | 0.041 0.105 -0.150 | -0.108 -0.122 -0.015 | -0.038 -0.102 -0.122 | 0.005 -0.002 0.002 | -0.003 0.001 -0.001 |
| Ir1 | -0.108 -0.119 0.201 | -0.181 -0.237 -0.032 | -0.056 -0.001 -0.122 | 0.052 -0.008 0.007 | 0.030 -0.013 0.005 |
| Ir2 | 0.001 0.009 -0.005 | 0.066 -0.127 0.044 | 0.026 -0.019 0.045 | 0.002 0.011 0.007 | 0.067 0.145 0.062 |
| Ir3 | -0.108 -0.119 0.201 | -0.181 -0.237 -0.032 | 0.056 0.001 0.122 | 0.052 -0.008 0.007 | 0.030 -0.013 0.005 |
| Ir4 | 0.001 0.009 -0.005 | 0.066 -0.127 0.044 | -0.026 0.019 -0.045 | 0.002 0.011 0.007 | 0.067 0.145 0.062 |
| Ir5 | 0.056 0.093 -0.156 | -0.029 -0.007 -0.030 | 0.028 0.080 0.162 | 0.001 0.001 0.000 | 0.002 0.000 -0.001 |
| Ir6 | 0.049 -0.054 -0.065 | 0.212 -0.009 0.047 | 0.000 0.000 0.000 | 0.013 0.017 -0.056 | -0.093 -0.122 0.075 |
| Ir7 | -0.025 0.002 0.042 | 0.059 0.068 0.023 | 0.000 0.000 0.000 | -0.050 -0.064 0.077 | -0.081 -0.107 0.056 |
| Ir8 | 0.056 0.093 -0.156 | -0.029 -0.007 -0.030 | -0.028 -0.080 -0.162 | 0.001 0.001 0.000 | 0.002 0.000 -0.001 |
| Pt1 | 0.149 0.175 -0.213 | -0.118 -0.199 -0.015 | -0.029 0.063 -0.109 | -0.039 0.006 0.001 | 0.037 -0.014 0.002 |
| Pt2 | 0.149 0.175 -0.213 | -0.118 -0.199 -0.015 | 0.029 -0.063 0.109 | -0.039 0.006 0.001 | 0.037 -0.014 0.002 |
| Pt3 | -0.080 -0.159 0.308 | -0.021 -0.079 -0.042 | -0.127 -0.179 -0.273 | 0.000 0.000 0.000 | 0.002 -0.001 -0.001 |
| Pt4 | -0.005 -0.048 0.079 | 0.062 0.204 0.015 | -0.057 -0.188 -0.217 | 0.018 -0.010 0.006 | 0.022 -0.019 0.002 |
| Pt5 | -0.016 0.051 -0.191 | 0.187 0.314 -0.012 | -0.082 -0.172 -0.246 | -0.008 0.004 -0.007 | 0.025 -0.023 0.003 |
| Pt6 | -0.016 0.051 -0.191 | 0.187 0.314 -0.012 | 0.082 0.172 0.246 | -0.008 0.004 -0.007 | 0.025 -0.023 0.003 |
| Pt7 | -0.080 -0.159 0.308 | -0.021 -0.079 -0.042 | 0.127 0.179 0.273 | 0.000 0.000 0.000 | 0.002 -0.001 -0.001 |
| Pt8 | -0.005 -0.048 0.079 | 0.062 0.204 0.015 | 0.057 0.188 0.217 | 0.018 -0.010 0.006 | 0.022 -0.019 0.002 |

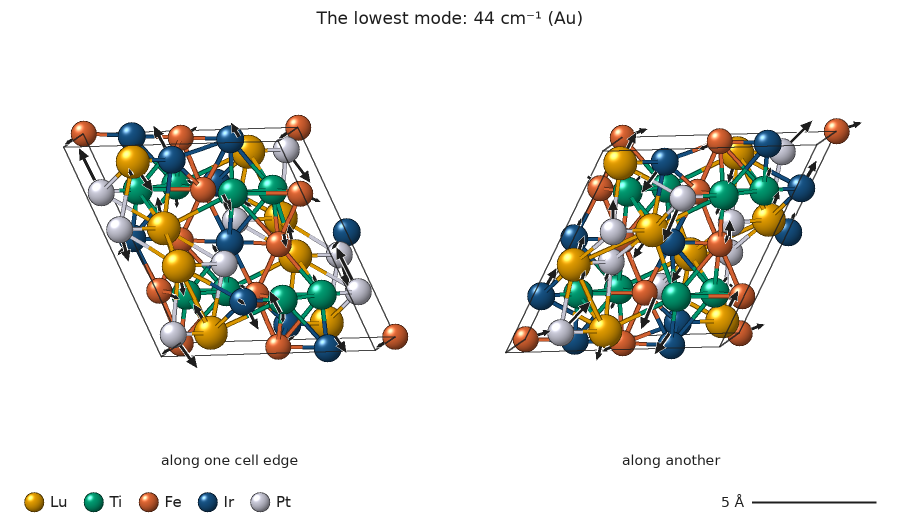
The lowest mode of ordering F2-1 (P-1), at 44 cm⁻¹ (Au). Its kinetic energy and motion: Pt 54%, Ir 22%, Lu 20%. The arrows give the atoms' displacements, much enlarged and seen along two edges of the cell. Those under 15% of the largest are left out.

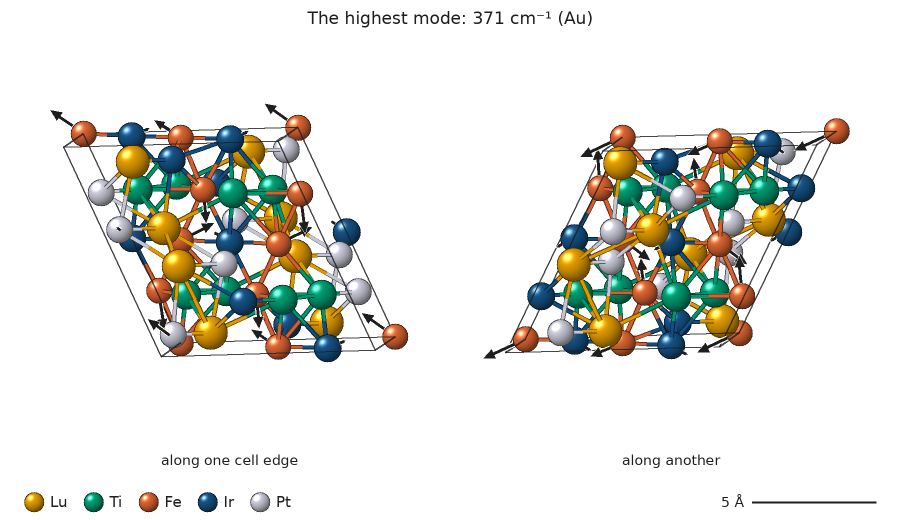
The highest mode of ordering F2-1 (P-1), at 371 cm⁻¹ (Au). Its kinetic energy and motion: Fe 88%. The arrows give the atoms' displacements, much enlarged and seen along two edges of the cell. Those under 15% of the largest are left out.

### Convergence and error bars

To test the settings, a mode was frozen in, by 0.03 Å for the atom that moves most, in both senses. The table has its normal coordinate Q in Å √amu, and the returned forces projected on it, in eV/(Å √amu). The frequency is 521.47 times the root of (F₋ − F₊)/2Q.

| Mode | k-mesh | Cutoff (eV) | Q | F₊ | F₋ | cm⁻¹ |
| --- | --- | --- | --- | --- | --- | --- |
| 44 cm⁻¹ (Au) | 5×5×4 | 500 | 1.17951 | -0.008576 | 0.008576 | 44.46 |
| 44 cm⁻¹ (Au) | 7×7×7 | 500 | 1.17951 | -0.008600 | 0.008600 | 44.53 |
| 44 cm⁻¹ (Au) | 5×5×4 | 650 | 1.17951 | -0.008590 | 0.008590 | 44.50 |
| 371 cm⁻¹ (Au) | 5×5×4 | 500 | 0.50357 | -0.255262 | 0.255262 | 371.27 |
| 371 cm⁻¹ (Au) | 7×7×7 | 500 | 0.50357 | -0.255288 | 0.255288 | 371.29 |
| 371 cm⁻¹ (Au) | 5×5×4 | 650 | 0.50357 | -0.255112 | 0.255112 | 371.17 |

So the mode at 44 cm⁻¹ (Au) moves by 0.06 for the finer mesh, 0.04 for the higher cutoff, 0.19 for freezing the mode in place of single atoms and 0.02 for the noise in the force constants, which add in quadrature to ±0.3 cm⁻¹.

So the mode at 371 cm⁻¹ (Au) moves by 0.02 for the finer mesh, 0.11 for the higher cutoff, 0.23 for freezing the mode in place of single atoms and 0.02 for the noise in the force constants, which add in quadrature to ±0.3 cm⁻¹.

The error bars are numerical, and rounded up. They leave out the functional's own error, which is usually the larger, and all effects of temperature.

### Against the learned potential

The search for structures calculated the same modes in its learned interatomic potential, which is neither PET-MAD nor PET-OMat, and returned the frequencies in the last column.

| Place | DFT (cm⁻¹) | Potential (cm⁻¹) |
| --- | --- | --- |
| 1 | 44 | 44 |
| 2 | 46 | 45 |
| 3 | 47 | 48 |
| 4 | 55 | 58 |
| 5 | 56 | 58 |
| 6 | 60 | 60 |
| 7 | 61 | 64 |
| 8 | 63 | 66 |
| 9 | 65 | 67 |
| 10 | 65 | 69 |
| 11 | 67 | 70 |
| 12 | 69 | 71 |
| 13 | 72 | 73 |
| 14 | 72 | 73 |
| 15 | 75 | 76 |
| 16 | 75 | 77 |
| 17 | 76 | 77 |
| 18 | 79 | 80 |
| 19 | 79 | 80 |
| 20 | 82 | 83 |
| 21 | 83 | 84 |
| 22 | 87 | 86 |
| 23 | 87 | 87 |
| 24 | 87 | 88 |
| 25 | 88 | 90 |
| 26 | 89 | 90 |
| 27 | 89 | 92 |
| 28 | 91 | 92 |
| 29 | 93 | 94 |
| 30 | 94 | 95 |
| 31 | 95 | 96 |
| 32 | 95 | 98 |
| 33 | 96 | 98 |
| 34 | 97 | 98 |
| 35 | 98 | 100 |
| 36 | 99 | 100 |
| 37 | 101 | 104 |
| 38 | 103 | 106 |
| 39 | 103 | 106 |
| 40 | 104 | 108 |
| 41 | 108 | 109 |
| 42 | 110 | 111 |
| 43 | 111 | 111 |
| 44 | 111 | 115 |
| 45 | 114 | 117 |
| 46 | 115 | 119 |
| 47 | 116 | 119 |
| 48 | 117 | 120 |
| 49 | 118 | 121 |
| 50 | 119 | 121 |
| 51 | 122 | 123 |
| 52 | 122 | 124 |
| 53 | 123 | 125 |
| 54 | 125 | 125 |
| 55 | 126 | 128 |
| 56 | 127 | 129 |
| 57 | 130 | 130 |
| 58 | 130 | 132 |
| 59 | 131 | 133 |
| 60 | 136 | 137 |
| 61 | 137 | 137 |
| 62 | 139 | 140 |
| 63 | 139 | 140 |
| 64 | 143 | 143 |
| 65 | 146 | 147 |
| 66 | 149 | 153 |
| 67 | 154 | 157 |
| 68 | 156 | 158 |
| 69 | 157 | 161 |
| 70 | 160 | 164 |
| 71 | 165 | 167 |
| 72 | 165 | 168 |
| 73 | 169 | 176 |
| 74 | 169 | 177 |
| 75 | 171 | 178 |
| 76 | 173 | 180 |
| 77 | 176 | 181 |
| 78 | 180 | 186 |
| 79 | 183 | 187 |
| 80 | 184 | 189 |
| 81 | 186 | 190 |
| 82 | 188 | 193 |
| 83 | 192 | 195 |
| 84 | 194 | 197 |
| 85 | 194 | 199 |
| 86 | 198 | 200 |
| 87 | 199 | 200 |
| 88 | 203 | 204 |
| 89 | 208 | 210 |
| 90 | 210 | 211 |
| 91 | 213 | 217 |
| 92 | 215 | 220 |
| 93 | 216 | 222 |
| 94 | 223 | 223 |
| 95 | 224 | 225 |
| 96 | 224 | 227 |
| 97 | 226 | 231 |
| 98 | 227 | 233 |
| 99 | 232 | 233 |
| 100 | 235 | 235 |
| 101 | 236 | 235 |
| 102 | 240 | 237 |
| 103 | 240 | 242 |
| 104 | 249 | 245 |
| 105 | 263 | 269 |
| 106 | 279 | 293 |
| 107 | 284 | 293 |
| 108 | 285 | 294 |
| 109 | 290 | 299 |
| 110 | 296 | 306 |
| 111 | 303 | 308 |
| 112 | 308 | 311 |
| 113 | 311 | 318 |
| 114 | 345 | 342 |
| 115 | 353 | 354 |
| 116 | 356 | 355 |
| 117 | 371 | 372 |

Paired in order of frequency, the learned potential's 117 optical modes differ from DFT's by 4 cm⁻¹ in root mean square, and by 14 at most. Above 100 cm⁻¹ the potential is 1.8% higher at the median. Its lowest is 44 cm⁻¹ and its highest 372. Each method is on its own relaxed cell.

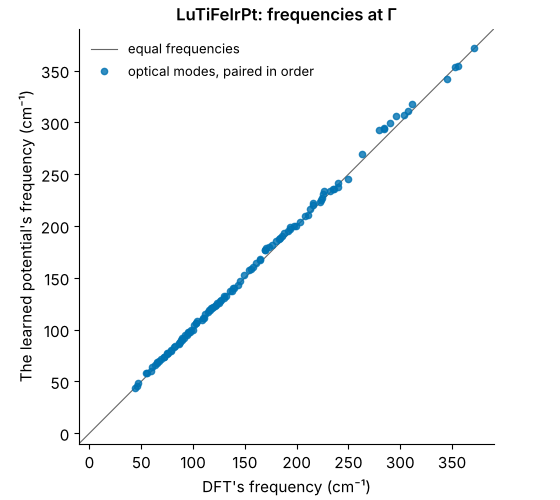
The optical frequencies at Γ of ordering F2-1 (P-1), in the learned potential against DFT, paired in order of frequency and not by symmetry. An imaginary frequency is drawn as negative.


```
Our DFT code, r²SCAN+rVV10 with spin, a relaxation of the cell and the atoms: 40 atoms (P-1 at rest), 5×5×4 k-points, 500 eV, 24 s on one NVIDIA H100 GPU
Our DFT code, r²SCAN+rVV10 with spin, the forces and stress at rest: 40 atoms (P-1 at rest), 5×5×4 k-points, 500 eV, 10 s on one NVIDIA H100 GPU
Our DFT code, r²SCAN+rVV10 with spin, the forces of a displaced cell: 40 atoms (P-1 at rest), 5×5×4 k-points, 500 eV, 16 s (median of 120 runs) on one NVIDIA H100 GPU
Our DFT code, r²SCAN+rVV10 with spin, the forces of a frozen mode: 40 atoms (P-1 at rest), 5×5×4 k-points, 500 eV, 15 s (median of 4 runs) on one NVIDIA H100 GPU
Our DFT code, r²SCAN+rVV10 with spin, the forces of a frozen mode: 40 atoms (P-1 at rest), 7×7×7 k-points, 500 eV, 43 s (median of 4 runs) on one NVIDIA H100 GPU
Our DFT code, r²SCAN+rVV10 with spin, the forces of a frozen mode: 40 atoms (P-1 at rest), 5×5×4 k-points, 650 eV, 20 s (median of 4 runs) on one NVIDIA H100 GPU
```

### Limits

Only Γ was calculated, so these modes say nothing of distortions that enlarge the cell. They are harmonic, at 0 K.

## The vibrations under pressure: polymorph F2 of LuTiFeIrPt

### Ordering F2-1 (P-1)

It stands for 67% of the polymorph at 300 K. Its modes are its own, so what follows isn't averaged with other orderings.

The modes are from r²SCAN+rVV10, in our DFT code. The log of the vibrations tells of the spins.

Pressure shortens bonds and usually raises their frequencies, and a mode that falls instead may point to a coming distortion. The elastic constants and the atoms' shifts under strain, from strained cells, gave the cell and the atoms for a small pressure of each sign. Each of those cells then had its force constants calculated as the relaxed one had, by displacements of 0.015 Å in r²SCAN+rVV10, in our DFT code.

The relaxed cell was strained in each of the six ways, in both senses, with the atoms held at their fractional places. The stress in GPa, positive in tension, and the forces in eV/Å are from r²SCAN+rVV10 on a mesh of 6×5×5 k-points. Shears are engineering strains, and tensors are listed as xx, yy, zz, yz, xz and xy. Our DFT code returned:

```
strain xx +1%
stress 2.6078 1.3397 1.1443 -0.0035 -0.0110 -0.1732
Ti1 0.01048 0.02199 0.01282
Ti2 -0.00818 -0.01578 -0.02621
Ti3 0.01101 0.02207 -0.02336
Ti4 -0.02404 -0.03022 0.02991
Ti5 0.02404 0.03022 -0.02991
Ti6 -0.01101 -0.02207 0.02336
Ti7 0.00818 0.01578 0.02621
Ti8 -0.01048 -0.02199 -0.01282
Fe1 -0.02490 -0.00032 -0.01303
Fe2 0.00000 0.00000 0.00000
Fe3 0.00000 0.00000 0.00000
Fe4 -0.01376 -0.00968 -0.00466
Fe5 0.01376 0.00968 0.00466
Fe6 0.00450 0.00197 0.00437
Fe7 -0.00450 -0.00197 -0.00437
Fe8 0.02490 0.00032 0.01303
Lu1 -0.04181 0.02978 -0.00978
Lu2 0.04860 -0.04530 -0.00457
Lu3 -0.03298 0.04843 0.00769
Lu4 0.03834 -0.05289 -0.00187
Lu5 -0.03834 0.05289 0.00187
Lu6 0.03298 -0.04843 -0.00769
Lu7 -0.04860 0.04530 0.00457
Lu8 0.04181 -0.02978 0.00978
Ir1 -0.06824 0.01894 0.01250
Ir2 0.00365 -0.00969 0.00409
Ir3 0.06824 -0.01894 -0.01250
Ir4 -0.00365 0.00969 -0.00409
Ir5 -0.00903 -0.00105 0.00524
Ir6 0.00000 0.00000 0.00000
Ir7 0.00000 0.00000 0.00000
Ir8 0.00903 0.00105 -0.00524
Pt1 0.06984 0.01959 -0.01282
Pt2 -0.06984 -0.01959 0.01282
Pt3 -0.01358 -0.01060 -0.00095
Pt4 0.07405 -0.01060 -0.02501
Pt5 -0.09992 0.00300 0.02455
Pt6 0.09992 -0.00300 -0.02455
Pt7 0.01358 0.01060 0.00095
Pt8 -0.07405 0.01060 0.02501

strain xx -1%
stress -2.8206 -1.4444 -1.2215 -0.0040 0.0389 0.1974
Ti1 -0.01216 -0.03150 -0.01020
Ti2 0.01313 0.01925 0.02222
Ti3 0.00001 -0.02130 0.01812
Ti4 0.02310 0.01918 -0.03337
Ti5 -0.02310 -0.01918 0.03337
Ti6 -0.00001 0.02130 -0.01812
Ti7 -0.01313 -0.01925 -0.02222
Ti8 0.01216 0.03150 0.01020
Fe1 0.02574 -0.00245 0.00834
Fe2 0.00000 0.00000 0.00000
Fe3 0.00000 0.00000 0.00000
Fe4 0.01310 0.00727 0.00873
Fe5 -0.01310 -0.00727 -0.00873
Fe6 -0.00073 -0.00820 -0.00174
Fe7 0.00073 0.00820 0.00174
Fe8 -0.02574 0.00245 -0.00834
Lu1 0.04413 -0.03316 0.00636
Lu2 -0.05289 0.04431 0.00636
Lu3 0.03603 -0.05613 -0.01111
Lu4 -0.04264 0.05436 0.00116
Lu5 0.04264 -0.05436 -0.00116
Lu6 -0.03603 0.05613 0.01111
Lu7 0.05289 -0.04431 -0.00636
Lu8 -0.04413 0.03316 -0.00636
Ir1 0.08284 -0.03138 -0.01639
Ir2 -0.00825 0.00534 -0.00151
Ir3 -0.08284 0.03138 0.01639
Ir4 0.00825 -0.00534 0.00151
Ir5 0.00857 -0.00050 -0.00430
Ir6 0.00000 0.00000 0.00000
Ir7 0.00000 0.00000 0.00000
Ir8 -0.00857 0.00050 0.00430
Pt1 -0.07874 -0.01979 0.01523
Pt2 0.07874 0.01979 -0.01523
Pt3 0.01761 0.01456 0.00179
Pt4 -0.09246 0.00923 0.02471
Pt5 0.12140 0.00045 -0.02651
Pt6 -0.12140 -0.00045 0.02651
Pt7 -0.01761 -0.01456 -0.00179
Pt8 0.09246 -0.00923 -0.02471

strain yy +1%
stress 1.3494 2.4673 1.2374 -0.0029 0.0435 0.0750
Ti1 0.00787 -0.01777 -0.02198
Ti2 0.00149 0.03738 0.03393
Ti3 -0.00641 -0.02691 -0.00555
Ti4 0.00048 0.03747 0.01025
Ti5 -0.00048 -0.03747 -0.01025
Ti6 0.00641 0.02691 0.00555
Ti7 -0.00149 -0.03738 -0.03393
Ti8 -0.00787 0.01777 0.02198
Fe1 -0.02207 -0.02465 0.00136
Fe2 0.00000 0.00000 0.00000
Fe3 0.00000 0.00000 0.00000
Fe4 -0.00540 -0.02359 0.01346
Fe5 0.00540 0.02359 -0.01346
Fe6 0.00512 -0.00687 0.00514
Fe7 -0.00512 0.00687 -0.00514
Fe8 0.02207 0.02465 -0.00136
Lu1 -0.03608 0.00586 0.01252
Lu2 0.02354 0.03145 -0.00141
Lu3 -0.01934 0.01226 0.01610
Lu4 0.02098 0.00580 0.01311
Lu5 -0.02098 -0.00580 -0.01311
Lu6 0.01934 -0.01226 -0.01610
Lu7 -0.02354 -0.03145 0.00141
Lu8 0.03608 -0.00586 -0.01252
Ir1 -0.06524 0.05128 0.02571
Ir2 -0.00950 0.00255 0.00408
Ir3 0.06524 -0.05128 -0.02571
Ir4 0.00950 -0.00255 -0.00408
Ir5 -0.00624 -0.02011 -0.01165
Ir6 0.00000 0.00000 0.00000
Ir7 0.00000 0.00000 0.00000
Ir8 0.00624 0.02011 0.01165
Pt1 0.04274 -0.04563 -0.04323
Pt2 -0.04274 0.04563 0.04323
Pt3 -0.01152 -0.04095 -0.00374
Pt4 -0.01562 -0.08114 -0.03109
Pt5 0.01290 0.05856 0.03621
Pt6 -0.01290 -0.05856 -0.03621
Pt7 0.01152 0.04095 0.00374
Pt8 0.01562 0.08114 0.03109

strain yy -1%
stress -1.4332 -2.6942 -1.3261 -0.0165 -0.0239 -0.0851
Ti1 -0.00887 0.00933 0.02557
Ti2 -0.00020 -0.03892 -0.03859
Ti3 0.01738 0.02860 -0.00224
Ti4 -0.00562 -0.05385 -0.01078
Ti5 0.00562 0.05385 0.01078
Ti6 -0.01738 -0.02860 0.00224
Ti7 0.00020 0.03892 0.03859
Ti8 0.00887 -0.00933 -0.02557
Fe1 0.01860 0.02157 -0.01035
Fe2 0.00000 0.00000 0.00000
Fe3 0.00000 0.00000 0.00000
Fe4 0.00285 0.02149 -0.00966
Fe5 -0.00285 -0.02149 0.00966
Fe6 -0.00153 0.00224 -0.00137
Fe7 0.00153 -0.00224 0.00137
Fe8 -0.01860 -0.02157 0.01035
Lu1 0.03666 -0.00769 -0.01752
Lu2 -0.02542 -0.03622 0.00476
Lu3 0.01987 -0.01714 -0.02017
Lu4 -0.02252 -0.00638 -0.01356
Lu5 0.02252 0.00638 0.01356
Lu6 -0.01987 0.01714 0.02017
Lu7 0.02542 0.03622 -0.00476
Lu8 -0.03666 0.00769 0.01752
Ir1 0.07572 -0.06786 -0.03384
Ir2 0.00761 -0.00662 -0.00125
Ir3 -0.07572 0.06786 0.03384
Ir4 -0.00761 0.00662 0.00125
Ir5 0.00371 0.02220 0.01538
Ir6 0.00000 0.00000 0.00000
Ir7 0.00000 0.00000 0.00000
Ir8 -0.00371 -0.02220 -0.01538
Pt1 -0.04783 0.05279 0.04864
Pt2 0.04783 -0.05279 -0.04864
Pt3 0.01408 0.04698 0.00773
Pt4 0.00920 0.08495 0.03313
Pt5 -0.00329 -0.05912 -0.03670
Pt6 0.00329 0.05912 0.03670
Pt7 -0.01408 -0.04698 -0.00773
Pt8 -0.00920 -0.08495 -0.03313

strain zz +1%
stress 1.1414 1.2329 2.6794 -0.0141 0.0003 0.0761
Ti1 -0.00298 -0.01498 0.02841
Ti2 0.00693 0.01838 -0.01781
Ti3 -0.00290 0.02343 -0.00300
Ti4 -0.02301 -0.02257 -0.01298
Ti5 0.02301 0.02257 0.01298
Ti6 0.00290 -0.02343 0.00300
Ti7 -0.00693 -0.01838 0.01781
Ti8 0.00298 0.01498 -0.02841
Fe1 -0.01461 -0.02668 -0.00508
Fe2 0.00000 0.00000 0.00000
Fe3 0.00000 0.00000 0.00000
Fe4 -0.01695 -0.03263 0.00382
Fe5 0.01695 0.03263 -0.00382
Fe6 0.00696 0.00464 0.00102
Fe7 -0.00696 -0.00464 -0.00102
Fe8 0.01461 0.02668 0.00508
Lu1 0.00285 -0.01580 -0.00723
Lu2 0.00260 0.02597 0.00203
Lu3 0.02725 0.00765 -0.00826
Lu4 -0.01646 -0.00572 0.01483
Lu5 0.01646 0.00572 -0.01483
Lu6 -0.02725 -0.00765 0.00826
Lu7 -0.00260 -0.02597 -0.00203
Lu8 -0.00285 0.01580 0.00723
Ir1 -0.02767 -0.01299 -0.08121
Ir2 -0.01200 -0.00454 -0.00354
Ir3 0.02767 0.01299 0.08121
Ir4 0.01200 0.00454 0.00354
Ir5 -0.00348 -0.00177 -0.00577
Ir6 0.00000 0.00000 0.00000
Ir7 0.00000 0.00000 0.00000
Ir8 0.00348 0.00177 0.00577
Pt1 0.01401 0.00352 0.08001
Pt2 -0.01401 -0.00352 -0.08001
Pt3 0.00127 -0.00349 -0.00157
Pt4 0.00554 -0.01725 0.06976
Pt5 -0.00117 0.01898 -0.07907
Pt6 0.00117 -0.01898 0.07907
Pt7 -0.00127 0.00349 0.00157
Pt8 -0.00554 0.01725 -0.06976

strain zz -1%
stress -1.2247 -1.3310 -2.9147 0.0016 0.0160 -0.0846
Ti1 0.00472 0.00903 -0.01975
Ti2 -0.00692 -0.01874 0.00905
Ti3 0.01306 -0.02513 0.00110
Ti4 0.01980 0.01250 0.00646
Ti5 -0.01980 -0.01250 -0.00646
Ti6 -0.01306 0.02513 -0.00110
Ti7 0.00692 0.01874 -0.00905
Ti8 -0.00472 -0.00903 0.01975
Fe1 0.01721 0.02894 -0.00124
Fe2 0.00000 0.00000 0.00000
Fe3 0.00000 0.00000 0.00000
Fe4 0.01786 0.03558 0.00066
Fe5 -0.01786 -0.03558 -0.00066
Fe6 -0.00359 -0.01069 0.00156
Fe7 0.00359 0.01069 -0.00156
Fe8 -0.01721 -0.02894 0.00124
Lu1 -0.00448 0.01554 0.00774
Lu2 -0.00419 -0.03086 -0.00421
Lu3 -0.02802 -0.01294 0.00967
Lu4 0.01624 0.00570 -0.01919
Lu5 -0.01624 -0.00570 0.01919
Lu6 0.02802 0.01294 -0.00967
Lu7 0.00419 0.03086 0.00421
Lu8 0.00448 -0.01554 -0.00774
Ir1 0.03554 0.00498 0.08188
Ir2 0.00726 0.00283 0.00493
Ir3 -0.03554 -0.00498 -0.08188
Ir4 -0.00726 -0.00283 -0.00493
Ir5 0.00099 0.00093 0.00794
Ir6 0.00000 0.00000 0.00000
Ir7 0.00000 0.00000 0.00000
Ir8 -0.00099 -0.00093 -0.00794
Pt1 -0.01473 -0.00034 -0.08549
Pt2 0.01473 0.00034 0.08549
Pt3 0.00099 0.00386 0.00441
Pt4 -0.01115 0.01534 -0.07721
Pt5 0.00785 -0.01824 0.08792
Pt6 -0.00785 0.01824 -0.08792
Pt7 -0.00099 -0.00386 -0.00441
Pt8 0.01115 -0.01534 0.07721

strain yz +2%
stress -0.0261 -0.0683 -0.0845 1.4162 0.1125 -0.0269
Ti1 -0.01685 -0.02113 -0.02716
Ti2 0.00536 0.04245 0.05024
Ti3 0.01111 -0.01815 0.02065
Ti4 0.01139 0.02948 0.00059
Ti5 -0.01139 -0.02948 -0.00059
Ti6 -0.01111 0.01815 -0.02065
Ti7 -0.00536 -0.04245 -0.05024
Ti8 0.01685 0.02113 0.02716
Fe1 0.00108 0.00069 -0.03002
Fe2 0.00000 0.00000 0.00000
Fe3 0.00000 0.00000 0.00000
Fe4 -0.01216 0.00248 -0.03418
Fe5 0.01216 -0.00248 0.03418
Fe6 0.00059 -0.00906 -0.00167
Fe7 -0.00059 0.00906 0.00167
Fe8 -0.00108 -0.00069 0.03002
Lu1 -0.01818 0.04566 -0.04549
Lu2 0.00525 -0.01303 0.05769
Lu3 0.02134 0.01468 -0.00223
Lu4 -0.01115 0.03255 0.00458
Lu5 0.01115 -0.03255 -0.00458
Lu6 -0.02134 -0.01468 0.00223
Lu7 -0.00525 0.01303 -0.05769
Lu8 0.01818 -0.04566 0.04549
Ir1 0.02938 0.11854 0.02122
Ir2 -0.00628 0.00009 -0.00210
Ir3 -0.02938 -0.11854 -0.02122
Ir4 0.00628 -0.00009 0.00210
Ir5 -0.01134 -0.03321 -0.01522
Ir6 0.00000 0.00000 0.00000
Ir7 0.00000 0.00000 0.00000
Ir8 0.01134 0.03321 0.01522
Pt1 -0.02808 -0.11719 -0.02347
Pt2 0.02808 0.11719 0.02347
Pt3 -0.00907 -0.01688 -0.04056
Pt4 -0.07536 -0.09774 -0.06728
Pt5 0.07958 0.09194 0.04026
Pt6 -0.07958 -0.09194 -0.04026
Pt7 0.00907 0.01688 0.04056
Pt8 0.07536 0.09774 0.06728

strain yz -2%
stress -0.0279 -0.0907 -0.0514 -1.4264 -0.1148 0.0349
Ti1 0.01967 0.01370 0.03306
Ti2 -0.00780 -0.04114 -0.05697
Ti3 0.00392 0.01323 -0.02616
Ti4 -0.02019 -0.03714 -0.00294
Ti5 0.02019 0.03714 0.00294
Ti6 -0.00392 -0.01323 0.02616
Ti7 0.00780 0.04114 0.05697
Ti8 -0.01967 -0.01370 -0.03306
Fe1 0.00129 -0.00553 0.02508
Fe2 0.00000 0.00000 0.00000
Fe3 0.00000 0.00000 0.00000
Fe4 0.01253 -0.00532 0.03531
Fe5 -0.01253 0.00532 -0.03531
Fe6 0.00125 0.00305 0.00558
Fe7 -0.00125 -0.00305 -0.00558
Fe8 -0.00129 0.00553 -0.02508
Lu1 0.01608 -0.04460 0.04152
Lu2 -0.00493 0.00597 -0.05441
Lu3 -0.02512 -0.01994 -0.00041
Lu4 0.01384 -0.03020 -0.00704
Lu5 -0.01384 0.03020 0.00704
Lu6 0.02512 0.01994 0.00041
Lu7 0.00493 -0.00597 0.05441
Lu8 -0.01608 0.04460 -0.04152
Ir1 -0.01602 -0.12686 -0.02283
Ir2 0.00438 -0.00327 0.00551
Ir3 0.01602 0.12686 0.02283
Ir4 -0.00438 0.00327 -0.00551
Ir5 0.00810 0.03359 0.01635
Ir6 0.00000 0.00000 0.00000
Ir7 0.00000 0.00000 0.00000
Ir8 -0.00810 -0.03359 -0.01635
Pt1 0.01956 0.11668 0.02455
Pt2 -0.01956 -0.11668 -0.02455
Pt3 0.01101 0.02090 0.04128
Pt4 0.07130 0.09918 0.06407
Pt5 -0.06787 -0.08781 -0.03492
Pt6 0.06787 0.08781 0.03492
Pt7 -0.01101 -0.02090 -0.04128
Pt8 -0.07130 -0.09918 -0.06407

strain xz +2%
stress -0.1099 0.0324 -0.0834 0.1222 1.3179 0.0152
Ti1 -0.00652 -0.01047 0.01586
Ti2 -0.00735 0.02168 -0.02224
Ti3 -0.00624 -0.00911 0.02673
Ti4 0.00711 0.01484 -0.04509
Ti5 -0.00711 -0.01484 0.04509
Ti6 0.00624 0.00911 -0.02673
Ti7 0.00735 -0.02168 0.02224
Ti8 0.00652 0.01047 -0.01586
Fe1 0.00662 0.01848 -0.01638
Fe2 0.00000 0.00000 0.00000
Fe3 0.00000 0.00000 0.00000
Fe4 -0.00699 -0.00051 -0.02294
Fe5 0.00699 0.00051 0.02294
Fe6 -0.00161 0.00353 0.00083
Fe7 0.00161 -0.00353 -0.00083
Fe8 -0.00662 -0.01848 0.01638
Lu1 -0.02274 -0.00017 0.03350
Lu2 0.01098 0.00927 -0.02168
Lu3 0.03515 0.02701 0.06665
Lu4 -0.02005 -0.00667 -0.04811
Lu5 0.02005 0.00667 0.04811
Lu6 -0.03515 -0.02701 -0.06665
Lu7 -0.01098 -0.00927 0.02168
Lu8 0.02274 0.00017 -0.03350
Ir1 0.06056 0.04624 -0.03199
Ir2 -0.00513 0.00024 -0.00656
Ir3 -0.06056 -0.04624 0.03199
Ir4 0.00513 -0.00024 0.00656
Ir5 0.01222 0.01261 -0.00003
Ir6 0.00000 0.00000 0.00000
Ir7 0.00000 0.00000 0.00000
Ir8 -0.01222 -0.01261 0.00003
Pt1 -0.03982 -0.05230 0.07272
Pt2 0.03982 0.05230 -0.07272
Pt3 0.00248 0.01085 -0.01470
Pt4 -0.06449 -0.04438 0.05312
Pt5 0.06644 0.04711 -0.05639
Pt6 -0.06644 -0.04711 0.05639
Pt7 -0.00248 -0.01085 0.01470
Pt8 0.06449 0.04438 -0.05312

strain xz -2%
stress -0.0130 -0.1034 -0.0571 -0.1048 -1.3391 -0.0332
Ti1 0.01092 -0.00202 -0.01251
Ti2 0.00139 -0.01855 0.01453
Ti3 0.01634 0.00546 -0.02946
Ti4 -0.01503 -0.02322 0.04151
Ti5 0.01503 0.02322 -0.04151
Ti6 -0.01634 -0.00546 0.02946
Ti7 -0.00139 0.01855 -0.01453
Ti8 -0.01092 0.00202 0.01251
Fe1 -0.00953 -0.02250 0.01180
Fe2 0.00000 0.00000 0.00000
Fe3 0.00000 0.00000 0.00000
Fe4 0.00394 -0.00117 0.02579
Fe5 -0.00394 0.00117 -0.02579
Fe6 0.00454 -0.00862 0.00197
Fe7 -0.00454 0.00862 -0.00197
Fe8 0.00953 0.02250 -0.01180
Lu1 0.02276 -0.00151 -0.03727
Lu2 -0.01337 -0.01486 0.02165
Lu3 -0.03566 -0.03216 -0.06783
Lu4 0.01925 0.00509 0.04483
Lu5 -0.01925 -0.00509 -0.04483
Lu6 0.03566 0.03216 0.06783
Lu7 0.01337 0.01486 -0.02165
Lu8 -0.02276 0.00151 0.03727
Ir1 -0.05030 -0.06513 0.03061
Ir2 0.00090 -0.00534 0.00782
Ir3 0.05030 0.06513 -0.03061
Ir4 -0.00090 0.00534 -0.00782
Ir5 -0.01121 -0.01160 0.00348
Ir6 0.00000 0.00000 0.00000
Ir7 0.00000 0.00000 0.00000
Ir8 0.01121 0.01160 -0.00348
Pt1 0.03389 0.05766 -0.07544
Pt2 -0.03389 -0.05766 0.07544
Pt3 0.00304 -0.00649 0.01743
Pt4 0.05099 0.05095 -0.05492
Pt5 -0.05317 -0.05352 0.06162
Pt6 0.05317 0.05352 -0.06162
Pt7 -0.00304 0.00649 -0.01743
Pt8 -0.05099 -0.05095 0.05492

strain xy +2%
stress -0.4524 0.0682 0.1257 -0.0425 0.0212 1.6489
Ti1 -0.00644 -0.00598 -0.02094
Ti2 -0.01667 -0.03346 -0.00156
Ti3 0.01632 0.01690 -0.03388
Ti4 -0.04257 -0.02941 0.03046
Ti5 0.04257 0.02941 -0.03046
Ti6 -0.01632 -0.01690 0.03388
Ti7 0.01667 0.03346 0.00156
Ti8 0.00644 0.00598 0.02094
Fe1 -0.03246 -0.00596 -0.03507
Fe2 0.00000 0.00000 0.00000
Fe3 0.00000 0.00000 0.00000
Fe4 -0.00992 -0.00944 -0.00611
Fe5 0.00992 0.00944 0.00611
Fe6 0.00335 0.00601 0.01297
Fe7 -0.00335 -0.00601 -0.01297
Fe8 0.03246 0.00596 0.03507
Lu1 0.07553 -0.05462 -0.00462
Lu2 -0.07355 0.02063 -0.00632
Lu3 0.10954 -0.03802 0.01931
Lu4 -0.07918 0.01720 -0.01366
Lu5 0.07918 -0.01720 0.01366
Lu6 -0.10954 0.03802 -0.01931
Lu7 0.07355 -0.02063 0.00632
Lu8 -0.07553 0.05462 0.00462
Ir1 0.03356 -0.10786 0.01776
Ir2 -0.00086 -0.02128 -0.00540
Ir3 -0.03356 0.10786 -0.01776
Ir4 0.00086 0.02128 0.00540
Ir5 -0.02097 -0.00866 0.00933
Ir6 0.00000 0.00000 0.00000
Ir7 0.00000 0.00000 0.00000
Ir8 0.02097 0.00866 -0.00933
Pt1 -0.01630 0.12489 -0.02944
Pt2 0.01630 -0.12489 0.02944
Pt3 -0.03008 -0.03473 0.00613
Pt4 -0.02697 0.02186 -0.03093
Pt5 0.02388 -0.02789 0.03872
Pt6 -0.02388 0.02789 -0.03872
Pt7 0.03008 0.03473 -0.00613
Pt8 0.02697 -0.02186 0.03093

strain xy -2%
stress 0.2864 -0.2508 -0.1987 0.0209 -0.0267 -1.6637
Ti1 -0.00185 0.00428 0.03000
Ti2 0.02695 0.03556 -0.00418
Ti3 -0.01206 -0.01352 0.02845
Ti4 0.05013 0.01481 -0.03387
Ti5 -0.05013 -0.01481 0.03387
Ti6 0.01206 0.01352 -0.02845
Ti7 -0.02695 -0.03556 0.00418
Ti8 0.00185 -0.00428 -0.03000
Fe1 0.03218 0.00191 0.02433
Fe2 0.00000 0.00000 0.00000
Fe3 0.00000 0.00000 0.00000
Fe4 0.00897 0.00493 0.00700
Fe5 -0.00897 -0.00493 -0.00700
Fe6 -0.00108 -0.01227 -0.00810
Fe7 0.00108 0.01227 0.00810
Fe8 -0.03218 -0.00191 -0.02433
Lu1 -0.07456 0.05567 0.00132
Lu2 0.06910 -0.02324 0.00902
Lu3 -0.10690 0.02780 -0.02372
Lu4 0.07657 -0.01397 0.01642
Lu5 -0.07657 0.01397 -0.01642
Lu6 0.10690 -0.02780 0.02372
Lu7 -0.06910 0.02324 -0.00902
Lu8 0.07456 -0.05567 -0.00132
Ir1 -0.02037 0.08198 -0.02470
Ir2 -0.00072 0.01670 0.00878
Ir3 0.02037 -0.08198 0.02470
Ir4 0.00072 -0.01670 -0.00878
Ir5 0.01971 0.00751 -0.00638
Ir6 0.00000 0.00000 0.00000
Ir7 0.00000 0.00000 0.00000
Ir8 -0.01971 -0.00751 0.00638
Pt1 0.00893 -0.11217 0.03458
Pt2 -0.00893 0.11217 -0.03458
Pt3 0.03704 0.03888 -0.00338
Pt4 0.02370 -0.01573 0.03267
Pt5 -0.01722 0.02512 -0.04127
Pt6 0.01722 -0.02512 0.04127
Pt7 -0.03704 -0.03888 0.00338
Pt8 -0.02370 0.01573 -0.03267
```

### The squeezed cell

Its vectors, as rows in Å, are:

```
 9.2922   0.0022  -0.0021
-4.2276   8.2945   0.0028
-2.5799  -4.1126   8.2852
```

It returned this stress in GPa, positive in tension:

```
-2.0467  -0.0020   0.0053
-0.0020  -2.0503  -0.0018
 0.0053  -0.0018  -2.0451
```

So its pressure is +2.0467 GPa from the relaxed cell's 0.0007, at a volume -1.20% from it. The largest force left on an atom is 2.3 meV/Å. Its displaced cells returned these forces in eV/Å, with the shifts in Å:

```
at rest
Ti1 -0.00012 -0.00053 0.00021
Ti2 -0.00057 -0.00025 0.00114
Ti3 0.00034 -0.00119 0.00040
Ti4 0.00058 -0.00063 -0.00112
Ti5 -0.00058 0.00063 0.00112
Ti6 -0.00034 0.00119 -0.00040
Ti7 0.00057 0.00025 -0.00114
Ti8 0.00012 0.00053 -0.00021
Fe1 0.00022 0.00013 -0.00050
Fe2 0.00000 0.00000 0.00000
Fe3 0.00000 0.00000 0.00000
Fe4 -0.00002 -0.00024 -0.00026
Fe5 0.00002 0.00024 0.00026
Fe6 0.00005 -0.00124 -0.00015
Fe7 -0.00005 0.00124 0.00015
Fe8 -0.00022 -0.00013 0.00050
Lu1 -0.00017 -0.00019 -0.00087
Lu2 0.00065 0.00124 0.00014
Lu3 0.00106 0.00066 0.00027
Lu4 -0.00006 -0.00057 0.00062
Lu5 0.00006 0.00057 -0.00062
Lu6 -0.00106 -0.00066 -0.00027
Lu7 -0.00065 -0.00124 -0.00014
Lu8 0.00017 0.00019 0.00087
Ir1 -0.00105 -0.00087 -0.00185
Ir2 -0.00106 -0.00070 -0.00029
Ir3 0.00105 0.00087 0.00185
Ir4 0.00106 0.00070 0.00029
Ir5 -0.00036 -0.00061 -0.00024
Ir6 0.00000 0.00000 0.00000
Ir7 0.00000 0.00000 0.00000
Ir8 0.00036 0.00061 0.00024
Pt1 0.00086 -0.00004 0.00044
Pt2 -0.00086 0.00004 -0.00044
Pt3 0.00056 -0.00022 0.00001
Pt4 0.00123 -0.00068 -0.00040
Pt5 -0.00025 0.00199 0.00025
Pt6 0.00025 -0.00199 -0.00025
Pt7 -0.00056 0.00022 -0.00001
Pt8 -0.00123 0.00068 0.00040

Ti1 moved by 0.01500 0.00000 0.00000
Ti1 -0.14307 0.03933 0.00139
Ti2 -0.00192 0.00092 -0.00026
Ti3 -0.00035 -0.00002 -0.00102
Ti4 0.03312 -0.02273 -0.00100
Ti5 -0.00226 0.00197 0.00524
Ti6 0.00049 -0.00441 0.00013
Ti7 -0.00020 0.00169 -0.00243
Ti8 -0.00011 0.00174 0.00120
Fe1 -0.00020 0.00069 0.00017
Fe2 -0.00197 -0.00891 -0.00731
Fe3 -0.00022 -0.00007 0.00026
Fe4 0.00074 0.00168 -0.00135
Fe5 0.01950 0.01219 0.00172
Fe6 0.00074 -0.00107 -0.00021
Fe7 0.00294 -0.01038 0.01166
Fe8 -0.00216 0.00022 -0.00289
Lu1 0.00518 -0.00018 0.00084
Lu2 0.00213 -0.00451 0.01693
Lu3 0.00047 0.00026 0.00045
Lu4 0.01847 0.01189 -0.01325
Lu5 0.00129 0.00002 -0.00370
Lu6 -0.00476 -0.00458 -0.00211
Lu7 -0.00137 -0.00242 0.00078
Lu8 0.00282 0.00295 0.00122
Ir1 0.00434 -0.00969 -0.00454
Ir2 0.01871 -0.00101 -0.01763
Ir3 0.00084 0.00147 0.00063
Ir4 0.00207 0.00156 0.00103
Ir5 -0.00059 0.00181 -0.00152
Ir6 0.01459 0.00135 0.01478
Ir7 0.00052 0.00171 -0.00161
Ir8 -0.00069 0.00137 0.00131
Pt1 0.00095 -0.00017 -0.00041
Pt2 -0.00227 0.00150 -0.00230
Pt3 -0.00003 -0.00072 0.00007
Pt4 -0.00001 -0.00223 -0.00150
Pt5 -0.00040 0.00073 0.00021
Pt6 0.00156 -0.00176 0.00104
Pt7 0.03255 -0.01207 0.00359
Pt8 -0.00143 -0.00014 0.00039

Ti1 moved by -0.01500 0.00000 0.00000
Ti1 0.14228 -0.03950 -0.00093
Ti2 0.00082 -0.00140 0.00248
Ti3 0.00108 -0.00244 0.00180
Ti4 -0.03193 0.02157 -0.00133
Ti5 0.00106 -0.00071 -0.00290
Ti6 -0.00123 0.00698 -0.00092
Ti7 0.00154 -0.00112 0.00011
Ti8 0.00034 -0.00063 -0.00158
Fe1 0.00067 -0.00048 -0.00117
Fe2 0.00195 0.00902 0.00755
Fe3 0.00017 0.00010 -0.00022
Fe4 -0.00082 -0.00217 0.00085
Fe5 -0.02021 -0.01220 -0.00122
Fe6 -0.00059 -0.00151 -0.00005
Fe7 -0.00292 0.01286 -0.01156
Fe8 0.00175 -0.00021 0.00394
Lu1 -0.00533 -0.00020 -0.00252
Lu2 -0.00101 0.00690 -0.01638
Lu3 0.00168 0.00100 0.00009
Lu4 -0.01808 -0.01252 0.01399
Lu5 -0.00111 0.00109 0.00233
Lu6 0.00259 0.00328 0.00160
Lu7 0.00001 -0.00017 -0.00103
Lu8 -0.00244 -0.00246 0.00054
Ir1 -0.00604 0.00814 0.00089
Ir2 -0.02159 -0.00057 0.01807
Ir3 0.00128 0.00041 0.00326
Ir4 -0.00002 -0.00009 -0.00052
Ir5 -0.00012 -0.00302 0.00099
Ir6 -0.01531 -0.00139 -0.01583
Ir7 -0.00052 -0.00168 0.00165
Ir8 0.00119 -0.00005 -0.00082
Pt1 0.00071 0.00008 0.00132
Pt2 0.00054 -0.00159 0.00149
Pt3 0.00118 0.00028 0.00000
Pt4 0.00251 0.00092 0.00067
Pt5 -0.00006 0.00330 0.00011
Pt6 -0.00117 -0.00234 -0.00154
Pt7 -0.03181 0.01105 -0.00359
Pt8 -0.00102 0.00144 0.00037

Ti1 moved by -0.00681 0.01336 0.00000
Ti1 0.09921 -0.11527 -0.00248
Ti2 0.00075 -0.00116 0.00180
Ti3 0.00057 -0.00117 0.00125
Ti4 -0.03402 0.01751 -0.00175
Ti5 0.00115 0.00056 0.00014
Ti6 -0.00548 -0.00068 -0.00062
Ti7 0.00095 -0.00152 -0.00091
Ti8 0.00129 -0.00092 -0.00159
Fe1 -0.00010 -0.00100 -0.00375
Fe2 -0.00449 0.01782 0.01775
Fe3 0.00118 -0.00029 -0.00037
Fe4 -0.00147 -0.00259 -0.00086
Fe5 -0.00487 -0.00249 0.00093
Fe6 0.00094 -0.00122 0.00090
Fe7 -0.00426 0.01906 -0.01351
Fe8 -0.00418 0.02283 -0.00004
Lu1 -0.00260 -0.00210 -0.00279
Lu2 -0.00498 0.00333 -0.01653
Lu3 0.00150 0.00002 0.00034
Lu4 -0.00178 -0.00457 0.00228
Lu5 -0.00136 0.00134 0.00233
Lu6 0.00034 0.02309 0.01329
Lu7 -0.00045 -0.00016 -0.00115
Lu8 -0.00040 0.00211 -0.00013
Ir1 0.00769 0.00812 0.00691
Ir2 -0.01292 -0.00035 0.00758
Ir3 0.00138 0.00095 0.00270
Ir4 0.00366 0.00133 0.00188
Ir5 -0.00083 -0.00072 -0.00044
Ir6 -0.01245 -0.00020 -0.00977
Ir7 0.00147 0.00067 -0.00072
Ir8 0.00152 0.00030 -0.00066
Pt1 0.00044 0.00104 0.00177
Pt2 -0.00176 0.00181 -0.00244
Pt3 0.00211 0.00024 0.00075
Pt4 0.00229 0.00132 -0.00114
Pt5 -0.00140 0.00266 0.00048
Pt6 0.00007 -0.00006 -0.00158
Pt7 -0.02709 0.00990 -0.00018
Pt8 -0.00161 0.00045 0.00034

Ti1 moved by 0.00681 -0.01336 0.00000
Ti1 -0.10063 0.11422 0.00307
Ti2 -0.00185 0.00068 0.00043
Ti3 0.00021 -0.00125 -0.00051
Ti4 0.03471 -0.01911 -0.00061
Ti5 -0.00223 0.00077 0.00200
Ti6 0.00461 0.00298 -0.00017
Ti7 0.00028 0.00193 -0.00131
Ti8 -0.00103 0.00200 0.00111
Fe1 0.00055 0.00121 0.00267
Fe2 0.00443 -0.01739 -0.01712
Fe3 -0.00117 0.00026 0.00037
Fe4 0.00133 0.00213 0.00042
Fe5 0.00503 0.00300 -0.00041
Fe6 -0.00082 -0.00130 -0.00120
Fe7 0.00398 -0.01622 0.01303
Fe8 0.00389 -0.02223 0.00116
Lu1 0.00230 0.00184 0.00110
Lu2 0.00628 -0.00069 0.01700
Lu3 0.00066 0.00124 0.00017
Lu4 0.00166 0.00344 -0.00099
Lu5 0.00153 -0.00020 -0.00365
Lu6 -0.00264 -0.02500 -0.01427
Lu7 -0.00086 -0.00241 0.00087
Lu8 0.00063 -0.00183 0.00183
Ir1 -0.00928 -0.00940 -0.01026
Ir2 0.01051 -0.00110 -0.00789
Ir3 0.00072 0.00083 0.00112
Ir4 -0.00145 0.00022 -0.00127
Ir5 0.00009 -0.00056 -0.00001
Ir6 0.01218 -0.00003 0.00930
Ir7 -0.00141 -0.00070 0.00070
Ir8 -0.00087 0.00110 0.00111
Pt1 0.00124 -0.00105 -0.00085
Pt2 -0.00014 -0.00197 0.00174
Pt3 -0.00096 -0.00069 -0.00070
Pt4 0.00020 -0.00265 0.00041
Pt5 0.00088 0.00141 0.00002
Pt6 0.00034 -0.00409 0.00105
Pt7 0.02793 -0.01026 0.00012
Pt8 -0.00084 0.00088 0.00043

Ti1 moved by -0.00403 -0.00642 0.01294
Ti1 0.02274 0.03308 -0.08865
Ti2 -0.00296 0.00028 0.00291
Ti3 0.00114 -0.00387 0.00222
Ti4 0.00020 0.00320 -0.00836
Ti5 -0.00033 0.00125 0.00106
Ti6 0.00150 0.00487 -0.00171
Ti7 0.00075 0.00117 -0.00221
Ti8 0.00087 -0.00005 -0.00143
Fe1 0.00003 0.00119 0.00262
Fe2 0.00016 0.01146 0.00672
Fe3 -0.00188 0.00006 0.00081
Fe4 0.00170 0.00027 0.00312
Fe5 -0.00885 -0.00438 -0.00611
Fe6 0.00038 0.00019 0.00056
Fe7 0.00195 -0.01663 0.01049
Fe8 0.00015 -0.00913 0.00453
Lu1 -0.00095 0.00006 -0.00139
Lu2 0.01461 -0.00455 0.02251
Lu3 0.00194 -0.00004 -0.00026
Lu4 -0.01701 -0.01029 0.00797
Lu5 -0.00054 0.00152 -0.00007
Lu6 -0.00029 0.00198 -0.00460
Lu7 -0.00001 -0.00159 -0.00046
Lu8 -0.00159 -0.00130 0.00559
Ir1 -0.00191 -0.00041 -0.00044
Ir2 -0.01550 -0.00168 0.01838
Ir3 -0.00033 -0.00495 0.00224
Ir4 0.00007 0.00024 -0.00002
Ir5 -0.00007 -0.00212 0.00029
Ir6 0.01060 0.00092 0.00850
Ir7 -0.00158 -0.00210 0.00044
Ir8 -0.00066 0.00097 0.00188
Pt1 0.00006 -0.00108 0.00172
Pt2 0.00191 -0.00319 0.00218
Pt3 0.00137 0.00010 -0.00065
Pt4 0.00039 -0.00087 0.00178
Pt5 -0.00402 0.00580 0.00559
Pt6 -0.00173 -0.00342 0.00222
Pt7 -0.00203 0.00221 0.00080
Pt8 -0.00027 0.00082 -0.00080

Ti1 moved by 0.00403 0.00642 -0.01294
Ti1 -0.02213 -0.03453 0.08889
Ti2 0.00181 -0.00079 -0.00057
Ti3 -0.00046 0.00149 -0.00127
Ti4 0.00103 -0.00433 0.00597
Ti5 -0.00080 -0.00003 0.00114
Ti6 -0.00244 -0.00242 0.00085
Ti7 0.00043 -0.00071 -0.00009
Ti8 -0.00064 0.00109 0.00097
Fe1 0.00047 -0.00079 -0.00353
Fe2 -0.00005 -0.01132 -0.00675
Fe3 0.00174 -0.00025 -0.00073
Fe4 -0.00172 -0.00073 -0.00385
Fe5 0.00867 0.00477 0.00654
Fe6 -0.00028 -0.00275 -0.00086
Fe7 -0.00233 0.01972 -0.01083
Fe8 -0.00061 0.00914 -0.00333
Lu1 0.00052 -0.00045 -0.00039
Lu2 -0.01286 0.00697 -0.02177
Lu3 0.00017 0.00133 0.00080
Lu4 0.01750 0.00943 -0.00685
Lu5 0.00074 -0.00043 -0.00116
Lu6 -0.00185 -0.00316 0.00410
Lu7 -0.00126 -0.00091 0.00019
Lu8 0.00185 0.00164 -0.00391
Ir1 -0.00020 -0.00126 -0.00326
Ir2 0.01236 0.00022 -0.01788
Ir3 0.00233 0.00667 0.00141
Ir4 0.00206 0.00115 0.00058
Ir5 -0.00062 0.00096 -0.00081
Ir6 -0.01106 -0.00106 -0.00880
Ir7 0.00161 0.00217 -0.00037
Ir8 0.00139 0.00024 -0.00138
Pt1 0.00157 0.00106 -0.00080
Pt2 -0.00356 0.00291 -0.00287
Pt3 -0.00025 -0.00061 0.00069
Pt4 0.00208 -0.00047 -0.00262
Pt5 0.00375 -0.00195 -0.00553
Pt6 0.00219 -0.00050 -0.00268
Pt7 0.00100 -0.00199 -0.00081
Pt8 -0.00215 0.00046 0.00156

Ti2 moved by 0.01500 0.00000 0.00000
Ti1 -0.00151 0.00022 -0.00260
Ti2 -0.14356 0.02761 -0.00343
Ti3 0.02857 -0.02436 -0.00021
Ti4 -0.00009 0.00016 -0.00229
Ti5 0.00438 -0.00733 0.00241
Ti6 -0.00060 0.00225 0.00225
Ti7 0.00103 0.00078 0.00018
Ti8 -0.00089 0.00047 -0.00033
Fe1 0.02421 0.01344 0.00065
Fe2 0.00006 0.00000 0.00132
Fe3 -0.00128 -0.00730 -0.00696
Fe4 0.00055 -0.00289 -0.00075
Fe5 0.00010 0.00119 0.00092
Fe6 0.00076 -0.00143 -0.00071
Fe7 0.00092 -0.00772 0.00936
Fe8 0.00140 0.00200 0.00025
Lu1 0.00274 -0.00508 0.01775
Lu2 0.00706 0.00245 0.00297
Lu3 0.01767 0.01301 -0.01202
Lu4 -0.00005 -0.00066 0.00077
Lu5 -0.00519 -0.00336 -0.00332
Lu6 0.00056 -0.00198 -0.00593
Lu7 0.00142 0.00016 -0.00027
Lu8 -0.00074 -0.00440 0.00323
Ir1 -0.00186 -0.00202 -0.00339
Ir2 0.01615 0.00069 -0.01865
Ir3 0.00116 0.00707 -0.00303
Ir4 0.00207 0.00134 0.00021
Ir5 0.02214 -0.00944 0.00110
Ir6 0.00105 0.00148 -0.00093
Ir7 0.01435 0.00204 0.01760
Ir8 -0.00006 0.00086 0.00033
Pt1 0.00819 0.00172 0.00404
Pt2 -0.00126 0.00069 -0.00203
Pt3 0.00131 -0.00022 0.00049
Pt4 0.00217 -0.00175 -0.00081
Pt5 -0.00087 0.00057 0.00065
Pt6 -0.00040 -0.00234 0.00006
Pt7 -0.00058 0.00100 -0.00130
Pt8 -0.00108 0.00111 0.00240

Ti2 moved by -0.01500 0.00000 0.00000
Ti1 0.00123 -0.00131 0.00304
Ti2 0.14313 -0.02890 0.00607
Ti3 -0.02797 0.02165 0.00099
Ti4 0.00129 -0.00136 0.00001
Ti5 -0.00556 0.00828 -0.00014
Ti6 -0.00014 0.00024 -0.00302
Ti7 0.00009 -0.00034 -0.00252
Ti8 0.00085 0.00061 -0.00009
Fe1 -0.02288 -0.01266 -0.00148
Fe2 -0.00008 0.00001 -0.00132
Fe3 0.00130 0.00717 0.00664
Fe4 -0.00067 0.00219 0.00023
Fe5 -0.00006 -0.00072 -0.00037
Fe6 -0.00070 -0.00101 0.00038
Fe7 -0.00108 0.01018 -0.00886
Fe8 -0.00177 -0.00218 0.00067
Lu1 -0.00288 0.00490 -0.01974
Lu2 -0.00597 0.00000 -0.00276
Lu3 -0.01601 -0.01211 0.01301
Lu4 -0.00008 -0.00043 0.00046
Lu5 0.00539 0.00445 0.00201
Lu6 -0.00274 0.00071 0.00554
Lu7 -0.00279 -0.00279 0.00001
Lu8 0.00123 0.00485 -0.00157
Ir1 -0.00019 0.00027 -0.00032
Ir2 -0.01760 -0.00190 0.01718
Ir3 0.00106 -0.00472 0.00633
Ir4 0.00012 -0.00003 0.00036
Ir5 -0.02481 0.00944 -0.00157
Ir6 -0.00109 -0.00152 0.00092
Ir7 -0.01368 -0.00199 -0.01655
Ir8 0.00076 0.00030 0.00011
Pt1 -0.00694 -0.00218 -0.00343
Pt2 -0.00046 -0.00066 0.00108
Pt3 0.00005 -0.00026 -0.00043
Pt4 0.00029 0.00045 0.00018
Pt5 0.00036 0.00329 -0.00010
Pt6 0.00085 -0.00164 -0.00056
Pt7 -0.00057 -0.00056 0.00127
Pt8 -0.00130 0.00028 -0.00167

Ti2 moved by -0.00681 0.01336 0.00000
Ti1 0.00150 -0.00124 0.00219
Ti2 0.09032 -0.10123 -0.00302
Ti3 -0.02745 0.01676 -0.00008
Ti4 0.00220 -0.00161 -0.00263
Ti5 -0.00936 0.00083 0.00121
Ti6 0.00028 0.00161 -0.00120
Ti7 0.00084 -0.00020 -0.00208
Ti8 0.00174 -0.00047 0.00066
Fe1 0.00119 -0.00465 0.00108
Fe2 -0.00034 0.00100 0.00029
Fe3 -0.00351 0.01522 0.01476
Fe4 -0.00183 0.01821 0.00044
Fe5 0.00008 -0.00188 -0.00287
Fe6 0.00134 0.00032 0.00162
Fe7 -0.00200 0.01524 -0.01206
Fe8 -0.00103 -0.00181 -0.00079
Lu1 -0.00591 0.00000 -0.01979
Lu2 -0.00351 -0.00187 -0.00260
Lu3 -0.00116 -0.00438 0.00186
Lu4 -0.00022 -0.00127 0.00080
Lu5 0.00328 0.03036 0.01788
Lu6 -0.00311 0.00049 0.00512
Lu7 -0.00005 0.00178 -0.00081
Lu8 -0.00071 0.00511 -0.00135
Ir1 -0.00172 -0.00001 0.00104
Ir2 -0.00804 -0.00562 0.00913
Ir3 -0.00891 0.00047 0.00019
Ir4 0.00223 0.00027 0.00116
Ir5 -0.02115 0.01211 -0.00028
Ir6 -0.00016 0.00014 -0.00088
Ir7 -0.01236 -0.00108 -0.01124
Ir8 0.00293 0.00135 0.00133
Pt1 0.00717 0.00420 0.00432
Pt2 -0.00111 0.00095 0.00049
Pt3 0.00019 -0.00112 -0.00057
Pt4 -0.00024 -0.00045 -0.00164
Pt5 0.00068 0.00285 -0.00175
Pt6 -0.00018 -0.00180 -0.00115
Pt7 -0.00088 0.00054 0.00021
Pt8 -0.00103 0.00091 0.00099

Ti2 moved by 0.00681 -0.01336 0.00000
Ti1 -0.00181 0.00024 -0.00174
Ti2 -0.09026 0.10043 0.00507
Ti3 0.02837 -0.01900 0.00090
Ti4 -0.00109 0.00033 0.00029
Ti5 0.00849 0.00051 0.00108
Ti6 -0.00104 0.00078 0.00056
Ti7 0.00027 0.00066 -0.00027
Ti8 -0.00157 0.00163 -0.00109
Fe1 -0.00089 0.00498 -0.00206
Fe2 0.00036 -0.00100 -0.00035
Fe3 0.00367 -0.01561 -0.01538
Fe4 0.00170 -0.01972 -0.00110
Fe5 -0.00007 0.00236 0.00341
Fe6 -0.00129 -0.00273 -0.00192
Fe7 0.00203 -0.01314 0.01303
Fe8 0.00066 0.00152 0.00171
Lu1 0.00559 -0.00049 0.01784
Lu2 0.00473 0.00424 0.00282
Lu3 0.00325 0.00568 -0.00134
Lu4 0.00005 0.00018 0.00045
Lu5 -0.00295 -0.02851 -0.01851
Lu6 0.00094 -0.00174 -0.00555
Lu7 -0.00116 -0.00416 0.00055
Lu8 0.00101 -0.00461 0.00302
Ir1 -0.00022 -0.00179 -0.00476
Ir2 0.00608 0.00425 -0.00989
Ir3 0.01103 0.00168 0.00334
Ir4 -0.00022 0.00100 -0.00061
Ir5 0.01848 -0.01237 -0.00022
Ir6 0.00007 -0.00015 0.00091
Ir7 0.01266 0.00132 0.01169
Ir8 -0.00220 -0.00014 -0.00081
Pt1 -0.00583 -0.00456 -0.00357
Pt2 -0.00059 -0.00091 -0.00141
Pt3 0.00116 0.00060 0.00061
Pt4 0.00274 -0.00091 0.00092
Pt5 -0.00117 0.00108 0.00224
Pt6 0.00063 -0.00217 0.00067
Pt7 -0.00028 -0.00015 -0.00030
Pt8 -0.00137 0.00041 -0.00024

Ti2 moved by -0.00403 -0.00642 0.01294
Ti1 -0.00144 -0.00044 0.00203
Ti2 0.02124 0.02860 -0.08541
Ti3 0.00017 0.00247 -0.00646
Ti4 0.00028 -0.00226 0.00197
Ti5 0.00036 0.00391 -0.00044
Ti6 -0.00086 0.00150 0.00001
Ti7 0.00136 -0.00010 -0.00141
Ti8 -0.00137 0.00071 -0.00215
Fe1 -0.01288 -0.00380 -0.00657
Fe2 -0.00101 -0.00128 -0.00021
Fe3 0.00120 0.00709 0.00338
Fe4 -0.00063 -0.00647 0.00032
Fe5 -0.00082 0.00132 0.00349
Fe6 0.00019 -0.00092 0.00040
Fe7 0.00173 -0.01324 0.01147
Fe8 -0.00003 -0.00104 0.00322
Lu1 0.01356 -0.00475 0.02161
Lu2 -0.00042 0.00142 -0.00068
Lu3 -0.01437 -0.00873 0.00630
Lu4 0.00091 -0.00143 0.00013
Lu5 0.00058 0.00386 -0.00607
Lu6 -0.00204 0.00065 -0.00001
Lu7 -0.00213 -0.00268 0.00540
Lu8 0.00212 -0.00093 0.00034
Ir1 -0.00191 -0.00101 -0.00053
Ir2 -0.01672 0.00001 0.01686
Ir3 0.00955 -0.00245 0.00645
Ir4 0.00138 -0.00072 -0.00003
Ir5 -0.00184 -0.00195 0.00344
Ir6 -0.00022 -0.00150 0.00127
Ir7 0.01092 0.00036 0.00890
Ir8 0.00086 0.00065 -0.00112
Pt1 0.00035 0.00066 0.00011
Pt2 -0.00122 -0.00276 0.00083
Pt3 -0.00049 0.00071 0.00151
Pt4 -0.00339 0.00444 0.00836
Pt5 -0.00041 0.00265 0.00179
Pt6 0.00151 -0.00228 -0.00086
Pt7 -0.00081 -0.00038 0.00032
Pt8 -0.00327 0.00012 0.00201

Ti2 moved by 0.00403 0.00642 -0.01294
Ti1 0.00118 -0.00053 -0.00163
Ti2 -0.02335 -0.02882 0.08767
Ti3 0.00063 -0.00500 0.00740
Ti4 0.00090 0.00106 -0.00438
Ti5 -0.00114 -0.00289 0.00271
Ti6 0.00020 0.00090 -0.00078
Ti7 -0.00023 0.00060 -0.00095
Ti8 0.00156 0.00036 0.00174
Fe1 0.01363 0.00424 0.00576
Fe2 0.00119 0.00142 0.00018
Fe3 -0.00123 -0.00719 -0.00337
Fe4 0.00058 0.00574 -0.00101
Fe5 0.00082 -0.00100 -0.00313
Fe6 -0.00008 -0.00149 -0.00072
Fe7 -0.00160 0.01524 -0.01065
Fe8 -0.00038 0.00076 -0.00208
Lu1 -0.01437 0.00446 -0.02381
Lu2 0.00180 0.00109 0.00102
Lu3 0.01588 0.00978 -0.00564
Lu4 -0.00105 0.00033 0.00110
Lu5 -0.00042 -0.00292 0.00475
Lu6 -0.00014 -0.00193 -0.00053
Lu7 0.00090 0.00017 -0.00561
Lu8 -0.00185 0.00131 0.00140
Ir1 -0.00011 -0.00080 -0.00322
Ir2 0.01545 -0.00150 -0.01827
Ir3 -0.00753 0.00476 -0.00314
Ir4 0.00067 0.00208 0.00064
Ir5 0.00086 0.00099 -0.00384
Ir6 0.00016 0.00146 -0.00131
Ir7 -0.01048 -0.00030 -0.00855
Ir8 -0.00014 0.00060 0.00162
Pt1 0.00141 -0.00074 0.00086
Pt2 -0.00041 0.00283 -0.00170
Pt3 0.00158 -0.00117 -0.00151
Pt4 0.00564 -0.00566 -0.00855
Pt5 -0.00004 0.00138 -0.00130
Pt6 -0.00106 -0.00162 0.00038
Pt7 -0.00033 0.00080 -0.00029
Pt8 0.00088 0.00117 -0.00126

Ti3 moved by 0.01500 0.00000 0.00000
Ti1 -0.00079 -0.00073 0.00078
Ti2 0.02774 -0.01703 0.00128
Ti3 -0.13727 0.03645 -0.00330
Ti4 -0.00004 -0.00037 -0.00035
Ti5 -0.00255 0.00028 0.00148
Ti6 -0.00230 0.00251 -0.00164
Ti7 0.00038 0.00083 -0.00152
Ti8 0.00089 -0.00457 -0.00027
Fe1 0.00221 -0.00578 -0.00039
Fe2 -0.00084 0.00079 -0.00196
Fe3 0.01709 0.00400 0.01582
Fe4 0.02032 0.00698 -0.00080
Fe5 -0.00133 -0.00191 -0.00026
Fe6 -0.00068 0.00007 0.00011
Fe7 0.01645 0.00479 -0.01688
Fe8 -0.00140 -0.00026 0.00263
Lu1 -0.00138 -0.00035 -0.00132
Lu2 0.02181 0.01361 -0.01349
Lu3 0.00145 0.00128 0.00096
Lu4 0.00330 -0.00473 0.01577
Lu5 -0.00047 -0.00244 0.00126
Lu6 0.00137 0.00098 0.00096
Lu7 0.00068 -0.00209 -0.00282
Lu8 -0.00220 -0.00216 0.00010
Ir1 -0.00088 -0.00186 -0.00200
Ir2 0.00465 -0.01539 0.01382
Ir3 0.00135 0.00117 0.00278
Ir4 0.00071 0.00220 0.00119
Ir5 0.00048 -0.00067 0.00090
Ir6 -0.00015 0.00116 -0.00089
Ir7 0.00420 -0.00916 -0.00824
Ir8 0.00007 0.00222 -0.00038
Pt1 0.00208 0.00121 0.00104
Pt2 0.00026 -0.00064 -0.00018
Pt3 0.02070 -0.01888 -0.00161
Pt4 0.00163 -0.00072 -0.00200
Pt5 0.00011 0.00836 -0.00409
Pt6 0.00130 -0.00194 -0.00160
Pt7 0.00038 0.00076 0.00077
Pt8 0.00066 0.00204 0.00440

Ti3 moved by -0.01500 0.00000 0.00000
Ti1 0.00064 -0.00040 -0.00047
Ti2 -0.02881 0.01680 0.00100
Ti3 0.13783 -0.03792 0.00430
Ti4 0.00110 -0.00087 -0.00190
Ti5 0.00158 0.00089 0.00079
Ti6 0.00156 -0.00012 0.00086
Ti7 0.00084 -0.00042 -0.00078
Ti8 -0.00084 0.00588 -0.00019
Fe1 -0.00175 0.00591 -0.00057
Fe2 0.00089 -0.00075 0.00198
Fe3 -0.01753 -0.00402 -0.01656
Fe4 -0.02141 -0.00805 0.00033
Fe5 0.00134 0.00241 0.00090
Fe6 0.00081 -0.00254 -0.00037
Fe7 -0.01691 -0.00243 0.01775
Fe8 0.00100 0.00000 -0.00164
Lu1 0.00108 -0.00002 -0.00040
Lu2 -0.01999 -0.01065 0.01328
Lu3 0.00070 0.00006 -0.00042
Lu4 -0.00353 0.00358 -0.01432
Lu5 0.00057 0.00346 -0.00248
Lu6 -0.00347 -0.00221 -0.00150
Lu7 -0.00194 -0.00045 0.00250
Lu8 0.00256 0.00250 0.00163
Ir1 -0.00116 0.00007 -0.00171
Ir2 -0.00667 0.01418 -0.01465
Ir3 0.00079 0.00075 0.00081
Ir4 0.00144 -0.00091 -0.00065
Ir5 -0.00146 -0.00045 -0.00140
Ir6 -0.00001 -0.00120 0.00098
Ir7 -0.00431 0.00937 0.00838
Ir8 0.00065 -0.00099 0.00085
Pt1 -0.00039 -0.00132 -0.00014
Pt2 -0.00200 0.00076 -0.00067
Pt3 -0.01803 0.01711 0.00165
Pt4 0.00084 -0.00061 0.00134
Pt5 -0.00062 -0.00455 0.00466
Pt6 -0.00084 -0.00206 0.00112
Pt7 -0.00153 -0.00037 -0.00084
Pt8 -0.00300 -0.00041 -0.00348

Ti3 moved by -0.00681 0.01336 0.00000
Ti1 0.00132 0.00012 -0.00223
Ti2 -0.03406 0.01485 0.00227
Ti3 0.09556 -0.11484 0.00956
Ti4 0.00041 -0.00031 -0.00116
Ti5 0.00057 0.00062 0.00109
Ti6 0.00168 0.00064 0.00111
Ti7 0.00160 0.00083 0.00005
Ti8 -0.00544 -0.00153 -0.00021
Fe1 0.00220 0.02877 -0.00179
Fe2 -0.00041 -0.00002 0.00089
Fe3 -0.01127 -0.00357 -0.01177
Fe4 -0.00438 0.00023 0.00121
Fe5 0.00150 0.00186 0.00080
Fe6 -0.00071 -0.00190 -0.00149
Fe7 -0.00752 -0.00316 0.00781
Fe8 0.00020 -0.00054 0.00101
Lu1 0.00047 -0.00058 -0.00087
Lu2 0.00040 -0.00318 0.00106
Lu3 0.00065 -0.00091 -0.00046
Lu4 -0.00518 -0.00083 -0.01396
Lu5 -0.00117 0.00488 -0.00274
Lu6 -0.00088 0.00227 -0.00015
Lu7 -0.00165 -0.00047 0.00294
Lu8 0.00190 0.01784 0.01103
Ir1 -0.00090 -0.00160 -0.00142
Ir2 -0.00772 0.01708 -0.02202
Ir3 0.00055 0.00127 -0.00021
Ir4 0.00245 0.00089 0.00200
Ir5 -0.00078 0.00004 -0.00138
Ir6 0.00057 0.00181 -0.00118
Ir7 -0.00906 0.01717 0.01923
Ir8 0.00035 0.00031 -0.00033
Pt1 -0.00021 -0.00116 0.00074
Pt2 -0.00133 -0.00055 0.00053
Pt3 -0.01998 0.02070 -0.00146
Pt4 0.00205 -0.00025 0.00174
Pt5 -0.00169 0.00721 -0.00171
Pt6 -0.00067 -0.00230 0.00077
Pt7 -0.00068 -0.00024 -0.00036
Pt8 0.00127 -0.00147 0.00107

Ti3 moved by 0.00681 -0.01336 0.00000
Ti1 -0.00148 -0.00121 0.00262
Ti2 0.03262 -0.01537 0.00007
Ti3 -0.09567 0.11248 -0.00887
Ti4 0.00074 -0.00096 -0.00100
Ti5 -0.00164 0.00050 0.00114
Ti6 -0.00242 0.00173 -0.00197
Ti7 -0.00040 -0.00034 -0.00233
Ti8 0.00549 0.00256 -0.00023
Fe1 -0.00169 -0.02764 0.00073
Fe2 0.00046 0.00002 -0.00088
Fe3 0.01136 0.00350 0.01162
Fe4 0.00425 -0.00081 -0.00177
Fe5 -0.00146 -0.00139 -0.00029
Fe6 0.00075 -0.00055 0.00125
Fe7 0.00731 0.00558 -0.00731
Fe8 -0.00064 0.00027 0.00001
Lu1 -0.00079 0.00022 -0.00085
Lu2 0.00090 0.00572 -0.00077
Lu3 0.00151 0.00232 0.00104
Lu4 0.00506 -0.00011 0.01549
Lu5 0.00139 -0.00391 0.00159
Lu6 -0.00133 -0.00364 -0.00035
Lu7 0.00040 -0.00205 -0.00334
Lu8 -0.00174 -0.01806 -0.00975
Ir1 -0.00110 -0.00017 -0.00229
Ir2 0.00527 -0.01781 0.02047
Ir3 0.00163 0.00065 0.00387
Ir4 -0.00038 0.00048 -0.00139
Ir5 -0.00017 -0.00110 0.00090
Ir6 -0.00063 -0.00178 0.00119
Ir7 0.00880 -0.01647 -0.01825
Ir8 0.00035 0.00088 0.00083
Pt1 0.00184 0.00100 0.00011
Pt2 -0.00035 0.00060 -0.00152
Pt3 0.02316 -0.02222 0.00153
Pt4 0.00040 -0.00113 -0.00243
Pt5 0.00110 -0.00363 0.00238
Pt6 0.00115 -0.00165 -0.00123
Pt7 -0.00044 0.00067 0.00029
Pt8 -0.00362 0.00286 -0.00031

Ti3 moved by -0.00403 -0.00642 0.01294
Ti1 -0.00165 -0.00052 0.00252
Ti2 0.00115 0.00005 -0.00690
Ti3 0.01845 0.04240 -0.09366
Ti4 0.00254 -0.00102 -0.00244
Ti5 0.00051 0.00088 0.00011
Ti6 -0.00152 0.00176 0.00122
Ti7 0.00249 -0.00003 -0.00028
Ti8 0.00263 0.00417 -0.00133
Fe1 -0.00193 -0.00832 -0.00512
Fe2 0.00023 -0.00193 0.00172
Fe3 0.01206 0.00541 0.00909
Fe4 -0.01008 -0.00418 0.00161
Fe5 0.00094 -0.00013 0.00304
Fe6 0.00021 -0.00064 0.00090
Fe7 -0.01651 -0.00277 0.01358
Fe8 -0.00094 0.00055 0.00107
Lu1 0.00108 -0.00024 -0.00098
Lu2 -0.02091 -0.00793 0.00768
Lu3 0.00179 0.00099 0.00002
Lu4 0.01163 -0.00536 0.02085
Lu5 0.00145 0.00015 -0.00134
Lu6 -0.00293 -0.00280 0.00391
Lu7 -0.00201 -0.00100 0.00009
Lu8 0.00143 0.00197 -0.00269
Ir1 0.00018 -0.00058 -0.00300
Ir2 0.00338 -0.01617 0.01737
Ir3 0.00034 0.00220 0.00507
Ir4 0.00122 0.00016 -0.00174
Ir5 -0.00174 -0.00033 0.00114
Ir6 -0.00054 -0.00245 0.00145
Ir7 -0.00010 0.00673 0.00947
Ir8 0.00059 -0.00149 0.00058
Pt1 0.00042 0.00049 0.00096
Pt2 -0.00538 0.00302 0.00457
Pt3 0.00050 -0.00273 0.00459
Pt4 0.00216 0.00055 -0.00009
Pt5 0.00011 -0.01092 0.00669
Pt6 0.00015 -0.00140 0.00161
Pt7 -0.00082 0.00053 -0.00039
Pt8 -0.00059 0.00094 -0.00096

Ti3 moved by 0.00403 0.00642 -0.01294
Ti1 0.00143 -0.00050 -0.00216
Ti2 -0.00232 -0.00042 0.00921
Ti3 -0.01697 -0.04519 0.09505
Ti4 -0.00126 -0.00020 0.00008
Ti5 -0.00160 0.00030 0.00209
Ti6 0.00072 0.00063 -0.00200
Ti7 -0.00132 0.00053 -0.00202
Ti8 -0.00269 -0.00291 0.00091
Fe1 0.00237 0.00875 0.00416
Fe2 -0.00018 0.00211 -0.00170
Fe3 -0.01234 -0.00550 -0.00925
Fe4 0.00955 0.00348 -0.00223
Fe5 -0.00103 0.00045 -0.00269
Fe6 0.00003 -0.00175 -0.00113
Fe7 0.01605 0.00527 -0.01288
Fe8 0.00053 -0.00075 -0.00002
Lu1 -0.00148 -0.00012 -0.00075
Lu2 0.02276 0.01060 -0.00752
Lu3 0.00033 0.00031 0.00051
Lu4 -0.01138 0.00416 -0.01914
Lu5 -0.00126 0.00100 0.00007
Lu6 0.00073 0.00147 -0.00447
Lu7 0.00076 -0.00152 -0.00033
Lu8 -0.00106 -0.00152 0.00447
Ir1 -0.00216 -0.00119 -0.00071
Ir2 -0.00583 0.01579 -0.01893
Ir3 0.00160 -0.00054 -0.00142
Ir4 0.00090 0.00109 0.00228
Ir5 0.00101 -0.00090 -0.00159
Ir6 0.00036 0.00232 -0.00145
Ir7 -0.00019 -0.00647 -0.00924
Ir8 0.00011 0.00271 -0.00009
Pt1 0.00133 -0.00046 -0.00007
Pt2 0.00386 -0.00309 -0.00584
Pt3 0.00088 0.00218 -0.00460
Pt4 0.00031 -0.00186 -0.00071
Pt5 -0.00069 0.01412 -0.00580
Pt6 0.00031 -0.00258 -0.00209
Pt7 -0.00029 -0.00009 0.00032
Pt8 -0.00190 0.00031 0.00167

Ti4 moved by 0.01500 0.00000 0.00000
Ti1 0.03240 -0.02281 -0.00107
Ti2 -0.00123 0.00126 0.00139
Ti3 -0.00021 -0.00166 0.00218
Ti4 -0.13848 0.03007 -0.00761
Ti5 -0.00249 0.00153 -0.00041
Ti6 -0.00245 0.00148 0.00028
Ti7 0.00552 -0.00738 -0.00242
Ti8 -0.00156 0.00166 0.00005
Fe1 -0.00204 -0.00327 -0.00035
Fe2 0.01792 0.00647 0.01343
Fe3 0.00034 0.00158 -0.00159
Fe4 -0.00187 -0.00129 0.00224
Fe5 -0.00216 -0.00454 -0.00140
Fe6 0.00060 -0.00114 0.00045
Fe7 0.01444 0.00471 -0.01381
Fe8 0.02014 0.01025 0.00118
Lu1 0.02481 0.01528 -0.01698
Lu2 -0.00009 0.00168 0.00004
Lu3 0.00428 -0.00305 0.01670
Lu4 0.00345 0.00135 0.00292
Lu5 0.00182 0.00174 -0.00061
Lu6 -0.00191 -0.00540 0.00224
Lu7 -0.00480 -0.00531 -0.00192
Lu8 0.00230 -0.00172 -0.00436
Ir1 -0.00341 -0.00162 0.00158
Ir2 0.00237 -0.01257 0.01102
Ir3 0.00599 0.00129 0.00839
Ir4 0.00063 0.00147 -0.00032
Ir5 -0.00012 -0.00104 -0.00032
Ir6 0.00179 -0.00824 -0.00797
Ir7 -0.00104 0.00153 -0.00068
Ir8 0.01785 -0.01193 -0.00109
Pt1 0.00100 -0.00070 0.00100
Pt2 -0.00023 0.00086 0.00075
Pt3 0.00024 0.00120 -0.00052
Pt4 0.00233 0.00700 -0.00407
Pt5 0.00030 0.00238 -0.00105
Pt6 0.00496 -0.00276 0.00338
Pt7 -0.00098 0.00072 0.00011
Pt8 -0.00044 0.00090 -0.00077

Ti4 moved by -0.01500 0.00000 0.00000
Ti1 -0.03264 0.02117 0.00145
Ti2 0.00016 -0.00172 0.00106
Ti3 0.00093 -0.00071 -0.00140
Ti4 0.14035 -0.03188 0.00513
Ti5 0.00122 -0.00025 0.00273
Ti6 0.00168 0.00110 -0.00107
Ti7 -0.00442 0.00760 0.00017
Ti8 0.00177 -0.00044 -0.00051
Fe1 0.00255 0.00336 -0.00061
Fe2 -0.01751 -0.00645 -0.01276
Fe3 -0.00040 -0.00157 0.00154
Fe4 0.00180 0.00084 -0.00270
Fe5 0.00206 0.00509 0.00200
Fe6 -0.00048 -0.00139 -0.00074
Fe7 -0.01414 -0.00221 0.01348
Fe8 -0.01968 -0.00982 -0.00037
Lu1 -0.02574 -0.01612 0.01584
Lu2 0.00134 0.00082 0.00025
Lu3 -0.00202 0.00442 -0.01636
Lu4 -0.00367 -0.00251 -0.00171
Lu5 -0.00173 -0.00073 -0.00064
Lu6 -0.00017 0.00420 -0.00283
Lu7 0.00348 0.00281 0.00163
Lu8 -0.00200 0.00209 0.00621
Ir1 0.00137 -0.00015 -0.00519
Ir2 -0.00451 0.01077 -0.01111
Ir3 -0.00385 0.00058 -0.00470
Ir4 0.00148 -0.00002 0.00079
Ir5 -0.00060 -0.00024 -0.00020
Ir6 -0.00179 0.00805 0.00762
Ir7 0.00113 -0.00144 0.00064
Ir8 -0.01881 0.01439 0.00153
Pt1 0.00065 0.00066 -0.00012
Pt2 -0.00148 -0.00087 -0.00159
Pt3 0.00086 -0.00166 0.00058
Pt4 0.00030 -0.00788 0.00321
Pt5 -0.00076 0.00167 0.00147
Pt6 -0.00474 -0.00159 -0.00411
Pt7 -0.00004 -0.00035 -0.00015
Pt8 -0.00196 0.00042 0.00153

Ti4 moved by -0.00681 0.01336 0.00000
Ti1 -0.03459 0.01776 0.00257
Ti2 0.00042 -0.00157 -0.00073
Ti3 0.00082 -0.00051 -0.00059
Ti4 0.09188 -0.11234 0.01136
Ti5 0.00103 -0.00008 0.00263
Ti6 0.00026 0.00110 -0.00053
Ti7 -0.00850 0.00030 -0.00087
Ti8 0.00206 0.00054 0.00093
Fe1 0.00130 0.00323 0.00169
Fe2 -0.00879 -0.00480 -0.01060
Fe3 -0.00048 0.00027 0.00024
Fe4 0.00122 0.00029 -0.00083
Fe5 0.00187 0.02266 -0.00073
Fe6 0.00043 -0.00205 -0.00061
Fe7 -0.00612 -0.00311 0.00688
Fe8 -0.00250 -0.00068 0.00003
Lu1 -0.00195 -0.00704 0.00126
Lu2 0.00051 0.00056 -0.00016
Lu3 -0.00433 -0.00055 -0.01661
Lu4 -0.00328 -0.00354 -0.00177
Lu5 0.00146 0.00400 -0.00006
Lu6 -0.00315 0.00563 -0.00279
Lu7 0.00355 0.02369 0.01467
Lu8 -0.00214 0.00164 0.00644
Ir1 0.00002 -0.00181 -0.00170
Ir2 -0.00524 0.01476 -0.01848
Ir3 -0.00289 0.00036 -0.00413
Ir4 0.00168 0.00180 0.00105
Ir5 0.00169 0.00046 0.00131
Ir6 -0.00670 0.01278 0.01350
Ir7 0.00050 0.00075 -0.00043
Ir8 -0.01988 0.01867 -0.00013
Pt1 0.00004 -0.00020 0.00032
Pt2 -0.00044 0.00007 -0.00307
Pt3 0.00045 -0.00062 -0.00045
Pt4 -0.00132 0.00743 -0.00467
Pt5 0.00083 0.00200 0.00179
Pt6 0.00230 -0.00193 0.00250
Pt7 -0.00021 -0.00008 -0.00018
Pt8 -0.00180 0.00017 0.00094

Ti4 moved by 0.00681 -0.01336 0.00000
Ti1 0.03442 -0.01871 -0.00225
Ti2 -0.00157 0.00103 0.00304
Ti3 -0.00014 -0.00182 0.00131
Ti4 -0.09002 0.11052 -0.01367
Ti5 -0.00224 0.00139 -0.00028
Ti6 -0.00107 0.00144 -0.00027
Ti7 0.00991 0.00027 -0.00138
Ti8 -0.00184 0.00050 -0.00137
Fe1 -0.00083 -0.00306 -0.00276
Fe2 0.00877 0.00487 0.01086
Fe3 0.00042 -0.00029 -0.00028
Fe4 -0.00127 -0.00076 0.00030
Fe5 -0.00198 -0.02311 0.00136
Fe6 -0.00028 -0.00046 0.00028
Fe7 0.00612 0.00562 -0.00685
Fe8 0.00230 0.00057 0.00097
Lu1 0.00167 0.00661 -0.00302
Lu2 0.00074 0.00190 0.00045
Lu3 0.00644 0.00168 0.01691
Lu4 0.00310 0.00227 0.00292
Lu5 -0.00125 -0.00279 -0.00120
Lu6 0.00095 -0.00675 0.00221
Lu7 -0.00469 -0.02546 -0.01443
Lu8 0.00242 -0.00124 -0.00455
Ir1 -0.00198 0.00020 -0.00192
Ir2 0.00344 -0.01678 0.01900
Ir3 0.00489 0.00152 0.00795
Ir4 0.00048 -0.00033 -0.00056
Ir5 -0.00243 -0.00169 -0.00177
Ir6 0.00689 -0.01340 -0.01435
Ir7 -0.00039 -0.00080 0.00048
Ir8 0.01875 -0.01630 0.00063
Pt1 0.00161 0.00015 0.00058
Pt2 -0.00133 -0.00012 0.00218
Pt3 0.00072 0.00021 0.00046
Pt4 0.00390 -0.00821 0.00361
Pt5 -0.00128 0.00207 -0.00138
Pt6 -0.00197 -0.00228 -0.00315
Pt7 -0.00078 0.00042 0.00014
Pt8 -0.00062 0.00114 -0.00021

Ti4 moved by -0.00403 -0.00642 0.01294
Ti1 0.00078 0.00092 -0.00768
Ti2 -0.00172 -0.00230 0.00395
Ti3 0.00101 -0.00101 -0.00088
Ti4 0.01902 0.04733 -0.08654
Ti5 -0.00180 0.00124 0.00220
Ti6 0.00062 0.00136 -0.00148
Ti7 0.00386 0.00438 -0.00154
Ti8 0.00354 0.00090 0.00060
Fe1 0.00053 0.00044 0.00107
Fe2 0.01319 0.00314 0.01034
Fe3 -0.00085 -0.00318 0.00205
Fe4 -0.00025 0.00057 0.00081
Fe5 -0.00063 -0.00699 -0.00274
Fe6 -0.00094 -0.00013 0.00028
Fe7 -0.01441 -0.00330 0.01103
Fe8 -0.00904 -0.00331 0.00204
Lu1 -0.02509 -0.01105 0.00789
Lu2 0.00223 0.00114 -0.00004
Lu3 0.01225 -0.00363 0.02025
Lu4 0.00077 -0.00047 0.00000
Lu5 -0.00160 -0.00177 0.00383
Lu6 0.00065 -0.00119 -0.00081
Lu7 0.00095 0.00052 -0.00506
Lu8 -0.00202 0.00111 0.00085
Ir1 -0.00165 0.00001 -0.00380
Ir2 0.00624 -0.01928 0.01728
Ir3 -0.00924 0.00444 0.00450
Ir4 0.00132 0.00086 0.00001
Ir5 -0.00092 -0.00016 -0.00056
Ir6 0.00030 0.00464 0.00579
Ir7 0.00181 -0.00139 0.00124
Ir8 -0.00071 -0.00086 0.00523
Pt1 0.00170 0.00007 -0.00049
Pt2 -0.00217 0.00129 0.00273
Pt3 0.00094 -0.00269 -0.00033
Pt4 0.00147 -0.01583 0.00689
Pt5 0.00140 0.00362 0.00107
Pt6 -0.00004 -0.00098 -0.00172
Pt7 -0.00099 0.00021 0.00049
Pt8 -0.00053 0.00132 0.00122

Ti4 moved by 0.00403 0.00642 -0.01294
Ti1 -0.00099 -0.00200 0.00813
Ti2 0.00054 0.00173 -0.00153
Ti3 -0.00042 -0.00136 0.00181
Ti4 -0.01832 -0.04828 0.08378
Ti5 0.00068 -0.00004 0.00002
Ti6 -0.00136 0.00112 0.00072
Ti7 -0.00234 -0.00414 -0.00071
Ti8 -0.00323 0.00017 -0.00101
Fe1 0.00007 -0.00007 -0.00190
Fe2 -0.01298 -0.00308 -0.01022
Fe3 0.00074 0.00300 -0.00206
Fe4 0.00022 -0.00106 -0.00143
Fe5 0.00063 0.00731 0.00329
Fe6 0.00099 -0.00240 -0.00059
Fe7 0.01467 0.00581 -0.01116
Fe8 0.00892 0.00317 -0.00101
Lu1 0.02408 0.01045 -0.00952
Lu2 -0.00090 0.00135 0.00031
Lu3 -0.01054 0.00497 -0.02018
Lu4 -0.00087 -0.00066 0.00126
Lu5 0.00182 0.00290 -0.00505
Lu6 -0.00285 -0.00011 0.00030
Lu7 -0.00228 -0.00312 0.00474
Lu8 0.00227 -0.00069 0.00087
Ir1 -0.00039 -0.00187 0.00009
Ir2 -0.00794 0.01694 -0.01689
Ir3 0.01110 -0.00263 -0.00030
Ir4 0.00081 0.00064 0.00058
Ir5 0.00021 -0.00101 0.00012
Ir6 -0.00013 -0.00490 -0.00598
Ir7 -0.00165 0.00148 -0.00129
Ir8 0.00100 0.00224 -0.00475
Pt1 -0.00006 -0.00012 0.00136
Pt2 0.00053 -0.00123 -0.00361
Pt3 0.00019 0.00223 0.00034
Pt4 0.00114 0.01552 -0.00819
Pt5 -0.00190 0.00035 -0.00057
Pt6 0.00053 -0.00290 0.00128
Pt7 -0.00012 0.00025 -0.00056
Pt8 -0.00187 0.00003 -0.00046

Fe1 moved by 0.01500 0.00000 0.00000
Ti1 -0.00057 -0.00112 -0.00047
Ti2 0.02266 0.01265 -0.00032
Ti3 0.00220 0.00176 0.00006
Ti4 -0.00168 -0.00058 -0.00163
Ti5 0.01952 0.00818 0.00063
Ti6 -0.00157 0.00110 -0.00166
Ti7 0.00212 0.00006 -0.00056
Ti8 -0.00179 -0.00477 -0.00313
Fe1 -0.14537 -0.00256 -0.03167
Fe2 0.00422 0.00608 -0.01209
Fe3 -0.00195 -0.00035 0.00074
Fe4 0.00184 0.00287 -0.00016
Fe5 0.00107 0.00319 0.00327
Fe6 0.00372 0.00569 0.01226
Fe7 -0.00070 0.00165 -0.00011
Fe8 -0.00235 0.00130 -0.00290
Lu1 0.00141 0.00056 0.00055
Lu2 0.00571 -0.00187 -0.00378
Lu3 0.00159 0.00010 -0.00013
Lu4 0.00031 -0.00085 -0.00007
Lu5 0.00734 -0.00422 -0.00621
Lu6 -0.00069 -0.00048 -0.00029
Lu7 -0.00171 -0.00304 0.00072
Lu8 0.00100 -0.00086 0.00147
Ir1 -0.00208 0.00052 -0.00511
Ir2 0.00461 0.00582 0.01841
Ir3 0.03633 -0.01405 0.02377
Ir4 0.00084 0.00134 -0.00104
Ir5 0.00508 -0.00144 0.00092
Ir6 -0.00042 -0.00053 0.00272
Ir7 0.00942 0.00664 -0.02186
Ir8 0.00088 -0.00028 -0.00123
Pt1 0.00116 -0.00057 0.00062
Pt2 -0.00046 -0.00117 -0.00147
Pt3 0.00101 -0.00162 0.00023
Pt4 0.00145 0.00019 -0.00166
Pt5 0.00046 0.00347 0.00009
Pt6 0.00045 -0.00259 -0.00050
Pt7 -0.00061 -0.00006 0.00031
Pt8 0.02556 -0.02017 0.03129

Fe1 moved by -0.01500 0.00000 0.00000
Ti1 0.00030 0.00004 0.00090
Ti2 -0.02442 -0.01368 0.00268
Ti3 -0.00175 -0.00463 0.00065
Ti4 0.00292 -0.00063 -0.00076
Ti5 -0.02027 -0.00671 0.00165
Ti6 0.00083 0.00138 0.00094
Ti7 -0.00106 0.00034 -0.00181
Ti8 0.00212 0.00629 0.00269
Fe1 0.14648 0.00336 0.03076
Fe2 -0.00436 -0.00602 0.01197
Fe3 0.00194 0.00035 -0.00076
Fe4 -0.00180 -0.00331 -0.00039
Fe5 -0.00107 -0.00277 -0.00281
Fe6 -0.00384 -0.00823 -0.01256
Fe7 0.00061 0.00088 0.00032
Fe8 0.00189 -0.00154 0.00373
Lu1 -0.00179 -0.00094 -0.00228
Lu2 -0.00412 0.00414 0.00385
Lu3 0.00056 0.00130 0.00065
Lu4 -0.00049 -0.00028 0.00133
Lu5 -0.00757 0.00557 0.00524
Lu6 -0.00141 -0.00083 -0.00029
Lu7 0.00044 0.00063 -0.00105
Lu8 -0.00078 0.00119 0.00031
Ir1 0.00001 -0.00233 0.00135
Ir2 -0.00640 -0.00748 -0.01895
Ir3 -0.03543 0.01709 -0.02124
Ir4 0.00106 0.00005 0.00158
Ir5 -0.00573 0.00015 -0.00139
Ir6 0.00037 0.00048 -0.00266
Ir7 -0.00926 -0.00695 0.02219
Ir8 -0.00017 0.00145 0.00171
Pt1 0.00050 0.00041 0.00022
Pt2 -0.00128 0.00125 0.00062
Pt3 0.00014 0.00116 -0.00019
Pt4 0.00105 -0.00150 0.00093
Pt5 -0.00091 0.00060 0.00047
Pt6 0.00001 -0.00138 0.00001
Pt7 -0.00050 0.00051 -0.00035
Pt8 -0.02680 0.02057 -0.02926

Fe1 moved by -0.00681 0.01336 0.00000
Ti1 0.00066 -0.00108 0.00130
Ti2 0.00030 -0.00532 0.00187
Ti3 -0.00576 0.02263 0.00280
Ti4 -0.00136 0.00099 -0.00079
Ti5 -0.00047 0.00134 0.00275
Ti6 0.00011 0.00079 0.00058
Ti7 0.00173 -0.00037 -0.00208
Ti8 0.00127 0.02588 0.00300
Fe1 0.06387 -0.12094 0.03199
Fe2 0.00534 0.00670 -0.01501
Fe3 0.00105 -0.00002 0.00042
Fe4 0.00273 0.00396 -0.00064
Fe5 0.00191 -0.00155 0.00202
Fe6 0.00385 0.00427 0.01447
Fe7 0.00015 -0.00031 0.00029
Fe8 0.00195 0.00047 -0.00153
Lu1 -0.00088 -0.00129 -0.00148
Lu2 -0.00592 0.00549 0.00484
Lu3 0.00024 0.00075 0.00027
Lu4 -0.00031 0.00087 0.00011
Lu5 -0.00516 0.00395 0.00381
Lu6 -0.00206 -0.00185 -0.00032
Lu7 -0.00025 -0.00068 -0.00071
Lu8 -0.00047 0.00149 0.00073
Ir1 -0.00214 -0.00171 -0.00138
Ir2 0.00134 0.00919 0.02373
Ir3 -0.03570 0.01428 -0.02474
Ir4 0.00017 -0.00138 -0.00089
Ir5 -0.00250 0.00073 -0.00138
Ir6 0.00030 -0.00079 0.00129
Ir7 0.00184 0.00997 -0.02255
Ir8 -0.00110 0.00002 0.00197
Pt1 0.00128 0.00102 -0.00009
Pt2 0.00070 0.00074 0.00007
Pt3 -0.00129 0.00262 -0.00062
Pt4 0.00043 -0.00126 0.00133
Pt5 -0.00029 0.00219 0.00032
Pt6 0.00102 -0.00085 0.00135
Pt7 -0.00107 -0.00003 -0.00025
Pt8 -0.02552 0.01908 -0.02684

Fe1 moved by 0.00681 -0.01336 0.00000
Ti1 -0.00078 0.00007 -0.00086
Ti2 -0.00158 0.00443 0.00046
Ti3 0.00646 -0.02555 -0.00197
Ti4 0.00246 -0.00227 -0.00151
Ti5 -0.00027 0.00025 -0.00049
Ti6 -0.00075 0.00158 -0.00141
Ti7 -0.00056 0.00093 -0.00010
Ti8 -0.00087 -0.02436 -0.00335
Fe1 -0.06344 0.12245 -0.03333
Fe2 -0.00530 -0.00693 0.01487
Fe3 -0.00103 0.00007 -0.00041
Fe4 -0.00278 -0.00434 0.00014
Fe5 -0.00184 0.00196 -0.00142
Fe6 -0.00370 -0.00691 -0.01466
Fe7 -0.00027 0.00277 0.00003
Fe8 -0.00249 -0.00080 0.00272
Lu1 0.00050 0.00080 -0.00032
Lu2 0.00754 -0.00317 -0.00480
Lu3 0.00189 0.00041 0.00021
Lu4 0.00018 -0.00202 0.00109
Lu5 0.00493 -0.00264 -0.00478
Lu6 -0.00004 0.00058 -0.00016
Lu7 -0.00100 -0.00174 0.00047
Lu8 0.00083 -0.00101 0.00100
Ir1 0.00020 -0.00014 -0.00231
Ir2 -0.00383 -0.01068 -0.02474
Ir3 0.03639 -0.01238 0.02745
Ir4 0.00191 0.00262 0.00152
Ir5 0.00174 -0.00193 0.00085
Ir6 -0.00026 0.00061 -0.00127
Ir7 -0.00224 -0.00981 0.02272
Ir8 0.00181 0.00120 -0.00149
Pt1 0.00048 -0.00099 0.00089
Pt2 -0.00240 -0.00066 -0.00104
Pt3 0.00231 -0.00308 0.00071
Pt4 0.00205 -0.00011 -0.00213
Pt5 -0.00022 0.00175 0.00021
Pt6 -0.00056 -0.00308 -0.00177
Pt7 -0.00010 0.00047 0.00023
Pt8 0.02463 -0.01832 0.02876

Fe1 moved by -0.00403 -0.00642 0.01294
Ti1 0.00029 -0.00272 0.00192
Ti2 -0.01177 -0.00252 -0.00345
Ti3 0.00236 -0.01569 -0.00581
Ti4 0.00273 0.00069 0.00145
Ti5 -0.00942 -0.00321 0.00232
Ti6 0.00186 0.00294 0.00163
Ti7 -0.00093 -0.00065 0.00107
Ti8 -0.00226 -0.01085 0.00165
Fe1 0.01393 0.07877 -0.24506
Fe2 -0.02189 -0.02821 0.05151
Fe3 0.00028 -0.00021 -0.00089
Fe4 -0.00201 -0.00393 -0.00125
Fe5 0.00054 0.00256 0.00326
Fe6 0.00918 0.01665 0.02859
Fe7 0.00035 0.00159 0.00010
Fe8 -0.00308 -0.00458 0.00761
Lu1 -0.00001 0.00076 -0.00009
Lu2 -0.00204 0.00234 0.00033
Lu3 0.00247 0.00039 0.00004
Lu4 -0.00009 -0.00133 0.00256
Lu5 -0.00462 0.00363 0.00097
Lu6 -0.00105 -0.00002 0.00043
Lu7 -0.00107 -0.00045 0.00059
Lu8 0.00163 -0.00166 -0.00004
Ir1 0.00281 -0.00375 0.00275
Ir2 0.01299 0.02260 0.03409
Ir3 0.01931 -0.00465 0.01809
Ir4 0.00033 0.00107 0.00072
Ir5 -0.00088 -0.00076 0.00005
Ir6 0.00022 0.00142 -0.00184
Ir7 -0.02836 -0.03925 0.08041
Ir8 0.00123 0.00101 -0.00025
Pt1 0.00007 -0.00006 0.00204
Pt2 -0.00102 0.00061 -0.00022
Pt3 0.00120 -0.00144 0.00093
Pt4 0.00195 -0.00096 -0.00151
Pt5 -0.00110 0.00181 0.00104
Pt6 0.00183 -0.00341 -0.00042
Pt7 -0.00016 -0.00002 -0.00041
Pt8 0.01419 -0.00851 0.01509

Fe1 moved by 0.00403 0.00642 -0.01294
Ti1 -0.00060 0.00178 -0.00143
Ti2 0.01022 0.00163 0.00554
Ti3 -0.00174 0.01293 0.00660
Ti4 -0.00157 -0.00214 -0.00387
Ti5 0.00852 0.00480 0.00002
Ti6 -0.00258 -0.00042 -0.00232
Ti7 0.00207 0.00120 -0.00316
Ti8 0.00277 0.01210 -0.00207
Fe1 -0.01310 -0.07712 0.24330
Fe2 0.02252 0.02968 -0.05476
Fe3 -0.00031 0.00009 0.00082
Fe4 0.00185 0.00338 0.00065
Fe5 -0.00045 -0.00207 -0.00275
Fe6 -0.00881 -0.01863 -0.02798
Fe7 -0.00040 0.00085 0.00015
Fe8 0.00272 0.00445 -0.00721
Lu1 -0.00037 -0.00117 -0.00166
Lu2 0.00345 0.00008 -0.00010
Lu3 -0.00033 0.00088 0.00048
Lu4 -0.00002 0.00010 -0.00130
Lu5 0.00463 -0.00237 -0.00218
Lu6 -0.00105 -0.00125 -0.00092
Lu7 -0.00023 -0.00195 -0.00089
Lu8 -0.00130 0.00210 0.00177
Ir1 -0.00495 0.00197 -0.00637
Ir2 -0.01548 -0.02462 -0.03548
Ir3 -0.01720 0.00647 -0.01469
Ir4 0.00183 0.00032 -0.00012
Ir5 0.00015 -0.00047 -0.00049
Ir6 -0.00019 -0.00129 0.00184
Ir7 0.02686 0.03663 -0.07558
Ir8 -0.00051 0.00017 0.00071
Pt1 0.00166 0.00000 -0.00118
Pt2 -0.00068 -0.00055 -0.00064
Pt3 -0.00008 0.00098 -0.00088
Pt4 0.00053 -0.00030 0.00069
Pt5 0.00059 0.00215 -0.00051
Pt6 -0.00137 -0.00058 -0.00011
Pt7 -0.00097 0.00049 0.00035
Pt8 -0.01607 0.00971 -0.01428

Fe2 moved by 0.01500 0.00000 0.00000
Ti1 -0.00212 -0.00661 -0.00346
Ti2 -0.00047 -0.00062 -0.00020
Ti3 -0.00054 -0.00216 -0.00012
Ti4 0.01813 -0.00151 0.01875
Ti5 0.01730 -0.00016 0.02178
Ti6 -0.00120 0.00030 -0.00087
Ti7 0.00061 -0.00009 -0.00265
Ti8 -0.00181 -0.00540 -0.00348
Fe1 0.00458 0.00824 -0.02064
Fe2 -0.22517 -0.08546 0.03636
Fe3 0.00564 0.00913 -0.00079
Fe4 -0.00084 -0.00011 -0.00009
Fe5 -0.00081 0.00033 0.00042
Fe6 0.00002 -0.00146 -0.00041
Fe7 -0.00008 0.00101 -0.00005
Fe8 0.00399 0.00810 -0.02007
Lu1 0.00269 -0.00040 -0.00041
Lu2 0.00265 -0.00410 0.00183
Lu3 0.00100 0.00070 0.00084
Lu4 -0.00042 -0.00005 -0.00116
Lu5 -0.00027 0.00107 -0.00228
Lu6 -0.00115 -0.00059 0.00025
Lu7 0.00120 -0.00628 0.00144
Lu8 0.00304 0.00001 0.00136
Ir1 0.05813 -0.00154 -0.01691
Ir2 0.02419 0.04283 0.00118
Ir3 0.05702 0.00059 -0.01221
Ir4 0.02657 0.04557 0.00190
Ir5 0.00225 -0.00134 0.00009
Ir6 -0.00040 0.00160 -0.00038
Ir7 -0.00039 0.00091 -0.00278
Ir8 0.00291 -0.00010 0.00049
Pt1 0.00173 -0.00096 0.00071
Pt2 0.00002 -0.00090 -0.00018
Pt3 0.00185 0.00043 -0.00051
Pt4 0.00148 -0.00184 0.00121
Pt5 -0.00073 0.00227 0.00009
Pt6 -0.00030 -0.00173 -0.00041
Pt7 0.00072 0.00091 -0.00058
Pt8 -0.00103 -0.00055 0.00197

Fe2 moved by -0.00681 0.01336 0.00000
Ti1 -0.00719 0.01553 0.01754
Ti2 -0.00063 0.00093 0.00085
Ti3 0.00139 -0.00049 -0.00107
Ti4 -0.00180 -0.00216 -0.00636
Ti5 -0.00276 -0.00089 -0.00392
Ti6 0.00077 0.00200 -0.00189
Ti7 0.00055 0.00140 -0.00136
Ti8 -0.00701 0.01698 0.01760
Fe1 0.00367 0.00596 -0.01461
Fe2 0.02615 -0.18160 0.00010
Fe3 0.00515 0.00402 -0.00019
Fe4 0.00054 -0.00002 0.00009
Fe5 0.00057 0.00046 0.00056
Fe6 -0.00055 -0.00198 -0.00075
Fe7 -0.00065 0.00049 -0.00050
Fe8 0.00320 0.00574 -0.01377
Lu1 -0.00133 -0.00015 -0.00173
Lu2 -0.00560 0.01013 -0.00365
Lu3 0.00147 0.00047 0.00028
Lu4 -0.00007 -0.00104 0.00166
Lu5 0.00006 0.00011 0.00040
Lu6 -0.00063 -0.00085 -0.00024
Lu7 -0.00734 0.00817 -0.00410
Lu8 -0.00095 0.00020 0.00000
Ir1 -0.03337 0.00307 0.00959
Ir2 0.02730 0.05160 -0.00167
Ir3 -0.03223 0.00481 0.01340
Ir4 0.03056 0.05402 -0.00110
Ir5 -0.00155 -0.00041 -0.00067
Ir6 0.00116 -0.00132 0.00068
Ir7 0.00133 0.00122 -0.00103
Ir8 -0.00076 0.00084 -0.00021
Pt1 0.00097 -0.00017 0.00057
Pt2 -0.00074 -0.00011 -0.00030
Pt3 -0.00033 -0.00025 0.00025
Pt4 0.00151 0.00064 -0.00307
Pt5 0.00051 0.00224 0.00060
Pt6 0.00105 -0.00175 0.00009
Pt7 -0.00145 0.00018 0.00018
Pt8 -0.00097 0.00197 -0.00224

Fe2 moved by -0.00403 -0.00642 0.01294
Ti1 -0.00226 0.00814 0.00489
Ti2 0.00055 0.00012 0.00256
Ti3 -0.00149 -0.00106 0.00255
Ti4 0.00413 -0.00428 0.00265
Ti5 0.00341 -0.00271 0.00556
Ti6 -0.00210 0.00124 0.00172
Ti7 0.00169 0.00088 0.00027
Ti8 -0.00182 0.00930 0.00459
Fe1 -0.01435 -0.02719 0.05806
Fe2 0.12838 0.14505 -0.15816
Fe3 -0.00513 -0.00651 0.00086
Fe4 0.00055 0.00034 -0.00076
Fe5 0.00057 0.00072 -0.00029
Fe6 0.00089 -0.00059 0.00479
Fe7 0.00079 0.00181 0.00503
Fe8 -0.01389 -0.02597 0.05559
Lu1 -0.00170 0.00025 -0.00043
Lu2 0.00291 -0.00153 0.00258
Lu3 0.00025 0.00053 -0.00046
Lu4 0.00083 -0.00169 0.00010
Lu5 0.00097 -0.00053 -0.00103
Lu6 -0.00184 -0.00072 -0.00096
Lu7 0.00155 -0.00392 0.00229
Lu8 -0.00131 0.00081 0.00141
Ir1 -0.02741 -0.00127 -0.00120
Ir2 -0.02514 -0.04459 -0.00615
Ir3 -0.02519 0.00028 0.00226
Ir4 -0.02234 -0.04221 -0.00532
Ir5 -0.00057 -0.00045 0.00075
Ir6 0.00107 0.00152 0.00245
Ir7 0.00008 -0.00337 0.00709
Ir8 0.00026 0.00079 0.00132
Pt1 0.00100 -0.00050 0.00036
Pt2 -0.00068 -0.00039 -0.00052
Pt3 0.00004 -0.00034 0.00055
Pt4 0.00060 -0.00123 0.00219
Pt5 -0.00044 0.00146 -0.00013
Pt6 0.00003 -0.00252 -0.00052
Pt7 -0.00110 0.00010 0.00053
Pt8 -0.00179 0.00027 0.00292

Fe3 moved by 0.01500 0.00000 0.00000
Ti1 -0.00031 0.00072 -0.00138
Ti2 -0.00182 -0.00486 0.00005
Ti3 0.01782 -0.00504 0.01831
Ti4 0.00094 -0.00093 -0.00210
Ti5 -0.00020 0.00030 0.00016
Ti6 0.01679 -0.00272 0.01690
Ti7 -0.00076 -0.00452 -0.00269
Ti8 -0.00008 0.00171 -0.00173
Fe1 -0.00173 0.00033 -0.00065
Fe2 0.00565 0.00866 0.00011
Fe3 -0.22429 -0.09621 0.04148
Fe4 0.00394 0.00723 -0.01928
Fe5 0.00384 0.00777 -0.01898
Fe6 0.00036 -0.00188 0.00024
Fe7 0.00023 0.00063 0.00052
Fe8 -0.00216 0.00004 0.00030
Lu1 0.00111 -0.00366 0.00059
Lu2 0.00459 0.00006 0.00122
Lu3 0.00053 0.00111 -0.00181
Lu4 -0.00009 0.00003 0.00092
Lu5 0.00004 0.00114 -0.00028
Lu6 -0.00160 -0.00019 -0.00245
Lu7 0.00329 -0.00248 0.00093
Lu8 0.00155 -0.00355 0.00244
Ir1 -0.00045 -0.00290 -0.00186
Ir2 0.02952 0.04781 -0.00020
Ir3 0.00163 -0.00113 0.00186
Ir4 0.03132 0.04765 0.00033
Ir5 0.00048 -0.00096 -0.00101
Ir6 -0.00395 0.00283 -0.00224
Ir7 -0.00048 0.00275 0.00011
Ir8 0.00121 0.00031 -0.00053
Pt1 0.05499 0.00438 -0.01646
Pt2 0.05669 0.00405 -0.01850
Pt3 0.00152 -0.00307 0.00173
Pt4 0.00092 -0.00001 -0.00082
Pt5 -0.00017 -0.00006 0.00179
Pt6 0.00033 -0.00404 0.00134
Pt7 0.00032 -0.00263 0.00165
Pt8 -0.00152 0.00133 -0.00002

Fe3 moved by -0.00681 0.01336 0.00000
Ti1 -0.00009 -0.00141 0.00091
Ti2 -0.00648 0.01419 0.01330
Ti3 -0.00390 -0.00112 -0.00164
Ti4 0.00184 0.00054 -0.00294
Ti5 0.00064 0.00173 -0.00070
Ti6 -0.00466 0.00121 -0.00256
Ti7 -0.00525 0.01432 0.01066
Ti8 0.00011 -0.00032 0.00046
Fe1 0.00080 -0.00015 -0.00076
Fe2 0.00557 0.00424 -0.00018
Fe3 0.01617 -0.16492 0.00551
Fe4 0.00495 0.00598 -0.01595
Fe5 0.00499 0.00650 -0.01554
Fe6 -0.00075 -0.00152 -0.00049
Fe7 -0.00086 0.00093 -0.00018
Fe8 0.00034 -0.00041 0.00021
Lu1 -0.00541 0.00701 -0.00388
Lu2 -0.00104 0.00243 -0.00130
Lu3 0.00155 0.00061 0.00182
Lu4 0.00018 -0.00151 0.00113
Lu5 0.00029 -0.00036 -0.00009
Lu6 -0.00057 -0.00071 0.00131
Lu7 -0.00238 -0.00005 -0.00156
Lu8 -0.00473 0.00697 -0.00203
Ir1 -0.00099 -0.00021 -0.00223
Ir2 0.02842 0.05256 -0.00056
Ir3 0.00112 0.00157 0.00147
Ir4 0.02945 0.05306 0.00002
Ir5 -0.00192 0.00002 0.00034
Ir6 0.00413 -0.00013 -0.00205
Ir7 0.00208 -0.00027 0.00209
Ir8 -0.00116 0.00123 0.00079
Pt1 -0.03172 -0.00516 0.01118
Pt2 -0.03239 -0.00506 0.01002
Pt3 0.00063 0.00201 -0.00147
Pt4 0.00177 -0.00048 0.00024
Pt5 0.00000 0.00367 -0.00222
Pt6 0.00046 -0.00034 -0.00270
Pt7 -0.00047 0.00248 -0.00148
Pt8 -0.00071 0.00088 0.00104

Fe3 moved by -0.00403 -0.00642 0.01294
Ti1 0.00019 -0.00088 0.00134
Ti2 -0.00297 0.00683 0.00341
Ti3 0.00807 -0.00344 0.00451
Ti4 -0.00153 -0.00148 0.00164
Ti5 -0.00272 -0.00018 0.00389
Ti6 0.00713 -0.00124 0.00322
Ti7 -0.00187 0.00724 0.00096
Ti8 0.00041 0.00002 0.00093
Fe1 0.00157 0.00099 -0.00051
Fe2 -0.00611 -0.00679 0.00042
Fe3 0.13717 0.14975 -0.16301
Fe4 -0.01863 -0.02863 0.06123
Fe5 -0.01769 -0.02676 0.05841
Fe6 0.00029 -0.00088 0.00356
Fe7 0.00024 0.00167 0.00400
Fe8 0.00106 0.00057 0.00035
Lu1 0.00196 -0.00241 0.00060
Lu2 -0.00142 0.00216 0.00007
Lu3 0.00162 -0.00010 0.00025
Lu4 -0.00043 -0.00088 -0.00019
Lu5 -0.00031 0.00022 -0.00142
Lu6 -0.00049 -0.00142 -0.00034
Lu7 -0.00271 -0.00039 -0.00028
Lu8 0.00240 -0.00215 0.00236
Ir1 -0.00093 -0.00054 -0.00185
Ir2 -0.02672 -0.04538 -0.00542
Ir3 0.00113 0.00114 0.00185
Ir4 -0.02538 -0.04529 -0.00510
Ir5 -0.00059 0.00001 0.00050
Ir6 -0.00114 -0.00306 0.00689
Ir7 0.00083 -0.00052 0.00260
Ir8 0.00015 0.00121 0.00099
Pt1 -0.02503 -0.00093 0.00613
Pt2 -0.02648 -0.00094 0.00529
Pt3 0.00036 0.00034 0.00032
Pt4 0.00111 -0.00152 -0.00023
Pt5 -0.00046 0.00353 0.00117
Pt6 0.00000 -0.00051 0.00065
Pt7 -0.00074 0.00080 0.00035
Pt8 -0.00134 -0.00017 0.00046

Fe4 moved by 0.01500 0.00000 0.00000
Ti1 0.00066 -0.00172 0.00183
Ti2 0.00009 -0.00175 -0.00022
Ti3 0.02148 0.00469 -0.00162
Ti4 -0.00129 -0.00014 -0.00171
Ti5 -0.00281 0.00157 0.00026
Ti6 -0.00165 0.00222 0.00077
Ti7 0.00062 0.00039 -0.00198
Ti8 0.01972 0.00501 -0.00190
Fe1 0.00207 0.00415 -0.00020
Fe2 -0.00082 0.00020 0.00048
Fe3 0.00380 0.00757 -0.01611
Fe4 -0.13088 -0.00096 -0.03582
Fe5 -0.00232 0.00159 -0.00084
Fe6 -0.00089 -0.00117 -0.00067
Fe7 0.00274 0.00841 0.01655
Fe8 0.00083 0.00248 0.00271
Lu1 -0.00117 -0.00148 -0.00023
Lu2 0.00165 0.00091 0.00059
Lu3 0.00761 -0.00262 -0.00451
Lu4 -0.00006 0.00014 0.00092
Lu5 0.00224 -0.00045 -0.00129
Lu6 -0.00165 -0.00161 -0.00026
Lu7 0.00027 -0.00110 0.00049
Lu8 0.00414 -0.00252 -0.00256
Ir1 -0.00124 -0.00245 -0.00376
Ir2 -0.00172 0.00039 -0.00228
Ir3 0.00192 0.00098 0.00216
Ir4 0.00803 0.00785 0.02101
Ir5 0.00125 -0.00206 0.00064
Ir6 0.00750 0.00658 -0.02265
Ir7 -0.00118 -0.00158 0.00108
Ir8 0.00037 0.00031 0.00017
Pt1 0.02840 -0.01529 0.02737
Pt2 -0.00031 0.00103 -0.00211
Pt3 0.00424 0.00006 0.00102
Pt4 0.00158 -0.00190 -0.00076
Pt5 0.02640 -0.01658 0.02885
Pt6 0.00093 -0.00134 -0.00053
Pt7 -0.00045 -0.00087 -0.00574
Pt8 -0.00012 0.00105 0.00083

Fe4 moved by -0.01500 0.00000 0.00000
Ti1 -0.00090 0.00064 -0.00145
Ti2 -0.00112 0.00159 0.00246
Ti3 -0.02022 -0.00687 0.00239
Ti4 0.00238 -0.00107 -0.00049
Ti5 0.00141 -0.00061 0.00196
Ti6 0.00102 0.00025 -0.00166
Ti7 0.00046 0.00015 -0.00025
Ti8 -0.01998 -0.00411 0.00150
Fe1 -0.00156 -0.00388 -0.00083
Fe2 0.00083 -0.00021 -0.00050
Fe3 -0.00399 -0.00757 0.01606
Fe4 0.13147 0.00088 0.03567
Fe5 0.00229 -0.00115 0.00137
Fe6 0.00103 -0.00130 0.00031
Fe7 -0.00314 -0.00590 -0.01627
Fe8 -0.00131 -0.00282 -0.00173
Lu1 0.00085 0.00113 -0.00154
Lu2 -0.00042 0.00154 -0.00029
Lu3 -0.00579 0.00412 0.00527
Lu4 -0.00007 -0.00124 0.00032
Lu5 -0.00205 0.00161 0.00004
Lu6 -0.00054 0.00024 -0.00022
Lu7 -0.00160 -0.00137 -0.00072
Lu8 -0.00354 0.00270 0.00409
Ir1 -0.00089 0.00070 0.00012
Ir2 -0.00058 -0.00179 0.00168
Ir3 0.00009 0.00067 0.00150
Ir4 -0.00558 -0.00672 -0.02063
Ir5 -0.00194 0.00084 -0.00111
Ir6 -0.00736 -0.00686 0.02291
Ir7 0.00111 0.00150 -0.00111
Ir8 0.00037 0.00092 0.00029
Pt1 -0.02796 0.01638 -0.02769
Pt2 -0.00134 -0.00095 0.00113
Pt3 -0.00310 -0.00062 -0.00097
Pt4 0.00084 0.00056 0.00001
Pt5 -0.02572 0.01964 -0.02739
Pt6 -0.00043 -0.00265 0.00011
Pt7 -0.00070 0.00129 0.00568
Pt8 -0.00230 0.00035 -0.00004

Fe4 moved by -0.00681 0.01336 0.00000
Ti1 0.00126 -0.00145 -0.00019
Ti2 -0.00311 0.01857 0.00361
Ti3 -0.00235 0.00023 0.00142
Ti4 0.00048 -0.00080 -0.00030
Ti5 -0.00387 0.02059 0.00303
Ti6 -0.00170 0.00136 -0.00149
Ti7 0.00143 -0.00151 -0.00013
Ti8 0.00189 0.00111 0.00061
Fe1 0.00213 0.00390 -0.00080
Fe2 0.00046 0.00020 0.00050
Fe3 0.00493 0.00608 -0.01432
Fe4 0.05892 -0.12267 0.03386
Fe5 0.00226 0.00170 -0.00127
Fe6 0.00064 -0.00254 -0.00072
Fe7 0.00354 0.00766 0.01330
Fe8 0.00195 -0.00175 0.00254
Lu1 0.00018 0.00024 -0.00101
Lu2 -0.00082 0.00157 0.00033
Lu3 -0.00392 0.00370 0.00420
Lu4 -0.00048 -0.00150 0.00034
Lu5 -0.00153 0.00118 -0.00080
Lu6 -0.00106 0.00075 -0.00121
Lu7 -0.00058 -0.00169 0.00033
Lu8 -0.00541 0.00342 0.00503
Ir1 0.00001 0.00046 -0.00135
Ir2 -0.00129 -0.00180 -0.00176
Ir3 0.00260 0.00222 0.00157
Ir4 0.00404 0.01125 0.02354
Ir5 -0.00261 0.00358 -0.00073
Ir6 0.00215 0.00939 -0.02084
Ir7 0.00118 -0.00031 0.00118
Ir8 -0.00014 0.00053 0.00013
Pt1 -0.02862 0.01633 -0.02943
Pt2 -0.00182 0.00012 0.00008
Pt3 -0.00174 -0.00065 -0.00001
Pt4 0.00153 0.00049 0.00143
Pt5 -0.02673 0.02050 -0.02623
Pt6 -0.00040 -0.00194 0.00032
Pt7 -0.00149 0.00025 0.00514
Pt8 -0.00193 0.00124 0.00009

Fe4 moved by 0.00681 -0.01336 0.00000
Ti1 -0.00147 0.00044 0.00068
Ti2 0.00198 -0.01855 -0.00127
Ti3 0.00321 -0.00239 -0.00058
Ti4 0.00071 -0.00046 -0.00198
Ti5 0.00281 -0.01981 -0.00084
Ti6 0.00094 0.00097 0.00076
Ti7 -0.00020 0.00197 -0.00217
Ti8 -0.00181 -0.00033 -0.00102
Fe1 -0.00171 -0.00356 -0.00018
Fe2 -0.00048 -0.00016 -0.00047
Fe3 -0.00488 -0.00633 0.01447
Fe4 -0.05864 0.12292 -0.03465
Fe5 -0.00227 -0.00129 0.00184
Fe6 -0.00054 0.00007 0.00044
Fe7 -0.00359 -0.00544 -0.01306
Fe8 -0.00239 0.00146 -0.00148
Lu1 -0.00052 -0.00061 -0.00069
Lu2 0.00215 0.00097 -0.00003
Lu3 0.00570 -0.00222 -0.00345
Lu4 0.00037 0.00040 0.00092
Lu5 0.00164 -0.00015 -0.00049
Lu6 -0.00104 -0.00208 0.00064
Lu7 -0.00071 -0.00086 -0.00064
Lu8 0.00599 -0.00321 -0.00347
Ir1 -0.00208 -0.00215 -0.00246
Ir2 -0.00089 0.00031 0.00114
Ir3 -0.00040 -0.00033 0.00213
Ir4 -0.00225 -0.00989 -0.02331
Ir5 0.00180 -0.00480 0.00023
Ir6 -0.00246 -0.00922 0.02096
Ir7 -0.00113 0.00015 -0.00120
Ir8 0.00085 0.00069 0.00037
Pt1 0.02884 -0.01574 0.02913
Pt2 0.00015 -0.00008 -0.00096
Pt3 0.00284 0.00021 0.00000
Pt4 0.00090 -0.00184 -0.00213
Pt5 0.02788 -0.01723 0.02807
Pt6 0.00091 -0.00209 -0.00084
Pt7 0.00036 0.00020 -0.00517
Pt8 -0.00058 0.00005 0.00074

Fe4 moved by -0.00403 -0.00642 0.01294
Ti1 -0.00211 -0.00060 0.00235
Ti2 -0.00001 -0.00779 0.00140
Ti3 -0.00878 -0.00324 0.00329
Ti4 0.00364 -0.00019 0.00089
Ti5 0.00058 -0.01143 -0.00373
Ti6 0.00046 0.00081 0.00236
Ti7 0.00065 -0.00169 0.00088
Ti8 -0.00938 -0.00093 -0.00513
Fe1 -0.00148 -0.00397 -0.00158
Fe2 0.00027 0.00014 -0.00075
Fe3 -0.02037 -0.02969 0.05610
Fe4 0.00509 0.07767 -0.24708
Fe5 -0.00088 -0.00316 0.00574
Fe6 -0.00004 -0.00080 0.00071
Fe7 0.01132 0.02034 0.02793
Fe8 0.00085 0.00235 0.00370
Lu1 -0.00029 0.00045 -0.00043
Lu2 0.00221 0.00025 -0.00081
Lu3 -0.00283 0.00334 0.00173
Lu4 -0.00030 -0.00025 0.00141
Lu5 0.00147 0.00046 -0.00052
Lu6 -0.00049 -0.00159 0.00160
Lu7 -0.00058 -0.00119 0.00048
Lu8 -0.00151 0.00144 0.00073
Ir1 -0.00035 0.00007 -0.00160
Ir2 -0.00164 -0.00218 0.00088
Ir3 -0.00107 0.00018 0.00397
Ir4 0.01447 0.02695 0.03568
Ir5 0.00010 -0.00272 0.00002
Ir6 -0.02487 -0.04159 0.08137
Ir7 0.00061 0.00262 -0.00130
Ir8 0.00059 0.00100 -0.00051
Pt1 0.01815 -0.01059 0.01587
Pt2 0.00052 -0.00135 0.00036
Pt3 0.00074 0.00036 -0.00058
Pt4 0.00207 -0.00175 -0.00085
Pt5 0.01528 -0.01031 0.01351
Pt6 -0.00015 -0.00334 -0.00043
Pt7 0.00013 0.00061 0.00037
Pt8 -0.00206 0.00131 0.00200

Fe4 moved by 0.00403 0.00642 -0.01294
Ti1 0.00187 -0.00044 -0.00176
Ti2 -0.00101 0.00736 0.00085
Ti3 0.00983 0.00127 -0.00243
Ti4 -0.00252 -0.00097 -0.00299
Ti5 -0.00175 0.01255 0.00599
Ti6 -0.00110 0.00142 -0.00323
Ti7 0.00040 0.00226 -0.00321
Ti8 0.00918 0.00161 0.00457
Fe1 0.00193 0.00417 0.00060
Fe2 -0.00037 -0.00027 0.00077
Fe3 0.02113 0.03102 -0.05928
Fe4 -0.00444 -0.07635 0.24486
Fe5 0.00096 0.00360 -0.00539
Fe6 0.00010 -0.00172 -0.00102
Fe7 -0.01100 -0.01729 -0.02656
Fe8 -0.00127 -0.00262 -0.00284
Lu1 -0.00005 -0.00079 -0.00134
Lu2 -0.00091 0.00233 0.00107
Lu3 0.00485 -0.00191 -0.00119
Lu4 0.00021 -0.00084 -0.00014
Lu5 -0.00134 0.00062 -0.00071
Lu6 -0.00161 0.00018 -0.00213
Lu7 -0.00074 -0.00135 -0.00076
Lu8 0.00195 -0.00116 0.00100
Ir1 -0.00172 -0.00182 -0.00208
Ir2 -0.00045 0.00072 -0.00144
Ir3 0.00316 0.00163 -0.00037
Ir4 -0.01284 -0.02635 -0.03596
Ir5 -0.00087 0.00150 -0.00050
Ir6 0.02333 0.03888 -0.07640
Ir7 -0.00058 -0.00261 0.00131
Ir8 0.00011 0.00025 0.00103
Pt1 -0.01668 0.01064 -0.01507
Pt2 -0.00224 0.00136 -0.00123
Pt3 0.00038 -0.00084 0.00059
Pt4 0.00035 0.00041 0.00007
Pt5 -0.01525 0.01421 -0.01295
Pt6 0.00062 -0.00054 -0.00011
Pt7 -0.00126 -0.00014 -0.00040
Pt8 -0.00036 0.00003 -0.00122

Fe6 moved by 0.01500 0.00000 0.00000
Ti1 0.00058 0.00083 0.00146
Ti2 0.00014 0.00157 0.00243
Ti3 -0.00038 -0.00241 -0.00033
Ti4 0.00106 0.00004 -0.00175
Ti5 0.01389 0.00110 -0.01126
Ti6 0.01618 0.00135 -0.01381
Ti7 0.00158 -0.00155 0.00028
Ti8 0.00304 -0.00258 0.00156
Fe1 0.00399 0.00627 0.01403
Fe2 -0.00002 -0.00069 0.00064
Fe3 0.00030 -0.00075 0.00004
Fe4 -0.00098 -0.00007 -0.00059
Fe5 0.00297 0.00576 0.01692
Fe6 -0.15549 -0.06213 -0.00543
Fe7 0.00099 0.00769 0.00053
Fe8 -0.00086 -0.00019 0.00071
Lu1 -0.00062 0.00015 -0.00160
Lu2 0.00044 0.00155 -0.00157
Lu3 0.00334 -0.00026 0.00167
Lu4 0.00080 -0.00155 0.00247
Lu5 0.00982 -0.00135 0.00282
Lu6 0.00803 -0.00180 0.00333
Lu7 -0.00131 -0.00111 -0.00101
Lu8 -0.00028 0.00022 0.00041
Ir1 -0.00181 -0.00025 -0.00283
Ir2 -0.00183 0.00211 0.00172
Ir3 0.00152 0.00359 0.00563
Ir4 -0.00035 0.00187 0.00003
Ir5 0.00071 -0.00184 -0.00050
Ir6 0.03464 0.05097 0.00054
Ir7 0.03179 0.04850 0.00114
Ir8 0.00197 0.00094 0.00163
Pt1 0.00080 0.00069 0.00025
Pt2 0.00044 0.00068 0.00204
Pt3 0.00246 0.00053 0.00208
Pt4 0.00163 -0.00093 -0.00063
Pt5 0.00022 0.00177 0.00025
Pt6 0.00993 -0.02875 -0.01086
Pt7 0.00052 -0.00012 -0.00072
Pt8 0.01017 -0.02985 -0.01171

Fe6 moved by -0.01500 0.00000 0.00000
Ti1 -0.00076 -0.00183 -0.00104
Ti2 -0.00131 -0.00212 -0.00016
Ti3 0.00111 -0.00001 0.00112
Ti4 -0.00002 -0.00132 -0.00052
Ti5 -0.01470 0.00027 0.01314
Ti6 -0.01718 0.00099 0.01337
Ti7 -0.00041 0.00194 -0.00244
Ti8 -0.00281 0.00367 -0.00211
Fe1 -0.00357 -0.00605 -0.01528
Fe2 0.00003 0.00068 -0.00061
Fe3 -0.00029 0.00075 -0.00001
Fe4 0.00094 -0.00042 -0.00001
Fe5 -0.00292 -0.00523 -0.01624
Fe6 0.15544 0.05960 0.00520
Fe7 -0.00112 -0.00527 -0.00022
Fe8 0.00044 0.00000 0.00033
Lu1 0.00029 -0.00055 -0.00017
Lu2 0.00087 0.00094 0.00186
Lu3 -0.00126 0.00158 -0.00111
Lu4 -0.00088 0.00038 -0.00125
Lu5 -0.01028 0.00262 -0.00420
Lu6 -0.00958 0.00037 -0.00373
Lu7 -0.00003 -0.00138 0.00075
Lu8 0.00065 0.00017 0.00133
Ir1 -0.00031 -0.00144 -0.00084
Ir2 -0.00031 -0.00353 -0.00227
Ir3 0.00055 -0.00187 -0.00197
Ir4 0.00251 -0.00047 0.00052
Ir5 -0.00141 0.00060 -0.00002
Ir6 -0.03427 -0.04944 -0.00050
Ir7 -0.03209 -0.04991 -0.00111
Ir8 -0.00124 0.00033 -0.00111
Pt1 0.00091 -0.00078 0.00061
Pt2 -0.00213 -0.00060 -0.00291
Pt3 -0.00135 -0.00100 -0.00206
Pt4 0.00079 -0.00046 -0.00017
Pt5 -0.00068 0.00225 0.00025
Pt6 -0.00981 0.02557 0.01058
Pt7 -0.00167 0.00060 0.00075
Pt8 -0.01215 0.03034 0.01224

Fe6 moved by -0.00681 0.01336 0.00000
Ti1 -0.00021 -0.00099 0.00132
Ti2 -0.00109 0.00035 0.00149
Ti3 0.00181 -0.00073 0.00157
Ti4 0.00045 -0.00172 0.00003
Ti5 -0.00395 -0.00229 0.00133
Ti6 -0.00471 -0.00170 0.00144
Ti7 -0.00782 0.01101 -0.01363
Ti8 -0.01161 0.01448 -0.01718
Fe1 0.00468 0.00607 0.01722
Fe2 -0.00018 -0.00054 -0.00011
Fe3 -0.00071 -0.00025 -0.00008
Fe4 0.00049 -0.00159 -0.00031
Fe5 0.00508 0.00747 0.01912
Fe6 0.01636 -0.23541 -0.04077
Fe7 0.00524 0.00959 0.00030
Fe8 0.00042 -0.00145 0.00024
Lu1 0.00057 -0.00046 0.00041
Lu2 0.00121 0.00089 0.00188
Lu3 -0.00238 0.00366 -0.00053
Lu4 -0.00199 0.00235 -0.00079
Lu5 -0.00494 0.00020 -0.00257
Lu6 -0.00502 -0.00157 -0.00205
Lu7 -0.00048 -0.00128 0.00016
Lu8 0.00067 0.00028 0.00068
Ir1 0.00017 0.00017 -0.00149
Ir2 0.00239 -0.00178 0.00255
Ir3 -0.00083 -0.00064 -0.00033
Ir4 0.00396 0.00151 0.00001
Ir5 -0.00125 -0.00002 0.00064
Ir6 0.02974 0.04663 -0.00067
Ir7 0.02599 0.04645 -0.00004
Ir8 -0.00232 0.00074 -0.00125
Pt1 0.00154 0.00027 0.00047
Pt2 -0.00285 -0.00054 -0.00269
Pt3 -0.00228 -0.00054 -0.00239
Pt4 0.00053 -0.00069 -0.00055
Pt5 -0.00210 0.00173 0.00024
Pt6 -0.02045 0.04823 0.01694
Pt7 -0.00144 0.00093 0.00143
Pt8 -0.02269 0.05115 0.01795

Fe6 moved by 0.00681 -0.01336 0.00000
Ti1 0.00001 -0.00006 -0.00084
Ti2 -0.00006 -0.00084 0.00077
Ti3 -0.00119 -0.00165 -0.00087
Ti4 0.00071 0.00038 -0.00222
Ti5 0.00287 0.00367 0.00051
Ti6 0.00401 0.00393 -0.00189
Ti7 0.00904 -0.01082 0.01192
Ti8 0.01176 -0.01308 0.01619
Fe1 -0.00430 -0.00583 -0.01847
Fe2 0.00021 0.00054 0.00017
Fe3 0.00068 0.00022 0.00006
Fe4 -0.00050 0.00112 -0.00028
Fe5 -0.00501 -0.00715 -0.01841
Fe6 -0.01650 0.23361 0.04052
Fe7 -0.00535 -0.00714 0.00000
Fe8 -0.00086 0.00119 0.00079
Lu1 -0.00088 0.00008 -0.00206
Lu2 0.00007 0.00161 -0.00170
Lu3 0.00453 -0.00234 0.00105
Lu4 0.00184 -0.00350 0.00206
Lu5 0.00475 0.00090 0.00122
Lu6 0.00323 0.00028 0.00164
Lu7 -0.00080 -0.00120 -0.00040
Lu8 -0.00034 0.00010 0.00101
Ir1 -0.00226 -0.00197 -0.00217
Ir2 -0.00451 0.00038 -0.00309
Ir3 0.00290 0.00235 0.00405
Ir4 -0.00181 -0.00012 0.00059
Ir5 0.00049 -0.00122 -0.00113
Ir6 -0.02854 -0.04584 0.00056
Ir7 -0.02722 -0.04742 0.00017
Ir8 0.00311 0.00043 0.00181
Pt1 0.00015 -0.00030 0.00040
Pt2 0.00116 0.00068 0.00177
Pt3 0.00338 0.00016 0.00235
Pt4 0.00192 -0.00068 -0.00020
Pt5 0.00160 0.00226 0.00023
Pt6 0.01919 -0.04955 -0.01638
Pt7 0.00033 -0.00045 -0.00144
Pt8 0.02219 -0.05273 -0.01829

Fe6 moved by -0.00403 -0.00642 0.01294
Ti1 -0.00040 -0.00002 0.00031
Ti2 -0.00118 0.00008 0.00147
Ti3 0.00023 -0.00214 0.00062
Ti4 0.00084 -0.00057 -0.00083
Ti5 -0.01746 0.00248 0.01452
Ti6 -0.02160 0.00220 0.01386
Ti7 0.01214 -0.01259 0.01404
Ti8 0.01420 -0.01201 0.01661
Fe1 0.00669 0.01327 0.02449
Fe2 -0.00008 -0.00017 0.00428
Fe3 0.00054 0.00040 0.00379
Fe4 -0.00027 -0.00050 0.00027
Fe5 0.01065 0.01455 0.02528
Fe6 0.06308 0.09939 -0.11680
Fe7 -0.00279 -0.00561 -0.00019
Fe8 -0.00029 0.00067 0.00039
Lu1 0.00035 -0.00026 -0.00131
Lu2 0.00121 0.00136 -0.00048
Lu3 0.00022 -0.00005 -0.00024
Lu4 -0.00030 -0.00120 0.00000
Lu5 -0.00110 0.00179 -0.00057
Lu6 -0.00294 0.00028 0.00002
Lu7 -0.00100 -0.00092 -0.00015
Lu8 0.00020 0.00030 0.00106
Ir1 -0.00061 -0.00125 -0.00196
Ir2 -0.00016 -0.00032 0.00290
Ir3 0.00061 0.00101 0.00265
Ir4 -0.00053 -0.00191 0.00367
Ir5 -0.00097 -0.00012 0.00041
Ir6 -0.03170 -0.04850 -0.00447
Ir7 -0.02991 -0.05196 -0.00590
Ir8 0.00063 -0.00053 0.00004
Pt1 0.00047 -0.00070 0.00086
Pt2 -0.00112 -0.00004 0.00033
Pt3 0.00109 -0.00121 0.00029
Pt4 0.00252 -0.00094 0.00009
Pt5 0.00106 0.00234 0.00047
Pt6 0.00046 0.00031 -0.00001
Pt7 -0.00128 -0.00001 0.00030
Pt8 -0.00153 0.00310 -0.00012

Fe6 moved by 0.00403 0.00642 -0.01294
Ti1 0.00028 -0.00113 0.00021
Ti2 -0.00003 -0.00050 0.00078
Ti3 0.00052 -0.00043 0.00013
Ti4 0.00021 -0.00057 -0.00138
Ti5 0.01671 -0.00127 -0.01246
Ti6 0.02032 0.00026 -0.01462
Ti7 -0.01072 0.01247 -0.01585
Ti8 -0.01422 0.01368 -0.01752
Fe1 -0.00674 -0.01412 -0.02672
Fe2 0.00010 0.00006 -0.00425
Fe3 -0.00049 -0.00024 -0.00385
Fe4 0.00011 -0.00008 -0.00072
Fe5 -0.00997 -0.01303 -0.02366
Fe6 -0.06327 -0.10193 0.11683
Fe7 0.00268 0.00811 0.00045
Fe8 0.00006 -0.00076 0.00044
Lu1 -0.00075 -0.00014 -0.00042
Lu2 0.00014 0.00113 0.00077
Lu3 0.00184 0.00138 0.00073
Lu4 0.00019 0.00009 0.00126
Lu5 0.00122 -0.00065 -0.00063
Lu6 0.00083 -0.00160 -0.00061
Lu7 -0.00026 -0.00155 -0.00010
Lu8 0.00010 0.00005 0.00068
Ir1 -0.00148 -0.00051 -0.00185
Ir2 -0.00196 -0.00106 -0.00341
Ir3 0.00151 0.00076 0.00105
Ir4 0.00268 0.00327 -0.00312
Ir5 0.00036 -0.00112 -0.00093
Ir6 0.03247 0.05021 0.00511
Ir7 0.02913 0.05025 0.00530
Ir8 0.00017 0.00173 0.00049
Pt1 0.00120 0.00065 0.00011
Pt2 -0.00058 0.00012 -0.00122
Pt3 -0.00006 0.00075 -0.00029
Pt4 -0.00008 -0.00042 -0.00088
Pt5 -0.00151 0.00163 0.00005
Pt6 0.00049 -0.00446 -0.00059
Pt7 0.00007 0.00047 -0.00032
Pt8 -0.00127 -0.00150 0.00100

Lu1 moved by 0.01500 0.00000 0.00000
Ti1 0.00509 -0.00059 0.00093
Ti2 0.00216 -0.00527 0.01571
Ti3 -0.00088 -0.00111 0.00157
Ti4 0.02608 0.01039 -0.01658
Ti5 0.00158 -0.00084 -0.00138
Ti6 -0.00273 0.00213 0.00075
Ti7 -0.00039 -0.00123 0.00010
Ti8 0.00273 0.00129 -0.00101
Fe1 0.00184 0.00017 0.00026
Fe2 0.00288 0.00019 -0.00077
Fe3 0.00137 -0.00507 0.00047
Fe4 -0.00103 -0.00036 -0.00076
Fe5 0.00395 -0.00428 -0.00281
Fe6 -0.00041 -0.00065 0.00063
Fe7 -0.00052 0.00156 0.00023
Fe8 0.00064 -0.00042 0.00234
Lu1 -0.12696 -0.01611 -0.00124
Lu2 0.01479 0.00562 -0.00613
Lu3 0.00189 0.00184 -0.00127
Lu4 0.00339 -0.00435 0.01029
Lu5 -0.00316 -0.00026 0.00278
Lu6 0.00148 0.00055 -0.00013
Lu7 0.00011 0.00200 -0.00178
Lu8 -0.00232 -0.00548 -0.00155
Ir1 0.02707 -0.01768 -0.00138
Ir2 0.00733 -0.00076 0.00242
Ir3 0.01119 0.01639 0.01240
Ir4 0.00082 -0.00058 -0.00085
Ir5 0.00443 -0.00214 -0.00963
Ir6 0.00045 0.00049 -0.00071
Ir7 -0.00021 0.00014 -0.00015
Ir8 0.00182 0.00123 0.00067
Pt1 0.00244 0.01120 -0.00533
Pt2 -0.00152 0.00150 0.00007
Pt3 0.00107 -0.00068 0.00015
Pt4 0.00261 0.00108 -0.00019
Pt5 -0.00096 0.00211 -0.00025
Pt6 -0.00047 -0.00309 -0.00827
Pt7 0.01415 0.01017 0.01005
Pt8 -0.00181 0.00092 0.00036

Lu1 moved by -0.01500 0.00000 0.00000
Ti1 -0.00543 -0.00045 -0.00057
Ti2 -0.00346 0.00477 -0.01340
Ti3 0.00157 -0.00128 -0.00072
Ti4 -0.02446 -0.01131 0.01390
Ti5 -0.00273 0.00208 0.00371
Ti6 0.00203 0.00046 -0.00148
Ti7 0.00159 0.00170 -0.00242
Ti8 -0.00252 -0.00023 0.00059
Fe1 -0.00136 0.00009 -0.00120
Fe2 -0.00285 -0.00018 0.00074
Fe3 -0.00130 0.00494 -0.00044
Fe4 0.00099 -0.00012 0.00026
Fe5 -0.00372 0.00461 0.00321
Fe6 0.00050 -0.00181 -0.00094
Fe7 0.00041 0.00090 0.00007
Fe8 -0.00114 0.00013 -0.00134
Lu1 0.12779 0.01473 -0.00046
Lu2 -0.01391 -0.00331 0.00667
Lu3 0.00022 -0.00053 0.00181
Lu4 -0.00351 0.00330 -0.00922
Lu5 0.00329 0.00140 -0.00400
Lu6 -0.00359 -0.00189 -0.00041
Lu7 -0.00142 -0.00449 0.00150
Lu8 0.00274 0.00576 0.00324
Ir1 -0.03093 0.01703 -0.00237
Ir2 -0.00861 -0.00079 -0.00278
Ir3 -0.00863 -0.01403 -0.00824
Ir4 0.00135 0.00202 0.00144
Ir5 -0.00523 0.00093 0.00939
Ir6 -0.00044 -0.00049 0.00069
Ir7 0.00018 -0.00014 0.00013
Ir8 -0.00110 0.00006 -0.00020
Pt1 -0.00066 -0.01124 0.00623
Pt2 -0.00021 -0.00144 -0.00093
Pt3 0.00003 0.00023 -0.00014
Pt4 -0.00009 -0.00240 -0.00060
Pt5 0.00046 0.00188 0.00071
Pt6 0.00086 -0.00090 0.00785
Pt7 -0.01601 -0.01040 -0.01068
Pt8 -0.00068 0.00042 0.00042

Lu1 moved by -0.00681 0.01336 0.00000
Ti1 -0.00251 -0.00248 -0.00086
Ti2 -0.00632 0.00009 -0.01260
Ti3 0.00074 -0.00172 -0.00045
Ti4 0.00294 -0.00529 -0.00075
Ti5 -0.00324 0.00186 0.00299
Ti6 -0.00135 0.01752 0.00850
Ti7 -0.00311 0.00368 -0.00278
Ti8 0.00132 0.00338 0.00098
Fe1 0.00016 -0.00059 0.00004
Fe2 -0.00148 -0.00016 0.00080
Fe3 -0.00368 0.00743 -0.00086
Fe4 -0.00071 -0.00036 0.00017
Fe5 -0.00395 0.00431 0.00324
Fe6 0.00057 -0.00161 -0.00054
Fe7 0.00018 0.00119 0.00030
Fe8 -0.00154 0.00078 -0.00219
Lu1 0.04476 -0.11574 0.00013
Lu2 -0.00111 -0.00159 0.00080
Lu3 0.00194 -0.00266 -0.00362
Lu4 -0.00506 0.00050 -0.00918
Lu5 0.00099 0.00167 0.00103
Lu6 -0.00096 0.00173 0.00002
Lu7 0.00189 0.00108 0.00156
Lu8 -0.00373 0.02302 0.01261
Ir1 -0.03063 0.01470 -0.00127
Ir2 -0.00348 -0.00137 -0.00127
Ir3 0.00571 0.00642 0.00456
Ir4 0.00176 0.00177 0.00119
Ir5 -0.00295 0.00334 0.00823
Ir6 -0.00017 -0.00030 -0.00024
Ir7 0.00051 0.00003 0.00042
Ir8 0.00219 0.01745 -0.00680
Pt1 0.01011 0.02178 -0.01402
Pt2 -0.00065 -0.00075 -0.00107
Pt3 -0.00025 -0.00013 -0.00036
Pt4 0.00070 -0.00094 -0.00131
Pt5 0.00034 0.00180 0.00054
Pt6 -0.00074 -0.00222 0.00956
Pt7 0.00170 0.00234 0.00183
Pt8 -0.00089 0.00005 0.00066

Lu1 moved by 0.00681 -0.01336 0.00000
Ti1 0.00224 0.00138 0.00124
Ti2 0.00512 -0.00044 0.01489
Ti3 -0.00008 -0.00069 0.00128
Ti4 -0.00207 0.00396 -0.00139
Ti5 0.00211 -0.00062 -0.00069
Ti6 0.00065 -0.01551 -0.00957
Ti7 0.00423 -0.00317 0.00050
Ti8 -0.00112 -0.00233 -0.00139
Fe1 0.00027 0.00085 -0.00101
Fe2 0.00148 0.00014 -0.00081
Fe3 0.00396 -0.00782 0.00095
Fe4 0.00070 -0.00013 -0.00068
Fe5 0.00419 -0.00397 -0.00284
Fe6 -0.00047 -0.00087 0.00022
Fe7 -0.00029 0.00129 0.00000
Fe8 0.00109 -0.00104 0.00316
Lu1 -0.04349 0.11482 -0.00232
Lu2 0.00247 0.00409 -0.00055
Lu3 0.00017 0.00396 0.00417
Lu4 0.00488 -0.00166 0.01027
Lu5 -0.00086 -0.00052 -0.00226
Lu6 -0.00112 -0.00304 -0.00056
Lu7 -0.00321 -0.00357 -0.00183
Lu8 0.00400 -0.02199 -0.01050
Ir1 0.02684 -0.01574 -0.00238
Ir2 0.00167 -0.00009 0.00075
Ir3 -0.00357 -0.00471 -0.00083
Ir4 0.00042 -0.00039 -0.00064
Ir5 0.00216 -0.00454 -0.00848
Ir6 0.00016 0.00028 0.00022
Ir7 -0.00049 -0.00003 -0.00043
Ir8 -0.00126 -0.01527 0.00676
Pt1 -0.00886 -0.02260 0.01548
Pt2 -0.00105 0.00081 0.00020
Pt3 0.00136 -0.00031 0.00038
Pt4 0.00183 -0.00043 0.00052
Pt5 -0.00085 0.00222 -0.00006
Pt6 0.00117 -0.00173 -0.01001
Pt7 -0.00281 -0.00189 -0.00187
Pt8 -0.00159 0.00130 0.00013

Lu1 moved by -0.00403 -0.00642 0.01294
Ti1 -0.00008 -0.00071 -0.00025
Ti2 0.01721 -0.00793 0.02366
Ti3 0.00035 -0.00119 -0.00010
Ti4 -0.02680 -0.00874 0.00785
Ti5 -0.00494 0.00376 0.00150
Ti6 0.00064 0.00263 -0.00422
Ti7 0.00485 -0.00173 -0.00136
Ti8 -0.00145 -0.00202 0.00404
Fe1 0.00068 0.00052 0.00008
Fe2 -0.00028 -0.00065 0.00029
Fe3 0.00254 -0.00344 0.00101
Fe4 0.00139 -0.00001 0.00049
Fe5 -0.00273 0.00304 0.00058
Fe6 -0.00057 -0.00050 -0.00056
Fe7 -0.00035 0.00075 -0.00008
Fe8 0.00047 -0.00032 0.00021
Lu1 0.04022 0.06442 -0.13853
Lu2 -0.01177 -0.00155 0.00292
Lu3 -0.00104 -0.00244 0.00680
Lu4 0.00948 -0.00445 0.01123
Lu5 0.00427 0.00366 0.00078
Lu6 -0.00231 -0.00202 0.00286
Lu7 -0.00373 -0.00321 -0.00288
Lu8 0.00122 0.00217 -0.00235
Ir1 -0.00063 0.00083 -0.00335
Ir2 -0.00170 -0.00050 -0.00002
Ir3 0.00129 0.00125 0.00164
Ir4 0.00085 0.00109 0.00020
Ir5 -0.00736 0.00126 0.02100
Ir6 -0.00075 -0.00042 0.00092
Ir7 -0.00058 0.00020 0.00013
Ir8 -0.00279 -0.01429 0.00911
Pt1 -0.01101 -0.03467 0.01982
Pt2 -0.00037 0.00038 -0.00075
Pt3 0.00082 -0.00016 -0.00023
Pt4 0.00073 -0.00203 0.00089
Pt5 0.00046 0.00253 0.00052
Pt6 -0.00440 0.00375 0.03660
Pt7 -0.00090 -0.00003 -0.00023
Pt8 -0.00092 0.00079 -0.00024

Lu1 moved by 0.00403 0.00642 -0.01294
Ti1 -0.00014 -0.00035 0.00070
Ti2 -0.01791 0.00739 -0.02097
Ti3 0.00035 -0.00118 0.00088
Ti4 0.02853 0.00767 -0.01016
Ti5 0.00370 -0.00246 0.00069
Ti6 -0.00131 -0.00014 0.00347
Ti7 -0.00378 0.00224 -0.00090
Ti8 0.00169 0.00307 -0.00448
Fe1 -0.00026 -0.00026 -0.00110
Fe2 0.00028 0.00065 -0.00029
Fe3 -0.00245 0.00340 -0.00102
Fe4 -0.00140 -0.00049 -0.00098
Fe5 0.00283 -0.00262 -0.00001
Fe6 0.00072 -0.00206 0.00024
Fe7 0.00022 0.00176 0.00037
Fe8 -0.00094 0.00003 0.00081
Lu1 -0.04069 -0.06350 0.13680
Lu2 0.01275 0.00401 -0.00261
Lu3 0.00315 0.00377 -0.00621
Lu4 -0.00986 0.00340 -0.01020
Lu5 -0.00415 -0.00256 -0.00206
Lu6 0.00022 0.00070 -0.00337
Lu7 0.00239 0.00068 0.00259
Lu8 -0.00082 -0.00194 0.00402
Ir1 -0.00141 -0.00273 -0.00037
Ir2 -0.00042 -0.00093 -0.00053
Ir3 0.00087 0.00048 0.00207
Ir4 0.00134 0.00025 0.00033
Ir5 0.00620 -0.00226 -0.02016
Ir6 0.00078 0.00042 -0.00094
Ir7 0.00057 -0.00018 -0.00015
Ir8 0.00373 0.01665 -0.00919
Pt1 0.01216 0.03273 -0.01805
Pt2 -0.00135 -0.00030 -0.00012
Pt3 0.00026 -0.00031 0.00024
Pt4 0.00177 0.00072 -0.00168
Pt5 -0.00098 0.00148 -0.00004
Pt6 0.00511 -0.00834 -0.03893
Pt7 -0.00021 0.00055 0.00027
Pt8 -0.00155 0.00055 0.00102

Lu2 moved by 0.01500 0.00000 0.00000
Ti1 0.00153 -0.00603 0.01385
Ti2 0.00598 -0.00155 0.00126
Ti3 0.02103 0.00901 -0.01304
Ti4 -0.00014 -0.00112 0.00020
Ti5 -0.00472 0.00303 0.00292
Ti6 0.00099 0.00070 -0.00185
Ti7 0.00269 0.00194 -0.00140
Ti8 -0.00058 0.00041 0.00024
Fe1 0.00504 -0.00482 -0.00457
Fe2 0.00188 -0.00619 0.00005
Fe3 0.00391 0.00008 -0.00111
Fe4 0.00103 -0.00137 0.00130
Fe5 0.00094 0.00078 0.00089
Fe6 -0.00015 -0.00072 0.00067
Fe7 -0.00069 0.00110 -0.00056
Fe8 -0.00130 -0.00027 -0.00039
Lu1 0.01440 0.00524 -0.00811
Lu2 -0.12599 -0.00215 0.00011
Lu3 0.00478 -0.00372 0.01138
Lu4 0.00032 0.00014 -0.00083
Lu5 0.00224 0.00149 -0.00130
Lu6 -0.00388 -0.00137 0.00288
Lu7 -0.00326 -0.00559 -0.00187
Lu8 0.00093 0.00345 -0.00083
Ir1 0.00301 0.00818 -0.00499
Ir2 0.00836 -0.00053 0.00290
Ir3 0.00018 0.00214 0.00229
Ir4 0.00093 0.00021 0.00013
Ir5 0.01122 0.00714 0.00727
Ir6 0.00007 0.00001 0.00030
Ir7 0.00115 0.00034 -0.00033
Ir8 0.00079 -0.00006 0.00020
Pt1 0.03586 -0.01990 0.00153
Pt2 0.00759 0.01037 0.00677
Pt3 0.00048 -0.00039 0.00096
Pt4 0.00086 -0.00059 -0.00109
Pt5 0.00076 0.00264 0.00034
Pt6 -0.00019 -0.00137 -0.00042
Pt7 0.00305 -0.00039 -0.00987
Pt8 -0.00106 -0.00027 -0.00589

Lu2 moved by -0.01500 0.00000 0.00000
Ti1 -0.00161 0.00500 -0.01347
Ti2 -0.00705 0.00105 0.00107
Ti3 -0.02077 -0.01173 0.01427
Ti4 0.00129 -0.00012 -0.00249
Ti5 0.00356 -0.00200 -0.00075
Ti6 -0.00164 0.00167 0.00102
Ti7 -0.00152 -0.00146 -0.00089
Ti8 0.00080 0.00065 -0.00066
Fe1 -0.00480 0.00527 0.00374
Fe2 -0.00196 0.00636 -0.00009
Fe3 -0.00397 -0.00010 0.00113
Fe4 -0.00103 0.00091 -0.00182
Fe5 -0.00093 -0.00031 -0.00041
Fe6 0.00027 -0.00178 -0.00097
Fe7 0.00059 0.00140 0.00085
Fe8 0.00084 -0.00002 0.00138
Lu1 -0.01430 -0.00538 0.00611
Lu2 0.12605 0.00563 0.00024
Lu3 -0.00268 0.00497 -0.01066
Lu4 -0.00045 -0.00127 0.00207
Lu5 -0.00212 -0.00033 0.00007
Lu6 0.00175 0.00004 -0.00343
Lu7 0.00190 0.00314 0.00162
Lu8 -0.00059 -0.00306 0.00256
Ir1 -0.00515 -0.00991 0.00122
Ir2 -0.01148 -0.00068 -0.00375
Ir3 0.00193 -0.00034 0.00139
Ir4 0.00118 0.00111 0.00042
Ir5 -0.01126 -0.00782 -0.00729
Ir6 -0.00004 -0.00001 -0.00030
Ir7 -0.00115 -0.00034 0.00033
Ir8 -0.00004 0.00127 0.00029
Pt1 -0.03218 0.01856 -0.00057
Pt2 -0.00959 -0.01072 -0.00799
Pt3 0.00066 -0.00008 -0.00091
Pt4 0.00160 -0.00077 0.00032
Pt5 -0.00129 0.00136 0.00019
Pt6 0.00071 -0.00260 -0.00007
Pt7 -0.00417 0.00082 0.00960
Pt8 -0.00135 0.00162 0.00663

Lu2 moved by -0.00681 0.01336 0.00000
Ti1 -0.00590 0.00134 -0.01382
Ti2 -0.00244 -0.00214 0.00038
Ti3 0.00176 -0.00480 0.00088
Ti4 0.00129 -0.00086 -0.00197
Ti5 -0.00231 0.02246 0.01249
Ti6 -0.00167 0.00183 0.00049
Ti7 0.00095 0.00311 -0.00028
Ti8 -0.00055 0.00119 -0.00079
Fe1 -0.00481 0.00549 0.00327
Fe2 -0.00567 0.00988 -0.00097
Fe3 -0.00285 0.00059 0.00141
Fe4 -0.00077 0.00044 -0.00205
Fe5 -0.00029 -0.00036 -0.00010
Fe6 0.00043 -0.00171 -0.00042
Fe7 0.00035 0.00133 0.00083
Fe8 -0.00139 -0.00038 0.00101
Lu1 -0.00273 -0.00340 0.00033
Lu2 0.05371 -0.10390 -0.00159
Lu3 -0.00384 0.00250 -0.01042
Lu4 0.00052 -0.00323 -0.00246
Lu5 -0.00008 0.00354 -0.00025
Lu6 -0.00043 0.00032 0.00097
Lu7 -0.00335 0.01674 0.00839
Lu8 0.00272 0.00251 0.00242
Ir1 0.00765 0.01738 -0.01373
Ir2 -0.00500 -0.00074 -0.00194
Ir3 0.00194 -0.00110 0.00064
Ir4 0.00101 0.00063 0.00106
Ir5 0.00023 0.00260 0.00016
Ir6 0.00031 0.00019 -0.00012
Ir7 -0.00061 -0.00047 -0.00057
Ir8 -0.00051 0.00033 0.00002
Pt1 -0.03006 0.01499 0.00007
Pt2 0.00312 0.00438 0.00176
Pt3 0.00291 0.00764 -0.00288
Pt4 0.00182 -0.00068 -0.00012
Pt5 -0.00095 0.00270 0.00014
Pt6 0.00061 -0.00230 0.00003
Pt7 -0.00288 0.00094 0.00713
Pt8 -0.00225 0.00103 0.01060

Lu2 moved by 0.00681 -0.01336 0.00000
Ti1 0.00568 -0.00251 0.01421
Ti2 0.00130 0.00168 0.00194
Ti3 -0.00086 0.00251 -0.00017
Ti4 -0.00012 -0.00037 -0.00030
Ti5 0.00117 -0.02071 -0.00991
Ti6 0.00099 0.00056 -0.00131
Ti7 0.00024 -0.00263 -0.00200
Ti8 0.00082 -0.00014 0.00034
Fe1 0.00501 -0.00504 -0.00412
Fe2 0.00533 -0.00941 0.00086
Fe3 0.00288 -0.00061 -0.00141
Fe4 0.00073 -0.00091 0.00154
Fe5 0.00032 0.00084 0.00060
Fe6 -0.00030 -0.00078 0.00013
Fe7 -0.00046 0.00115 -0.00055
Fe8 0.00092 0.00012 -0.00002
Lu1 0.00234 0.00305 -0.00205
Lu2 -0.05386 0.10618 0.00222
Lu3 0.00600 -0.00117 0.01113
Lu4 -0.00064 0.00211 0.00367
Lu5 0.00018 -0.00242 -0.00097
Lu6 -0.00168 -0.00165 -0.00152
Lu7 0.00209 -0.01977 -0.00896
Lu8 -0.00237 -0.00213 -0.00068
Ir1 -0.00943 -0.01831 0.00946
Ir2 0.00253 -0.00058 0.00131
Ir3 0.00015 0.00283 0.00305
Ir4 0.00108 0.00076 -0.00050
Ir5 -0.00092 -0.00380 -0.00064
Ir6 -0.00030 -0.00020 0.00014
Ir7 0.00062 0.00048 0.00058
Ir8 0.00125 0.00087 0.00048
Pt1 0.03356 -0.01577 0.00079
Pt2 -0.00484 -0.00428 -0.00269
Pt3 -0.00197 -0.00867 0.00324
Pt4 0.00066 -0.00070 -0.00066
Pt5 0.00042 0.00130 0.00036
Pt6 -0.00011 -0.00168 -0.00050
Pt7 0.00177 -0.00049 -0.00732
Pt8 -0.00017 0.00030 -0.00978

Lu2 moved by -0.00403 -0.00642 0.01294
Ti1 0.01604 -0.00765 0.02228
Ti2 -0.00039 -0.00005 0.00069
Ti3 -0.02226 -0.00956 0.00836
Ti4 0.00049 -0.00061 -0.00173
Ti5 0.00075 0.00225 -0.00396
Ti6 -0.00259 0.00298 0.00031
Ti7 -0.00075 -0.00267 0.00370
Ti8 0.00158 -0.00032 -0.00054
Fe1 -0.00314 0.00308 0.00041
Fe2 0.00307 -0.00458 0.00179
Fe3 0.00037 -0.00124 -0.00040
Fe4 0.00023 0.00037 -0.00082
Fe5 0.00024 0.00100 0.00127
Fe6 -0.00152 -0.00027 -0.00102
Fe7 -0.00068 0.00115 -0.00015
Fe8 0.00160 -0.00013 0.00153
Lu1 -0.01130 -0.00335 0.00199
Lu2 0.03611 0.05106 -0.12116
Lu3 0.01094 -0.00426 0.01176
Lu4 -0.00186 -0.00286 0.00581
Lu5 -0.00120 -0.00123 0.00284
Lu6 0.00268 0.00206 0.00093
Lu7 0.00038 -0.00020 -0.00203
Lu8 -0.00282 -0.00158 -0.00176
Ir1 -0.01240 -0.02520 0.01232
Ir2 -0.00180 -0.00087 0.00056
Ir3 0.00122 0.00175 0.00194
Ir4 0.00094 0.00145 -0.00075
Ir5 -0.00136 -0.00232 0.00148
Ir6 -0.00038 -0.00007 0.00098
Ir7 0.00036 0.00060 0.00102
Ir8 0.00041 0.00077 -0.00038
Pt1 -0.00031 0.00225 -0.00142
Pt2 -0.00015 0.00060 -0.00140
Pt3 -0.00137 -0.00804 0.00378
Pt4 0.00198 0.00000 -0.00004
Pt5 -0.00045 0.00126 0.00087
Pt6 0.00021 -0.00176 -0.00049
Pt7 -0.00796 0.00022 0.01850
Pt8 -0.00492 0.00597 0.03296

Lu2 moved by 0.00403 0.00642 -0.01294
Ti1 -0.01676 0.00666 -0.02227
Ti2 -0.00079 -0.00042 0.00156
Ti3 0.02245 0.00702 -0.00748
Ti4 0.00066 -0.00066 -0.00048
Ti5 -0.00189 -0.00116 0.00614
Ti6 0.00200 -0.00063 -0.00107
Ti7 0.00188 0.00318 -0.00595
Ti8 -0.00132 0.00136 0.00009
Fe1 0.00352 -0.00275 -0.00144
Fe2 -0.00316 0.00465 -0.00177
Fe3 -0.00040 0.00125 0.00041
Fe4 -0.00025 -0.00083 0.00026
Fe5 -0.00018 -0.00052 -0.00073
Fe6 0.00158 -0.00215 0.00071
Fe7 0.00061 0.00131 0.00046
Fe8 -0.00207 -0.00012 -0.00060
Lu1 0.01127 0.00304 -0.00374
Lu2 -0.03476 -0.04999 0.12164
Lu3 -0.00857 0.00549 -0.01101
Lu4 0.00175 0.00172 -0.00464
Lu5 0.00132 0.00236 -0.00411
Lu6 -0.00477 -0.00333 -0.00142
Lu7 -0.00174 -0.00217 0.00180
Lu8 0.00321 0.00198 0.00351
Ir1 0.01081 0.02508 -0.01682
Ir2 -0.00030 -0.00051 -0.00115
Ir3 0.00087 -0.00001 0.00177
Ir4 0.00112 -0.00001 0.00138
Ir5 0.00064 0.00106 -0.00199
Ir6 0.00038 0.00005 -0.00098
Ir7 -0.00039 -0.00061 -0.00100
Ir8 0.00035 0.00044 0.00087
Pt1 0.00191 -0.00217 0.00234
Pt2 -0.00160 -0.00054 0.00051
Pt3 0.00236 0.00688 -0.00345
Pt4 0.00050 -0.00136 -0.00073
Pt5 -0.00006 0.00269 -0.00038
Pt6 0.00028 -0.00221 0.00001
Pt7 0.00727 -0.00003 -0.01976
Pt8 0.00229 -0.00406 -0.03051

Lu3 moved by 0.01500 0.00000 0.00000
Ti1 -0.00072 -0.00036 0.00114
Ti2 0.01644 0.00597 -0.00825
Ti3 0.00072 -0.00148 0.00123
Ti4 0.00367 -0.00507 0.01086
Ti5 -0.00144 -0.00211 0.00150
Ti6 0.00208 0.00269 -0.00102
Ti7 0.00225 -0.00120 -0.00242
Ti8 -0.00358 0.00046 -0.00051
Fe1 0.00074 -0.00053 0.00093
Fe2 -0.00007 0.00043 -0.00073
Fe3 -0.00055 0.00028 0.00062
Fe4 0.00683 -0.00230 -0.00369
Fe5 -0.00054 -0.00005 0.00060
Fe6 0.00234 -0.00393 -0.00171
Fe7 0.00900 0.00106 0.00069
Fe8 0.00015 -0.00110 0.00016
Lu1 0.00066 0.00123 -0.00232
Lu2 0.00438 -0.00234 0.01073
Lu3 -0.11888 -0.00731 0.00161
Lu4 0.01909 0.00588 -0.00922
Lu5 0.00094 0.00368 -0.00214
Lu6 -0.00350 -0.00389 -0.00159
Lu7 -0.00347 -0.00198 0.00295
Lu8 0.00271 0.00155 0.00087
Ir1 -0.00184 -0.00048 -0.00179
Ir2 -0.00094 0.00029 -0.00021
Ir3 0.00211 0.00163 0.00229
Ir4 0.00115 0.00030 0.00046
Ir5 0.00185 0.00082 -0.00090
Ir6 0.00115 -0.00225 0.00123
Ir7 0.00018 0.00048 -0.00058
Ir8 0.00388 -0.00025 -0.00635
Pt1 0.00123 -0.00109 -0.01154
Pt2 -0.00169 0.00015 -0.00071
Pt3 0.00799 0.00508 0.00326
Pt4 0.01861 0.02082 0.01632
Pt5 -0.00115 0.00181 0.00106
Pt6 0.00214 0.00478 -0.00348
Pt7 -0.00043 -0.00075 0.00036
Pt8 0.02649 -0.02093 0.00031

Lu3 moved by -0.01500 0.00000 0.00000
Ti1 0.00050 -0.00068 -0.00069
Ti2 -0.01724 -0.00625 0.01026
Ti3 -0.00003 -0.00090 -0.00041
Ti4 -0.00263 0.00380 -0.01309
Ti5 0.00031 0.00337 0.00070
Ti6 -0.00276 -0.00028 0.00024
Ti7 -0.00106 0.00167 0.00017
Ti8 0.00377 0.00085 0.00017
Fe1 -0.00029 0.00080 -0.00196
Fe2 0.00007 -0.00043 0.00073
Fe3 0.00052 -0.00027 -0.00063
Fe4 -0.00658 0.00167 0.00301
Fe5 0.00057 0.00054 -0.00005
Fe6 -0.00226 0.00147 0.00142
Fe7 -0.00862 0.00134 -0.00029
Fe8 -0.00057 0.00081 0.00087
Lu1 -0.00102 -0.00162 0.00060
Lu2 -0.00308 0.00489 -0.01061
Lu3 0.12175 0.00700 -0.00166
Lu4 -0.01976 -0.00722 0.01080
Lu5 -0.00082 -0.00253 0.00090
Lu6 0.00142 0.00256 0.00105
Lu7 0.00217 -0.00050 -0.00320
Lu8 -0.00236 -0.00121 0.00085
Ir1 -0.00029 -0.00127 -0.00193
Ir2 -0.00120 -0.00170 -0.00038
Ir3 0.00001 0.00011 0.00142
Ir4 0.00099 0.00111 0.00011
Ir5 -0.00256 -0.00200 0.00039
Ir6 -0.00094 0.00201 -0.00118
Ir7 -0.00018 -0.00051 0.00058
Ir8 -0.00321 0.00151 0.00704
Pt1 0.00039 0.00105 0.01241
Pt2 -0.00003 -0.00007 -0.00017
Pt3 -0.00733 -0.00597 -0.00359
Pt4 -0.01562 -0.02136 -0.01645
Pt5 0.00067 0.00216 -0.00056
Pt6 -0.00161 -0.00877 0.00303
Pt7 -0.00072 0.00120 -0.00039
Pt8 -0.03039 0.02362 0.00052

Lu3 moved by -0.00681 0.01336 0.00000
Ti1 -0.00018 -0.00137 -0.00137
Ti2 0.00288 -0.00239 -0.00037
Ti3 0.00072 -0.00241 -0.00012
Ti4 -0.00419 -0.00136 -0.01341
Ti5 -0.00449 0.00591 0.00102
Ti6 -0.00002 0.00419 -0.00005
Ti7 -0.00137 0.00140 0.00068
Ti8 -0.00174 0.02264 0.01237
Fe1 -0.00055 0.00035 -0.00163
Fe2 0.00008 -0.00036 0.00018
Fe3 0.00064 0.00004 -0.00087
Fe4 -0.00593 0.00203 0.00366
Fe5 -0.00055 0.00136 -0.00053
Fe6 -0.00181 0.00254 0.00084
Fe7 -0.00494 -0.00011 -0.00009
Fe8 -0.00023 -0.00084 0.00079
Lu1 0.00051 -0.00362 -0.00445
Lu2 -0.00494 0.00273 -0.01111
Lu3 0.05021 -0.11571 -0.00092
Lu4 -0.00316 -0.00536 0.00275
Lu5 0.00277 0.00295 0.00116
Lu6 -0.00281 0.01452 0.00680
Lu7 0.00001 -0.00024 0.00139
Lu8 0.00012 0.00249 0.00125
Ir1 -0.00031 -0.00143 -0.00078
Ir2 -0.00091 -0.00111 -0.00016
Ir3 0.00238 0.00252 0.00169
Ir4 0.00053 0.00197 0.00051
Ir5 0.00046 0.01289 -0.00687
Ir6 -0.00347 0.00570 -0.00221
Ir7 -0.00055 -0.00045 0.00031
Ir8 -0.00293 0.00470 0.00869
Pt1 -0.00002 -0.00072 0.00826
Pt2 0.00002 0.00003 -0.00035
Pt3 0.00063 -0.00025 -0.00103
Pt4 0.01083 0.00671 0.00536
Pt5 0.00117 0.00210 -0.00007
Pt6 0.00751 0.01412 -0.01084
Pt7 -0.00113 0.00063 -0.00020
Pt8 -0.03524 0.02321 -0.00027

Lu3 moved by 0.00681 -0.01336 0.00000
Ti1 -0.00007 0.00033 0.00186
Ti2 -0.00419 0.00181 0.00270
Ti3 -0.00002 0.00001 0.00091
Ti4 0.00532 0.00023 0.01120
Ti5 0.00328 -0.00460 0.00117
Ti6 -0.00066 -0.00181 -0.00075
Ti7 0.00254 -0.00091 -0.00292
Ti8 0.00193 -0.02206 -0.01316
Fe1 0.00099 -0.00004 0.00062
Fe2 -0.00008 0.00036 -0.00016
Fe3 -0.00067 -0.00003 0.00086
Fe4 0.00617 -0.00263 -0.00435
Fe5 0.00059 -0.00090 0.00112
Fe6 0.00192 -0.00508 -0.00115
Fe7 0.00499 0.00259 0.00041
Fe8 -0.00022 0.00057 0.00022
Lu1 -0.00085 0.00322 0.00273
Lu2 0.00619 -0.00027 0.01120
Lu3 -0.04638 0.11635 0.00127
Lu4 0.00312 0.00420 -0.00153
Lu5 -0.00264 -0.00181 -0.00240
Lu6 0.00070 -0.01535 -0.00708
Lu7 -0.00130 -0.00224 -0.00166
Lu8 0.00025 -0.00212 0.00048
Ir1 -0.00178 -0.00030 -0.00296
Ir2 -0.00124 -0.00026 -0.00043
Ir3 -0.00028 -0.00083 0.00197
Ir4 0.00160 -0.00058 0.00005
Ir5 -0.00103 -0.01328 0.00594
Ir6 0.00401 -0.00638 0.00242
Ir7 0.00047 0.00039 -0.00027
Ir8 0.00359 -0.00343 -0.00795
Pt1 0.00167 0.00072 -0.00731
Pt2 -0.00173 0.00006 -0.00053
Pt3 0.00048 -0.00021 0.00101
Pt4 -0.00835 -0.00816 -0.00611
Pt5 -0.00164 0.00192 0.00057
Pt6 -0.00736 -0.01870 0.01081
Pt7 -0.00001 -0.00016 0.00017
Pt8 0.03071 -0.02061 0.00100

Lu3 moved by -0.00403 -0.00642 0.01294
Ti1 0.00034 -0.00004 0.00013
Ti2 -0.02101 -0.00607 0.00700
Ti3 0.00057 -0.00090 -0.00001
Ti4 0.01579 -0.00708 0.01935
Ti5 0.00385 -0.00187 0.00046
Ti6 -0.00059 -0.00036 0.00456
Ti7 -0.00428 0.00306 -0.00136
Ti8 0.00118 0.00249 -0.00477
Fe1 0.00000 0.00021 -0.00105
Fe2 0.00046 0.00022 -0.00017
Fe3 -0.00186 0.00044 -0.00023
Fe4 -0.00454 0.00112 0.00036
Fe5 0.00055 -0.00107 0.00194
Fe6 0.00107 -0.00196 -0.00007
Fe7 0.00107 0.00174 0.00117
Fe8 -0.00039 0.00059 0.00117
Lu1 -0.00222 -0.00365 0.00545
Lu2 0.01088 -0.00326 0.01177
Lu3 0.03768 0.05990 -0.12800
Lu4 -0.01721 -0.00372 0.00605
Lu5 -0.00304 -0.00127 -0.00339
Lu6 -0.00015 -0.00016 -0.00303
Lu7 0.00312 0.00121 0.00093
Lu8 -0.00088 -0.00124 0.00401
Ir1 -0.00108 -0.00180 -0.00266
Ir2 -0.00109 -0.00068 0.00026
Ir3 0.00046 -0.00022 0.00348
Ir4 0.00130 -0.00011 0.00050
Ir5 -0.00226 -0.01225 0.00819
Ir6 0.00273 -0.00307 0.00172
Ir7 -0.00031 -0.00077 0.00008
Ir8 -0.00333 0.00281 0.01683
Pt1 -0.00638 0.00249 0.03995
Pt2 -0.00091 -0.00012 -0.00086
Pt3 0.00019 -0.00057 0.00149
Pt4 0.00158 -0.00019 -0.00175
Pt5 -0.00102 0.00166 -0.00016
Pt6 -0.00988 -0.02644 0.01260
Pt7 -0.00056 0.00041 -0.00071
Pt8 0.00019 0.00051 -0.00124

Lu3 moved by 0.00403 0.00642 -0.01294
Ti1 -0.00060 -0.00101 0.00028
Ti2 0.02039 0.00576 -0.00479
Ti3 0.00010 -0.00150 0.00082
Ti4 -0.01425 0.00576 -0.02122
Ti5 -0.00510 0.00313 0.00182
Ti6 -0.00005 0.00270 -0.00539
Ti7 0.00535 -0.00252 -0.00097
Ti8 -0.00096 -0.00127 0.00444
Fe1 0.00044 0.00003 0.00007
Fe2 -0.00047 -0.00022 0.00016
Fe3 0.00193 -0.00041 0.00021
Fe4 0.00462 -0.00167 -0.00088
Fe5 -0.00050 0.00154 -0.00136
Fe6 -0.00088 -0.00061 -0.00026
Fe7 -0.00122 0.00078 -0.00088
Fe8 -0.00005 -0.00086 -0.00017
Lu1 0.00189 0.00335 -0.00719
Lu2 -0.00986 0.00584 -0.01170
Lu3 -0.03586 -0.05796 0.12951
Lu4 0.01673 0.00255 -0.00476
Lu5 0.00313 0.00237 0.00213
Lu6 -0.00195 -0.00122 0.00247
Lu7 -0.00445 -0.00373 -0.00123
Lu8 0.00127 0.00163 -0.00226
Ir1 -0.00103 0.00007 -0.00105
Ir2 -0.00108 -0.00069 -0.00082
Ir3 0.00167 0.00200 0.00026
Ir4 0.00084 0.00146 0.00009
Ir5 0.00170 0.01196 -0.00919
Ir6 -0.00261 0.00294 -0.00170
Ir7 0.00032 0.00076 -0.00007
Ir8 0.00376 -0.00129 -0.01525
Pt1 0.00858 -0.00286 -0.04135
Pt2 -0.00081 0.00023 -0.00004
Pt3 0.00089 0.00009 -0.00151
Pt4 0.00084 -0.00124 0.00093
Pt5 0.00052 0.00237 0.00066
Pt6 0.00995 0.02099 -0.01247
Pt7 -0.00058 0.00005 0.00069
Pt8 -0.00259 0.00069 0.00197

Lu4 moved by 0.01500 0.00000 0.00000
Ti1 0.01797 0.00674 -0.01028
Ti2 -0.00057 -0.00039 0.00220
Ti3 0.00381 -0.00519 0.01277
Ti4 0.00415 -0.00240 0.00006
Ti5 0.00121 0.00303 0.00089
Ti6 -0.00086 -0.00052 0.00019
Ti7 -0.00469 0.00091 -0.00187
Ti8 0.00132 -0.00047 -0.00109
Fe1 0.00062 0.00005 -0.00046
Fe2 -0.00034 -0.00018 0.00085
Fe3 -0.00002 0.00025 -0.00031
Fe4 -0.00002 -0.00071 -0.00080
Fe5 0.00216 -0.00044 0.00224
Fe6 0.00091 -0.00297 -0.00103
Fe7 0.00972 0.00098 0.00172
Fe8 0.00710 -0.00192 -0.00338
Lu1 0.00328 -0.00403 0.00960
Lu2 0.00105 0.00210 -0.00142
Lu3 0.02076 0.00715 -0.01035
Lu4 -0.12150 -0.00592 0.00018
Lu5 -0.00146 -0.00266 -0.00170
Lu6 -0.00018 0.00283 -0.00184
Lu7 0.00152 -0.00026 -0.00044
Lu8 -0.00305 -0.00043 0.00444
Ir1 -0.00019 -0.00127 -0.01128
Ir2 -0.00160 -0.00039 -0.00011
Ir3 0.00039 0.00075 0.00095
Ir4 0.00072 0.00030 0.00068
Ir5 0.00006 -0.00135 -0.00026
Ir6 0.00095 0.00103 -0.00075
Ir7 0.00059 -0.00322 0.00203
Ir8 0.01196 0.00831 0.00621
Pt1 0.00051 0.00060 0.00033
Pt2 -0.00059 -0.00033 0.00017
Pt3 0.00233 -0.00155 -0.00660
Pt4 0.00042 -0.00083 0.00067
Pt5 0.01242 0.01654 0.01167
Pt6 0.02850 -0.02377 0.00020
Pt7 0.00004 0.00242 -0.00130
Pt8 0.00061 0.00726 -0.00276

Lu4 moved by -0.01500 0.00000 0.00000
Ti1 -0.01858 -0.00804 0.01101
Ti2 -0.00060 -0.00011 0.00006
Ti3 -0.00302 0.00283 -0.01202
Ti4 -0.00297 0.00113 -0.00231
Ti5 -0.00234 -0.00182 0.00134
Ti6 0.00017 0.00288 -0.00095
Ti7 0.00589 -0.00070 -0.00054
Ti8 -0.00109 0.00155 0.00065
Fe1 -0.00018 0.00019 -0.00056
Fe2 0.00034 0.00018 -0.00084
Fe3 0.00003 -0.00025 0.00031
Fe4 -0.00003 0.00024 0.00025
Fe5 -0.00213 0.00092 -0.00167
Fe6 -0.00077 0.00046 0.00071
Fe7 -0.01039 0.00161 -0.00154
Fe8 -0.00781 0.00181 0.00456
Lu1 -0.00362 0.00361 -0.01116
Lu2 0.00028 0.00040 0.00168
Lu3 -0.01810 -0.00561 0.01056
Lu4 0.12046 0.00597 0.00127
Lu5 0.00156 0.00384 0.00048
Lu6 -0.00194 -0.00415 0.00130
Lu7 -0.00284 -0.00220 0.00017
Lu8 0.00339 0.00079 -0.00271
Ir1 -0.00191 -0.00051 0.00762
Ir2 -0.00052 -0.00100 -0.00045
Ir3 0.00170 0.00098 0.00277
Ir4 0.00139 0.00109 -0.00010
Ir5 -0.00076 0.00012 -0.00022
Ir6 -0.00096 -0.00101 0.00075
Ir7 -0.00080 0.00351 -0.00208
Ir8 -0.01059 -0.00653 -0.00526
Pt1 0.00123 -0.00067 0.00057
Pt2 -0.00116 0.00045 -0.00105
Pt3 -0.00119 0.00108 0.00643
Pt4 0.00201 -0.00054 -0.00148
Pt5 -0.01335 -0.01317 -0.01167
Pt6 -0.02654 0.01848 -0.00070
Pt7 -0.00116 -0.00194 0.00130
Pt8 -0.00311 -0.00588 0.00351

Lu4 moved by -0.00681 0.01336 0.00000
Ti1 0.00254 -0.00229 -0.00103
Ti2 -0.00069 -0.00096 -0.00070
Ti3 -0.00489 -0.00168 -0.01244
Ti4 0.00066 -0.00184 -0.00202
Ti5 -0.00027 0.00347 0.00111
Ti6 -0.00270 0.00499 -0.00037
Ti7 -0.00046 0.02782 0.01554
Ti8 -0.00090 0.00151 0.00129
Fe1 -0.00023 0.00149 -0.00071
Fe2 0.00061 -0.00015 -0.00151
Fe3 0.00054 -0.00079 -0.00038
Fe4 0.00060 -0.00066 0.00014
Fe5 -0.00187 0.00073 -0.00088
Fe6 -0.00118 0.00204 0.00055
Fe7 -0.00647 0.00013 -0.00051
Fe8 -0.00811 0.00183 0.00466
Lu1 -0.00511 0.00091 -0.01093
Lu2 0.00110 -0.00148 -0.00250
Lu3 -0.00197 -0.00403 0.00271
Lu4 0.04890 -0.11795 0.00088
Lu5 -0.00214 0.01500 0.00569
Lu6 0.00131 0.00155 0.00131
Lu7 -0.00085 0.00170 0.00009
Lu8 0.00090 0.00117 0.00258
Ir1 -0.00127 -0.00082 0.00579
Ir2 -0.00076 -0.00075 -0.00005
Ir3 0.00244 0.00051 0.00205
Ir4 0.00076 0.00126 0.00045
Ir5 -0.00101 -0.00065 -0.00015
Ir6 -0.00145 -0.00064 0.00038
Ir7 -0.00398 0.00805 -0.00323
Ir8 -0.00079 0.00189 -0.00040
Pt1 0.00098 -0.00029 0.00102
Pt2 0.00014 0.00178 -0.00041
Pt3 -0.00139 0.00157 0.00851
Pt4 0.00278 -0.00017 -0.00104
Pt5 0.00709 0.00815 0.00472
Pt6 -0.02990 0.01715 -0.00177
Pt7 0.00105 0.01522 -0.00983
Pt8 0.00601 0.01523 -0.00860

Lu4 moved by 0.00681 -0.01336 0.00000
Ti1 -0.00260 0.00134 0.00138
Ti2 -0.00047 0.00047 0.00292
Ti3 0.00561 -0.00083 0.01317
Ti4 0.00046 0.00061 -0.00020
Ti5 -0.00086 -0.00224 0.00111
Ti6 0.00209 -0.00267 -0.00037
Ti7 0.00171 -0.02677 -0.01735
Ti8 0.00115 -0.00046 -0.00175
Fe1 0.00064 -0.00120 -0.00033
Fe2 -0.00060 0.00015 0.00151
Fe3 -0.00054 0.00078 0.00036
Fe4 -0.00063 0.00019 -0.00070
Fe5 0.00191 -0.00029 0.00143
Fe6 0.00130 -0.00449 -0.00084
Fe7 0.00619 0.00234 0.00078
Fe8 0.00739 -0.00200 -0.00349
Lu1 0.00484 -0.00125 0.00938
Lu2 0.00020 0.00399 0.00276
Lu3 0.00401 0.00538 -0.00215
Lu4 -0.05045 0.11735 0.00018
Lu5 0.00228 -0.01433 -0.00717
Lu6 -0.00342 -0.00286 -0.00184
Lu7 -0.00049 -0.00421 -0.00036
Lu8 -0.00056 -0.00081 -0.00086
Ir1 -0.00082 -0.00099 -0.00946
Ir2 -0.00136 -0.00068 -0.00050
Ir3 -0.00033 0.00120 0.00166
Ir4 0.00137 0.00014 0.00014
Ir5 0.00032 -0.00059 -0.00033
Ir6 0.00149 0.00068 -0.00041
Ir7 0.00340 -0.00730 0.00299
Ir8 0.00156 -0.00065 0.00091
Pt1 0.00072 0.00021 -0.00012
Pt2 -0.00183 -0.00165 -0.00046
Pt3 0.00253 -0.00203 -0.00871
Pt4 -0.00033 -0.00121 0.00024
Pt5 -0.00761 -0.00409 -0.00427
Pt6 0.03233 -0.02223 0.00135
Pt7 -0.00242 -0.01565 0.01039
Pt8 -0.00818 -0.01333 0.00900

Lu4 moved by -0.00403 -0.00642 0.01294
Ti1 -0.02230 -0.00775 0.00759
Ti2 -0.00039 0.00041 0.00117
Ti3 0.01403 -0.00665 0.02058
Ti4 0.00079 -0.00042 -0.00190
Ti5 -0.00158 -0.00134 0.00595
Ti6 0.00272 -0.00109 -0.00153
Ti7 0.00138 0.00307 -0.00674
Ti8 -0.00256 0.00210 0.00000
Fe1 -0.00036 -0.00127 0.00090
Fe2 -0.00165 0.00039 -0.00048
Fe3 0.00004 0.00090 -0.00006
Fe4 -0.00006 0.00005 0.00057
Fe5 -0.00071 -0.00010 -0.00046
Fe6 0.00181 -0.00250 -0.00044
Fe7 0.00115 0.00161 0.00050
Fe8 -0.00512 0.00154 0.00132
Lu1 0.00910 -0.00401 0.00986
Lu2 -0.00101 -0.00149 0.00522
Lu3 -0.01542 -0.00250 0.00573
Lu4 0.03468 0.05892 -0.12267
Lu5 0.00092 0.00089 -0.00261
Lu6 -0.00392 -0.00234 -0.00289
Lu7 -0.00223 -0.00311 0.00322
Lu8 0.00434 0.00310 0.00218
Ir1 -0.00552 0.00104 0.03544
Ir2 -0.00079 -0.00059 0.00038
Ir3 0.00069 0.00042 0.00170
Ir4 0.00118 0.00103 -0.00003
Ir5 0.00010 -0.00016 -0.00085
Ir6 0.00039 -0.00012 -0.00040
Ir7 0.00217 -0.00407 0.00204
Ir8 0.00003 -0.00001 0.00367
Pt1 0.00058 -0.00135 0.00061
Pt2 -0.00145 -0.00012 -0.00005
Pt3 -0.00179 0.00425 0.01414
Pt4 0.00043 -0.00149 -0.00105
Pt5 -0.00057 0.00149 -0.00071
Pt6 0.00285 -0.00229 -0.00138
Pt7 -0.00265 -0.01753 0.01194
Pt8 -0.00931 -0.01892 0.00953

Lu4 moved by 0.00403 0.00642 -0.01294
Ti1 0.02147 0.00651 -0.00707
Ti2 -0.00074 -0.00089 0.00112
Ti3 -0.01367 0.00433 -0.02013
Ti4 0.00036 -0.00082 -0.00036
Ti5 0.00040 0.00265 -0.00371
Ti6 -0.00331 0.00348 0.00069
Ti7 -0.00020 -0.00280 0.00435
Ti8 0.00283 -0.00107 -0.00041
Fe1 0.00081 0.00152 -0.00194
Fe2 0.00157 -0.00041 0.00051
Fe3 -0.00002 -0.00090 0.00009
Fe4 0.00001 -0.00053 -0.00110
Fe5 0.00072 0.00061 0.00095
Fe6 -0.00177 0.00009 0.00019
Fe7 -0.00120 0.00083 -0.00019
Fe8 0.00457 -0.00171 -0.00033
Lu1 -0.00916 0.00357 -0.01138
Lu2 0.00230 0.00392 -0.00492
Lu3 0.01789 0.00385 -0.00524
Lu4 -0.03441 -0.06020 0.12281
Lu5 -0.00080 0.00032 0.00140
Lu6 0.00184 0.00107 0.00239
Lu7 0.00090 0.00058 -0.00349
Lu8 -0.00396 -0.00271 -0.00042
Ir1 0.00304 -0.00246 -0.03709
Ir2 -0.00131 -0.00083 -0.00096
Ir3 0.00140 0.00127 0.00201
Ir4 0.00094 0.00042 0.00057
Ir5 -0.00080 -0.00108 0.00036
Ir6 -0.00039 0.00013 0.00040
Ir7 -0.00230 0.00421 -0.00204
Ir8 0.00071 0.00124 -0.00318
Pt1 0.00114 0.00125 0.00029
Pt2 -0.00027 0.00018 -0.00085
Pt3 0.00314 -0.00504 -0.01508
Pt4 0.00203 0.00010 0.00027
Pt5 0.00009 0.00254 0.00118
Pt6 -0.00242 -0.00152 0.00094
Pt7 0.00138 0.01681 -0.01142
Pt8 0.00719 0.02150 -0.00918

Ir1 moved by 0.01500 0.00000 0.00000
Ti1 0.00478 0.01128 0.00667
Ti2 -0.00138 -0.00146 -0.00080
Ti3 0.00048 -0.00103 0.00185
Ti4 -0.00179 -0.00074 -0.00263
Ti5 0.00439 -0.00123 -0.00980
Ti6 0.00006 0.00080 -0.00129
Ti7 0.00078 -0.01093 0.00321
Ti8 -0.00009 0.00074 -0.00165
Fe1 -0.00079 -0.00171 0.00272
Fe2 0.05603 -0.00733 -0.01562
Fe3 0.00058 0.00040 0.00049
Fe4 -0.00017 0.00085 0.00102
Fe5 0.00090 0.00239 -0.00083
Fe6 -0.00071 -0.00026 0.00060
Fe7 0.00046 -0.00058 -0.00114
Fe8 0.03504 -0.02159 0.02117
Lu1 0.02971 -0.01813 -0.00002
Lu2 0.00478 0.01275 -0.00615
Lu3 0.00029 0.00107 0.00024
Lu4 0.00088 -0.00036 -0.00409
Lu5 -0.00058 0.00178 -0.00064
Lu6 0.00000 0.00133 0.00036
Lu7 -0.00154 -0.00071 0.00005
Lu8 0.01039 0.01070 0.00948
Ir1 -0.17597 0.05955 0.00349
Ir2 0.00249 0.00072 -0.00088
Ir3 0.00689 -0.00031 0.00312
Ir4 0.01495 -0.02094 -0.00843
Ir5 0.00193 -0.00291 0.00205
Ir6 -0.00016 -0.00043 -0.00011
Ir7 -0.00148 0.00221 -0.00138
Ir8 0.00367 -0.00308 0.00110
Pt1 0.00256 -0.00572 0.00168
Pt2 -0.00088 -0.00037 -0.00085
Pt3 0.00237 0.00109 -0.00063
Pt4 -0.00191 -0.00222 0.00111
Pt5 -0.00008 0.00134 0.00061
Pt6 0.00243 -0.00463 -0.00160
Pt7 0.00037 -0.00300 -0.00208
Pt8 0.00031 0.00070 -0.00040

Ir1 moved by -0.01500 0.00000 0.00000
Ti1 -0.00559 -0.01305 -0.00665
Ti2 0.00030 0.00108 0.00307
Ti3 0.00020 -0.00139 -0.00113
Ti4 0.00298 -0.00055 0.00042
Ti5 -0.00543 0.00248 0.01254
Ti6 -0.00050 0.00174 0.00046
Ti7 0.00066 0.01139 -0.00553
Ti8 0.00035 0.00022 0.00133
Fe1 0.00130 0.00198 -0.00378
Fe2 -0.05913 0.00762 0.01698
Fe3 -0.00059 -0.00034 -0.00048
Fe4 0.00017 -0.00132 -0.00154
Fe5 -0.00093 -0.00192 0.00138
Fe6 0.00080 -0.00222 -0.00091
Fe7 -0.00051 0.00312 0.00144
Fe8 -0.03672 0.02275 -0.02152
Lu1 -0.02828 0.01681 -0.00165
Lu2 -0.00337 -0.01060 0.00664
Lu3 0.00184 0.00021 0.00035
Lu4 -0.00083 -0.00074 0.00512
Lu5 0.00073 -0.00066 -0.00062
Lu6 -0.00210 -0.00272 -0.00090
Lu7 0.00021 -0.00182 -0.00037
Lu8 -0.00944 -0.00983 -0.00737
Ir1 0.17533 -0.06214 -0.00789
Ir2 -0.00464 -0.00222 0.00039
Ir3 -0.00499 0.00217 0.00060
Ir4 -0.01328 0.02303 0.00918
Ir5 -0.00254 0.00165 -0.00224
Ir6 0.00011 0.00044 0.00008
Ir7 0.00159 -0.00224 0.00136
Ir8 -0.00246 0.00448 -0.00081
Pt1 -0.00085 0.00564 -0.00080
Pt2 -0.00081 0.00048 0.00002
Pt3 -0.00124 -0.00148 0.00069
Pt4 0.00440 0.00074 -0.00197
Pt5 -0.00038 0.00268 -0.00009
Pt6 -0.00198 0.00064 0.00105
Pt7 -0.00154 0.00330 0.00197
Pt8 -0.00284 0.00058 0.00118

Ir1 moved by -0.00681 0.01336 0.00000
Ti1 -0.01051 -0.00144 -0.00251
Ti2 -0.00123 0.00072 0.00179
Ti3 -0.00057 -0.00244 -0.00081
Ti4 0.00100 -0.00198 -0.00033
Ti5 -0.00248 0.00100 0.01002
Ti6 -0.00020 0.00184 0.00166
Ti7 0.00595 0.00760 -0.00432
Ti8 0.00071 0.00066 -0.00531
Fe1 0.00198 0.00083 -0.00464
Fe2 -0.02686 0.00714 0.00879
Fe3 -0.00209 -0.00041 -0.00054
Fe4 -0.00135 -0.00013 -0.00003
Fe5 -0.00026 0.00061 0.00073
Fe6 0.00093 -0.00033 -0.00006
Fe7 0.00216 0.00187 0.00149
Fe8 -0.03098 0.01646 -0.01649
Lu1 -0.02800 0.01467 -0.00055
Lu2 0.00673 0.01748 -0.00924
Lu3 0.00177 0.00005 -0.00076
Lu4 -0.00077 -0.00074 0.00430
Lu5 0.00026 -0.00038 -0.00129
Lu6 -0.00084 0.00047 -0.00049
Lu7 0.00086 -0.00291 0.00032
Lu8 0.00934 0.00801 0.00792
Ir1 0.13409 -0.16107 -0.01577
Ir2 0.00019 -0.00103 -0.00119
Ir3 -0.00282 0.00031 0.00182
Ir4 -0.03796 0.07006 0.02079
Ir5 -0.00156 0.00295 -0.00097
Ir6 0.00125 0.00086 0.00051
Ir7 -0.00198 -0.00138 0.00009
Ir8 -0.00116 0.00045 0.00155
Pt1 -0.00508 0.00917 0.00125
Pt2 -0.00139 0.00085 -0.00010
Pt3 0.00114 0.00150 0.00001
Pt4 0.00017 -0.00381 -0.00143
Pt5 -0.00050 0.00231 0.00086
Pt6 -0.00269 -0.00155 0.00166
Pt7 -0.00485 0.01047 0.00191
Pt8 -0.00241 0.00121 -0.00061

Ir1 moved by 0.00681 -0.01336 0.00000
Ti1 0.01009 0.00018 0.00292
Ti2 0.00006 -0.00117 0.00051
Ti3 0.00128 0.00003 0.00158
Ti4 0.00013 0.00060 -0.00192
Ti5 0.00136 0.00016 -0.00721
Ti6 -0.00032 0.00061 -0.00248
Ti7 -0.00449 -0.00667 0.00177
Ti8 -0.00043 0.00029 0.00474
Fe1 -0.00150 -0.00058 0.00356
Fe2 0.02624 -0.00710 -0.00843
Fe3 0.00203 0.00040 0.00063
Fe4 0.00130 -0.00032 -0.00053
Fe5 0.00030 -0.00011 -0.00019
Fe6 -0.00081 -0.00211 -0.00027
Fe7 -0.00227 0.00069 -0.00119
Fe8 0.02935 -0.01619 0.01679
Lu1 0.02927 -0.01587 -0.00113
Lu2 -0.00568 -0.01582 0.01005
Lu3 0.00036 0.00121 0.00128
Lu4 0.00070 -0.00039 -0.00320
Lu5 -0.00014 0.00152 0.00004
Lu6 -0.00124 -0.00173 -0.00006
Lu7 -0.00215 0.00041 -0.00060
Lu8 -0.00876 -0.00760 -0.00605
Ir1 -0.13395 0.15696 0.01080
Ir2 -0.00231 -0.00037 0.00061
Ir3 0.00477 0.00145 0.00185
Ir4 0.03751 -0.06470 -0.01892
Ir5 0.00093 -0.00424 0.00077
Ir6 -0.00128 -0.00083 -0.00058
Ir7 0.00209 0.00130 -0.00015
Ir8 0.00204 0.00090 -0.00115
Pt1 0.00670 -0.00905 -0.00023
Pt2 -0.00035 -0.00079 -0.00077
Pt3 -0.00004 -0.00194 0.00005
Pt4 0.00229 0.00251 0.00066
Pt5 0.00001 0.00173 -0.00039
Pt6 0.00316 -0.00241 -0.00218
Pt7 0.00383 -0.01108 -0.00241
Pt8 -0.00007 0.00014 0.00143

Ir1 moved by -0.00403 -0.00642 0.01294
Ti1 -0.00024 0.00085 0.00235
Ti2 -0.00115 0.00204 0.00377
Ti3 0.00060 -0.00032 -0.00075
Ti4 0.00440 0.00158 -0.00107
Ti5 0.00372 -0.00169 0.00546
Ti6 0.00042 -0.00035 0.00174
Ti7 -0.00588 -0.00122 -0.00021
Ti8 -0.00121 0.00044 0.00311
Fe1 -0.00292 -0.00031 0.00315
Fe2 -0.02815 0.00504 0.00282
Fe3 0.00072 -0.00033 -0.00012
Fe4 -0.00096 -0.00111 -0.00142
Fe5 -0.00003 -0.00106 0.00278
Fe6 -0.00091 -0.00223 -0.00094
Fe7 0.00194 0.00140 0.00173
Fe8 0.01608 -0.01243 0.01278
Lu1 -0.00010 0.00176 -0.00239
Lu2 -0.00722 -0.02588 0.01582
Lu3 0.00115 0.00180 0.00053
Lu4 -0.00805 0.00252 0.03535
Lu5 -0.00047 0.00022 -0.00082
Lu6 -0.00126 -0.00212 0.00130
Lu7 -0.00056 -0.00170 -0.00074
Lu8 -0.00006 -0.00140 -0.00050
Ir1 0.02537 0.03647 -0.08577
Ir2 -0.00380 -0.00225 0.00091
Ir3 0.00094 0.00232 0.00008
Ir4 0.00040 -0.00133 0.00259
Ir5 0.00205 -0.00400 -0.00125
Ir6 -0.00226 -0.00142 -0.00167
Ir7 0.00451 -0.00198 0.00079
Ir8 0.00018 0.00517 -0.00177
Pt1 0.00384 -0.00076 -0.00122
Pt2 -0.00069 -0.00002 -0.00058
Pt3 -0.00094 -0.00177 0.00399
Pt4 0.00531 0.00183 -0.00461
Pt5 0.00010 0.00307 0.00102
Pt6 -0.00117 -0.00018 -0.00022
Pt7 -0.00119 -0.00090 0.00093
Pt8 -0.00250 0.00028 0.00306

Ir1 moved by 0.00403 0.00642 -0.01294
Ti1 -0.00039 -0.00231 -0.00221
Ti2 0.00006 -0.00256 -0.00147
Ti3 0.00010 -0.00205 0.00156
Ti4 -0.00335 -0.00293 -0.00131
Ti5 -0.00463 0.00286 -0.00252
Ti6 -0.00095 0.00287 -0.00261
Ti7 0.00726 0.00193 -0.00242
Ti8 0.00140 0.00050 -0.00347
Fe1 0.00331 0.00051 -0.00404
Fe2 0.02749 -0.00487 -0.00269
Fe3 -0.00069 0.00038 0.00015
Fe4 0.00093 0.00067 0.00093
Fe5 0.00002 0.00163 -0.00224
Fe6 0.00091 -0.00020 0.00065
Fe7 -0.00202 0.00107 -0.00143
Fe8 -0.01681 0.01243 -0.01206
Lu1 -0.00024 -0.00208 0.00064
Lu2 0.00807 0.02670 -0.01465
Lu3 0.00096 -0.00050 0.00000
Lu4 0.00838 -0.00391 -0.03619
Lu5 0.00065 0.00092 -0.00046
Lu6 -0.00079 0.00080 -0.00180
Lu7 -0.00074 -0.00082 0.00046
Lu8 0.00048 0.00180 0.00220
Ir1 -0.02667 -0.03646 0.08362
Ir2 0.00172 0.00092 -0.00158
Ir3 0.00090 -0.00051 0.00364
Ir4 0.00157 0.00263 -0.00214
Ir5 -0.00266 0.00261 0.00105
Ir6 0.00220 0.00139 0.00167
Ir7 -0.00461 0.00223 -0.00104
Ir8 0.00082 -0.00388 0.00210
Pt1 -0.00197 0.00065 0.00207
Pt2 -0.00103 0.00009 -0.00030
Pt3 0.00206 0.00127 -0.00400
Pt4 -0.00292 -0.00329 0.00385
Pt5 -0.00062 0.00085 -0.00056
Pt6 0.00172 -0.00383 -0.00019
Pt7 0.00002 0.00142 -0.00095
Pt8 0.00008 0.00106 -0.00227

Ir2 moved by 0.01500 0.00000 0.00000
Ti1 0.02039 -0.00340 -0.01142
Ti2 0.01595 0.00049 -0.01153
Ti3 0.00602 -0.00576 0.00547
Ti4 0.00397 -0.00352 0.00640
Ti5 -0.00099 0.00108 0.00150
Ti6 -0.00073 0.00261 0.00036
Ti7 0.00160 0.00208 0.00053
Ti8 0.00111 0.00389 0.00058
Fe1 0.00574 0.00588 0.02061
Fe2 0.02563 0.04601 0.00299
Fe3 0.03015 0.04728 0.00307
Fe4 -0.00055 -0.00075 -0.00141
Fe5 0.00685 0.00717 0.02154
Fe6 -0.00071 0.00224 0.00238
Fe7 -0.00149 0.00376 -0.00091
Fe8 -0.00036 -0.00116 -0.00089
Lu1 0.00740 0.00109 0.00139
Lu2 0.01097 0.00198 0.00285
Lu3 0.00117 0.00090 0.00043
Lu4 -0.00059 -0.00051 0.00078
Lu5 -0.00027 0.00005 -0.00084
Lu6 -0.00099 -0.00122 -0.00026
Lu7 -0.00078 -0.00137 -0.00033
Lu8 -0.00009 0.00081 0.00081
Ir1 0.00255 0.00244 -0.00232
Ir2 -0.16971 -0.05197 -0.01841
Ir3 0.01486 -0.03389 -0.01174
Ir4 0.00084 0.00731 0.00120
Ir5 0.00185 -0.00087 -0.00114
Ir6 0.00017 -0.00051 -0.00128
Ir7 0.00008 -0.00059 -0.00178
Ir8 0.00221 -0.00094 0.00141
Pt1 0.00445 0.00024 -0.00047
Pt2 0.00926 -0.03099 -0.01504
Pt3 0.00194 -0.00202 0.00181
Pt4 0.00133 -0.00058 0.00065
Pt5 -0.00038 0.00215 0.00074
Pt6 0.00091 -0.00082 0.00152
Pt7 0.00047 -0.00079 -0.00096
Pt8 -0.00024 0.00219 0.00173

Ir2 moved by -0.01500 0.00000 0.00000
Ti1 -0.01989 0.00236 0.01119
Ti2 -0.01781 -0.00087 0.01457
Ti3 -0.00529 0.00303 -0.00433
Ti4 -0.00291 0.00270 -0.00906
Ti5 -0.00014 0.00016 0.00072
Ti6 0.00000 -0.00019 -0.00117
Ti7 -0.00036 -0.00167 -0.00277
Ti8 -0.00098 -0.00291 -0.00115
Fe1 -0.00528 -0.00550 -0.02147
Fe2 -0.02513 -0.04483 -0.00285
Fe3 -0.03071 -0.04872 -0.00312
Fe4 0.00059 0.00028 0.00084
Fe5 -0.00676 -0.00680 -0.02129
Fe6 0.00081 -0.00472 -0.00268
Fe7 0.00137 -0.00125 0.00122
Fe8 -0.00014 0.00090 0.00193
Lu1 -0.00854 -0.00125 -0.00326
Lu2 -0.00886 0.00033 -0.00241
Lu3 0.00091 0.00040 0.00011
Lu4 0.00048 -0.00063 0.00046
Lu5 0.00040 0.00108 -0.00041
Lu6 -0.00114 -0.00009 -0.00028
Lu7 -0.00053 -0.00116 0.00006
Lu8 0.00044 -0.00043 0.00093
Ir1 -0.00458 -0.00401 -0.00134
Ir2 0.16770 0.05066 0.01785
Ir3 -0.01338 0.03634 0.01568
Ir4 0.00131 -0.00594 -0.00064
Ir5 -0.00258 -0.00030 0.00069
Ir6 -0.00013 0.00048 0.00143
Ir7 -0.00012 0.00059 0.00167
Ir8 -0.00146 0.00209 -0.00097
Pt1 -0.00280 -0.00039 0.00136
Pt2 -0.01055 0.03038 0.01392
Pt3 -0.00082 0.00162 -0.00172
Pt4 0.00117 -0.00073 -0.00143
Pt5 -0.00014 0.00179 -0.00028
Pt6 -0.00047 -0.00317 -0.00203
Pt7 -0.00156 0.00118 0.00092
Pt8 -0.00218 -0.00080 -0.00090

Ir2 moved by -0.00681 0.01336 0.00000
Ti1 -0.00933 0.00106 0.00426
Ti2 -0.00721 -0.00496 0.00626
Ti3 -0.01526 0.01119 -0.01675
Ti4 -0.01152 0.01156 -0.02182
Ti5 0.00030 0.00181 0.00195
Ti6 0.00117 0.00152 -0.00033
Ti7 0.00076 -0.00073 -0.00318
Ti8 0.00038 -0.00006 -0.00041
Fe1 0.00370 0.01046 0.02271
Fe2 0.02832 0.05275 0.00228
Fe3 0.02822 0.05225 0.00200
Fe4 0.00124 -0.00051 -0.00127
Fe5 0.00338 0.01100 0.02686
Fe6 0.00292 -0.00263 0.00000
Fe7 0.00163 0.00144 -0.00104
Fe8 0.00037 -0.00140 0.00089
Lu1 -0.00403 -0.00130 -0.00207
Lu2 -0.00354 0.00079 -0.00119
Lu3 0.00192 0.00056 0.00050
Lu4 0.00044 -0.00050 0.00079
Lu5 -0.00015 0.00118 -0.00010
Lu6 -0.00144 0.00069 -0.00066
Lu7 -0.00101 -0.00148 0.00044
Lu8 -0.00087 0.00039 0.00120
Ir1 -0.00137 -0.00199 -0.00268
Ir2 0.02994 -0.29193 -0.07249
Ir3 -0.02601 0.07641 0.02924
Ir4 0.00707 0.00176 0.00108
Ir5 -0.00324 -0.00044 0.00059
Ir6 0.00147 0.00078 0.00013
Ir7 0.00214 0.00087 0.00031
Ir8 -0.00158 0.00318 -0.00125
Pt1 -0.00119 -0.00064 0.00044
Pt2 -0.02094 0.06583 0.02599
Pt3 0.00050 0.00439 -0.00127
Pt4 0.00118 -0.00052 0.00064
Pt5 0.00031 0.00133 0.00142
Pt6 -0.00244 -0.00325 -0.00280
Pt7 -0.00262 0.00027 0.00109
Pt8 -0.00360 -0.00113 -0.00177

Ir2 moved by 0.00681 -0.01336 0.00000
Ti1 0.00937 -0.00211 -0.00419
Ti2 0.00581 0.00437 -0.00355
Ti3 0.01623 -0.01426 0.01824
Ti4 0.01241 -0.01219 0.01868
Ti5 -0.00142 -0.00058 0.00027
Ti6 -0.00194 0.00096 -0.00044
Ti7 0.00043 0.00109 0.00090
Ti8 -0.00014 0.00116 -0.00007
Fe1 -0.00316 -0.01028 -0.02354
Fe2 -0.02736 -0.05176 -0.00227
Fe3 -0.02917 -0.05313 -0.00197
Fe4 -0.00121 0.00014 0.00065
Fe5 -0.00344 -0.01042 -0.02660
Fe6 -0.00280 0.00012 -0.00024
Fe7 -0.00175 0.00103 0.00135
Fe8 -0.00087 0.00109 0.00016
Lu1 0.00318 0.00103 0.00022
Lu2 0.00532 0.00164 0.00157
Lu3 0.00026 0.00074 0.00006
Lu4 -0.00059 -0.00065 0.00042
Lu5 0.00025 -0.00005 -0.00109
Lu6 -0.00065 -0.00201 0.00011
Lu7 -0.00032 -0.00103 -0.00073
Lu8 0.00121 -0.00002 0.00052
Ir1 -0.00075 0.00026 -0.00100
Ir2 -0.03199 0.29045 0.07186
Ir3 0.02604 -0.07028 -0.02390
Ir4 -0.00495 -0.00038 -0.00052
Ir5 0.00248 -0.00080 -0.00105
Ir6 -0.00144 -0.00081 0.00004
Ir7 -0.00217 -0.00081 -0.00034
Ir8 0.00220 -0.00198 0.00154
Pt1 0.00294 0.00056 0.00042
Pt2 0.02118 -0.07015 -0.02844
Pt3 0.00070 -0.00478 0.00152
Pt4 0.00137 -0.00068 -0.00142
Pt5 -0.00085 0.00257 -0.00092
Pt6 0.00295 -0.00086 0.00225
Pt7 0.00152 0.00021 -0.00114
Pt8 0.00111 0.00261 0.00263

Ir2 moved by -0.00403 -0.00642 0.01294
Ti1 -0.02035 -0.00016 0.01632
Ti2 -0.02157 0.00299 0.01901
Ti3 0.01774 -0.01999 0.02193
Ti4 0.01403 -0.01772 0.01775
Ti5 -0.00122 0.00033 0.00032
Ti6 -0.00017 0.00244 -0.00150
Ti7 0.00000 0.00053 -0.00094
Ti8 0.00011 0.00108 0.00031
Fe1 0.01233 0.02455 0.03422
Fe2 -0.02395 -0.04717 -0.00795
Fe3 -0.02911 -0.04973 -0.00800
Fe4 -0.00207 -0.00211 0.00014
Fe5 0.01270 0.02299 0.03370
Fe6 0.00078 0.00134 0.00403
Fe7 -0.00037 -0.00046 0.00437
Fe8 -0.00161 -0.00080 0.00028
Lu1 -0.00021 -0.00001 -0.00046
Lu2 0.00089 0.00089 0.00126
Lu3 0.00066 0.00074 0.00074
Lu4 0.00010 -0.00033 0.00131
Lu5 0.00067 0.00083 -0.00079
Lu6 -0.00077 -0.00073 0.00030
Lu7 -0.00053 -0.00042 -0.00110
Lu8 -0.00019 0.00017 0.00058
Ir1 -0.00313 -0.00300 -0.00070
Ir2 0.05064 0.08646 -0.14412
Ir3 -0.00085 -0.00210 0.00333
Ir4 -0.00093 -0.00187 0.00032
Ir5 -0.00025 -0.00021 0.00086
Ir6 -0.00017 0.00111 0.00222
Ir7 -0.00146 0.00107 0.00192
Ir8 0.00084 0.00051 0.00056
Pt1 -0.00040 -0.00009 0.00117
Pt2 -0.00206 -0.00224 0.00175
Pt3 0.00031 -0.00067 -0.00058
Pt4 0.00152 -0.00002 -0.00242
Pt5 -0.00099 0.00287 -0.00090
Pt6 0.00057 -0.00265 -0.00042
Pt7 -0.00046 0.00104 0.00007
Pt8 -0.00110 0.00053 0.00114

Ir2 moved by 0.00403 0.00642 -0.01294
Ti1 0.02108 -0.00071 -0.01695
Ti2 0.01952 -0.00348 -0.01582
Ti3 -0.01647 0.01659 -0.01987
Ti4 -0.01322 0.01724 -0.02112
Ti5 0.00016 0.00086 0.00185
Ti6 -0.00062 -0.00002 0.00079
Ti7 0.00124 -0.00017 -0.00141
Ti8 0.00005 0.00007 -0.00069
Fe1 -0.01125 -0.02327 -0.03413
Fe2 0.02486 0.04861 0.00839
Fe3 0.02799 0.04813 0.00765
Fe4 0.00197 0.00163 -0.00088
Fe5 -0.01334 -0.02357 -0.03419
Fe6 -0.00065 -0.00380 -0.00435
Fe7 0.00028 0.00296 -0.00409
Fe8 0.00114 0.00049 0.00085
Lu1 -0.00039 -0.00031 -0.00137
Lu2 0.00055 0.00153 -0.00089
Lu3 0.00144 0.00056 -0.00018
Lu4 -0.00022 -0.00078 -0.00007
Lu5 -0.00052 0.00027 -0.00046
Lu6 -0.00137 -0.00059 -0.00086
Lu7 -0.00073 -0.00212 0.00079
Lu8 0.00052 0.00020 0.00120
Ir1 0.00114 0.00136 -0.00299
Ir2 -0.05257 -0.08775 0.14346
Ir3 0.00310 0.00349 0.00029
Ir4 0.00303 0.00325 0.00026
Ir5 -0.00060 -0.00091 -0.00132
Ir6 0.00017 -0.00120 -0.00232
Ir7 0.00140 -0.00095 -0.00185
Ir8 -0.00030 0.00081 -0.00004
Pt1 0.00206 -0.00003 -0.00029
Pt2 0.00018 0.00276 -0.00240
Pt3 0.00098 0.00019 0.00053
Pt4 0.00104 -0.00120 0.00162
Pt5 0.00041 0.00106 0.00142
Pt6 -0.00023 -0.00138 -0.00012
Pt7 -0.00058 -0.00074 -0.00013
Pt8 -0.00123 0.00092 -0.00032

Ir5 moved by 0.01500 0.00000 0.00000
Ti1 -0.00036 -0.00119 0.00016
Ti2 0.02369 -0.01093 0.00175
Ti3 0.00132 -0.00103 -0.00081
Ti4 0.00080 0.00180 -0.00048
Ti5 0.01704 -0.01128 -0.00026
Ti6 -0.00060 0.00106 -0.00029
Ti7 0.00018 0.00293 0.00062
Ti8 -0.00082 0.00138 -0.00127
Fe1 0.00560 0.00049 0.00077
Fe2 0.00259 0.00002 0.00060
Fe3 0.00084 -0.00132 -0.00064
Fe4 0.00158 -0.00193 -0.00004
Fe5 0.00002 -0.00032 0.00026
Fe6 0.00109 -0.00169 -0.00078
Fe7 0.00153 -0.00097 -0.00018
Fe8 0.00031 -0.00150 0.00100
Lu1 0.00471 -0.00063 -0.00761
Lu2 0.01154 0.00739 0.00541
Lu3 0.00324 0.00248 -0.00030
Lu4 0.00035 -0.00110 0.00099
Lu5 0.01169 0.00522 0.00492
Lu6 0.00246 -0.00245 -0.00402
Lu7 -0.00025 -0.00202 -0.00035
Lu8 0.00168 0.00302 -0.00121
Ir1 0.00119 -0.00109 0.00132
Ir2 0.00119 -0.00280 -0.00045
Ir3 0.00426 0.00074 0.00225
Ir4 0.00292 -0.00050 0.00089
Ir5 -0.12320 0.01853 0.00271
Ir6 0.00156 -0.00114 -0.00074
Ir7 0.00318 -0.00177 0.00070
Ir8 0.00050 0.00173 -0.00173
Pt1 0.00241 -0.00390 -0.00184
Pt2 0.00081 0.00170 -0.00110
Pt3 0.00140 0.00221 0.00006
Pt4 0.00435 -0.00187 0.00338
Pt5 -0.00164 -0.00115 -0.00171
Pt6 0.00140 -0.00066 -0.00045
Pt7 -0.00075 0.00080 0.00172
Pt8 0.01022 0.00173 -0.00323

Ir5 moved by -0.01500 0.00000 0.00000
Ti1 0.00010 0.00008 0.00029
Ti2 -0.02326 0.00962 0.00048
Ti3 -0.00063 -0.00134 0.00161
Ti4 0.00032 -0.00307 -0.00174
Ti5 -0.01963 0.01339 0.00255
Ti6 -0.00003 0.00136 -0.00052
Ti7 0.00100 -0.00241 -0.00293
Ti8 0.00107 -0.00034 0.00084
Fe1 -0.00520 -0.00026 -0.00177
Fe2 -0.00257 -0.00003 -0.00067
Fe3 -0.00085 0.00128 0.00063
Fe4 -0.00160 0.00139 -0.00051
Fe5 0.00001 0.00079 0.00026
Fe6 -0.00102 -0.00081 0.00053
Fe7 -0.00168 0.00349 0.00051
Fe8 -0.00075 0.00123 0.00002
Lu1 -0.00495 0.00019 0.00551
Lu2 -0.01094 -0.00537 -0.00560
Lu3 -0.00117 -0.00145 0.00098
Lu4 -0.00046 -0.00003 0.00023
Lu5 -0.01086 -0.00363 -0.00571
Lu6 -0.00463 0.00124 0.00383
Lu7 -0.00108 -0.00047 0.00009
Lu8 -0.00124 -0.00234 0.00278
Ir1 -0.00328 -0.00058 -0.00527
Ir2 -0.00325 0.00136 -0.00017
Ir3 -0.00186 0.00120 0.00131
Ir4 -0.00075 0.00187 -0.00039
Ir5 0.12260 -0.01964 -0.00340
Ir6 -0.00153 0.00119 0.00077
Ir7 -0.00320 0.00175 -0.00060
Ir8 0.00023 -0.00050 0.00219
Pt1 -0.00080 0.00367 0.00264
Pt2 -0.00252 -0.00169 0.00021
Pt3 -0.00029 -0.00267 -0.00005
Pt4 -0.00193 0.00043 -0.00393
Pt5 0.00125 0.00534 0.00229
Pt6 -0.00087 -0.00327 -0.00004
Pt7 -0.00035 -0.00032 -0.00169
Pt8 -0.01341 -0.00067 0.00445

Ir5 moved by -0.00681 0.01336 0.00000
Ti1 0.00214 0.00075 -0.00018
Ti2 -0.01893 0.01194 0.00064
Ti3 -0.00020 -0.00075 0.00146
Ti4 0.00011 -0.00087 -0.00066
Ti5 -0.02137 0.01825 0.00225
Ti6 0.00122 0.00173 -0.00195
Ti7 0.00100 -0.00006 -0.00141
Ti8 0.00121 0.00006 0.00082
Fe1 -0.00294 0.00092 -0.00095
Fe2 -0.00181 -0.00014 -0.00037
Fe3 -0.00066 0.00105 0.00104
Fe4 -0.00204 0.00403 -0.00121
Fe5 -0.00026 0.00026 0.00046
Fe6 -0.00152 -0.00101 0.00036
Fe7 -0.00051 0.00255 -0.00060
Fe8 -0.00124 -0.00048 -0.00002
Lu1 -0.00369 0.00323 0.00496
Lu2 0.00211 0.00487 0.00117
Lu3 0.00126 0.01306 -0.00452
Lu4 -0.00091 -0.00071 0.00052
Lu5 0.00168 0.00331 0.00078
Lu6 -0.00351 0.00389 0.00538
Lu7 -0.00143 -0.00144 -0.00034
Lu8 0.00009 0.01607 -0.00603
Ir1 -0.00411 0.00179 -0.00625
Ir2 -0.00233 0.00031 0.00008
Ir3 -0.00366 -0.00087 0.00423
Ir4 -0.00112 0.00311 0.00032
Ir5 0.07248 -0.10751 -0.00295
Ir6 -0.00300 0.00111 0.00061
Ir7 -0.00211 0.00098 -0.00091
Ir8 0.00130 0.00079 -0.00200
Pt1 -0.00301 0.01106 0.00427
Pt2 -0.00035 0.00136 -0.00074
Pt3 0.00246 0.00195 -0.00006
Pt4 0.00104 0.00142 -0.00272
Pt5 -0.00184 0.00338 0.00011
Pt6 0.00061 -0.00029 0.00024
Pt7 -0.00021 0.00006 0.00144
Pt8 -0.00596 0.00084 0.00274

Ir5 moved by 0.00681 -0.01336 0.00000
Ti1 -0.00237 -0.00186 0.00058
Ti2 0.01923 -0.01331 0.00159
Ti3 0.00087 -0.00164 -0.00067
Ti4 0.00105 -0.00045 -0.00161
Ti5 0.01874 -0.01597 0.00005
Ti6 -0.00191 0.00071 0.00117
Ti7 0.00014 0.00062 -0.00087
Ti8 -0.00092 0.00100 -0.00121
Fe1 0.00337 -0.00068 -0.00002
Fe2 0.00182 0.00011 0.00037
Fe3 0.00068 -0.00109 -0.00110
Fe4 0.00199 -0.00454 0.00067
Fe5 0.00029 0.00020 0.00007
Fe6 0.00162 -0.00151 -0.00065
Fe7 0.00040 -0.00007 0.00096
Fe8 0.00078 0.00023 0.00102
Lu1 0.00343 -0.00362 -0.00701
Lu2 -0.00101 -0.00253 -0.00104
Lu3 0.00076 -0.01260 0.00549
Lu4 0.00077 -0.00047 0.00069
Lu5 -0.00131 -0.00195 -0.00184
Lu6 0.00128 -0.00512 -0.00558
Lu7 0.00013 -0.00099 0.00007
Lu8 0.00038 -0.01475 0.00728
Ir1 0.00198 -0.00356 0.00230
Ir2 0.00020 -0.00167 -0.00066
Ir3 0.00586 0.00281 -0.00067
Ir4 0.00324 -0.00175 0.00017
Ir5 -0.07320 0.10642 0.00274
Ir6 0.00293 -0.00105 -0.00055
Ir7 0.00207 -0.00092 0.00102
Ir8 -0.00057 0.00045 0.00246
Pt1 0.00475 -0.01198 -0.00383
Pt2 -0.00133 -0.00126 -0.00014
Pt3 -0.00135 -0.00241 0.00008
Pt4 0.00149 -0.00282 0.00217
Pt5 0.00136 0.00098 0.00051
Pt6 -0.00014 -0.00373 -0.00072
Pt7 -0.00090 0.00042 -0.00145
Pt8 0.00339 0.00035 -0.00185

Ir5 moved by -0.00403 -0.00642 0.01294
Ti1 -0.00216 -0.00165 0.00028
Ti2 -0.00174 -0.00066 0.00536
Ti3 0.00108 -0.00205 0.00183
Ti4 0.00062 -0.00025 -0.00130
Ti5 -0.00092 -0.00267 0.00544
Ti6 -0.00148 0.00021 0.00004
Ti7 0.00069 0.00020 -0.00269
Ti8 0.00099 -0.00005 0.00156
Fe1 0.00011 -0.00101 -0.00058
Fe2 -0.00009 -0.00028 0.00082
Fe3 -0.00077 0.00032 0.00042
Fe4 0.00093 -0.00158 0.00051
Fe5 0.00010 0.00035 -0.00068
Fe6 0.00010 -0.00042 0.00090
Fe7 0.00052 0.00085 0.00043
Fe8 -0.00126 0.00177 0.00016
Lu1 -0.00880 0.00219 0.01883
Lu2 0.00072 -0.00004 0.00241
Lu3 -0.00076 -0.01340 0.00851
Lu4 0.00015 -0.00016 -0.00009
Lu5 -0.00121 -0.00098 0.00205
Lu6 -0.00756 0.00332 0.01629
Lu7 -0.00054 -0.00100 -0.00070
Lu8 -0.00001 -0.01441 0.01086
Ir1 0.00108 -0.00185 -0.00217
Ir2 -0.00233 0.00026 0.00066
Ir3 0.00284 0.00369 -0.00049
Ir4 0.00229 -0.00075 0.00012
Ir5 0.02719 0.04007 -0.09056
Ir6 -0.00041 0.00085 0.00125
Ir7 0.00185 -0.00009 -0.00050
Ir8 -0.00183 -0.00303 0.00723
Pt1 0.00009 -0.00175 0.00217
Pt2 -0.00244 -0.00199 0.00359
Pt3 -0.00068 -0.00235 -0.00054
Pt4 0.00058 -0.00415 -0.00121
Pt5 -0.00026 0.00218 0.00021
Pt6 -0.00045 -0.00300 0.00320
Pt7 0.00059 0.00224 0.00233
Pt8 -0.00680 0.00109 0.00405

Ir5 moved by 0.00403 0.00642 -0.01294
Ti1 0.00195 0.00051 0.00017
Ti2 0.00049 0.00035 -0.00303
Ti3 -0.00047 -0.00028 -0.00107
Ti4 0.00051 -0.00103 -0.00097
Ti5 -0.00008 0.00366 -0.00320
Ti6 0.00080 0.00222 -0.00086
Ti7 0.00052 0.00031 0.00039
Ti8 -0.00075 0.00111 -0.00194
Fe1 0.00034 0.00126 -0.00038
Fe2 0.00018 0.00022 -0.00085
Fe3 0.00074 -0.00034 -0.00045
Fe4 -0.00097 0.00108 -0.00107
Fe5 -0.00006 0.00012 0.00122
Fe6 0.00004 -0.00211 -0.00121
Fe7 -0.00072 0.00170 -0.00007
Fe8 0.00082 -0.00196 0.00087
Lu1 0.00888 -0.00273 -0.02174
Lu2 0.00061 0.00256 -0.00210
Lu3 0.00273 0.01382 -0.00753
Lu4 -0.00023 -0.00096 0.00133
Lu5 0.00131 0.00208 -0.00333
Lu6 0.00515 -0.00438 -0.01582
Lu7 -0.00081 -0.00148 0.00041
Lu8 0.00052 0.01577 -0.00969
Ir1 -0.00338 0.00027 -0.00203
Ir2 0.00019 -0.00160 -0.00120
Ir3 -0.00040 -0.00175 0.00397
Ir4 -0.00008 0.00208 0.00039
Ir5 -0.02772 -0.04137 0.09014
Ir6 0.00047 -0.00083 -0.00125
Ir7 -0.00201 0.00015 0.00054
Ir8 0.00257 0.00427 -0.00674
Pt1 0.00157 0.00159 -0.00135
Pt2 0.00074 0.00206 -0.00447
Pt3 0.00179 0.00188 0.00055
Pt4 0.00198 0.00262 0.00086
Pt5 -0.00020 0.00195 0.00034
Pt6 0.00094 -0.00103 -0.00369
Pt7 -0.00168 -0.00175 -0.00231
Pt8 0.00375 -0.00005 -0.00284

Ir6 moved by 0.01500 0.00000 0.00000
Ti1 0.01513 -0.00674 0.01463
Ti2 0.00046 0.00018 0.00149
Ti3 0.00031 -0.00053 0.00016
Ti4 0.00232 -0.00725 -0.00348
Ti5 0.00125 -0.00618 -0.00157
Ti6 -0.00046 0.00181 -0.00062
Ti7 0.00168 0.00066 -0.00084
Ti8 0.01476 -0.00568 0.01362
Fe1 -0.00014 0.00028 -0.00029
Fe2 -0.00040 0.00110 0.00166
Fe3 -0.00395 0.00263 -0.00125
Fe4 0.00733 0.00617 -0.02283
Fe5 0.00753 0.00661 -0.02208
Fe6 0.03427 0.04837 -0.00166
Fe7 0.03464 0.05219 -0.00138
Fe8 -0.00065 -0.00006 0.00064
Lu1 0.00027 -0.00012 -0.00157
Lu2 0.00069 0.00164 -0.00011
Lu3 0.00197 -0.00281 0.00182
Lu4 0.00089 -0.00172 0.00080
Lu5 0.00102 -0.00060 -0.00044
Lu6 0.00012 -0.00451 0.00139
Lu7 -0.00059 -0.00091 -0.00037
Lu8 0.00062 0.00021 0.00011
Ir1 -0.00115 0.00055 -0.00378
Ir2 -0.00096 0.00101 0.00037
Ir3 0.00087 0.00216 -0.00012
Ir4 0.00125 0.00241 0.00102
Ir5 0.00118 -0.00319 -0.00154
Ir6 -0.27328 -0.10746 0.07628
Ir7 -0.00133 0.00634 -0.00040
Ir8 0.00191 -0.00190 -0.00103
Pt1 0.00035 -0.00315 0.00206
Pt2 -0.00145 -0.00307 0.00120
Pt3 0.00198 -0.00073 0.00334
Pt4 0.00182 -0.00272 -0.00017
Pt5 0.07704 0.01543 -0.03019
Pt6 0.07244 0.01127 -0.02898
Pt7 0.00088 -0.00035 0.00349
Pt8 -0.00065 -0.00134 0.00062

Ir6 moved by -0.00681 0.01336 0.00000
Ti1 -0.00553 0.00287 -0.00439
Ti2 0.00026 0.00038 0.00028
Ti3 0.00145 0.00083 -0.00044
Ti4 -0.00766 0.01206 0.00762
Ti5 -0.00849 0.01280 0.00931
Ti6 0.00072 0.00325 -0.00130
Ti7 0.00144 0.00088 -0.00199
Ti8 -0.00559 0.00384 -0.00509
Fe1 -0.00005 -0.00083 0.00023
Fe2 0.00161 -0.00110 0.00097
Fe3 0.00431 -0.00004 -0.00123
Fe4 0.00264 0.00923 -0.02373
Fe5 0.00255 0.00967 -0.02290
Fe6 0.02863 0.04450 -0.00222
Fe7 0.02951 0.04791 -0.00197
Fe8 -0.00049 -0.00112 0.00121
Lu1 0.00007 -0.00028 -0.00086
Lu2 0.00064 0.00127 0.00029
Lu3 -0.00157 0.00767 -0.00170
Lu4 0.00039 -0.00024 0.00059
Lu5 0.00055 0.00090 -0.00065
Lu6 -0.00318 0.00579 -0.00212
Lu7 -0.00067 -0.00121 0.00001
Lu8 0.00039 0.00011 0.00086
Ir1 -0.00136 -0.00082 -0.00224
Ir2 -0.00160 -0.00091 0.00069
Ir3 0.00070 0.00089 0.00151
Ir4 0.00059 0.00050 0.00136
Ir5 -0.00206 0.00110 0.00113
Ir6 0.02840 -0.16346 0.02217
Ir7 0.00794 0.00176 -0.00150
Ir8 -0.00142 0.00230 0.00166
Pt1 0.00134 0.00108 -0.00027
Pt2 -0.00036 0.00113 -0.00111
Pt3 -0.00027 0.00166 -0.00350
Pt4 0.00005 0.00366 0.00022
Pt5 -0.03472 -0.00558 0.01586
Pt6 -0.03523 -0.00948 0.01567
Pt7 -0.00146 0.00209 -0.00344
Pt8 -0.00250 0.00490 0.00101

Ir6 moved by -0.00403 -0.00642 0.01294
Ti1 0.00872 -0.00157 0.00742
Ti2 -0.00229 -0.00200 0.00185
Ti3 -0.00095 -0.00398 0.00137
Ti4 -0.00318 0.00693 0.00499
Ti5 -0.00426 0.00776 0.00689
Ti6 -0.00164 -0.00173 0.00053
Ti7 -0.00117 -0.00155 -0.00052
Ti8 0.00848 -0.00061 0.00642
Fe1 0.00288 0.00297 -0.00076
Fe2 -0.00091 0.00048 0.00131
Fe3 -0.00208 -0.00424 0.00601
Fe4 -0.02371 -0.03684 0.07719
Fe5 -0.02533 -0.03907 0.08257
Fe6 -0.03078 -0.04907 -0.00344
Fe7 -0.02983 -0.04502 -0.00273
Fe8 0.00240 0.00271 0.00006
Lu1 -0.00112 -0.00068 -0.00001
Lu2 0.00090 0.00106 0.00124
Lu3 0.00261 -0.00238 0.00156
Lu4 -0.00141 -0.00008 -0.00001
Lu5 -0.00128 0.00099 -0.00128
Lu6 0.00074 -0.00394 0.00109
Lu7 -0.00042 -0.00143 0.00098
Lu8 -0.00075 -0.00034 0.00167
Ir1 -0.00089 -0.00104 -0.00219
Ir2 -0.00206 -0.00199 0.00053
Ir3 0.00117 0.00066 0.00153
Ir4 0.00006 -0.00058 0.00107
Ir5 -0.00090 0.00003 0.00086
Ir6 0.18514 0.18595 -0.22631
Ir7 -0.00310 -0.00539 0.00183
Ir8 -0.00023 0.00127 0.00137
Pt1 0.00093 0.00244 -0.00066
Pt2 -0.00079 0.00256 -0.00156
Pt3 0.00009 -0.00161 -0.00039
Pt4 0.00113 -0.00164 -0.00030
Pt5 -0.03672 -0.00192 0.01513
Pt6 -0.03711 -0.00570 0.01464
Pt7 -0.00107 -0.00118 -0.00042
Pt8 -0.00131 -0.00021 0.00047

Ir7 moved by 0.01500 0.00000 0.00000
Ti1 0.00044 0.00134 -0.00055
Ti2 0.01312 -0.00717 0.01420
Ti3 0.00464 -0.00917 -0.00228
Ti4 -0.00055 -0.00069 0.00051
Ti5 -0.00163 0.00058 0.00278
Ti6 0.00386 -0.00654 -0.00277
Ti7 0.01491 -0.00663 0.01247
Ti8 0.00060 0.00242 -0.00095
Fe1 0.00950 0.00717 -0.02617
Fe2 -0.00039 0.00129 0.00062
Fe3 -0.00048 0.00209 0.00184
Fe4 -0.00114 0.00051 0.00046
Fe5 -0.00114 0.00092 0.00093
Fe6 0.03216 0.04548 -0.00151
Fe7 0.03172 0.04682 -0.00125
Fe8 0.00919 0.00697 -0.02502
Lu1 -0.00037 0.00027 -0.00134
Lu2 0.00182 0.00113 0.00087
Lu3 0.00123 0.00018 -0.00028
Lu4 0.00078 -0.00454 0.00159
Lu5 0.00061 -0.00304 0.00026
Lu6 -0.00087 -0.00114 -0.00081
Lu7 0.00048 -0.00134 0.00061
Lu8 -0.00002 0.00066 0.00035
Ir1 -0.00266 -0.00400 0.00148
Ir2 -0.00094 0.00177 -0.00064
Ir3 -0.00042 -0.00213 0.00509
Ir4 0.00114 0.00317 -0.00015
Ir5 0.00279 -0.00129 0.00254
Ir6 -0.00133 0.00823 0.00007
Ir7 -0.26112 -0.10242 0.07264
Ir8 0.00358 -0.00016 0.00321
Pt1 0.00148 0.00052 -0.00020
Pt2 -0.00017 0.00071 -0.00106
Pt3 0.00130 -0.00229 -0.00122
Pt4 0.06700 0.01199 -0.02761
Pt5 0.00041 0.00025 0.00070
Pt6 0.00094 -0.00377 0.00020
Pt7 0.00016 -0.00182 -0.00122
Pt8 0.06935 0.01365 -0.02838

Ir7 moved by -0.00681 0.01336 0.00000
Ti1 0.00116 0.00010 -0.00045
Ti2 -0.00531 0.00255 -0.00431
Ti3 -0.00967 0.01470 0.01175
Ti4 0.00236 0.00086 -0.00226
Ti5 0.00128 0.00208 0.00006
Ti6 -0.01071 0.01765 0.01155
Ti7 -0.00381 0.00314 -0.00628
Ti8 0.00138 0.00110 -0.00089
Fe1 0.00210 0.00993 -0.01981
Fe2 0.00098 0.00105 -0.00270
Fe3 0.00266 0.00003 -0.00013
Fe4 -0.00087 -0.00146 0.00125
Fe5 -0.00083 -0.00105 0.00175
Fe6 0.02987 0.04763 -0.00434
Fe7 0.02878 0.04901 -0.00391
Fe8 0.00148 0.00960 -0.01859
Lu1 0.00004 -0.00030 -0.00035
Lu2 0.00043 0.00097 0.00037
Lu3 0.00143 0.00069 -0.00024
Lu4 -0.00312 0.00700 -0.00190
Lu5 -0.00352 0.00873 -0.00326
Lu6 -0.00071 -0.00064 -0.00077
Lu7 -0.00087 -0.00152 0.00009
Lu8 0.00038 0.00006 0.00137
Ir1 0.00165 0.00017 -0.00504
Ir2 -0.00164 -0.00125 0.00110
Ir3 0.00371 0.00195 -0.00138
Ir4 0.00050 0.00015 0.00160
Ir5 -0.00335 -0.00012 -0.00211
Ir6 0.00625 0.00090 -0.00154
Ir7 0.02736 -0.17476 0.02061
Ir8 -0.00268 0.00108 -0.00158
Pt1 0.00046 -0.00009 -0.00054
Pt2 -0.00122 0.00004 -0.00147
Pt3 -0.00020 0.00061 0.00085
Pt4 -0.03020 -0.00412 0.01450
Pt5 -0.00153 0.00462 0.00080
Pt6 -0.00094 0.00071 0.00030
Pt7 -0.00137 0.00106 0.00085
Pt8 -0.03172 -0.00286 0.01507

Ir7 moved by -0.00403 -0.00642 0.01294
Ti1 -0.00239 -0.00319 0.00014
Ti2 0.00929 -0.00187 0.00842
Ti3 -0.00393 0.00904 0.01013
Ti4 -0.00033 -0.00208 -0.00068
Ti5 -0.00149 -0.00073 0.00159
Ti6 -0.00477 0.01202 0.00974
Ti7 0.01091 -0.00134 0.00674
Ti8 -0.00215 -0.00203 -0.00023
Fe1 -0.02336 -0.03835 0.07528
Fe2 -0.00268 -0.00335 0.00625
Fe3 -0.00096 0.00104 0.00283
Fe4 0.00189 0.00163 -0.00145
Fe5 0.00193 0.00215 -0.00107
Fe6 -0.02812 -0.04579 -0.00243
Fe7 -0.02923 -0.04481 -0.00246
Fe8 -0.02546 -0.04121 0.08087
Lu1 -0.00031 0.00000 -0.00059
Lu2 -0.00008 0.00070 0.00021
Lu3 0.00030 0.00087 0.00069
Lu4 0.00309 -0.00472 0.00298
Lu5 0.00297 -0.00336 0.00170
Lu6 -0.00183 -0.00038 0.00019
Lu7 -0.00139 -0.00174 0.00000
Lu8 0.00006 0.00036 0.00114
Ir1 -0.00279 -0.00041 -0.00159
Ir2 -0.00233 -0.00209 0.00047
Ir3 -0.00066 0.00139 0.00207
Ir4 -0.00020 -0.00067 0.00102
Ir5 0.00010 -0.00113 -0.00139
Ir6 -0.00270 -0.00607 0.00161
Ir7 0.17658 0.18582 -0.23216
Ir8 0.00081 0.00007 -0.00097
Pt1 0.00026 -0.00006 0.00094
Pt2 -0.00142 0.00002 0.00006
Pt3 0.00046 0.00057 0.00075
Pt4 -0.03370 -0.00617 0.01362
Pt5 -0.00046 0.00191 0.00042
Pt6 0.00002 -0.00216 -0.00004
Pt7 -0.00070 0.00105 0.00075
Pt8 -0.03525 -0.00493 0.01445

Pt1 moved by 0.01500 0.00000 0.00000
Ti1 -0.00001 -0.00094 -0.00079
Ti2 0.00722 0.01119 0.00862
Ti3 0.00157 -0.00172 -0.00001
Ti4 0.00076 -0.00141 -0.00042
Ti5 0.00002 0.00141 0.00018
Ti6 0.00076 0.00125 -0.00545
Ti7 0.00017 -0.00026 -0.00202
Ti8 -0.00134 -0.00100 0.00167
Fe1 0.00055 0.00074 -0.00102
Fe2 0.00089 0.00060 0.00074
Fe3 0.05757 -0.00784 -0.01677
Fe4 0.02887 -0.01870 0.02035
Fe5 0.00051 -0.00061 0.00165
Fe6 -0.00001 -0.00050 -0.00020
Fe7 0.00120 -0.00033 -0.00057
Fe8 0.00018 0.00184 0.00140
Lu1 0.00132 0.01132 -0.00819
Lu2 0.03369 -0.01653 0.00029
Lu3 0.00149 -0.00008 -0.00855
Lu4 -0.00042 -0.00061 0.00016
Lu5 0.00034 0.00183 -0.00060
Lu6 -0.00189 -0.00010 -0.00030
Lu7 0.00778 0.00740 0.00763
Lu8 -0.00047 0.00008 0.00118
Ir1 0.00066 -0.00660 -0.00079
Ir2 0.00257 -0.00116 -0.00083
Ir3 0.00101 0.00026 0.00173
Ir4 0.01120 -0.01825 -0.00726
Ir5 0.00127 -0.00411 -0.00234
Ir6 -0.00055 0.00027 0.00002
Ir7 0.00070 -0.00010 -0.00050
Ir8 0.00203 0.00201 -0.00039
Pt1 -0.15993 0.04723 0.01009
Pt2 0.00123 0.00096 0.00036
Pt3 -0.00033 -0.00186 0.00022
Pt4 0.00145 -0.00115 0.00005
Pt5 -0.00207 0.00105 0.00051
Pt6 0.00049 -0.00227 -0.00129
Pt7 -0.00039 -0.00160 0.00326
Pt8 -0.00008 -0.00170 -0.00178

Pt1 moved by -0.01500 0.00000 0.00000
Ti1 -0.00025 -0.00016 0.00127
Ti2 -0.00790 -0.01111 -0.00593
Ti3 -0.00091 -0.00068 0.00079
Ti4 0.00041 0.00017 -0.00179
Ti5 -0.00124 -0.00023 0.00211
Ti6 -0.00151 0.00119 0.00451
Ti7 0.00098 0.00073 -0.00033
Ti8 0.00147 0.00225 -0.00216
Fe1 -0.00010 -0.00050 0.00000
Fe2 -0.00086 -0.00055 -0.00073
Fe3 -0.05412 0.00722 0.01567
Fe4 -0.02749 0.01706 -0.01983
Fe5 -0.00052 0.00107 -0.00104
Fe6 0.00011 -0.00200 -0.00007
Fe7 -0.00137 0.00285 0.00083
Fe8 -0.00063 -0.00206 -0.00040
Lu1 -0.00178 -0.01158 0.00636
Lu2 -0.03435 0.02020 -0.00011
Lu3 0.00065 0.00137 0.00927
Lu4 0.00030 -0.00054 0.00107
Lu5 -0.00023 -0.00066 -0.00064
Lu6 -0.00023 -0.00121 -0.00023
Lu7 -0.00940 -0.01029 -0.00819
Lu8 0.00084 0.00029 0.00056
Ir1 -0.00275 0.00488 -0.00289
Ir2 -0.00467 -0.00021 0.00023
Ir3 0.00108 0.00147 0.00195
Ir4 -0.00860 0.01886 0.00760
Ir5 -0.00194 0.00297 0.00189
Ir6 0.00056 -0.00027 -0.00008
Ir7 -0.00061 0.00008 0.00052
Ir8 -0.00131 -0.00080 0.00086
Pt1 0.15842 -0.04669 -0.00868
Pt2 -0.00291 -0.00093 -0.00133
Pt3 0.00131 0.00147 -0.00015
Pt4 0.00100 -0.00023 -0.00088
Pt5 0.00170 0.00308 0.00001
Pt6 0.00003 -0.00169 0.00080
Pt7 -0.00081 0.00212 -0.00345
Pt8 -0.00238 0.00304 0.00260

Pt1 moved by -0.00681 0.01336 0.00000
Ti1 -0.00029 0.00062 0.00005
Ti2 -0.00231 -0.00009 0.00166
Ti3 0.00091 -0.00146 0.00116
Ti4 -0.00010 -0.00073 -0.00175
Ti5 -0.00005 0.00071 0.00336
Ti6 -0.00153 0.00030 0.00429
Ti7 0.00136 0.00172 -0.00279
Ti8 0.00203 0.00372 -0.00246
Fe1 -0.00038 0.00062 -0.00005
Fe2 -0.00120 -0.00080 -0.00135
Fe3 -0.02127 0.00016 0.00590
Fe4 -0.02616 0.01633 -0.01993
Fe5 0.00065 0.00118 -0.00116
Fe6 0.00074 -0.00097 -0.00028
Fe7 -0.00010 0.00164 0.00036
Fe8 -0.00146 -0.00087 0.00046
Lu1 0.00931 0.02226 -0.01598
Lu2 -0.03281 0.01664 0.00030
Lu3 -0.00008 -0.00024 0.00617
Lu4 0.00066 -0.00051 -0.00032
Lu5 -0.00042 0.00152 -0.00013
Lu6 -0.00057 -0.00087 -0.00039
Lu7 0.00478 0.00381 0.00426
Lu8 0.00177 0.00013 0.00143
Ir1 -0.00683 0.00822 -0.00146
Ir2 -0.00243 -0.00097 -0.00021
Ir3 0.00069 0.00176 0.00203
Ir4 -0.02956 0.06113 0.01874
Ir5 -0.00453 0.01131 0.00303
Ir6 -0.00253 -0.00038 0.00150
Ir7 0.00028 0.00029 0.00053
Ir8 0.00111 0.00206 -0.00007
Pt1 0.11367 -0.14379 -0.00671
Pt2 -0.00093 -0.00091 -0.00046
Pt3 0.00038 -0.00294 0.00092
Pt4 0.00102 -0.00038 -0.00001
Pt5 -0.00016 -0.00101 -0.00095
Pt6 -0.00012 -0.00175 -0.00073
Pt7 -0.00063 0.00126 -0.00117
Pt8 -0.00290 0.00131 0.00220

Pt1 moved by 0.00681 -0.01336 0.00000
Ti1 0.00005 -0.00171 0.00041
Ti2 0.00107 -0.00050 0.00051
Ti3 -0.00022 -0.00092 -0.00037
Ti4 0.00127 -0.00049 -0.00047
Ti5 -0.00102 0.00049 -0.00108
Ti6 0.00074 0.00211 -0.00527
Ti7 -0.00021 -0.00121 0.00061
Ti8 -0.00201 -0.00294 0.00216
Fe1 0.00079 -0.00038 -0.00097
Fe2 0.00124 0.00084 0.00132
Fe3 0.02191 -0.00029 -0.00606
Fe4 0.02765 -0.01761 0.02024
Fe5 -0.00065 -0.00069 0.00176
Fe6 -0.00062 -0.00153 0.00003
Fe7 -0.00007 0.00084 -0.00015
Fe8 0.00106 0.00060 0.00060
Lu1 -0.00926 -0.02192 0.01368
Lu2 0.03235 -0.01334 -0.00003
Lu3 0.00220 0.00150 -0.00568
Lu4 -0.00080 -0.00061 0.00156
Lu5 0.00053 -0.00043 -0.00112
Lu6 -0.00152 -0.00043 -0.00015
Lu7 -0.00622 -0.00639 -0.00463
Lu8 -0.00145 0.00026 0.00030
Ir1 0.00484 -0.01006 -0.00237
Ir2 0.00030 -0.00048 -0.00035
Ir3 0.00142 -0.00004 0.00166
Ir4 0.03418 -0.06384 -0.01946
Ir5 0.00368 -0.01151 -0.00307
Ir6 0.00251 0.00047 -0.00159
Ir7 -0.00021 -0.00030 -0.00048
Ir8 -0.00040 -0.00083 0.00054
Pt1 -0.11465 0.14685 0.00874
Pt2 -0.00073 0.00097 -0.00044
Pt3 0.00067 0.00246 -0.00086
Pt4 0.00143 -0.00105 -0.00078
Pt5 -0.00031 0.00506 0.00153
Pt6 0.00062 -0.00225 0.00025
Pt7 -0.00060 -0.00074 0.00091
Pt8 0.00042 0.00004 -0.00139

Pt1 moved by -0.00403 -0.00642 0.01294
Ti1 -0.00084 -0.00001 0.00228
Ti2 -0.00019 -0.00022 0.00070
Ti3 0.00000 -0.00024 0.00118
Ti4 0.00131 -0.00007 -0.00188
Ti5 -0.00012 -0.00188 0.00304
Ti6 -0.00016 0.00267 0.00523
Ti7 -0.00092 0.00003 0.00106
Ti8 -0.00190 -0.00331 0.00066
Fe1 0.00053 -0.00081 0.00099
Fe2 0.00039 0.00035 0.00038
Fe3 -0.03149 0.00599 0.00735
Fe4 0.02328 -0.01606 0.01446
Fe5 -0.00194 -0.00002 0.00058
Fe6 -0.00038 -0.00179 0.00026
Fe7 0.00144 0.00077 0.00125
Fe8 -0.00072 -0.00065 0.00007
Lu1 -0.01010 -0.03227 0.01834
Lu2 0.00066 0.00311 -0.00158
Lu3 -0.00918 0.00382 0.04147
Lu4 -0.00034 -0.00007 0.00167
Lu5 0.00066 -0.00022 -0.00016
Lu6 -0.00111 -0.00086 -0.00068
Lu7 -0.00113 -0.00264 -0.00243
Lu8 0.00017 -0.00011 0.00007
Ir1 0.00193 -0.00119 -0.00326
Ir2 -0.00294 -0.00076 0.00025
Ir3 0.00087 0.00090 0.00165
Ir4 -0.00086 -0.00034 0.00286
Ir5 -0.00108 -0.00148 0.00191
Ir6 0.00294 0.00007 -0.00142
Ir7 -0.00096 -0.00135 -0.00030
Ir8 -0.00138 -0.00131 0.00428
Pt1 0.03070 0.04289 -0.09617
Pt2 -0.00105 0.00038 -0.00052
Pt3 0.00174 0.00340 -0.00277
Pt4 0.00184 0.00046 0.00009
Pt5 0.00093 0.00320 -0.00047
Pt6 0.00029 -0.00273 0.00132
Pt7 0.00160 -0.00064 -0.00324
Pt8 -0.00249 0.00300 0.00145

Pt1 moved by 0.00403 0.00642 -0.01294
Ti1 0.00060 -0.00105 -0.00184
Ti2 -0.00090 -0.00009 0.00165
Ti3 0.00073 -0.00214 -0.00037
Ti4 -0.00014 -0.00120 -0.00039
Ti5 -0.00106 0.00309 -0.00071
Ti6 -0.00057 -0.00036 -0.00665
Ti7 0.00213 0.00048 -0.00333
Ti8 0.00194 0.00403 -0.00089
Fe1 -0.00006 0.00104 -0.00201
Fe2 -0.00039 -0.00038 -0.00040
Fe3 0.03225 -0.00629 -0.00727
Fe4 -0.02264 0.01533 -0.01489
Fe5 0.00198 0.00047 -0.00003
Fe6 0.00053 -0.00070 -0.00056
Fe7 -0.00159 0.00175 -0.00100
Fe8 0.00027 0.00038 0.00093
Lu1 0.01030 0.03379 -0.02106
Lu2 0.00066 -0.00058 0.00186
Lu3 0.01079 -0.00226 -0.03863
Lu4 0.00022 -0.00105 -0.00043
Lu5 -0.00057 0.00135 -0.00108
Lu6 -0.00100 -0.00046 0.00017
Lu7 -0.00022 0.00008 0.00212
Lu8 0.00021 0.00051 0.00166
Ir1 -0.00415 -0.00051 -0.00043
Ir2 0.00086 -0.00066 -0.00077
Ir3 0.00124 0.00091 0.00210
Ir4 0.00316 0.00167 -0.00222
Ir5 0.00041 0.00017 -0.00244
Ir6 -0.00283 -0.00018 0.00140
Ir7 0.00100 0.00134 0.00027
Ir8 0.00210 0.00260 -0.00375
Pt1 -0.03073 -0.04438 0.09589
Pt2 -0.00059 -0.00034 -0.00039
Pt3 -0.00062 -0.00376 0.00274
Pt4 0.00064 -0.00179 -0.00087
Pt5 -0.00130 0.00089 0.00102
Pt6 0.00020 -0.00127 -0.00181
Pt7 -0.00283 0.00124 0.00308
Pt8 0.00000 -0.00164 -0.00068

Pt3 moved by 0.01500 0.00000 0.00000
Ti1 -0.00070 0.00087 0.00166
Ti2 0.00006 -0.00046 0.00002
Ti3 0.01904 -0.01504 -0.00088
Ti4 0.00028 -0.00092 -0.00095
Ti5 -0.00103 0.00070 0.00051
Ti6 0.00060 0.00156 -0.00023
Ti7 0.00058 -0.00011 -0.00158
Ti8 0.03313 -0.01446 0.00084
Fe1 0.00068 -0.00168 -0.00052
Fe2 0.00127 -0.00036 -0.00039
Fe3 0.00094 0.00057 0.00031
Fe4 0.00363 -0.00095 0.00074
Fe5 0.00014 -0.00074 0.00063
Fe6 0.00194 -0.00342 0.00003
Fe7 0.00102 0.00080 -0.00049
Fe8 -0.00028 -0.00070 0.00067
Lu1 0.00033 -0.00084 -0.00070
Lu2 0.00061 0.00401 -0.00078
Lu3 0.00896 0.00482 0.00439
Lu4 0.00171 -0.00187 -0.00226
Lu5 0.00065 0.00282 -0.00163
Lu6 -0.00090 -0.00120 -0.00048
Lu7 0.00299 -0.00201 -0.00835
Lu8 0.01492 0.01012 0.00996
Ir1 0.00075 0.00070 -0.00225
Ir2 0.00034 -0.00014 0.00002
Ir3 0.00198 -0.00362 -0.00077
Ir4 0.00209 -0.00112 -0.00024
Ir5 0.00049 0.00196 -0.00013
Ir6 0.00141 -0.00024 -0.00021
Ir7 0.00074 -0.00051 -0.00017
Ir8 0.00017 0.00092 0.00166
Pt1 0.00012 -0.00059 0.00123
Pt2 -0.00068 0.00016 0.00214
Pt3 -0.10575 0.02204 0.00099
Pt4 0.00202 0.00012 -0.00028
Pt5 0.00853 0.00285 -0.00271
Pt6 0.00100 -0.00271 0.00199
Pt7 -0.00094 0.00030 -0.00115
Pt8 -0.00284 -0.00164 -0.00067

Pt3 moved by -0.01500 0.00000 0.00000
Ti1 0.00050 -0.00195 -0.00124
Ti2 -0.00120 -0.00001 0.00225
Ti3 -0.01970 0.01362 0.00172
Ti4 0.00089 -0.00030 -0.00132
Ti5 -0.00009 0.00053 0.00173
Ti6 -0.00132 0.00086 -0.00056
Ti7 0.00058 0.00057 -0.00069
Ti8 -0.03123 0.01449 -0.00130
Fe1 -0.00019 0.00192 -0.00048
Fe2 -0.00130 0.00033 0.00038
Fe3 -0.00090 -0.00055 -0.00037
Fe4 -0.00371 0.00045 -0.00127
Fe5 -0.00011 0.00121 -0.00008
Fe6 -0.00187 0.00100 -0.00030
Fe7 -0.00117 0.00167 0.00082
Fe8 -0.00017 0.00044 0.00034
Lu1 -0.00070 0.00044 -0.00104
Lu2 0.00079 -0.00138 0.00094
Lu3 -0.00635 -0.00315 -0.00353
Lu4 -0.00180 0.00074 0.00366
Lu5 -0.00054 -0.00170 0.00042
Lu6 -0.00118 -0.00008 -0.00004
Lu7 -0.00424 -0.00048 0.00782
Lu8 -0.01524 -0.01031 -0.00876
Ir1 -0.00286 -0.00247 -0.00146
Ir2 -0.00241 -0.00133 -0.00066
Ir3 0.00006 0.00513 0.00439
Ir4 0.00007 0.00250 0.00078
Ir5 -0.00121 -0.00319 -0.00036
Ir6 -0.00145 0.00023 0.00027
Ir7 -0.00072 0.00051 0.00017
Ir8 0.00057 0.00034 -0.00113
Pt1 0.00176 0.00058 -0.00040
Pt2 -0.00111 -0.00003 -0.00321
Pt3 0.10702 -0.02199 -0.00087
Pt4 0.00048 -0.00146 -0.00050
Pt5 -0.00976 0.00082 0.00362
Pt6 -0.00043 -0.00133 -0.00230
Pt7 -0.00016 0.00018 0.00111
Pt8 0.00037 0.00313 0.00150

Pt3 moved by -0.00681 0.01336 0.00000
Ti1 -0.00029 -0.00093 -0.00009
Ti2 -0.00086 -0.00096 0.00219
Ti3 -0.02529 0.01911 0.00008
Ti4 0.00199 -0.00024 -0.00322
Ti5 0.00011 0.00057 0.00153
Ti6 -0.00029 0.00084 -0.00010
Ti7 0.00129 0.00110 -0.00100
Ti8 -0.02404 0.01152 0.00064
Fe1 -0.00121 0.00315 -0.00103
Fe2 0.00000 0.00041 0.00035
Fe3 -0.00292 0.00069 0.00012
Fe4 -0.00140 -0.00020 -0.00015
Fe5 -0.00100 0.00022 -0.00005
Fe6 -0.00012 -0.00022 -0.00099
Fe7 -0.00088 0.00194 0.00035
Fe8 -0.00045 -0.00025 -0.00010
Lu1 -0.00080 0.00001 -0.00105
Lu2 0.00060 0.00839 -0.00335
Lu3 0.00256 0.00141 0.00095
Lu4 -0.00205 0.00125 0.00711
Lu5 0.00164 0.01557 -0.00885
Lu6 -0.00199 -0.00046 -0.00027
Lu7 -0.00283 -0.00044 0.00362
Lu8 0.00248 0.00234 0.00253
Ir1 -0.00071 0.00075 -0.00174
Ir2 -0.00330 0.00274 0.00045
Ir3 -0.00215 0.01177 0.00538
Ir4 -0.00026 0.00112 0.00094
Ir5 0.00143 0.00151 -0.00017
Ir6 -0.00118 0.00176 -0.00063
Ir7 -0.00218 0.00014 0.00030
Ir8 0.00095 0.00057 0.00188
Pt1 -0.00021 -0.00321 0.00158
Pt2 -0.00266 0.00016 -0.00316
Pt3 0.06856 -0.08027 -0.00334
Pt4 0.00196 0.00136 0.00010
Pt5 -0.00327 -0.00116 0.00286
Pt6 0.00065 -0.00235 -0.00275
Pt7 -0.00032 0.00070 -0.00087
Pt8 -0.00155 -0.00040 -0.00003

Pt3 moved by 0.00681 -0.01336 0.00000
Ti1 0.00005 -0.00012 0.00053
Ti2 -0.00032 0.00055 0.00007
Ti3 0.02439 -0.02049 0.00075
Ti4 -0.00084 -0.00099 0.00100
Ti5 -0.00128 0.00067 0.00072
Ti6 -0.00043 0.00154 -0.00070
Ti7 -0.00010 -0.00061 -0.00130
Ti8 0.02580 -0.01129 -0.00111
Fe1 0.00166 -0.00292 0.00002
Fe2 -0.00002 -0.00044 -0.00039
Fe3 0.00299 -0.00071 -0.00012
Fe4 0.00133 -0.00028 -0.00039
Fe5 0.00104 0.00026 0.00056
Fe6 0.00024 -0.00222 0.00076
Fe7 0.00076 0.00050 -0.00006
Fe8 0.00000 -0.00001 0.00112
Lu1 0.00048 -0.00035 -0.00069
Lu2 0.00080 -0.00533 0.00333
Lu3 -0.00035 0.00005 -0.00031
Lu4 0.00189 -0.00235 -0.00564
Lu5 -0.00168 -0.01522 0.00816
Lu6 -0.00012 -0.00087 -0.00026
Lu7 0.00153 -0.00202 -0.00408
Lu8 -0.00216 -0.00196 -0.00082
Ir1 -0.00136 -0.00241 -0.00196
Ir2 0.00120 -0.00424 -0.00107
Ir3 0.00433 -0.01090 -0.00210
Ir4 0.00241 0.00032 -0.00039
Ir5 -0.00215 -0.00273 -0.00032
Ir6 0.00108 -0.00173 0.00071
Ir7 0.00215 -0.00012 -0.00029
Ir8 -0.00023 0.00068 -0.00136
Pt1 0.00202 0.00317 -0.00071
Pt2 0.00085 -0.00006 0.00209
Pt3 -0.06733 0.08030 0.00330
Pt4 0.00049 -0.00274 -0.00087
Pt5 0.00267 0.00502 -0.00229
Pt6 -0.00007 -0.00166 0.00242
Pt7 -0.00078 -0.00022 0.00080
Pt8 -0.00094 0.00192 0.00088

Pt3 moved by -0.00403 -0.00642 0.01294
Ti1 0.00030 -0.00030 -0.00065
Ti2 -0.00037 -0.00013 0.00261
Ti3 0.00160 -0.00610 0.00429
Ti4 -0.00043 -0.00132 -0.00104
Ti5 -0.00057 0.00051 0.00174
Ti6 -0.00017 0.00123 -0.00075
Ti7 -0.00084 -0.00034 -0.00119
Ti8 -0.00063 0.00363 0.00135
Fe1 0.00090 -0.00101 0.00044
Fe2 -0.00111 -0.00008 0.00039
Fe3 0.00244 -0.00129 0.00022
Fe4 -0.00029 0.00052 -0.00091
Fe5 -0.00447 0.00323 0.00031
Fe6 0.00097 -0.00199 0.00036
Fe7 -0.00082 0.00215 0.00100
Fe8 0.00020 0.00012 0.00038
Lu1 0.00000 -0.00025 -0.00121
Lu2 0.00161 -0.00559 0.00459
Lu3 -0.00045 -0.00113 0.00068
Lu4 -0.00572 0.00483 0.01502
Lu5 -0.00221 -0.01882 0.01040
Lu6 -0.00034 -0.00049 -0.00076
Lu7 -0.00955 0.00136 0.01926
Lu8 0.00074 0.00060 0.00125
Ir1 -0.00264 -0.00270 0.00196
Ir2 0.00089 -0.00325 -0.00121
Ir3 0.00038 -0.00132 0.00227
Ir4 0.00041 0.00205 0.00040
Ir5 -0.00159 -0.00293 -0.00089
Ir6 0.00273 -0.00257 0.00004
Ir7 -0.00035 0.00047 0.00050
Ir8 0.00165 0.00266 0.00265
Pt1 0.00203 0.00270 -0.00274
Pt2 0.00265 0.00046 -0.00267
Pt3 0.02066 0.02519 -0.06191
Pt4 0.00063 -0.00152 0.00237
Pt5 -0.00629 0.00375 0.00063
Pt6 0.00038 -0.00275 -0.00285
Pt7 -0.00145 -0.00132 0.00429
Pt8 -0.00086 0.00175 -0.00061

Pt3 moved by 0.00403 0.00642 -0.01294
Ti1 -0.00051 -0.00075 0.00107
Ti2 -0.00081 -0.00032 -0.00035
Ti3 -0.00059 0.00331 -0.00348
Ti4 0.00157 0.00011 -0.00125
Ti5 -0.00058 0.00074 0.00051
Ti6 -0.00056 0.00116 -0.00006
Ti7 0.00204 0.00079 -0.00108
Ti8 0.00057 -0.00236 -0.00173
Fe1 -0.00042 0.00126 -0.00146
Fe2 0.00109 0.00006 -0.00038
Fe3 -0.00242 0.00129 -0.00024
Fe4 0.00026 -0.00100 0.00040
Fe5 0.00454 -0.00270 0.00021
Fe6 -0.00092 -0.00041 -0.00063
Fe7 0.00073 0.00029 -0.00072
Fe8 -0.00064 -0.00038 0.00064
Lu1 -0.00035 -0.00011 -0.00053
Lu2 -0.00020 0.00872 -0.00466
Lu3 0.00249 0.00237 -0.00021
Lu4 0.00535 -0.00565 -0.01288
Lu5 0.00221 0.01891 -0.01115
Lu6 -0.00174 -0.00081 0.00024
Lu7 0.00866 -0.00406 -0.02063
Lu8 -0.00023 -0.00009 0.00061
Ir1 0.00056 0.00099 -0.00565
Ir2 -0.00297 0.00183 0.00059
Ir3 0.00168 0.00291 0.00136
Ir4 0.00173 -0.00065 0.00017
Ir5 0.00086 0.00171 0.00039
Ir6 -0.00285 0.00260 -0.00001
Ir7 0.00039 -0.00048 -0.00052
Ir8 -0.00091 -0.00140 -0.00212
Pt1 -0.00016 -0.00283 0.00364
Pt2 -0.00462 -0.00028 0.00146
Pt3 -0.01923 -0.02497 0.06168
Pt4 0.00184 0.00013 -0.00317
Pt5 0.00518 -0.00006 0.00023
Pt6 0.00024 -0.00135 0.00261
Pt7 0.00033 0.00179 -0.00432
Pt8 -0.00162 -0.00029 0.00143

Pt4 moved by 0.01500 0.00000 0.00000
Ti1 -0.00135 -0.00001 -0.00089
Ti2 0.00029 -0.00141 -0.00448
Ti3 0.00072 -0.00008 0.00219
Ti4 0.00159 -0.00296 -0.00190
Ti5 0.00024 0.00033 0.00201
Ti6 0.00153 0.00508 0.00284
Ti7 0.00076 0.00044 -0.00337
Ti8 -0.00010 0.00000 0.00058
Fe1 0.00043 -0.00069 0.00001
Fe2 0.00021 0.00044 -0.00048
Fe3 -0.00029 0.00044 0.00000
Fe4 0.00035 0.00032 0.00117
Fe5 0.00111 0.00005 -0.00049
Fe6 0.00046 -0.00182 0.00119
Fe7 0.01133 -0.01846 -0.00628
Fe8 0.02662 -0.01538 0.01924
Lu1 0.00117 -0.00011 -0.00103
Lu2 0.00029 0.00171 0.00110
Lu3 0.01792 0.01979 0.01540
Lu4 -0.00086 0.00077 0.00012
Lu5 0.00190 0.00955 -0.00522
Lu6 0.02666 -0.02257 -0.00096
Lu7 -0.00051 -0.00233 -0.00482
Lu8 -0.00040 0.00028 0.00109
Ir1 -0.00423 -0.00370 0.00062
Ir2 -0.00096 -0.00079 0.00002
Ir3 0.00266 0.00037 0.00062
Ir4 0.00199 -0.00145 -0.00047
Ir5 0.00276 0.00078 0.00045
Ir6 0.00059 -0.00107 -0.00046
Ir7 0.07056 -0.00020 -0.01933
Ir8 0.01173 0.00124 -0.00159
Pt1 0.00109 -0.00015 0.00113
Pt2 0.00030 -0.00124 -0.00214
Pt3 0.00133 0.00100 0.00015
Pt4 -0.18240 0.03364 0.00398
Pt5 -0.00171 0.00126 0.00038
Pt6 0.00053 -0.00193 -0.00052
Pt7 -0.00216 -0.00092 -0.00063
Pt8 0.00786 -0.00021 0.00079

Pt4 moved by -0.01500 0.00000 0.00000
Ti1 0.00117 -0.00106 0.00133
Ti2 -0.00158 0.00098 0.00658
Ti3 -0.00007 -0.00232 -0.00131
Ti4 -0.00044 0.00186 -0.00050
Ti5 -0.00129 0.00088 0.00025
Ti6 -0.00213 -0.00228 -0.00347
Ti7 0.00054 -0.00006 0.00113
Ti8 0.00031 0.00106 -0.00094
Fe1 0.00003 0.00092 -0.00095
Fe2 -0.00024 -0.00040 0.00035
Fe3 0.00032 -0.00044 0.00002
Fe4 -0.00040 -0.00077 -0.00160
Fe5 -0.00107 0.00046 0.00101
Fe6 -0.00037 -0.00068 -0.00152
Fe7 -0.01099 0.02047 0.00639
Fe8 -0.02575 0.01420 -0.01746
Lu1 -0.00153 -0.00021 -0.00072
Lu2 0.00103 0.00079 -0.00084
Lu3 -0.01631 -0.01919 -0.01547
Lu4 0.00073 -0.00191 0.00114
Lu5 -0.00181 -0.00828 0.00391
Lu6 -0.03022 0.02244 0.00044
Lu7 -0.00080 -0.00015 0.00453
Lu8 0.00073 0.00007 0.00061
Ir1 0.00208 0.00190 -0.00418
Ir2 -0.00112 -0.00065 -0.00053
Ir3 -0.00049 0.00139 0.00313
Ir4 0.00005 0.00286 0.00091
Ir5 -0.00352 -0.00191 -0.00120
Ir6 -0.00058 0.00108 0.00045
Ir7 -0.06581 -0.00016 0.01819
Ir8 -0.01191 -0.00032 0.00251
Pt1 0.00064 0.00008 -0.00028
Pt2 -0.00200 0.00131 0.00130
Pt3 -0.00021 -0.00143 -0.00014
Pt4 0.18095 -0.03408 -0.00372
Pt5 0.00123 0.00268 0.00008
Pt6 -0.00001 -0.00209 0.00002
Pt7 0.00105 0.00141 0.00064
Pt8 -0.01023 0.00155 -0.00011

Pt4 moved by -0.00681 0.01336 0.00000
Ti1 -0.00095 0.00046 0.00069
Ti2 -0.00202 0.00007 0.00838
Ti3 0.00012 -0.00129 0.00102
Ti4 0.00660 0.01133 -0.00918
Ti5 -0.00069 0.00040 0.00130
Ti6 -0.00021 -0.00203 -0.00200
Ti7 0.00094 0.00060 -0.00031
Ti8 -0.00048 0.00018 -0.00085
Fe1 0.00089 0.00030 -0.00092
Fe2 -0.00119 0.00059 -0.00028
Fe3 0.00073 0.00031 -0.00043
Fe4 -0.00128 0.00012 -0.00200
Fe5 -0.00015 0.00108 0.00174
Fe6 -0.00035 -0.00110 -0.00114
Fe7 -0.03091 0.04695 0.01549
Fe8 -0.02944 0.01572 -0.01767
Lu1 0.00074 0.00033 -0.00147
Lu2 0.00090 0.00109 0.00044
Lu3 0.01199 0.00884 0.00804
Lu4 0.00018 -0.00074 0.00022
Lu5 0.00519 0.01407 -0.00918
Lu6 -0.03480 0.02197 -0.00040
Lu7 -0.00156 -0.00079 0.00697
Lu8 0.00065 -0.00037 0.00070
Ir1 -0.00096 -0.00353 -0.00260
Ir2 -0.00102 -0.00059 0.00028
Ir3 0.00038 0.00167 0.00229
Ir4 0.00193 0.00052 0.00017
Ir5 -0.00285 0.00041 -0.00374
Ir6 -0.00208 0.00383 0.00034
Ir7 -0.01906 0.00228 0.00740
Ir8 -0.00397 0.00100 0.00252
Pt1 0.00034 0.00012 0.00121
Pt2 -0.00349 0.00016 0.00187
Pt3 0.00092 0.00165 0.00050
Pt4 0.11295 -0.12536 -0.00756
Pt5 -0.00059 0.00430 -0.00035
Pt6 0.00076 -0.00165 -0.00030
Pt7 -0.00202 -0.00147 -0.00044
Pt8 -0.00612 -0.00142 -0.00077

Pt4 moved by 0.00681 -0.01336 0.00000
Ti1 0.00071 -0.00160 -0.00028
Ti2 0.00079 -0.00048 -0.00620
Ti3 0.00058 -0.00110 -0.00026
Ti4 -0.00573 -0.01327 0.00731
Ti5 -0.00044 0.00090 0.00100
Ti6 -0.00073 0.00452 0.00113
Ti7 0.00030 -0.00006 -0.00194
Ti8 0.00074 0.00085 0.00047
Fe1 -0.00044 -0.00006 -0.00009
Fe2 0.00115 -0.00055 0.00023
Fe3 -0.00072 -0.00029 0.00044
Fe4 0.00126 -0.00059 0.00157
Fe5 0.00022 -0.00061 -0.00121
Fe6 0.00045 -0.00139 0.00088
Fe7 0.03290 -0.04729 -0.01632
Fe8 0.03064 -0.01661 0.01974
Lu1 -0.00113 -0.00070 -0.00027
Lu2 0.00041 0.00140 -0.00018
Lu3 -0.01005 -0.00748 -0.00762
Lu4 -0.00028 -0.00044 0.00102
Lu5 -0.00482 -0.01236 0.00762
Lu6 0.03075 -0.02205 -0.00020
Lu7 0.00025 -0.00166 -0.00705
Lu8 -0.00031 0.00075 0.00104
Ir1 -0.00119 0.00159 -0.00107
Ir2 -0.00108 -0.00088 -0.00084
Ir3 0.00170 0.00008 0.00137
Ir4 0.00015 0.00095 0.00029
Ir5 0.00205 -0.00157 0.00305
Ir6 0.00207 -0.00386 -0.00037
Ir7 0.01999 -0.00239 -0.00759
Ir8 0.00462 0.00012 -0.00196
Pt1 0.00136 -0.00024 -0.00034
Pt2 0.00178 -0.00011 -0.00272
Pt3 0.00022 -0.00207 -0.00049
Pt4 -0.11245 0.12646 0.00727
Pt5 0.00013 -0.00031 0.00077
Pt6 -0.00026 -0.00234 -0.00021
Pt7 0.00077 0.00196 0.00043
Pt8 0.00367 0.00277 0.00158

Pt4 moved by -0.00403 -0.00642 0.01294
Ti1 -0.00003 -0.00256 0.00184
Ti2 -0.00078 -0.00123 0.00762
Ti3 -0.00115 -0.00043 -0.00027
Ti4 -0.00621 -0.01137 0.00718
Ti5 -0.00186 0.00091 0.00117
Ti6 0.00209 0.00345 -0.00021
Ti7 0.00217 0.00148 0.00247
Ti8 0.00051 0.00088 -0.00146
Fe1 -0.00129 0.00153 -0.00143
Fe2 0.00182 -0.00238 0.00242
Fe3 -0.00055 0.00007 0.00042
Fe4 0.00008 0.00087 0.00012
Fe5 -0.00005 -0.00019 0.00160
Fe6 -0.00015 -0.00129 -0.00004
Fe7 -0.00044 0.00040 -0.00206
Fe8 0.02795 -0.01439 0.01666
Lu1 -0.00114 -0.00125 0.00044
Lu2 0.00010 0.00104 -0.00036
Lu3 0.00157 -0.00001 -0.00163
Lu4 0.00113 -0.00130 0.00062
Lu5 -0.00578 -0.01945 0.00900
Lu6 0.00071 -0.00092 -0.00183
Lu7 -0.00582 0.00644 0.03318
Lu8 0.00019 0.00065 0.00031
Ir1 0.00172 0.00138 -0.00666
Ir2 -0.00020 0.00066 -0.00168
Ir3 -0.00012 -0.00059 0.00405
Ir4 0.00132 0.00032 0.00094
Ir5 0.00235 -0.00245 0.00044
Ir6 0.00092 -0.00064 0.00056
Ir7 -0.04711 0.00076 0.01304
Ir8 -0.00692 0.00044 0.00301
Pt1 0.00141 0.00052 0.00063
Pt2 -0.00203 0.00137 0.00015
Pt3 0.00012 -0.00117 0.00278
Pt4 0.03790 0.03767 -0.09157
Pt5 0.00043 0.00057 0.00055
Pt6 0.00003 -0.00170 -0.00069
Pt7 -0.00003 0.00069 -0.00126
Pt8 -0.00285 0.00120 -0.00003

Pt4 moved by 0.00403 0.00642 -0.01294
Ti1 -0.00018 0.00141 -0.00136
Ti2 -0.00036 0.00080 -0.00596
Ti3 0.00190 -0.00199 0.00104
Ti4 0.00698 0.00932 -0.00899
Ti5 0.00074 0.00031 0.00106
Ti6 -0.00267 -0.00092 -0.00052
Ti7 -0.00094 -0.00094 -0.00478
Ti8 -0.00029 0.00013 0.00104
Fe1 0.00177 -0.00131 0.00043
Fe2 -0.00183 0.00232 -0.00234
Fe3 0.00057 -0.00009 -0.00045
Fe4 -0.00011 -0.00136 -0.00065
Fe5 0.00008 0.00066 -0.00105
Fe6 0.00027 -0.00116 -0.00026
Fe7 0.00044 0.00218 0.00243
Fe8 -0.02767 0.01396 -0.01557
Lu1 0.00072 0.00087 -0.00219
Lu2 0.00120 0.00144 0.00063
Lu3 0.00056 0.00130 0.00214
Lu4 -0.00127 0.00015 0.00063
Lu5 0.00625 0.02175 -0.01072
Lu6 -0.00291 -0.00035 0.00131
Lu7 0.00424 -0.00843 -0.03180
Lu8 0.00016 -0.00028 0.00142
Ir1 -0.00389 -0.00314 0.00291
Ir2 -0.00188 -0.00218 0.00116
Ir3 0.00213 0.00235 -0.00032
Ir4 0.00085 0.00112 -0.00042
Ir5 -0.00326 0.00133 -0.00115
Ir6 -0.00090 0.00062 -0.00053
Ir7 0.04877 -0.00103 -0.01304
Ir8 0.00708 0.00055 -0.00219
Pt1 0.00034 -0.00057 0.00028
Pt2 0.00033 -0.00129 -0.00105
Pt3 0.00102 0.00077 -0.00272
Pt4 -0.03728 -0.03942 0.08940
Pt5 -0.00089 0.00338 -0.00008
Pt6 0.00051 -0.00222 0.00023
Pt7 -0.00107 -0.00026 0.00124
Pt8 0.00048 0.00021 0.00079

Pt5 moved by 0.01500 0.00000 0.00000
Ti1 -0.00025 -0.00193 -0.00492
Ti2 -0.00120 0.00050 0.00110
Ti3 0.00070 -0.00266 0.00038
Ti4 0.00112 0.00082 0.00163
Ti5 0.00421 0.00528 0.00462
Ti6 0.00071 0.00072 -0.00038
Ti7 -0.00004 -0.00052 -0.00025
Ti8 0.00147 0.00106 -0.00180
Fe1 0.00090 0.00043 -0.00110
Fe2 -0.00052 0.00061 -0.00012
Fe3 0.00005 0.00029 -0.00007
Fe4 0.02537 -0.01712 0.01656
Fe5 0.00070 -0.00015 -0.00017
Fe6 0.00050 -0.00307 0.00058
Fe7 0.00964 -0.01570 -0.00523
Fe8 0.00000 0.00086 0.00288
Lu1 -0.00087 0.00011 -0.00011
Lu2 0.00167 0.00099 0.00010
Lu3 0.00017 0.00177 -0.00036
Lu4 0.01303 0.01455 0.01185
Lu5 0.02833 -0.02091 0.00067
Lu6 0.00084 0.00859 -0.00652
Lu7 -0.00111 -0.00106 -0.00024
Lu8 -0.00052 -0.00124 -0.00555
Ir1 -0.00090 -0.00107 -0.00145
Ir2 -0.00119 -0.00008 -0.00087
Ir3 0.00323 -0.00129 -0.00023
Ir4 0.00181 -0.00198 -0.00036
Ir5 -0.00183 -0.00320 -0.00201
Ir6 0.07222 -0.00092 -0.01945
Ir7 0.00066 -0.00104 -0.00056
Ir8 0.00149 0.00162 0.00029
Pt1 -0.00105 -0.00094 0.00070
Pt2 -0.00064 -0.00028 -0.00049
Pt3 0.01015 0.00127 -0.00335
Pt4 -0.00026 -0.00181 -0.00064
Pt5 -0.17744 0.03736 0.01382
Pt6 0.00963 -0.00224 -0.00025
Pt7 0.00020 0.00096 0.00077
Pt8 -0.00097 0.00139 0.00054

Pt5 moved by -0.01500 0.00000 0.00000
Ti1 0.00009 0.00081 0.00555
Ti2 0.00003 -0.00095 0.00120
Ti3 -0.00004 0.00009 0.00060
Ti4 0.00006 -0.00207 -0.00397
Ti5 -0.00549 -0.00446 -0.00257
Ti6 -0.00143 0.00167 -0.00039
Ti7 0.00120 0.00103 -0.00208
Ti8 -0.00126 -0.00004 0.00135
Fe1 -0.00047 -0.00019 0.00012
Fe2 0.00051 -0.00061 0.00007
Fe3 -0.00011 -0.00031 0.00013
Fe4 -0.02676 0.01759 -0.01784
Fe5 -0.00066 0.00064 0.00069
Fe6 -0.00040 0.00063 -0.00085
Fe7 -0.01010 0.01868 0.00572
Fe8 -0.00044 -0.00114 -0.00196
Lu1 0.00054 -0.00050 -0.00164
Lu2 -0.00037 0.00148 0.00016
Lu3 0.00199 -0.00045 0.00089
Lu4 -0.01275 -0.01510 -0.01013
Lu5 -0.02671 0.02088 -0.00185
Lu6 -0.00291 -0.01002 0.00606
Lu7 -0.00020 -0.00141 -0.00005
Lu8 0.00082 0.00158 0.00730
Ir1 -0.00120 -0.00064 -0.00217
Ir2 -0.00094 -0.00125 0.00025
Ir3 -0.00118 0.00303 0.00389
Ir4 0.00043 0.00336 0.00094
Ir5 0.00106 0.00186 0.00147
Ir6 -0.07727 0.00145 0.02081
Ir7 -0.00069 0.00104 0.00056
Ir8 -0.00077 -0.00038 0.00021
Pt1 0.00272 0.00082 0.00016
Pt2 -0.00111 0.00032 -0.00044
Pt3 -0.00814 -0.00137 0.00293
Pt4 0.00268 0.00048 -0.00012
Pt5 0.18128 -0.03419 -0.01452
Pt6 -0.00928 -0.00173 -0.00011
Pt7 -0.00123 -0.00057 -0.00060
Pt8 -0.00151 -0.00003 0.00023

Pt5 moved by -0.00681 0.01336 0.00000
Ti1 -0.00115 0.00010 0.00632
Ti2 -0.00154 -0.00030 0.00159
Ti3 0.00608 0.00809 -0.00671
Ti4 0.00066 -0.00116 -0.00052
Ti5 -0.00317 -0.00168 0.00031
Ti6 -0.00079 0.00107 0.00008
Ti7 0.00054 0.00064 -0.00200
Ti8 -0.00023 0.00238 0.00013
Fe1 0.00117 0.00085 0.00045
Fe2 0.00047 0.00009 -0.00027
Fe3 -0.00186 0.00059 0.00143
Fe4 -0.02889 0.01869 -0.02103
Fe5 0.00031 0.00079 -0.00063
Fe6 -0.00037 -0.00076 -0.00037
Fe7 -0.02972 0.04697 0.01626
Fe8 -0.00087 0.00024 -0.00187
Lu1 0.00024 -0.00048 -0.00070
Lu2 0.00079 0.00235 0.00009
Lu3 0.00132 0.00017 0.00013
Lu4 0.00741 0.00557 0.00567
Lu5 -0.03036 0.01960 -0.00239
Lu6 0.00400 0.01433 -0.01016
Lu7 0.00011 -0.00135 0.00029
Lu8 -0.00051 0.00007 0.00933
Ir1 -0.00170 -0.00075 -0.00104
Ir2 -0.00086 -0.00149 0.00069
Ir3 -0.00232 0.00110 0.00353
Ir4 0.00183 0.00123 -0.00006
Ir5 -0.00254 0.00008 -0.00045
Ir6 -0.02249 -0.00083 0.00828
Ir7 -0.00187 0.00235 0.00057
Ir8 0.00100 0.00247 0.00073
Pt1 0.00084 -0.00312 -0.00053
Pt2 -0.00123 0.00028 -0.00119
Pt3 -0.00264 -0.00338 0.00234
Pt4 0.00125 0.00182 -0.00090
Pt5 0.11412 -0.11402 -0.00618
Pt6 -0.00429 -0.00251 -0.00052
Pt7 -0.00146 -0.00080 -0.00149
Pt8 -0.00128 0.00074 0.00080

Pt5 moved by 0.00681 -0.01336 0.00000
Ti1 0.00099 -0.00122 -0.00576
Ti2 0.00032 -0.00018 0.00073
Ti3 -0.00510 -0.00988 0.00716
Ti4 0.00051 -0.00010 -0.00168
Ti5 0.00228 0.00292 0.00201
Ti6 0.00007 0.00123 -0.00088
Ti7 0.00060 -0.00011 -0.00033
Ti8 0.00050 -0.00141 -0.00057
Fe1 -0.00076 -0.00060 -0.00141
Fe2 -0.00048 -0.00010 0.00022
Fe3 0.00186 -0.00060 -0.00137
Fe4 0.02706 -0.01836 0.01940
Fe5 -0.00024 -0.00030 0.00115
Fe6 0.00047 -0.00170 0.00005
Fe7 0.02769 -0.04178 -0.01487
Fe8 0.00041 -0.00052 0.00276
Lu1 -0.00060 0.00011 -0.00100
Lu2 0.00057 0.00015 0.00019
Lu3 0.00081 0.00116 0.00038
Lu4 -0.00737 -0.00670 -0.00429
Lu5 0.03228 -0.01958 0.00123
Lu6 -0.00636 -0.01619 0.00998
Lu7 -0.00140 -0.00113 -0.00057
Lu8 0.00084 0.00028 -0.00765
Ir1 -0.00037 -0.00092 -0.00262
Ir2 -0.00130 0.00011 -0.00126
Ir3 0.00438 0.00066 0.00011
Ir4 0.00037 0.00013 0.00067
Ir5 0.00193 -0.00168 -0.00019
Ir6 0.02158 0.00104 -0.00807
Ir7 0.00187 -0.00233 -0.00055
Ir8 -0.00030 -0.00126 -0.00023
Pt1 0.00093 0.00306 0.00136
Pt2 -0.00049 -0.00022 0.00034
Pt3 0.00386 0.00309 -0.00240
Pt4 0.00118 -0.00318 0.00019
Pt5 -0.11258 0.11578 0.00613
Pt6 0.00475 -0.00150 0.00004
Pt7 0.00042 0.00121 0.00162
Pt8 -0.00118 0.00062 -0.00002

Pt5 moved by -0.00403 -0.00642 0.01294
Ti1 0.00052 0.00004 0.00583
Ti2 0.00049 -0.00230 0.00171
Ti3 -0.00612 -0.00843 0.00674
Ti4 -0.00081 -0.00008 -0.00177
Ti5 0.00158 0.00368 0.00142
Ti6 -0.00182 0.00185 0.00105
Ti7 0.00115 -0.00029 -0.00209
Ti8 0.00074 -0.00137 0.00286
Fe1 -0.00075 -0.00040 0.00006
Fe2 -0.00012 -0.00007 -0.00008
Fe3 0.00218 -0.00211 -0.00012
Fe4 0.02460 -0.01451 0.01489
Fe5 -0.00071 0.00061 0.00085
Fe6 0.00004 -0.00056 -0.00019
Fe7 -0.00041 -0.00030 -0.00163
Fe8 -0.00023 0.00061 0.00091
Lu1 -0.00044 -0.00011 -0.00113
Lu2 0.00019 0.00077 0.00079
Lu3 0.00208 0.00039 0.00045
Lu4 0.00017 -0.00122 -0.00019
Lu5 0.00214 -0.00003 -0.00207
Lu6 -0.00744 -0.02513 0.01372
Lu7 -0.00094 -0.00110 -0.00051
Lu8 -0.00598 0.00657 0.03754
Ir1 -0.00051 -0.00006 -0.00115
Ir2 -0.00070 0.00079 -0.00084
Ir3 0.00043 0.00309 0.00232
Ir4 0.00188 0.00004 0.00027
Ir5 -0.00034 -0.00086 -0.00048
Ir6 -0.05209 0.00348 0.01392
Ir7 0.00093 0.00013 0.00067
Ir8 -0.00070 -0.00043 0.00354
Pt1 0.00200 0.00078 -0.00046
Pt2 -0.00169 -0.00088 0.00076
Pt3 -0.00477 0.00189 0.00014
Pt4 0.00203 -0.00179 0.00012
Pt5 0.04581 0.04036 -0.09446
Pt6 -0.00228 -0.00194 -0.00040
Pt7 0.00148 -0.00123 -0.00249
Pt8 -0.00159 0.00012 -0.00050

Pt5 moved by 0.00403 0.00642 -0.01294
Ti1 -0.00077 -0.00114 -0.00485
Ti2 -0.00166 0.00189 0.00054
Ti3 0.00718 0.00668 -0.00630
Ti4 0.00195 -0.00114 -0.00043
Ti5 -0.00278 -0.00255 0.00075
Ti6 0.00115 0.00057 -0.00182
Ti7 -0.00002 0.00081 -0.00020
Ti8 -0.00050 0.00240 -0.00322
Fe1 0.00117 0.00066 -0.00107
Fe2 0.00011 0.00008 0.00006
Fe3 -0.00224 0.00214 0.00014
Fe4 -0.02542 0.01425 -0.01553
Fe5 0.00076 -0.00009 -0.00035
Fe6 0.00006 -0.00192 -0.00012
Fe7 0.00013 0.00276 0.00185
Fe8 -0.00020 -0.00084 0.00011
Lu1 0.00010 -0.00026 -0.00062
Lu2 0.00116 0.00174 -0.00051
Lu3 0.00004 0.00091 0.00006
Lu4 -0.00031 0.00014 0.00151
Lu5 -0.00194 0.00107 0.00079
Lu6 0.00497 0.02244 -0.01360
Lu7 -0.00036 -0.00139 0.00022
Lu8 0.00662 -0.00676 -0.03765
Ir1 -0.00161 -0.00171 -0.00256
Ir2 -0.00149 -0.00212 0.00026
Ir3 0.00164 -0.00136 0.00143
Ir4 0.00020 0.00130 0.00028
Ir5 -0.00044 -0.00033 -0.00002
Ir6 0.05050 -0.00310 -0.01393
Ir7 -0.00099 -0.00009 -0.00068
Ir8 0.00139 0.00159 -0.00311
Pt1 -0.00032 -0.00087 0.00133
Pt2 -0.00001 0.00094 -0.00164
Pt3 0.00647 -0.00214 -0.00044
Pt4 0.00038 0.00045 -0.00090
Pt5 -0.04429 -0.03579 0.09643
Pt6 0.00269 -0.00207 -0.00005
Pt7 -0.00244 0.00166 0.00255
Pt8 -0.00090 0.00119 0.00127
```

### The stretched cell

Its vectors, as rows in Å, are:

```
 9.3696  -0.0018  -0.0025
-4.2664   8.3662   0.0054
-2.6000  -4.1438   8.3450
```

It returned this stress in GPa, positive in tension:

```
 1.9344   0.0009   0.0017
 0.0009   1.9234  -0.0059
 0.0017  -0.0059   1.9301
```

So its pressure is -1.9300 GPa from the relaxed cell's 0.0007, at a volume +1.20% from it. The largest force left on an atom is 2.8 meV/Å. Its displaced cells returned these forces in eV/Å, with the shifts in Å:

```
at rest
Ti1 0.00025 -0.00172 -0.00047
Ti2 -0.00083 0.00007 0.00132
Ti3 0.00124 -0.00140 -0.00154
Ti4 0.00040 -0.00054 0.00011
Ti5 -0.00040 0.00054 -0.00011
Ti6 -0.00124 0.00140 0.00154
Ti7 0.00083 -0.00007 -0.00132
Ti8 -0.00025 0.00172 0.00047
Fe1 -0.00008 -0.00071 -0.00063
Fe2 0.00000 0.00000 0.00000
Fe3 0.00000 0.00000 0.00000
Fe4 -0.00012 0.00010 -0.00083
Fe5 0.00012 -0.00010 0.00083
Fe6 0.00025 -0.00139 -0.00018
Fe7 -0.00025 0.00139 0.00018
Fe8 0.00008 0.00071 0.00063
Lu1 -0.00058 -0.00020 -0.00077
Lu2 0.00067 0.00108 0.00037
Lu3 0.00090 0.00092 0.00072
Lu4 -0.00008 -0.00052 0.00068
Lu5 0.00008 0.00052 -0.00068
Lu6 -0.00090 -0.00092 -0.00072
Lu7 -0.00067 -0.00108 -0.00037
Lu8 0.00058 0.00020 0.00077
Ir1 -0.00029 -0.00211 -0.00184
Ir2 -0.00051 -0.00098 0.00020
Ir3 0.00029 0.00211 0.00184
Ir4 0.00051 0.00098 -0.00020
Ir5 -0.00070 -0.00046 0.00032
Ir6 0.00000 0.00000 0.00000
Ir7 0.00000 0.00000 0.00000
Ir8 0.00070 0.00046 -0.00032
Pt1 0.00134 -0.00035 0.00032
Pt2 -0.00134 0.00035 -0.00032
Pt3 0.00014 -0.00034 0.00058
Pt4 0.00042 -0.00039 -0.00020
Pt5 0.00041 0.00142 0.00059
Pt6 -0.00041 -0.00142 -0.00059
Pt7 -0.00014 0.00034 -0.00058
Pt8 -0.00042 0.00039 0.00020

Ti1 moved by 0.01500 0.00000 0.00000
Ti1 -0.13029 0.03559 0.00152
Ti2 -0.00211 0.00128 -0.00002
Ti3 0.00066 -0.00030 -0.00298
Ti4 0.03078 -0.02113 0.00002
Ti5 -0.00191 0.00207 0.00398
Ti6 -0.00028 -0.00428 0.00203
Ti7 -0.00036 0.00140 -0.00271
Ti8 -0.00029 0.00295 0.00194
Fe1 -0.00057 -0.00041 0.00026
Fe2 -0.00180 -0.00848 -0.00707
Fe3 -0.00031 0.00012 0.00021
Fe4 0.00060 0.00186 -0.00167
Fe5 0.01858 0.01143 0.00184
Fe6 0.00094 -0.00125 -0.00011
Fe7 0.00304 -0.00962 0.01109
Fe8 -0.00202 0.00149 -0.00270
Lu1 0.00452 -0.00014 0.00090
Lu2 0.00225 -0.00429 0.01603
Lu3 0.00032 0.00058 0.00088
Lu4 0.01727 0.01105 -0.01225
Lu5 0.00117 0.00003 -0.00344
Lu6 -0.00412 -0.00467 -0.00250
Lu7 -0.00123 -0.00210 0.00031
Lu8 0.00323 0.00295 0.00119
Ir1 0.00400 -0.01213 -0.00532
Ir2 0.01731 -0.00167 -0.01491
Ir3 0.00023 0.00263 0.00065
Ir4 0.00157 0.00158 0.00051
Ir5 -0.00086 0.00169 -0.00091
Ir6 0.01266 0.00094 0.01254
Ir7 0.00029 0.00161 -0.00160
Ir8 -0.00001 0.00116 0.00072
Pt1 0.00133 -0.00043 -0.00045
Pt2 -0.00290 0.00159 -0.00192
Pt3 -0.00046 -0.00083 0.00064
Pt4 -0.00090 -0.00183 -0.00145
Pt5 0.00037 0.00046 0.00091
Pt6 0.00077 -0.00152 0.00073
Pt7 0.02909 -0.00909 0.00298
Pt8 -0.00060 -0.00026 0.00011

Ti1 moved by -0.01500 0.00000 0.00000
Ti1 0.13032 -0.03822 -0.00240
Ti2 0.00050 -0.00114 0.00260
Ti3 0.00186 -0.00258 -0.00011
Ti4 -0.02999 0.02017 0.00010
Ti5 0.00109 -0.00101 -0.00411
Ti6 -0.00224 0.00724 0.00107
Ti7 0.00218 -0.00145 0.00002
Ti8 -0.00025 0.00053 -0.00097
Fe1 0.00043 -0.00106 -0.00152
Fe2 0.00178 0.00859 0.00732
Fe3 0.00026 -0.00010 -0.00017
Fe4 -0.00088 -0.00165 0.00006
Fe5 -0.01905 -0.01210 -0.00022
Fe6 -0.00039 -0.00161 -0.00022
Fe7 -0.00342 0.01242 -0.01093
Fe8 0.00221 0.00019 0.00401
Lu1 -0.00549 -0.00027 -0.00238
Lu2 -0.00107 0.00637 -0.01502
Lu3 0.00151 0.00122 0.00056
Lu4 -0.01696 -0.01160 0.01313
Lu5 -0.00095 0.00098 0.00195
Lu6 0.00227 0.00284 0.00109
Lu7 -0.00018 -0.00015 -0.00102
Lu8 -0.00202 -0.00243 0.00037
Ir1 -0.00423 0.00806 0.00169
Ir2 -0.01904 -0.00046 0.01624
Ir3 0.00036 0.00175 0.00319
Ir4 -0.00060 0.00047 -0.00095
Ir5 -0.00051 -0.00259 0.00152
Ir6 -0.01337 -0.00098 -0.01352
Ir7 -0.00029 -0.00160 0.00162
Ir8 0.00118 -0.00015 -0.00136
Pt1 0.00129 -0.00028 0.00111
Pt2 0.00020 -0.00105 0.00134
Pt3 0.00077 0.00017 0.00058
Pt4 0.00177 0.00110 0.00101
Pt5 0.00049 0.00241 0.00011
Pt6 -0.00169 -0.00142 -0.00192
Pt7 -0.02761 0.00843 -0.00413
Pt8 -0.00022 0.00097 0.00025

Ti1 moved by -0.00681 0.01336 0.00001
Ti1 0.09180 -0.10810 -0.00311
Ti2 0.00056 -0.00086 0.00179
Ti3 0.00126 -0.00110 -0.00060
Ti4 -0.03152 0.01681 -0.00037
Ti5 0.00114 0.00033 -0.00106
Ti6 -0.00639 -0.00038 0.00126
Ti7 0.00127 -0.00205 -0.00115
Ti8 0.00083 0.00011 -0.00078
Fe1 -0.00041 -0.00143 -0.00367
Fe2 -0.00432 0.01660 0.01599
Fe3 0.00120 -0.00033 -0.00022
Fe4 -0.00130 -0.00206 -0.00171
Fe5 -0.00472 -0.00247 0.00144
Fe6 0.00122 -0.00144 0.00080
Fe7 -0.00439 0.01808 -0.01181
Fe8 -0.00427 0.02180 -0.00015
Lu1 -0.00310 -0.00205 -0.00262
Lu2 -0.00467 0.00321 -0.01511
Lu3 0.00126 0.00044 0.00083
Lu4 -0.00168 -0.00404 0.00224
Lu5 -0.00123 0.00110 0.00197
Lu6 0.00026 0.02117 0.01179
Lu7 -0.00043 -0.00026 -0.00121
Lu8 0.00014 0.00201 -0.00023
Ir1 0.00833 0.00635 0.00650
Ir2 -0.01176 -0.00025 0.00730
Ir3 0.00055 0.00213 0.00268
Ir4 0.00295 0.00137 0.00137
Ir5 -0.00127 -0.00046 0.00008
Ir6 -0.01149 0.00033 -0.00846
Ir7 0.00151 0.00078 -0.00071
Ir8 0.00139 0.00021 -0.00109
Pt1 0.00091 0.00058 0.00154
Pt2 -0.00221 0.00109 -0.00179
Pt3 0.00158 0.00006 0.00134
Pt4 0.00121 0.00175 -0.00098
Pt5 -0.00054 0.00215 0.00045
Pt6 -0.00044 0.00043 -0.00189
Pt7 -0.02262 0.00815 -0.00083
Pt8 -0.00060 0.00025 0.00015

Ti1 moved by 0.00681 -0.01336 -0.00001
Ti1 -0.09229 0.10467 0.00234
Ti2 -0.00219 0.00101 0.00082
Ti3 0.00132 -0.00172 -0.00251
Ti4 0.03184 -0.01814 0.00046
Ti5 -0.00184 0.00079 0.00073
Ti6 0.00371 0.00303 0.00181
Ti7 0.00046 0.00181 -0.00144
Ti8 -0.00134 0.00333 0.00166
Fe1 0.00026 -0.00002 0.00234
Fe2 0.00428 -0.01617 -0.01540
Fe3 -0.00119 0.00030 0.00022
Fe4 0.00096 0.00228 0.00009
Fe5 0.00507 0.00228 0.00021
Fe6 -0.00070 -0.00136 -0.00117
Fe7 0.00371 -0.01494 0.01147
Fe8 0.00452 -0.01967 0.00149
Lu1 0.00198 0.00176 0.00112
Lu2 0.00601 -0.00090 0.01604
Lu3 0.00058 0.00137 0.00059
Lu4 0.00153 0.00303 -0.00083
Lu5 0.00144 -0.00008 -0.00341
Lu6 -0.00222 -0.02357 -0.01365
Lu7 -0.00093 -0.00198 0.00046
Lu8 0.00090 -0.00172 0.00172
Ir1 -0.00834 -0.01008 -0.00976
Ir2 0.01046 -0.00176 -0.00665
Ir3 0.00004 0.00213 0.00111
Ir4 -0.00181 0.00073 -0.00171
Ir5 -0.00014 -0.00051 0.00060
Ir6 0.01119 -0.00053 0.00798
Ir7 -0.00144 -0.00083 0.00066
Ir8 -0.00008 0.00087 0.00041
Pt1 0.00173 -0.00123 -0.00086
Pt2 -0.00064 -0.00058 0.00130
Pt3 -0.00126 -0.00074 -0.00014
Pt4 -0.00035 -0.00246 0.00061
Pt5 0.00134 0.00077 0.00077
Pt6 -0.00046 -0.00342 0.00068
Pt7 0.02414 -0.00820 -0.00039
Pt8 -0.00022 0.00048 0.00023

Ti1 moved by -0.00403 -0.00643 0.01294
Ti1 0.02150 0.02952 -0.08219
Ti2 -0.00329 0.00036 0.00314
Ti3 0.00206 -0.00410 0.00023
Ti4 -0.00051 0.00309 -0.00622
Ti5 -0.00003 0.00104 -0.00019
Ti6 0.00052 0.00502 0.00036
Ti7 0.00106 0.00100 -0.00228
Ti8 0.00048 0.00136 -0.00037
Fe1 -0.00029 0.00046 0.00245
Fe2 0.00010 0.01096 0.00665
Fe3 -0.00181 -0.00003 0.00069
Fe4 0.00161 0.00077 0.00244
Fe5 -0.00813 -0.00462 -0.00511
Fe6 0.00064 0.00004 0.00020
Fe7 0.00122 -0.01520 0.00917
Fe8 0.00063 -0.00799 0.00446
Lu1 -0.00113 -0.00002 -0.00129
Lu2 0.01382 -0.00454 0.02148
Lu3 0.00175 0.00028 0.00017
Lu4 -0.01594 -0.00962 0.00751
Lu5 -0.00045 0.00146 -0.00012
Lu6 -0.00029 0.00155 -0.00456
Lu7 -0.00019 -0.00126 -0.00064
Lu8 -0.00116 -0.00125 0.00549
Ir1 -0.00161 -0.00199 -0.00006
Ir2 -0.01209 -0.00164 0.01606
Ir3 -0.00097 -0.00335 0.00216
Ir4 -0.00052 0.00065 -0.00056
Ir5 -0.00041 -0.00183 0.00087
Ir6 0.00900 0.00058 0.00720
Ir7 -0.00161 -0.00226 0.00046
Ir8 -0.00021 0.00082 0.00117
Pt1 0.00070 -0.00130 0.00152
Pt2 0.00144 -0.00163 0.00177
Pt3 0.00091 0.00002 -0.00012
Pt4 -0.00023 -0.00072 0.00201
Pt5 -0.00293 0.00469 0.00445
Pt6 -0.00239 -0.00259 0.00171
Pt7 -0.00173 0.00193 0.00080
Pt8 0.00049 0.00036 -0.00088

Ti1 moved by 0.00403 0.00643 -0.01294
Ti1 -0.02029 -0.03338 0.08108
Ti2 0.00164 -0.00024 -0.00044
Ti3 0.00041 0.00130 -0.00315
Ti4 0.00135 -0.00403 0.00631
Ti5 -0.00074 -0.00001 -0.00008
Ti6 -0.00325 -0.00219 0.00266
Ti7 0.00061 -0.00115 -0.00039
Ti8 -0.00100 0.00207 0.00128
Fe1 0.00019 -0.00176 -0.00362
Fe2 0.00000 -0.01080 -0.00665
Fe3 0.00168 -0.00013 -0.00062
Fe4 -0.00181 -0.00053 -0.00427
Fe5 0.00817 0.00432 0.00667
Fe6 -0.00014 -0.00290 -0.00057
Fe7 -0.00199 0.01857 -0.00943
Fe8 -0.00049 0.00967 -0.00300
Lu1 -0.00011 -0.00039 -0.00029
Lu2 -0.01205 0.00664 -0.02029
Lu3 0.00004 0.00154 0.00128
Lu4 0.01636 0.00886 -0.00625
Lu5 0.00069 -0.00047 -0.00122
Lu6 -0.00153 -0.00327 0.00316
Lu7 -0.00112 -0.00091 -0.00009
Lu8 0.00224 0.00163 -0.00401
Ir1 0.00101 -0.00219 -0.00360
Ir2 0.01019 -0.00038 -0.01471
Ir3 0.00146 0.00755 0.00145
Ir4 0.00156 0.00132 0.00016
Ir5 -0.00095 0.00098 -0.00026
Ir6 -0.00942 -0.00070 -0.00749
Ir7 0.00164 0.00233 -0.00041
Ir8 0.00162 0.00008 -0.00181
Pt1 0.00190 0.00064 -0.00085
Pt2 -0.00405 0.00203 -0.00222
Pt3 -0.00062 -0.00075 0.00131
Pt4 0.00106 -0.00006 -0.00245
Pt5 0.00395 -0.00199 -0.00361
Pt6 0.00152 -0.00018 -0.00286
Pt7 0.00155 -0.00146 -0.00196
Pt8 -0.00128 0.00034 0.00126

Ti2 moved by 0.01500 0.00000 0.00000
Ti1 -0.00107 -0.00086 -0.00329
Ti2 -0.13178 0.02525 -0.00278
Ti3 0.02768 -0.02297 -0.00208
Ti4 -0.00031 0.00029 -0.00086
Ti5 0.00514 -0.00771 0.00127
Ti6 -0.00138 0.00255 0.00424
Ti7 0.00162 0.00051 0.00004
Ti8 -0.00165 0.00152 0.00024
Fe1 0.02297 0.01230 -0.00020
Fe2 0.00019 0.00000 0.00145
Fe3 -0.00138 -0.00676 -0.00640
Fe4 0.00028 -0.00205 -0.00152
Fe5 0.00013 0.00057 0.00145
Fe6 0.00102 -0.00150 -0.00056
Fe7 0.00091 -0.00687 0.00874
Fe8 0.00192 0.00267 0.00052
Lu1 0.00245 -0.00481 0.01671
Lu2 0.00689 0.00228 0.00311
Lu3 0.01630 0.01233 -0.01059
Lu4 -0.00004 -0.00053 0.00087
Lu5 -0.00471 -0.00336 -0.00334
Lu6 0.00055 -0.00221 -0.00606
Lu7 0.00141 0.00018 -0.00052
Lu8 -0.00020 -0.00417 0.00292
Ir1 -0.00136 -0.00312 -0.00327
Ir2 0.01498 0.00017 -0.01573
Ir3 -0.00013 0.00806 -0.00276
Ir4 0.00167 0.00124 -0.00029
Ir5 0.01785 -0.00632 0.00162
Ir6 0.00102 0.00140 -0.00105
Ir7 0.01250 0.00172 0.01517
Ir8 0.00033 0.00064 -0.00021
Pt1 0.00740 0.00045 0.00298
Pt2 -0.00159 0.00091 -0.00176
Pt3 0.00119 -0.00030 0.00100
Pt4 0.00121 -0.00110 -0.00002
Pt5 -0.00038 0.00009 0.00091
Pt6 -0.00109 -0.00159 -0.00027
Pt7 -0.00027 0.00088 -0.00189
Pt8 -0.00027 0.00022 0.00223

Ti2 moved by -0.01500 0.00000 0.00000
Ti1 0.00154 -0.00262 0.00237
Ti2 0.13068 -0.02576 0.00577
Ti3 -0.02520 0.01982 -0.00100
Ti4 0.00113 -0.00128 0.00104
Ti5 -0.00597 0.00852 -0.00146
Ti6 -0.00117 0.00035 -0.00114
Ti7 0.00003 -0.00069 -0.00274
Ti8 0.00089 0.00191 0.00070
Fe1 -0.02230 -0.01323 -0.00089
Fe2 -0.00020 0.00002 -0.00144
Fe3 0.00139 0.00663 0.00609
Fe4 -0.00059 0.00205 -0.00014
Fe5 0.00011 -0.00080 0.00024
Fe6 -0.00055 -0.00125 0.00017
Fe7 -0.00146 0.00962 -0.00817
Fe8 -0.00170 -0.00118 0.00064
Lu1 -0.00343 0.00459 -0.01849
Lu2 -0.00574 -0.00015 -0.00243
Lu3 -0.01493 -0.01088 0.01245
Lu4 -0.00012 -0.00047 0.00049
Lu5 0.00495 0.00434 0.00190
Lu6 -0.00240 0.00040 0.00476
Lu7 -0.00282 -0.00249 -0.00020
Lu8 0.00149 0.00465 -0.00146
Ir1 0.00080 -0.00112 -0.00038
Ir2 -0.01537 -0.00196 0.01531
Ir3 0.00082 -0.00321 0.00602
Ir4 -0.00057 0.00062 -0.00012
Ir5 -0.02102 0.00650 -0.00096
Ir6 -0.00106 -0.00144 0.00105
Ir7 -0.01185 -0.00168 -0.01419
Ir8 0.00105 0.00022 -0.00047
Pt1 -0.00515 -0.00151 -0.00258
Pt2 -0.00109 -0.00025 0.00107
Pt3 -0.00067 -0.00040 0.00021
Pt4 -0.00038 0.00039 -0.00024
Pt5 0.00117 0.00263 0.00033
Pt6 0.00022 -0.00123 -0.00092
Pt7 -0.00005 -0.00022 0.00070
Pt8 -0.00048 0.00056 -0.00188

Ti2 moved by -0.00681 0.01336 0.00001
Ti1 0.00189 -0.00247 0.00128
Ti2 0.08201 -0.09253 -0.00293
Ti3 -0.02394 0.01568 -0.00190
Ti4 0.00184 -0.00151 -0.00153
Ti5 -0.00925 0.00123 -0.00007
Ti6 -0.00078 0.00168 0.00061
Ti7 0.00099 -0.00066 -0.00229
Ti8 0.00157 0.00058 0.00145
Fe1 0.00122 -0.00508 0.00108
Fe2 -0.00048 0.00091 0.00065
Fe3 -0.00322 0.01389 0.01343
Fe4 -0.00190 0.01662 -0.00028
Fe5 0.00013 -0.00206 -0.00213
Fe6 0.00153 0.00022 0.00140
Fe7 -0.00214 0.01419 -0.01052
Fe8 -0.00054 -0.00077 -0.00059
Lu1 -0.00606 0.00000 -0.01843
Lu2 -0.00347 -0.00191 -0.00221
Lu3 -0.00131 -0.00374 0.00216
Lu4 -0.00022 -0.00118 0.00070
Lu5 0.00298 0.02879 0.01688
Lu6 -0.00274 0.00019 0.00433
Lu7 -0.00002 0.00207 -0.00107
Lu8 -0.00027 0.00498 -0.00118
Ir1 -0.00123 -0.00134 0.00083
Ir2 -0.00716 -0.00541 0.00861
Ir3 -0.00990 0.00027 0.00080
Ir4 0.00157 0.00048 0.00038
Ir5 -0.01720 0.00995 0.00032
Ir6 -0.00025 0.00025 -0.00081
Ir7 -0.01136 -0.00050 -0.01009
Ir8 0.00319 0.00131 0.00086
Pt1 0.00741 0.00382 0.00411
Pt2 -0.00175 0.00126 0.00049
Pt3 -0.00055 -0.00127 -0.00007
Pt4 -0.00078 -0.00034 -0.00213
Pt5 0.00143 0.00224 -0.00141
Pt6 -0.00074 -0.00127 -0.00147
Pt7 -0.00038 0.00077 -0.00027
Pt8 -0.00016 0.00068 0.00102

Ti2 moved by 0.00681 -0.01336 -0.00001
Ti1 -0.00145 -0.00090 -0.00220
Ti2 -0.08265 0.09243 0.00531
Ti3 0.02667 -0.01842 -0.00114
Ti4 -0.00109 0.00043 0.00166
Ti5 0.00873 -0.00005 -0.00011
Ti6 -0.00179 0.00112 0.00263
Ti7 0.00064 0.00050 -0.00041
Ti8 -0.00213 0.00297 -0.00050
Fe1 -0.00152 0.00372 -0.00231
Fe2 0.00050 -0.00091 -0.00071
Fe3 0.00337 -0.01425 -0.01401
Fe4 0.00160 -0.01734 -0.00151
Fe5 0.00007 0.00183 0.00382
Fe6 -0.00107 -0.00295 -0.00177
Fe7 0.00178 -0.01177 0.01152
Fe8 0.00074 0.00216 0.00178
Lu1 0.00491 -0.00052 0.01669
Lu2 0.00474 0.00396 0.00289
Lu3 0.00307 0.00556 -0.00073
Lu4 0.00002 0.00018 0.00067
Lu5 -0.00264 -0.02708 -0.01766
Lu6 0.00089 -0.00196 -0.00568
Lu7 -0.00124 -0.00414 0.00034
Lu8 0.00139 -0.00446 0.00266
Ir1 0.00079 -0.00295 -0.00451
Ir2 0.00630 0.00350 -0.00843
Ir3 0.01051 0.00433 0.00272
Ir4 -0.00065 0.00137 -0.00079
Ir5 0.01404 -0.00998 0.00031
Ir6 0.00017 -0.00025 0.00085
Ir7 0.01167 0.00072 0.01054
Ir8 -0.00180 -0.00041 -0.00147
Pt1 -0.00512 -0.00479 -0.00361
Pt2 -0.00089 -0.00059 -0.00115
Pt3 0.00106 0.00052 0.00127
Pt4 0.00163 -0.00043 0.00178
Pt5 -0.00061 0.00054 0.00260
Pt6 -0.00012 -0.00155 0.00031
Pt7 0.00007 -0.00015 -0.00097
Pt8 -0.00061 0.00006 -0.00066

Ti2 moved by -0.00403 -0.00643 0.01294
Ti1 -0.00105 -0.00184 0.00145
Ti2 0.01941 0.02644 -0.07794
Ti3 0.00055 0.00190 -0.00751
Ti4 0.00015 -0.00226 0.00316
Ti5 0.00030 0.00377 -0.00156
Ti6 -0.00174 0.00155 0.00189
Ti7 0.00155 -0.00037 -0.00135
Ti8 -0.00172 0.00193 -0.00142
Fe1 -0.01283 -0.00471 -0.00638
Fe2 -0.00096 -0.00117 -0.00034
Fe3 0.00104 0.00677 0.00338
Fe4 -0.00059 -0.00571 -0.00009
Fe5 -0.00056 0.00119 0.00398
Fe6 0.00039 -0.00109 0.00017
Fe7 0.00122 -0.01187 0.01017
Fe8 0.00018 -0.00008 0.00296
Lu1 0.01227 -0.00453 0.02027
Lu2 -0.00021 0.00122 -0.00044
Lu3 -0.01326 -0.00771 0.00623
Lu4 0.00083 -0.00131 0.00032
Lu5 0.00046 0.00364 -0.00575
Lu6 -0.00181 0.00029 -0.00044
Lu7 -0.00210 -0.00260 0.00518
Lu8 0.00239 -0.00090 0.00025
Ir1 -0.00084 -0.00230 -0.00057
Ir2 -0.01363 -0.00018 0.01497
Ir3 0.00915 0.00046 0.00589
Ir4 0.00092 -0.00041 -0.00038
Ir5 -0.00224 -0.00219 0.00449
Ir6 -0.00017 -0.00167 0.00128
Ir7 0.00925 0.00018 0.00755
Ir8 0.00118 0.00056 -0.00170
Pt1 0.00058 0.00016 0.00032
Pt2 -0.00178 -0.00226 0.00079
Pt3 -0.00083 0.00056 0.00206
Pt4 -0.00366 0.00431 0.00695
Pt5 0.00028 0.00206 0.00214
Pt6 0.00072 -0.00184 -0.00124
Pt7 -0.00039 -0.00010 -0.00034
Pt8 -0.00244 0.00007 0.00157

Ti2 moved by 0.00403 0.00643 -0.01294
Ti1 0.00154 -0.00152 -0.00240
Ti2 -0.02188 -0.02595 0.08057
Ti3 0.00207 -0.00485 0.00455
Ti4 0.00067 0.00124 -0.00312
Ti5 -0.00074 -0.00291 0.00137
Ti6 -0.00073 0.00124 0.00121
Ti7 0.00009 0.00026 -0.00136
Ti8 0.00117 0.00152 0.00238
Fe1 0.01299 0.00348 0.00533
Fe2 0.00113 0.00129 0.00033
Fe3 -0.00106 -0.00688 -0.00338
Fe4 0.00034 0.00567 -0.00174
Fe5 0.00076 -0.00155 -0.00247
Fe6 0.00013 -0.00163 -0.00057
Fe7 -0.00150 0.01421 -0.00930
Fe8 0.00000 0.00147 -0.00159
Lu1 -0.01388 0.00421 -0.02225
Lu2 0.00162 0.00097 0.00124
Lu3 0.01450 0.00930 -0.00467
Lu4 -0.00101 0.00032 0.00104
Lu5 -0.00026 -0.00280 0.00431
Lu6 -0.00005 -0.00210 -0.00101
Lu7 0.00082 0.00041 -0.00585
Lu8 -0.00130 0.00131 0.00128
Ir1 0.00032 -0.00199 -0.00316
Ir2 0.01334 -0.00186 -0.01532
Ir3 -0.00868 0.00427 -0.00260
Ir4 0.00003 0.00234 0.00002
Ir5 0.00059 0.00154 -0.00377
Ir6 0.00011 0.00163 -0.00131
Ir7 -0.00885 -0.00013 -0.00721
Ir8 0.00021 0.00038 0.00107
Pt1 0.00213 -0.00087 0.00039
Pt2 -0.00081 0.00295 -0.00141
Pt3 0.00108 -0.00125 -0.00091
Pt4 0.00429 -0.00497 -0.00683
Pt5 0.00059 0.00081 -0.00096
Pt6 -0.00157 -0.00091 0.00007
Pt7 0.00010 0.00076 -0.00078
Pt8 0.00168 0.00063 -0.00120

Ti3 moved by 0.01500 0.00000 0.00000
Ti1 -0.00031 -0.00208 0.00008
Ti2 0.02564 -0.01475 0.00127
Ti3 -0.12482 0.03274 -0.00547
Ti4 -0.00052 -0.00046 0.00087
Ti5 -0.00258 0.00014 0.00031
Ti6 -0.00321 0.00264 0.00036
Ti7 0.00076 0.00040 -0.00170
Ti8 0.00065 -0.00332 0.00037
Fe1 0.00219 -0.00618 -0.00004
Fe2 -0.00094 0.00078 -0.00175
Fe3 0.01617 0.00368 0.01451
Fe4 0.01825 0.00612 -0.00104
Fe5 -0.00106 -0.00208 0.00048
Fe6 -0.00053 -0.00018 -0.00032
Fe7 0.01498 0.00463 -0.01535
Fe8 -0.00068 0.00063 0.00230
Lu1 -0.00167 -0.00037 -0.00116
Lu2 0.02049 0.01253 -0.01207
Lu3 0.00084 0.00141 0.00123
Lu4 0.00336 -0.00426 0.01456
Lu5 -0.00025 -0.00246 0.00106
Lu6 0.00137 0.00058 0.00041
Lu7 0.00047 -0.00190 -0.00269
Lu8 -0.00134 -0.00187 0.00017
Ir1 -0.00026 -0.00304 -0.00215
Ir2 0.00519 -0.01474 0.01319
Ir3 0.00021 0.00219 0.00254
Ir4 0.00011 0.00266 0.00048
Ir5 0.00046 -0.00083 0.00141
Ir6 -0.00006 0.00124 -0.00081
Ir7 0.00425 -0.00831 -0.00725
Ir8 0.00055 0.00207 -0.00086
Pt1 0.00260 0.00084 0.00103
Pt2 -0.00028 0.00001 0.00035
Pt3 0.01631 -0.01614 -0.00100
Pt4 0.00080 -0.00072 -0.00170
Pt5 0.00090 0.00771 -0.00366
Pt6 0.00043 -0.00152 -0.00183
Pt7 0.00098 0.00090 0.00023
Pt8 0.00052 0.00132 0.00365

Ti3 moved by -0.01500 0.00000 0.00000
Ti1 0.00089 -0.00141 -0.00113
Ti2 -0.02725 0.01509 0.00137
Ti3 0.12718 -0.03481 0.00264
Ti4 0.00122 -0.00059 -0.00066
Ti5 0.00199 0.00086 -0.00050
Ti6 0.00068 0.00016 0.00275
Ti7 0.00097 -0.00061 -0.00096
Ti8 -0.00131 0.00701 0.00052
Fe1 -0.00235 0.00464 -0.00120
Fe2 0.00100 -0.00074 0.00177
Fe3 -0.01660 -0.00370 -0.01522
Fe4 -0.01943 -0.00643 -0.00057
Fe5 0.00127 0.00189 0.00129
Fe6 0.00105 -0.00259 0.00000
Fe7 -0.01583 -0.00197 0.01627
Fe8 0.00086 0.00077 -0.00106
Lu1 0.00055 -0.00004 -0.00037
Lu2 -0.01866 -0.00991 0.01236
Lu3 0.00099 0.00045 0.00020
Lu4 -0.00362 0.00322 -0.01302
Lu5 0.00039 0.00338 -0.00241
Lu6 -0.00315 -0.00233 -0.00186
Lu7 -0.00177 -0.00033 0.00191
Lu8 0.00252 0.00224 0.00137
Ir1 -0.00026 -0.00122 -0.00151
Ir2 -0.00610 0.01305 -0.01310
Ir3 0.00044 0.00222 0.00103
Ir4 0.00096 -0.00081 -0.00091
Ir5 -0.00211 0.00002 -0.00079
Ir6 -0.00009 -0.00129 0.00090
Ir7 -0.00433 0.00852 0.00739
Ir8 0.00084 -0.00116 0.00018
Pt1 0.00003 -0.00158 -0.00040
Pt2 -0.00243 0.00072 -0.00094
Pt3 -0.01461 0.01428 0.00220
Pt4 0.00004 -0.00001 0.00144
Pt5 -0.00010 -0.00510 0.00497
Pt6 -0.00129 -0.00131 0.00066
Pt7 -0.00129 -0.00027 -0.00145
Pt8 -0.00126 -0.00032 -0.00315

Ti3 moved by -0.00681 0.01336 0.00001
Ti1 0.00158 -0.00074 -0.00282
Ti2 -0.03206 0.01418 0.00255
Ti3 0.08825 -0.10534 0.00757
Ti4 0.00031 0.00001 -0.00005
Ti5 0.00081 0.00028 -0.00009
Ti6 0.00072 0.00091 0.00302
Ti7 0.00188 0.00048 -0.00030
Ti8 -0.00590 -0.00030 0.00046
Fe1 0.00217 0.02649 -0.00129
Fe2 -0.00039 0.00008 0.00048
Fe3 -0.01093 -0.00321 -0.01125
Fe4 -0.00403 0.00071 0.00061
Fe5 0.00124 0.00156 0.00127
Fe6 -0.00029 -0.00206 -0.00150
Fe7 -0.00712 -0.00274 0.00733
Fe8 0.00018 0.00016 0.00127
Lu1 0.00001 -0.00051 -0.00072
Lu2 0.00038 -0.00285 0.00115
Lu3 0.00073 -0.00047 0.00015
Lu4 -0.00505 -0.00066 -0.01276
Lu5 -0.00115 0.00466 -0.00271
Lu6 -0.00075 0.00198 -0.00066
Lu7 -0.00155 -0.00042 0.00241
Lu8 0.00206 0.01654 0.01001
Ir1 0.00022 -0.00272 -0.00123
Ir2 -0.00661 0.01534 -0.01925
Ir3 -0.00064 0.00241 -0.00043
Ir4 0.00207 0.00087 0.00151
Ir5 -0.00138 0.00038 -0.00075
Ir6 0.00016 0.00158 -0.00110
Ir7 -0.00843 0.01531 0.01679
Ir8 0.00059 0.00017 -0.00090
Pt1 0.00026 -0.00143 0.00066
Pt2 -0.00147 -0.00028 0.00029
Pt3 -0.01604 0.01824 -0.00080
Pt4 0.00108 0.00030 0.00190
Pt5 -0.00130 0.00526 -0.00054
Pt6 -0.00111 -0.00186 0.00034
Pt7 -0.00049 -0.00014 -0.00110
Pt8 0.00198 -0.00221 0.00047

Ti3 moved by 0.00681 -0.01336 -0.00001
Ti1 -0.00099 -0.00271 0.00185
Ti2 0.03009 -0.01403 0.00014
Ti3 -0.08638 0.10250 -0.01070
Ti4 0.00045 -0.00109 0.00034
Ti5 -0.00153 0.00068 -0.00015
Ti6 -0.00326 0.00186 -0.00001
Ti7 -0.00017 -0.00061 -0.00234
Ti8 0.00526 0.00366 0.00046
Fe1 -0.00225 -0.02708 -0.00002
Fe2 0.00044 -0.00009 -0.00048
Fe3 0.01099 0.00314 0.01109
Fe4 0.00371 -0.00058 -0.00231
Fe5 -0.00099 -0.00178 0.00039
Fe6 0.00073 -0.00071 0.00119
Fe7 0.00651 0.00547 -0.00676
Fe8 -0.00002 0.00125 0.00002
Lu1 -0.00115 0.00011 -0.00080
Lu2 0.00095 0.00508 -0.00040
Lu3 0.00111 0.00239 0.00133
Lu4 0.00489 -0.00020 0.01439
Lu5 0.00140 -0.00379 0.00143
Lu6 -0.00114 -0.00387 -0.00076
Lu7 0.00025 -0.00179 -0.00327
Lu8 -0.00106 -0.01669 -0.00889
Ir1 -0.00071 -0.00155 -0.00246
Ir2 0.00526 -0.01665 0.01871
Ir3 0.00131 0.00198 0.00408
Ir4 -0.00109 0.00106 -0.00188
Ir5 -0.00024 -0.00114 0.00140
Ir6 -0.00022 -0.00157 0.00111
Ir7 0.00817 -0.01466 -0.01589
Ir8 0.00079 0.00072 0.00026
Pt1 0.00234 0.00065 -0.00005
Pt2 -0.00117 0.00097 -0.00102
Pt3 0.01818 -0.01995 0.00203
Pt4 -0.00026 -0.00109 -0.00221
Pt5 0.00204 -0.00280 0.00187
Pt6 0.00027 -0.00093 -0.00151
Pt7 0.00021 0.00080 -0.00012
Pt8 -0.00270 0.00302 -0.00010

Ti3 moved by -0.00403 -0.00643 0.01294
Ti1 -0.00131 -0.00172 0.00177
Ti2 0.00075 0.00000 -0.00570
Ti3 0.01745 0.03904 -0.08803
Ti4 0.00245 -0.00108 -0.00089
Ti5 0.00063 0.00086 -0.00103
Ti6 -0.00233 0.00197 0.00300
Ti7 0.00272 -0.00037 -0.00047
Ti8 0.00224 0.00523 -0.00054
Fe1 -0.00235 -0.00887 -0.00536
Fe2 0.00026 -0.00199 0.00156
Fe3 0.01150 0.00503 0.00866
Fe4 -0.00903 -0.00314 0.00079
Fe5 0.00103 -0.00065 0.00332
Fe6 0.00037 -0.00084 0.00102
Fe7 -0.01569 -0.00225 0.01254
Fe8 -0.00082 0.00128 0.00139
Lu1 0.00054 -0.00029 -0.00089
Lu2 -0.01950 -0.00748 0.00742
Lu3 0.00165 0.00130 0.00047
Lu4 0.01094 -0.00510 0.01969
Lu5 0.00136 0.00005 -0.00131
Lu6 -0.00260 -0.00297 0.00346
Lu7 -0.00190 -0.00086 -0.00022
Lu8 0.00160 0.00176 -0.00256
Ir1 0.00089 -0.00169 -0.00279
Ir2 0.00312 -0.01433 0.01536
Ir3 -0.00002 0.00366 0.00512
Ir4 0.00078 0.00065 -0.00211
Ir5 -0.00203 -0.00017 0.00156
Ir6 -0.00022 -0.00239 0.00138
Ir7 0.00035 0.00536 0.00801
Ir8 0.00089 -0.00159 -0.00001
Pt1 0.00090 0.00011 0.00071
Pt2 -0.00560 0.00293 0.00322
Pt3 -0.00027 -0.00305 0.00565
Pt4 0.00123 0.00081 0.00001
Pt5 0.00100 -0.00984 0.00646
Pt6 -0.00056 -0.00080 0.00114
Pt7 -0.00041 0.00066 -0.00093
Pt8 -0.00004 0.00074 -0.00086

Ti3 moved by 0.00403 0.00643 -0.01294
Ti1 0.00183 -0.00169 -0.00278
Ti2 -0.00243 0.00023 0.00836
Ti3 -0.01432 -0.04225 0.08546
Ti4 -0.00154 0.00005 0.00099
Ti5 -0.00135 0.00014 0.00076
Ti6 -0.00026 0.00085 0.00011
Ti7 -0.00104 0.00025 -0.00219
Ti8 -0.00300 -0.00160 0.00148
Fe1 0.00217 0.00762 0.00412
Fe2 -0.00021 0.00216 -0.00152
Fe3 -0.01177 -0.00512 -0.00883
Fe4 0.00834 0.00315 -0.00251
Fe5 -0.00092 0.00027 -0.00182
Fe6 0.00026 -0.00185 -0.00131
Fe7 0.01486 0.00506 -0.01181
Fe8 0.00102 0.00020 -0.00010
Lu1 -0.00175 -0.00011 -0.00065
Lu2 0.02135 0.00982 -0.00679
Lu3 0.00016 0.00053 0.00097
Lu4 -0.01074 0.00401 -0.01787
Lu5 -0.00114 0.00099 -0.00008
Lu6 0.00072 0.00112 -0.00493
Lu7 0.00060 -0.00134 -0.00048
Lu8 -0.00042 -0.00127 0.00414
Ir1 -0.00135 -0.00258 -0.00089
Ir2 -0.00443 0.01335 -0.01587
Ir3 0.00047 0.00049 -0.00149
Ir4 0.00024 0.00117 0.00168
Ir5 0.00063 -0.00076 -0.00088
Ir6 0.00005 0.00225 -0.00137
Ir7 -0.00061 -0.00512 -0.00780
Ir8 0.00049 0.00250 -0.00063
Pt1 0.00180 -0.00072 -0.00007
Pt2 0.00312 -0.00235 -0.00420
Pt3 0.00082 0.00226 -0.00450
Pt4 -0.00039 -0.00155 -0.00041
Pt5 -0.00027 0.01192 -0.00487
Pt6 -0.00030 -0.00203 -0.00232
Pt7 0.00014 0.00001 -0.00029
Pt8 -0.00081 -0.00006 0.00118

Ti4 moved by 0.01500 0.00000 0.00000
Ti1 0.03066 -0.02206 -0.00205
Ti2 -0.00152 0.00136 0.00151
Ti3 0.00040 -0.00192 0.00023
Ti4 -0.12727 0.02646 -0.00571
Ti5 -0.00227 0.00147 -0.00152
Ti6 -0.00358 0.00164 0.00205
Ti7 0.00636 -0.00747 -0.00258
Ti8 -0.00177 0.00270 0.00085
Fe1 -0.00237 -0.00400 -0.00032
Fe2 0.01663 0.00621 0.01151
Fe3 0.00026 0.00147 -0.00150
Fe4 -0.00166 -0.00083 0.00126
Fe5 -0.00168 -0.00468 -0.00088
Fe6 0.00071 -0.00132 0.00012
Fe7 0.01295 0.00455 -0.01227
Fe8 0.01887 0.01012 0.00162
Lu1 0.02326 0.01430 -0.01599
Lu2 0.00003 0.00157 0.00032
Lu3 0.00413 -0.00248 0.01586
Lu4 0.00317 0.00133 0.00280
Lu5 0.00172 0.00159 -0.00071
Lu6 -0.00160 -0.00551 0.00163
Lu7 -0.00441 -0.00485 -0.00206
Lu8 0.00253 -0.00162 -0.00416
Ir1 -0.00272 -0.00291 0.00165
Ir2 0.00310 -0.01191 0.01064
Ir3 0.00526 0.00292 0.00900
Ir4 0.00018 0.00172 -0.00072
Ir5 -0.00035 -0.00092 0.00005
Ir6 0.00181 -0.00756 -0.00695
Ir7 -0.00111 0.00135 -0.00051
Ir8 0.01397 -0.00941 -0.00155
Pt1 0.00145 -0.00093 0.00085
Pt2 -0.00085 0.00128 0.00075
Pt3 0.00005 0.00111 0.00010
Pt4 0.00134 0.00721 -0.00369
Pt5 0.00101 0.00169 -0.00052
Pt6 0.00347 -0.00272 0.00238
Pt7 -0.00040 0.00055 -0.00051
Pt8 0.00026 0.00052 -0.00099

Ti4 moved by -0.01500 0.00000 0.00000
Ti1 -0.03011 0.01809 0.00109
Ti2 -0.00008 -0.00119 0.00130
Ti3 0.00213 -0.00088 -0.00333
Ti4 0.12864 -0.02794 0.00564
Ti5 0.00139 -0.00038 0.00138
Ti6 0.00099 0.00133 0.00103
Ti7 -0.00476 0.00705 -0.00004
Ti8 0.00123 0.00089 0.00006
Fe1 0.00226 0.00242 -0.00086
Fe2 -0.01623 -0.00619 -0.01091
Fe3 -0.00031 -0.00146 0.00146
Fe4 0.00139 0.00108 -0.00286
Fe5 0.00178 0.00451 0.00262
Fe6 -0.00018 -0.00152 -0.00049
Fe7 -0.01306 -0.00173 0.01204
Fe8 -0.01789 -0.00808 -0.00053
Lu1 -0.02500 -0.01514 0.01502
Lu2 0.00127 0.00061 0.00044
Lu3 -0.00219 0.00438 -0.01460
Lu4 -0.00342 -0.00238 -0.00146
Lu5 -0.00159 -0.00070 -0.00066
Lu6 -0.00015 0.00378 -0.00313
Lu7 0.00305 0.00268 0.00131
Lu8 -0.00142 0.00203 0.00579
Ir1 0.00219 -0.00134 -0.00519
Ir2 -0.00412 0.00953 -0.00973
Ir3 -0.00460 0.00143 -0.00537
Ir4 0.00083 0.00028 0.00023
Ir5 -0.00103 -0.00004 0.00054
Ir6 -0.00183 0.00736 0.00659
Ir7 0.00120 -0.00125 0.00047
Ir8 -0.01411 0.01142 0.00086
Pt1 0.00117 0.00026 -0.00023
Pt2 -0.00183 -0.00065 -0.00136
Pt3 0.00022 -0.00180 0.00112
Pt4 -0.00034 -0.00747 0.00320
Pt5 -0.00015 0.00119 0.00163
Pt6 -0.00452 -0.00044 -0.00377
Pt7 0.00022 0.00003 -0.00068
Pt8 -0.00104 0.00021 0.00136

Ti4 moved by -0.00681 0.01336 0.00001
Ti1 -0.03189 0.01553 0.00216
Ti2 0.00019 -0.00113 -0.00060
Ti3 0.00171 -0.00056 -0.00265
Ti4 0.08301 -0.10294 0.01159
Ti5 0.00123 -0.00013 0.00147
Ti6 -0.00059 0.00104 0.00140
Ti7 -0.00881 0.00021 -0.00105
Ti8 0.00178 0.00176 0.00149
Fe1 0.00083 0.00265 0.00152
Fe2 -0.00823 -0.00430 -0.01001
Fe3 -0.00042 0.00042 0.00007
Fe4 0.00093 0.00053 -0.00119
Fe5 0.00201 0.02105 0.00026
Fe6 0.00079 -0.00218 -0.00077
Fe7 -0.00572 -0.00276 0.00641
Fe8 -0.00173 0.00020 0.00027
Lu1 -0.00246 -0.00667 0.00122
Lu2 0.00051 0.00045 0.00006
Lu3 -0.00434 -0.00012 -0.01489
Lu4 -0.00308 -0.00333 -0.00150
Lu5 0.00140 0.00400 -0.00006
Lu6 -0.00291 0.00518 -0.00308
Lu7 0.00326 0.02227 0.01339
Lu8 -0.00158 0.00161 0.00604
Ir1 0.00113 -0.00295 -0.00145
Ir2 -0.00419 0.01284 -0.01571
Ir3 -0.00325 0.00140 -0.00445
Ir4 0.00117 0.00194 0.00057
Ir5 0.00113 0.00057 0.00183
Ir6 -0.00615 0.01135 0.01137
Ir7 -0.00004 0.00071 -0.00035
Ir8 -0.01464 0.01633 -0.00082
Pt1 0.00067 -0.00057 0.00019
Pt2 -0.00128 0.00018 -0.00306
Pt3 -0.00007 -0.00082 0.00007
Pt4 -0.00226 0.00624 -0.00367
Pt5 0.00133 0.00140 0.00197
Pt6 0.00124 -0.00153 0.00191
Pt7 0.00009 0.00030 -0.00061
Pt8 -0.00081 -0.00016 0.00065

Ti4 moved by 0.00681 -0.01336 -0.00001
Ti1 0.03250 -0.01890 -0.00320
Ti2 -0.00186 0.00124 0.00327
Ti3 0.00080 -0.00220 -0.00049
Ti4 -0.08169 0.10138 -0.01144
Ti5 -0.00207 0.00123 -0.00159
Ti6 -0.00202 0.00191 0.00168
Ti7 0.01070 -0.00028 -0.00157
Ti8 -0.00232 0.00165 -0.00056
Fe1 -0.00094 -0.00416 -0.00284
Fe2 0.00822 0.00435 0.01028
Fe3 0.00037 -0.00044 -0.00011
Fe4 -0.00118 -0.00031 -0.00049
Fe5 -0.00193 -0.02214 0.00150
Fe6 -0.00024 -0.00062 0.00037
Fe7 0.00532 0.00558 -0.00632
Fe8 0.00210 0.00135 0.00100
Lu1 0.00135 0.00621 -0.00278
Lu2 0.00079 0.00170 0.00069
Lu3 0.00613 0.00178 0.01611
Lu4 0.00286 0.00217 0.00278
Lu5 -0.00115 -0.00289 -0.00132
Lu6 0.00103 -0.00684 0.00159
Lu7 -0.00446 -0.02376 -0.01363
Lu8 0.00269 -0.00117 -0.00436
Ir1 -0.00160 -0.00115 -0.00215
Ir2 0.00348 -0.01540 0.01712
Ir3 0.00374 0.00296 0.00821
Ir4 -0.00011 0.00010 -0.00105
Ir5 -0.00253 -0.00148 -0.00116
Ir6 0.00634 -0.01192 -0.01215
Ir7 0.00016 -0.00075 0.00038
Ir8 0.01435 -0.01434 0.00019
Pt1 0.00194 -0.00011 0.00046
Pt2 -0.00145 0.00042 0.00241
Pt3 0.00040 0.00018 0.00111
Pt4 0.00320 -0.00648 0.00302
Pt5 -0.00047 0.00151 -0.00086
Pt6 -0.00221 -0.00151 -0.00324
Pt7 -0.00024 0.00027 -0.00057
Pt8 0.00001 0.00088 -0.00028

Ti4 moved by -0.00403 -0.00643 0.01294
Ti1 0.00092 -0.00063 -0.00745
Ti2 -0.00180 -0.00198 0.00418
Ti3 0.00208 -0.00139 -0.00248
Ti4 0.01807 0.04421 -0.07709
Ti5 -0.00153 0.00122 0.00069
Ti6 -0.00016 0.00178 0.00069
Ti7 0.00414 0.00385 -0.00160
Ti8 0.00301 0.00217 0.00127
Fe1 0.00035 -0.00078 0.00049
Fe2 0.01234 0.00280 0.01009
Fe3 -0.00086 -0.00319 0.00184
Fe4 -0.00043 0.00079 0.00055
Fe5 -0.00074 -0.00693 -0.00211
Fe6 -0.00077 -0.00028 0.00055
Fe7 -0.01353 -0.00281 0.01000
Fe8 -0.00799 -0.00207 0.00185
Lu1 -0.02419 -0.01037 0.00756
Lu2 0.00209 0.00087 0.00023
Lu3 0.01137 -0.00317 0.01928
Lu4 0.00072 -0.00043 0.00006
Lu5 -0.00143 -0.00176 0.00382
Lu6 0.00074 -0.00152 -0.00121
Lu7 0.00073 0.00044 -0.00495
Lu8 -0.00141 0.00110 0.00078
Ir1 -0.00105 -0.00117 -0.00399
Ir2 0.00568 -0.01721 0.01520
Ir3 -0.00990 0.00523 0.00248
Ir4 0.00074 0.00138 -0.00065
Ir5 -0.00129 -0.00001 0.00014
Ir6 0.00065 0.00330 0.00440
Ir7 0.00220 -0.00112 0.00101
Ir8 -0.00070 -0.00135 0.00516
Pt1 0.00211 -0.00018 -0.00053
Pt2 -0.00231 0.00163 0.00282
Pt3 0.00043 -0.00276 0.00024
Pt4 0.00094 -0.01374 0.00642
Pt5 0.00199 0.00310 0.00129
Pt6 -0.00085 -0.00041 -0.00179
Pt7 -0.00056 0.00027 -0.00024
Pt8 0.00022 0.00111 0.00101

Ti4 moved by 0.00403 0.00643 -0.01294
Ti1 -0.00037 -0.00281 0.00655
Ti2 0.00013 0.00205 -0.00140
Ti3 0.00035 -0.00140 -0.00046
Ti4 -0.01759 -0.04496 0.07689
Ti5 0.00078 -0.00022 -0.00093
Ti6 -0.00240 0.00110 0.00242
Ti7 -0.00217 -0.00422 -0.00101
Ti8 -0.00346 0.00128 -0.00032
Fe1 -0.00034 -0.00053 -0.00158
Fe2 -0.01213 -0.00274 -0.00997
Fe3 0.00076 0.00303 -0.00186
Fe4 0.00019 -0.00059 -0.00229
Fe5 0.00093 0.00655 0.00381
Fe6 0.00122 -0.00255 -0.00093
Fe7 0.01336 0.00563 -0.01004
Fe8 0.00841 0.00357 -0.00058
Lu1 0.02239 0.00976 -0.00900
Lu2 -0.00070 0.00131 0.00051
Lu3 -0.00994 0.00505 -0.01827
Lu4 -0.00087 -0.00060 0.00133
Lu5 0.00168 0.00279 -0.00518
Lu6 -0.00261 -0.00032 -0.00021
Lu7 -0.00210 -0.00271 0.00416
Lu8 0.00249 -0.00065 0.00073
Ir1 0.00054 -0.00317 0.00035
Ir2 -0.00633 0.01437 -0.01394
Ir3 0.01023 -0.00096 0.00161
Ir4 0.00029 0.00069 0.00027
Ir5 -0.00008 -0.00085 0.00054
Ir6 -0.00049 -0.00355 -0.00458
Ir7 -0.00206 0.00123 -0.00107
Ir8 0.00168 0.00241 -0.00582
Pt1 0.00049 -0.00050 0.00115
Pt2 -0.00029 -0.00094 -0.00345
Pt3 -0.00013 0.00207 0.00093
Pt4 0.00004 0.01397 -0.00733
Pt5 -0.00118 -0.00031 -0.00011
Pt6 0.00002 -0.00233 0.00067
Pt7 0.00028 0.00043 -0.00098
Pt8 -0.00100 -0.00037 -0.00063

Fe1 moved by 0.01500 0.00000 0.00000
Ti1 -0.00026 -0.00237 -0.00122
Ti2 0.02153 0.01290 -0.00004
Ti3 0.00341 0.00200 -0.00168
Ti4 -0.00189 -0.00069 -0.00038
Ti5 0.01817 0.00784 -0.00027
Ti6 -0.00205 0.00118 0.00013
Ti7 0.00261 0.00010 -0.00060
Ti8 -0.00234 -0.00408 -0.00253
Fe1 -0.13746 -0.00298 -0.02969
Fe2 0.00379 0.00548 -0.01003
Fe3 -0.00176 -0.00046 0.00061
Fe4 0.00157 0.00282 -0.00074
Fe5 0.00108 0.00271 0.00415
Fe6 0.00365 0.00527 0.01012
Fe7 -0.00081 0.00180 0.00041
Fe8 -0.00190 0.00214 -0.00269
Lu1 0.00100 0.00055 0.00074
Lu2 0.00515 -0.00172 -0.00309
Lu3 0.00140 0.00024 0.00034
Lu4 0.00037 -0.00063 -0.00005
Lu5 0.00659 -0.00376 -0.00583
Lu6 -0.00050 -0.00076 -0.00064
Lu7 -0.00177 -0.00302 0.00060
Lu8 0.00173 -0.00083 0.00137
Ir1 -0.00176 -0.00063 -0.00500
Ir2 0.00477 0.00574 0.01694
Ir3 0.03330 -0.01235 0.02152
Ir4 0.00067 0.00158 -0.00171
Ir5 0.00444 -0.00123 0.00137
Ir6 -0.00023 -0.00062 0.00238
Ir7 0.00868 0.00610 -0.01987
Ir8 0.00126 -0.00012 -0.00183
Pt1 0.00169 -0.00074 0.00054
Pt2 -0.00100 -0.00076 -0.00131
Pt3 0.00056 -0.00177 0.00076
Pt4 0.00044 0.00032 -0.00140
Pt5 0.00103 0.00275 0.00041
Pt6 -0.00024 -0.00208 -0.00081
Pt7 -0.00025 0.00006 -0.00023
Pt8 0.02532 -0.01998 0.02924

Fe1 moved by -0.01500 0.00000 0.00000
Ti1 0.00074 -0.00111 0.00028
Ti2 -0.02374 -0.01327 0.00278
Ti3 -0.00113 -0.00527 -0.00147
Ti4 0.00274 -0.00033 0.00045
Ti5 -0.01857 -0.00659 0.00011
Ti6 -0.00051 0.00173 0.00301
Ti7 -0.00102 -0.00032 -0.00214
Ti8 0.00190 0.00796 0.00347
Fe1 0.13778 0.00211 0.02841
Fe2 -0.00390 -0.00542 0.00991
Fe3 0.00174 0.00044 -0.00062
Fe4 -0.00172 -0.00256 -0.00094
Fe5 -0.00086 -0.00297 -0.00255
Fe6 -0.00337 -0.00811 -0.01044
Fe7 0.00033 0.00104 -0.00011
Fe8 0.00204 -0.00069 0.00374
Lu1 -0.00218 -0.00097 -0.00228
Lu2 -0.00354 0.00368 0.00363
Lu3 0.00043 0.00169 0.00109
Lu4 -0.00059 -0.00039 0.00143
Lu5 -0.00675 0.00498 0.00473
Lu6 -0.00128 -0.00108 -0.00084
Lu7 0.00045 0.00092 -0.00139
Lu8 -0.00070 0.00121 0.00021
Ir1 0.00114 -0.00367 0.00130
Ir2 -0.00547 -0.00799 -0.01653
Ir3 -0.03378 0.01786 -0.01894
Ir4 0.00014 0.00039 0.00128
Ir5 -0.00577 0.00026 -0.00072
Ir6 0.00021 0.00058 -0.00232
Ir7 -0.00851 -0.00640 0.02020
Ir8 0.00011 0.00098 0.00119
Pt1 0.00094 -0.00005 0.00005
Pt2 -0.00169 0.00147 0.00069
Pt3 -0.00025 0.00109 0.00043
Pt4 0.00043 -0.00103 0.00104
Pt5 -0.00017 0.00016 0.00083
Pt6 -0.00062 -0.00072 -0.00038
Pt7 -0.00004 0.00062 -0.00096
Pt8 -0.02497 0.01980 -0.02760

Fe1 moved by -0.00681 0.01336 0.00001
Ti1 0.00084 -0.00195 0.00084
Ti2 0.00019 -0.00465 0.00199
Ti3 -0.00458 0.02107 0.00059
Ti4 -0.00145 0.00149 0.00021
Ti5 -0.00044 0.00097 0.00136
Ti6 -0.00094 0.00093 0.00242
Ti7 0.00173 -0.00073 -0.00218
Ti8 0.00138 0.02568 0.00336
Fe1 0.06018 -0.11516 0.03002
Fe2 0.00552 0.00644 -0.01384
Fe3 0.00092 0.00005 0.00026
Fe4 0.00244 0.00397 -0.00131
Fe5 0.00180 -0.00179 0.00252
Fe6 0.00377 0.00352 0.01289
Fe7 -0.00034 -0.00018 0.00050
Fe8 0.00218 0.00109 -0.00168
Lu1 -0.00136 -0.00115 -0.00144
Lu2 -0.00526 0.00499 0.00467
Lu3 0.00007 0.00125 0.00078
Lu4 -0.00033 0.00087 0.00031
Lu5 -0.00443 0.00352 0.00323
Lu6 -0.00191 -0.00218 -0.00084
Lu7 -0.00030 -0.00043 -0.00111
Lu8 -0.00027 0.00143 0.00052
Ir1 -0.00097 -0.00296 -0.00123
Ir2 0.00157 0.00824 0.02233
Ir3 -0.03555 0.01479 -0.02272
Ir4 -0.00039 -0.00094 -0.00118
Ir5 -0.00277 0.00085 -0.00078
Ir6 0.00011 -0.00064 0.00134
Ir7 0.00199 0.00977 -0.02049
Ir8 -0.00056 -0.00002 0.00151
Pt1 0.00163 0.00053 -0.00015
Pt2 0.00029 0.00098 0.00031
Pt3 -0.00159 0.00222 -0.00003
Pt4 -0.00033 -0.00090 0.00139
Pt5 0.00034 0.00172 0.00055
Pt6 0.00065 -0.00032 0.00098
Pt7 -0.00062 0.00012 -0.00080
Pt8 -0.02320 0.01750 -0.02510

Fe1 moved by 0.00681 -0.01336 -0.00001
Ti1 -0.00020 -0.00141 -0.00175
Ti2 -0.00199 0.00443 0.00068
Ti3 0.00712 -0.02427 -0.00363
Ti4 0.00217 -0.00257 -0.00005
Ti5 0.00005 0.00041 -0.00158
Ti6 -0.00152 0.00184 0.00061
Ti7 -0.00005 0.00064 -0.00037
Ti8 -0.00171 -0.02182 -0.00237
Fe1 -0.06026 0.11488 -0.03143
Fe2 -0.00548 -0.00668 0.01366
Fe3 -0.00090 0.00001 -0.00026
Fe4 -0.00267 -0.00364 -0.00032
Fe5 -0.00153 0.00151 -0.00074
Fe6 -0.00322 -0.00645 -0.01316
Fe7 -0.00019 0.00291 -0.00015
Fe8 -0.00213 0.00028 0.00313
Lu1 0.00016 0.00065 -0.00015
Lu2 0.00689 -0.00297 -0.00415
Lu3 0.00174 0.00044 0.00061
Lu4 0.00016 -0.00191 0.00102
Lu5 0.00426 -0.00234 -0.00435
Lu6 0.00012 0.00037 -0.00055
Lu7 -0.00101 -0.00167 0.00041
Lu8 0.00146 -0.00094 0.00100
Ir1 0.00057 -0.00139 -0.00240
Ir2 -0.00300 -0.01030 -0.02244
Ir3 0.03474 -0.01048 0.02539
Ir4 0.00137 0.00276 0.00082
Ir5 0.00133 -0.00175 0.00138
Ir6 -0.00008 0.00043 -0.00130
Ir7 -0.00243 -0.00962 0.02070
Ir8 0.00193 0.00093 -0.00217
Pt1 0.00109 -0.00113 0.00072
Pt2 -0.00292 -0.00027 -0.00103
Pt3 0.00178 -0.00291 0.00129
Pt4 0.00119 0.00012 -0.00180
Pt5 0.00046 0.00107 0.00067
Pt6 -0.00148 -0.00248 -0.00211
Pt7 0.00029 0.00056 -0.00037
Pt8 0.02388 -0.01725 0.02655

Fe1 moved by -0.00403 -0.00643 0.01294
Ti1 0.00098 -0.00374 0.00133
Ti2 -0.01228 -0.00251 -0.00327
Ti3 0.00342 -0.01456 -0.00724
Ti4 0.00262 0.00073 0.00237
Ti5 -0.00820 -0.00287 0.00090
Ti6 0.00042 0.00316 0.00371
Ti7 -0.00053 -0.00098 0.00051
Ti8 -0.00273 -0.00899 0.00225
Fe1 0.01322 0.07371 -0.22603
Fe2 -0.02130 -0.02590 0.04648
Fe3 0.00016 -0.00017 -0.00074
Fe4 -0.00190 -0.00328 -0.00144
Fe5 0.00091 0.00234 0.00284
Fe6 0.00816 0.01526 0.02604
Fe7 0.00013 0.00176 -0.00024
Fe8 -0.00275 -0.00385 0.00704
Lu1 -0.00052 0.00077 -0.00009
Lu2 -0.00171 0.00194 0.00043
Lu3 0.00220 0.00061 0.00052
Lu4 -0.00020 -0.00129 0.00242
Lu5 -0.00407 0.00329 0.00084
Lu6 -0.00094 -0.00021 -0.00006
Lu7 -0.00112 -0.00027 0.00034
Lu8 0.00184 -0.00166 -0.00003
Ir1 0.00357 -0.00519 0.00282
Ir2 0.01148 0.02032 0.03190
Ir3 0.01921 -0.00354 0.01736
Ir4 -0.00028 0.00162 0.00035
Ir5 -0.00114 -0.00087 0.00065
Ir6 -0.00002 0.00136 -0.00148
Ir7 -0.02687 -0.03650 0.07450
Ir8 0.00127 0.00076 -0.00094
Pt1 0.00068 -0.00043 0.00185
Pt2 -0.00141 0.00083 -0.00007
Pt3 0.00082 -0.00138 0.00156
Pt4 0.00143 -0.00051 -0.00130
Pt5 -0.00027 0.00127 0.00147
Pt6 0.00126 -0.00288 -0.00074
Pt7 0.00020 0.00008 -0.00093
Pt8 0.01427 -0.00823 0.01414

Fe1 moved by 0.00403 0.00643 -0.01294
Ti1 -0.00054 0.00043 -0.00220
Ti2 0.01024 0.00228 0.00573
Ti3 -0.00099 0.01150 0.00421
Ti4 -0.00185 -0.00196 -0.00234
Ti5 0.00761 0.00420 -0.00101
Ti6 -0.00295 -0.00023 -0.00055
Ti7 0.00220 0.00091 -0.00296
Ti8 0.00249 0.01255 -0.00131
Fe1 -0.01282 -0.07373 0.22392
Fe2 0.02187 0.02724 -0.04939
Fe3 -0.00019 0.00006 0.00069
Fe4 0.00158 0.00346 -0.00028
Fe5 -0.00060 -0.00253 -0.00116
Fe6 -0.00743 -0.01762 -0.02557
Fe7 -0.00059 0.00097 0.00057
Fe8 0.00295 0.00542 -0.00640
Lu1 -0.00067 -0.00121 -0.00146
Lu2 0.00314 0.00018 0.00028
Lu3 -0.00038 0.00119 0.00090
Lu4 0.00005 0.00019 -0.00105
Lu5 0.00413 -0.00215 -0.00218
Lu6 -0.00085 -0.00160 -0.00134
Lu7 -0.00022 -0.00184 -0.00111
Lu8 -0.00069 0.00212 0.00156
Ir1 -0.00422 0.00090 -0.00637
Ir2 -0.01287 -0.02289 -0.03233
Ir3 -0.01862 0.00785 -0.01405
Ir4 0.00134 0.00032 -0.00072
Ir5 -0.00027 -0.00005 0.00004
Ir6 0.00004 -0.00127 0.00150
Ir7 0.02545 0.03403 -0.06992
Ir8 0.00012 0.00011 0.00028
Pt1 0.00202 -0.00026 -0.00124
Pt2 -0.00123 -0.00013 -0.00056
Pt3 -0.00054 0.00069 -0.00035
Pt4 -0.00058 -0.00016 0.00085
Pt5 0.00107 0.00153 -0.00025
Pt6 -0.00210 0.00007 -0.00048
Pt7 -0.00051 0.00062 -0.00029
Pt8 -0.01456 0.00881 -0.01368

Fe2 moved by 0.01500 0.00000 0.00000
Ti1 -0.00157 -0.00754 -0.00401
Ti2 -0.00061 -0.00040 0.00003
Ti3 0.00028 -0.00239 -0.00206
Ti4 0.01667 -0.00144 0.01860
Ti5 0.01618 -0.00028 0.01915
Ti6 -0.00222 0.00047 0.00106
Ti7 0.00101 -0.00050 -0.00277
Ti8 -0.00201 -0.00395 -0.00271
Fe1 0.00381 0.00735 -0.02017
Fe2 -0.21063 -0.07675 0.03511
Fe3 0.00522 0.00867 -0.00081
Fe4 -0.00090 0.00021 -0.00082
Fe5 -0.00067 -0.00004 0.00083
Fe6 0.00030 -0.00161 -0.00037
Fe7 -0.00020 0.00116 0.00004
Fe8 0.00386 0.00895 -0.01940
Lu1 0.00216 -0.00047 -0.00037
Lu2 0.00243 -0.00360 0.00183
Lu3 0.00087 0.00094 0.00128
Lu4 -0.00040 0.00003 -0.00102
Lu5 -0.00022 0.00105 -0.00226
Lu6 -0.00096 -0.00087 -0.00021
Lu7 0.00095 -0.00548 0.00098
Lu8 0.00332 -0.00003 0.00119
Ir1 0.05552 -0.00326 -0.01611
Ir2 0.02254 0.03814 0.00200
Ir3 0.05311 0.00132 -0.01149
Ir4 0.02386 0.04134 0.00174
Ir5 0.00181 -0.00116 0.00072
Ir6 -0.00029 0.00159 0.00008
Ir7 -0.00029 0.00045 -0.00224
Ir8 0.00314 -0.00024 0.00000
Pt1 0.00223 -0.00118 0.00057
Pt2 -0.00044 -0.00049 -0.00007
Pt3 0.00140 0.00033 0.00011
Pt4 0.00070 -0.00135 0.00135
Pt5 0.00001 0.00176 0.00040
Pt6 -0.00087 -0.00109 -0.00080
Pt7 0.00110 0.00104 -0.00110
Pt8 -0.00018 -0.00066 0.00173

Fe2 moved by -0.00681 0.01336 0.00001
Ti1 -0.00650 0.01321 0.01590
Ti2 -0.00095 0.00118 0.00109
Ti3 0.00233 -0.00058 -0.00301
Ti4 -0.00164 -0.00165 -0.00472
Ti5 -0.00223 -0.00059 -0.00475
Ti6 -0.00010 0.00232 0.00004
Ti7 0.00075 0.00104 -0.00150
Ti8 -0.00707 0.01702 0.01731
Fe1 0.00303 0.00461 -0.01294
Fe2 0.02730 -0.16910 -0.00145
Fe3 0.00507 0.00371 -0.00022
Fe4 0.00036 0.00030 -0.00030
Fe5 0.00059 0.00008 0.00131
Fe6 -0.00031 -0.00200 -0.00104
Fe7 -0.00082 0.00078 -0.00072
Fe8 0.00318 0.00607 -0.01186
Lu1 -0.00184 -0.00013 -0.00159
Lu2 -0.00492 0.00896 -0.00299
Lu3 0.00124 0.00080 0.00076
Lu4 -0.00017 -0.00099 0.00168
Lu5 0.00000 0.00005 0.00030
Lu6 -0.00055 -0.00105 -0.00068
Lu7 -0.00666 0.00726 -0.00389
Lu8 -0.00065 0.00025 -0.00006
Ir1 -0.03032 0.00220 0.00926
Ir2 0.02446 0.04721 -0.00140
Ir3 -0.03062 0.00643 0.01303
Ir4 0.02653 0.05016 -0.00181
Ir5 -0.00183 -0.00032 -0.00024
Ir6 0.00068 -0.00136 0.00032
Ir7 0.00088 0.00102 -0.00114
Ir8 -0.00037 0.00061 -0.00092
Pt1 0.00168 -0.00032 0.00048
Pt2 -0.00100 0.00037 -0.00015
Pt3 -0.00067 -0.00038 0.00080
Pt4 0.00072 0.00078 -0.00280
Pt5 0.00115 0.00155 0.00092
Pt6 0.00037 -0.00128 -0.00028
Pt7 -0.00095 0.00028 -0.00042
Pt8 -0.00014 0.00152 -0.00236

Fe2 moved by -0.00403 -0.00643 0.01294
Ti1 -0.00190 0.00582 0.00382
Ti2 0.00038 0.00093 0.00279
Ti3 -0.00037 -0.00161 0.00036
Ti4 0.00277 -0.00462 0.00347
Ti5 0.00243 -0.00326 0.00391
Ti6 -0.00279 0.00110 0.00339
Ti7 0.00201 0.00102 0.00013
Ti8 -0.00222 0.00930 0.00487
Fe1 -0.01245 -0.02569 0.05302
Fe2 0.11975 0.13289 -0.14536
Fe3 -0.00481 -0.00605 0.00074
Fe4 0.00035 0.00046 -0.00142
Fe5 0.00056 0.00016 0.00018
Fe6 0.00117 -0.00067 0.00476
Fe7 0.00068 0.00203 0.00508
Fe8 -0.01151 -0.02288 0.05110
Lu1 -0.00179 0.00024 -0.00024
Lu2 0.00257 -0.00134 0.00276
Lu3 0.00019 0.00078 0.00002
Lu4 0.00091 -0.00160 0.00018
Lu5 0.00110 -0.00057 -0.00109
Lu6 -0.00159 -0.00101 -0.00138
Lu7 0.00117 -0.00344 0.00200
Lu8 -0.00057 0.00082 0.00138
Ir1 -0.02678 -0.00190 -0.00231
Ir2 -0.02173 -0.04078 -0.00458
Ir3 -0.02609 0.00219 0.00102
Ir4 -0.02006 -0.03789 -0.00477
Ir5 -0.00072 -0.00017 0.00155
Ir6 0.00124 0.00131 0.00196
Ir7 0.00074 -0.00256 0.00648
Ir8 0.00078 0.00075 0.00099
Pt1 0.00125 -0.00081 0.00018
Pt2 -0.00138 -0.00006 -0.00044
Pt3 -0.00044 -0.00047 0.00103
Pt4 -0.00039 -0.00133 0.00238
Pt5 0.00015 0.00100 0.00026
Pt6 -0.00068 -0.00182 -0.00080
Pt7 -0.00076 0.00020 -0.00014
Pt8 -0.00116 -0.00044 0.00274

Fe3 moved by 0.01500 0.00000 0.00000
Ti1 -0.00002 -0.00049 -0.00202
Ti2 -0.00217 -0.00426 0.00014
Ti3 0.01779 -0.00533 0.01538
Ti4 0.00067 -0.00082 -0.00089
Ti5 -0.00010 0.00023 -0.00110
Ti6 0.01497 -0.00257 0.01786
Ti7 -0.00060 -0.00455 -0.00294
Ti8 -0.00055 0.00288 -0.00101
Fe1 -0.00184 -0.00058 -0.00089
Fe2 0.00522 0.00835 0.00021
Fe3 -0.21083 -0.08698 0.03907
Fe4 0.00345 0.00736 -0.01885
Fe5 0.00357 0.00723 -0.01748
Fe6 0.00066 -0.00208 0.00014
Fe7 0.00012 0.00073 0.00048
Fe8 -0.00167 0.00083 0.00033
Lu1 0.00046 -0.00323 0.00058
Lu2 0.00448 -0.00012 0.00148
Lu3 0.00043 0.00143 -0.00138
Lu4 -0.00012 0.00003 0.00097
Lu5 0.00005 0.00104 -0.00036
Lu6 -0.00138 -0.00040 -0.00293
Lu7 0.00315 -0.00234 0.00073
Lu8 0.00171 -0.00307 0.00222
Ir1 0.00041 -0.00410 -0.00191
Ir2 0.02803 0.04351 0.00061
Ir3 0.00098 0.00016 0.00178
Ir4 0.02872 0.04399 0.00017
Ir5 0.00017 -0.00063 -0.00035
Ir6 -0.00381 0.00240 -0.00180
Ir7 -0.00051 0.00265 0.00031
Ir8 0.00157 0.00034 -0.00100
Pt1 0.05264 0.00319 -0.01560
Pt2 0.05319 0.00349 -0.01734
Pt3 0.00097 -0.00319 0.00224
Pt4 0.00017 0.00027 -0.00064
Pt5 0.00044 -0.00053 0.00209
Pt6 -0.00038 -0.00334 0.00094
Pt7 0.00059 -0.00252 0.00101
Pt8 -0.00063 0.00103 -0.00023

Fe3 moved by -0.00681 0.01336 0.00001
Ti1 0.00050 -0.00254 0.00018
Ti2 -0.00620 0.01325 0.01279
Ti3 -0.00286 -0.00109 -0.00350
Ti4 0.00159 0.00073 -0.00170
Ti5 0.00077 0.00173 -0.00192
Ti6 -0.00544 0.00167 -0.00055
Ti7 -0.00447 0.01280 0.00981
Ti8 -0.00005 0.00092 0.00110
Fe1 0.00032 -0.00096 -0.00082
Fe2 0.00535 0.00385 -0.00013
Fe3 0.01826 -0.15249 0.00432
Fe4 0.00444 0.00582 -0.01491
Fe5 0.00467 0.00564 -0.01338
Fe6 -0.00048 -0.00156 -0.00067
Fe7 -0.00099 0.00119 -0.00030
Fe8 0.00047 0.00047 0.00040
Lu1 -0.00515 0.00607 -0.00346
Lu2 -0.00109 0.00230 -0.00102
Lu3 0.00127 0.00085 0.00230
Lu4 0.00019 -0.00138 0.00116
Lu5 0.00034 -0.00033 -0.00020
Lu6 -0.00054 -0.00099 0.00087
Lu7 -0.00247 0.00013 -0.00175
Lu8 -0.00368 0.00610 -0.00182
Ir1 -0.00010 -0.00122 -0.00204
Ir2 0.02560 0.04770 -0.00032
Ir3 0.00050 0.00305 0.00163
Ir4 0.02563 0.04882 -0.00071
Ir5 -0.00218 0.00003 0.00081
Ir6 0.00373 -0.00032 -0.00204
Ir7 0.00162 -0.00038 0.00198
Ir8 -0.00075 0.00092 0.00013
Pt1 -0.02941 -0.00471 0.01044
Pt2 -0.03108 -0.00399 0.00954
Pt3 0.00019 0.00178 -0.00079
Pt4 0.00097 -0.00017 0.00045
Pt5 0.00066 0.00303 -0.00181
Pt6 -0.00018 0.00019 -0.00297
Pt7 -0.00008 0.00248 -0.00195
Pt8 0.00012 0.00060 0.00085

Fe3 moved by -0.00403 -0.00643 0.01294
Ti1 0.00044 -0.00197 0.00059
Ti2 -0.00295 0.00652 0.00357
Ti3 0.00821 -0.00381 0.00218
Ti4 -0.00157 -0.00157 0.00263
Ti5 -0.00239 -0.00045 0.00243
Ti6 0.00546 -0.00119 0.00480
Ti7 -0.00134 0.00631 0.00078
Ti8 -0.00006 0.00133 0.00155
Fe1 0.00114 -0.00006 -0.00063
Fe2 -0.00582 -0.00649 0.00020
Fe3 0.12762 0.13722 -0.15113
Fe4 -0.01690 -0.02577 0.05547
Fe5 -0.01583 -0.02465 0.05408
Fe6 0.00049 -0.00096 0.00357
Fe7 0.00005 0.00190 0.00407
Fe8 0.00125 0.00122 0.00052
Lu1 0.00130 -0.00204 0.00060
Lu2 -0.00128 0.00194 0.00027
Lu3 0.00152 0.00012 0.00074
Lu4 -0.00040 -0.00084 -0.00008
Lu5 -0.00024 0.00016 -0.00144
Lu6 -0.00029 -0.00171 -0.00075
Lu7 -0.00263 -0.00030 -0.00054
Lu8 0.00255 -0.00174 0.00215
Ir1 -0.00046 -0.00180 -0.00191
Ir2 -0.02366 -0.04174 -0.00392
Ir3 0.00009 0.00237 0.00175
Ir4 -0.02342 -0.04103 -0.00454
Ir5 -0.00097 0.00006 0.00100
Ir6 -0.00079 -0.00271 0.00654
Ir7 0.00105 -0.00057 0.00209
Ir8 0.00043 0.00094 0.00036
Pt1 -0.02369 -0.00098 0.00547
Pt2 -0.02611 -0.00034 0.00489
Pt3 0.00005 0.00033 0.00089
Pt4 0.00027 -0.00112 -0.00001
Pt5 0.00024 0.00284 0.00144
Pt6 -0.00062 -0.00007 0.00024
Pt7 -0.00021 0.00101 -0.00024
Pt8 -0.00055 -0.00036 0.00030

Fe4 moved by 0.01500 0.00000 0.00000
Ti1 0.00100 -0.00262 0.00128
Ti2 -0.00034 -0.00152 0.00005
Ti3 0.02035 0.00395 -0.00313
Ti4 -0.00117 -0.00010 -0.00051
Ti5 -0.00224 0.00172 -0.00097
Ti6 -0.00238 0.00210 0.00259
Ti7 0.00080 -0.00001 -0.00204
Ti8 0.01834 0.00576 -0.00106
Fe1 0.00160 0.00301 -0.00031
Fe2 -0.00078 0.00012 0.00035
Fe3 0.00344 0.00693 -0.01448
Fe4 -0.12314 -0.00014 -0.03422
Fe5 -0.00181 0.00141 -0.00050
Fe6 -0.00068 -0.00141 -0.00054
Fe7 0.00233 0.00850 0.01514
Fe8 0.00103 0.00304 0.00296
Lu1 -0.00161 -0.00151 -0.00010
Lu2 0.00176 0.00074 0.00075
Lu3 0.00670 -0.00191 -0.00361
Lu4 -0.00005 0.00014 0.00101
Lu5 0.00225 -0.00053 -0.00135
Lu6 -0.00142 -0.00178 -0.00067
Lu7 0.00015 -0.00100 0.00018
Lu8 0.00389 -0.00212 -0.00224
Ir1 -0.00047 -0.00355 -0.00363
Ir2 -0.00094 0.00004 -0.00202
Ir3 0.00132 0.00232 0.00221
Ir4 0.00739 0.00799 0.01864
Ir5 0.00085 -0.00191 0.00121
Ir6 0.00685 0.00569 -0.02070
Ir7 -0.00095 -0.00147 0.00100
Ir8 0.00072 0.00020 -0.00039
Pt1 0.02702 -0.01486 0.02528
Pt2 -0.00096 0.00139 -0.00192
Pt3 0.00372 0.00006 0.00147
Pt4 0.00078 -0.00158 -0.00057
Pt5 0.02580 -0.01644 0.02746
Pt6 0.00028 -0.00070 -0.00093
Pt7 -0.00005 -0.00064 -0.00630
Pt8 0.00063 0.00068 0.00061

Fe4 moved by -0.01500 0.00000 0.00000
Ti1 -0.00049 -0.00085 -0.00226
Ti2 -0.00120 0.00198 0.00259
Ti3 -0.01731 -0.00656 0.00004
Ti4 0.00189 -0.00091 0.00077
Ti5 0.00123 -0.00093 0.00073
Ti6 -0.00006 0.00078 0.00040
Ti7 0.00078 -0.00009 -0.00055
Ti8 -0.01928 -0.00244 0.00203
Fe1 -0.00169 -0.00441 -0.00098
Fe2 0.00078 -0.00014 -0.00035
Fe3 -0.00360 -0.00691 0.01439
Fe4 0.12341 0.00074 0.03286
Fe5 0.00198 -0.00165 0.00216
Fe6 0.00122 -0.00137 0.00013
Fe7 -0.00312 -0.00568 -0.01474
Fe8 -0.00091 -0.00168 -0.00174
Lu1 0.00047 0.00113 -0.00147
Lu2 -0.00048 0.00140 0.00002
Lu3 -0.00517 0.00390 0.00526
Lu4 -0.00011 -0.00114 0.00036
Lu5 -0.00202 0.00159 -0.00002
Lu6 -0.00046 -0.00012 -0.00072
Lu7 -0.00152 -0.00116 -0.00089
Lu8 -0.00249 0.00234 0.00358
Ir1 -0.00014 -0.00069 0.00001
Ir2 -0.00026 -0.00201 0.00239
Ir3 -0.00082 0.00183 0.00142
Ir4 -0.00606 -0.00631 -0.01925
Ir5 -0.00221 0.00101 -0.00054
Ir6 -0.00672 -0.00598 0.02098
Ir7 0.00090 0.00138 -0.00102
Ir8 0.00069 0.00071 -0.00028
Pt1 -0.02552 0.01527 -0.02575
Pt2 -0.00167 -0.00068 0.00120
Pt3 -0.00341 -0.00083 -0.00028
Pt4 0.00000 0.00084 0.00022
Pt5 -0.02386 0.01836 -0.02535
Pt6 -0.00110 -0.00211 -0.00019
Pt7 -0.00027 0.00128 0.00508
Pt8 -0.00141 0.00013 -0.00021

Fe4 moved by -0.00681 0.01336 0.00001
Ti1 0.00150 -0.00267 -0.00077
Ti2 -0.00283 0.01716 0.00345
Ti3 -0.00164 -0.00018 -0.00058
Ti4 0.00025 -0.00073 0.00083
Ti5 -0.00365 0.01923 0.00170
Ti6 -0.00253 0.00184 0.00043
Ti7 0.00148 -0.00174 -0.00020
Ti8 0.00159 0.00269 0.00130
Fe1 0.00156 0.00267 -0.00101
Fe2 0.00042 0.00019 0.00030
Fe3 0.00492 0.00578 -0.01286
Fe4 0.05564 -0.11548 0.03144
Fe5 0.00232 0.00141 -0.00090
Fe6 0.00075 -0.00256 -0.00055
Fe7 0.00286 0.00741 0.01156
Fe8 0.00217 -0.00073 0.00273
Lu1 -0.00026 0.00030 -0.00104
Lu2 -0.00085 0.00134 0.00052
Lu3 -0.00341 0.00356 0.00424
Lu4 -0.00053 -0.00149 0.00039
Lu5 -0.00155 0.00131 -0.00079
Lu6 -0.00093 0.00039 -0.00160
Lu7 -0.00055 -0.00141 0.00009
Lu8 -0.00421 0.00296 0.00449
Ir1 0.00088 -0.00088 -0.00131
Ir2 -0.00068 -0.00181 -0.00101
Ir3 0.00171 0.00330 0.00149
Ir4 0.00314 0.01074 0.02104
Ir5 -0.00272 0.00346 -0.00013
Ir6 0.00202 0.00910 -0.01899
Ir7 0.00100 -0.00006 0.00126
Ir8 0.00022 0.00039 -0.00047
Pt1 -0.02681 0.01544 -0.02770
Pt2 -0.00224 0.00042 0.00019
Pt3 -0.00216 -0.00078 0.00055
Pt4 0.00079 0.00078 0.00155
Pt5 -0.02469 0.01865 -0.02402
Pt6 -0.00098 -0.00143 -0.00007
Pt7 -0.00096 0.00035 0.00459
Pt8 -0.00103 0.00106 -0.00013

Fe4 moved by 0.00681 -0.01336 -0.00001
Ti1 -0.00096 -0.00073 -0.00011
Ti2 0.00121 -0.01651 -0.00076
Ti3 0.00431 -0.00239 -0.00248
Ti4 0.00056 -0.00034 -0.00063
Ti5 0.00296 -0.01858 -0.00198
Ti6 -0.00005 0.00090 0.00271
Ti7 0.00026 0.00157 -0.00246
Ti8 -0.00227 0.00048 -0.00035
Fe1 -0.00174 -0.00401 -0.00022
Fe2 -0.00044 -0.00014 -0.00029
Fe3 -0.00485 -0.00601 0.01296
Fe4 -0.05553 0.11621 -0.03328
Fe5 -0.00213 -0.00168 0.00262
Fe6 -0.00026 -0.00023 0.00020
Fe7 -0.00332 -0.00484 -0.01125
Fe8 -0.00201 0.00213 -0.00138
Lu1 -0.00090 -0.00069 -0.00046
Lu2 0.00222 0.00087 0.00025
Lu3 0.00490 -0.00156 -0.00260
Lu4 0.00037 0.00050 0.00100
Lu5 0.00170 -0.00039 -0.00061
Lu6 -0.00086 -0.00225 0.00013
Lu7 -0.00078 -0.00082 -0.00086
Lu8 0.00558 -0.00270 -0.00312
Ir1 -0.00143 -0.00331 -0.00245
Ir2 -0.00039 -0.00022 0.00136
Ir3 -0.00102 0.00106 0.00219
Ir4 -0.00245 -0.00881 -0.02179
Ir5 0.00125 -0.00437 0.00077
Ir6 -0.00233 -0.00893 0.01913
Ir7 -0.00096 -0.00009 -0.00127
Ir8 0.00115 0.00052 -0.00016
Pt1 0.02803 -0.01549 0.02719
Pt2 -0.00038 0.00024 -0.00082
Pt3 0.00243 0.00009 0.00060
Pt4 0.00003 -0.00155 -0.00187
Pt5 0.02709 -0.01647 0.02647
Pt6 0.00017 -0.00144 -0.00114
Pt7 0.00067 0.00033 -0.00578
Pt8 0.00016 -0.00035 0.00056

Fe4 moved by -0.00403 -0.00643 0.01294
Ti1 -0.00145 -0.00207 0.00140
Ti2 -0.00061 -0.00687 0.00169
Ti3 -0.00654 -0.00299 0.00103
Ti4 0.00297 -0.00004 0.00239
Ti5 0.00051 -0.01060 -0.00468
Ti6 -0.00041 0.00103 0.00409
Ti7 0.00100 -0.00185 0.00058
Ti8 -0.00967 0.00006 -0.00433
Fe1 -0.00157 -0.00457 -0.00136
Fe2 0.00013 0.00029 -0.00068
Fe3 -0.01939 -0.02733 0.05092
Fe4 0.00465 0.07365 -0.22890
Fe5 -0.00116 -0.00390 0.00587
Fe6 0.00020 -0.00093 0.00061
Fe7 0.01004 0.01913 0.02554
Fe8 0.00150 0.00330 0.00287
Lu1 -0.00070 0.00034 -0.00038
Lu2 0.00218 0.00019 -0.00051
Lu3 -0.00255 0.00336 0.00195
Lu4 -0.00036 -0.00015 0.00138
Lu5 0.00151 0.00039 -0.00060
Lu6 -0.00047 -0.00179 0.00093
Lu7 -0.00064 -0.00104 0.00017
Lu8 -0.00084 0.00121 0.00063
Ir1 0.00041 -0.00138 -0.00180
Ir2 -0.00136 -0.00236 0.00133
Ir3 -0.00152 0.00148 0.00391
Ir4 0.01248 0.02533 0.03261
Ir5 -0.00021 -0.00234 0.00059
Ir6 -0.02294 -0.03841 0.07557
Ir7 0.00033 0.00237 -0.00101
Ir8 0.00090 0.00082 -0.00098
Pt1 0.01830 -0.01065 0.01519
Pt2 0.00011 -0.00117 0.00051
Pt3 0.00035 0.00017 0.00000
Pt4 0.00123 -0.00151 -0.00047
Pt5 0.01513 -0.01021 0.01307
Pt6 -0.00077 -0.00259 -0.00064
Pt7 0.00042 0.00067 -0.00038
Pt8 -0.00121 0.00099 0.00189

Fe4 moved by 0.00403 0.00643 -0.01294
Ti1 0.00195 -0.00135 -0.00218
Ti2 -0.00093 0.00704 0.00092
Ti3 0.00936 0.00059 -0.00407
Ti4 -0.00222 -0.00096 -0.00204
Ti5 -0.00133 0.01160 0.00449
Ti6 -0.00203 0.00163 -0.00111
Ti7 0.00055 0.00183 -0.00325
Ti8 0.00875 0.00302 0.00514
Fe1 0.00144 0.00312 0.00013
Fe2 -0.00023 -0.00041 0.00070
Fe3 0.02009 0.02855 -0.05382
Fe4 -0.00412 -0.07170 0.22549
Fe5 0.00143 0.00366 -0.00434
Fe6 0.00024 -0.00191 -0.00098
Fe7 -0.01012 -0.01581 -0.02417
Fe8 -0.00133 -0.00188 -0.00170
Lu1 -0.00046 -0.00072 -0.00119
Lu2 -0.00084 0.00207 0.00123
Lu3 0.00426 -0.00141 -0.00051
Lu4 0.00022 -0.00083 0.00002
Lu5 -0.00133 0.00058 -0.00075
Lu6 -0.00133 -0.00014 -0.00237
Lu7 -0.00072 -0.00118 -0.00092
Lu8 0.00208 -0.00088 0.00091
Ir1 -0.00096 -0.00286 -0.00186
Ir2 0.00038 0.00035 -0.00095
Ir3 0.00212 0.00283 -0.00032
Ir4 -0.01197 -0.02417 -0.03386
Ir5 -0.00122 0.00143 0.00006
Ir6 0.02148 0.03585 -0.07085
Ir7 -0.00033 -0.00240 0.00103
Ir8 0.00048 0.00010 0.00037
Pt1 -0.01588 0.01006 -0.01465
Pt2 -0.00278 0.00183 -0.00111
Pt3 -0.00007 -0.00089 0.00117
Pt4 -0.00043 0.00077 0.00009
Pt5 -0.01381 0.01297 -0.01181
Pt6 -0.00007 -0.00013 -0.00059
Pt7 -0.00072 0.00003 -0.00081
Pt8 0.00041 -0.00024 -0.00152

Fe6 moved by 0.01500 0.00000 0.00000
Ti1 0.00095 -0.00027 0.00090
Ti2 -0.00006 0.00190 0.00263
Ti3 0.00048 -0.00239 -0.00222
Ti4 0.00079 0.00027 -0.00051
Ti5 0.01277 0.00102 -0.01159
Ti6 0.01401 0.00159 -0.01111
Ti7 0.00202 -0.00171 -0.00012
Ti8 0.00296 -0.00117 0.00183
Fe1 0.00342 0.00497 0.01218
Fe2 0.00005 -0.00061 0.00080
Fe3 0.00040 -0.00063 0.00014
Fe4 -0.00106 0.00019 -0.00114
Fe5 0.00284 0.00476 0.01584
Fe6 -0.14495 -0.05516 -0.00417
Fe7 0.00065 0.00779 0.00041
Fe8 -0.00048 0.00037 0.00070
Lu1 -0.00100 0.00007 -0.00154
Lu2 0.00048 0.00132 -0.00138
Lu3 0.00325 -0.00015 0.00208
Lu4 0.00085 -0.00162 0.00249
Lu5 0.00883 -0.00124 0.00247
Lu6 0.00702 -0.00186 0.00254
Lu7 -0.00123 -0.00095 -0.00116
Lu8 0.00020 0.00025 0.00029
Ir1 -0.00117 -0.00142 -0.00273
Ir2 -0.00132 0.00139 0.00213
Ir3 0.00064 0.00470 0.00548
Ir4 -0.00070 0.00175 -0.00025
Ir5 0.00026 -0.00168 0.00018
Ir6 0.03215 0.04599 0.00069
Ir7 0.02931 0.04338 0.00131
Ir8 0.00226 0.00077 0.00099
Pt1 0.00124 0.00036 0.00011
Pt2 -0.00011 0.00097 0.00205
Pt3 0.00193 0.00034 0.00263
Pt4 0.00092 -0.00045 -0.00049
Pt5 0.00097 0.00140 0.00053
Pt6 0.00893 -0.02623 -0.01051
Pt7 0.00087 -0.00001 -0.00126
Pt8 0.01063 -0.02797 -0.01121

Fe6 moved by -0.01500 0.00000 0.00000
Ti1 -0.00038 -0.00311 -0.00184
Ti2 -0.00162 -0.00182 0.00000
Ti3 0.00206 -0.00045 -0.00087
Ti4 -0.00011 -0.00135 0.00072
Ti5 -0.01324 0.00014 0.01104
Ti6 -0.01680 0.00117 0.01451
Ti7 -0.00035 0.00148 -0.00241
Ti8 -0.00349 0.00464 -0.00101
Fe1 -0.00359 -0.00643 -0.01371
Fe2 -0.00005 0.00060 -0.00078
Fe3 -0.00038 0.00063 -0.00010
Fe4 0.00083 0.00002 -0.00059
Fe5 -0.00260 -0.00492 -0.01400
Fe6 0.14526 0.05232 0.00388
Fe7 -0.00117 -0.00506 -0.00003
Fe8 0.00066 0.00112 0.00059
Lu1 -0.00015 -0.00050 -0.00003
Lu2 0.00088 0.00085 0.00212
Lu3 -0.00148 0.00199 -0.00062
Lu4 -0.00097 0.00056 -0.00114
Lu5 -0.00920 0.00240 -0.00396
Lu6 -0.00831 -0.00009 -0.00385
Lu7 -0.00015 -0.00122 0.00044
Lu8 0.00099 0.00018 0.00125
Ir1 0.00057 -0.00275 -0.00092
Ir2 0.00028 -0.00338 -0.00170
Ir3 -0.00010 -0.00050 -0.00185
Ir4 0.00175 0.00022 -0.00017
Ir5 -0.00163 0.00075 0.00044
Ir6 -0.03177 -0.04456 -0.00065
Ir7 -0.02960 -0.04467 -0.00129
Ir8 -0.00086 0.00018 -0.00160
Pt1 0.00143 -0.00107 0.00051
Pt2 -0.00253 -0.00026 -0.00267
Pt3 -0.00165 -0.00102 -0.00145
Pt4 -0.00013 -0.00036 0.00007
Pt5 -0.00012 0.00146 0.00067
Pt6 -0.01010 0.02417 0.00952
Pt7 -0.00119 0.00072 0.00013
Pt8 -0.01100 0.02792 0.01135

Fe6 moved by -0.00681 0.01336 0.00001
Ti1 0.00014 -0.00232 0.00052
Ti2 -0.00130 0.00075 0.00173
Ti3 0.00266 -0.00109 -0.00049
Ti4 0.00028 -0.00168 0.00125
Ti5 -0.00348 -0.00235 0.00001
Ti6 -0.00532 -0.00137 0.00337
Ti7 -0.00701 0.00975 -0.01273
Ti8 -0.01158 0.01471 -0.01522
Fe1 0.00426 0.00469 0.01617
Fe2 -0.00021 -0.00044 -0.00004
Fe3 -0.00079 -0.00022 -0.00001
Fe4 0.00031 -0.00110 -0.00081
Fe5 0.00525 0.00698 0.01883
Fe6 0.01812 -0.21876 -0.03850
Fe7 0.00505 0.00946 0.00018
Fe8 0.00068 -0.00049 0.00044
Lu1 0.00020 -0.00043 0.00056
Lu2 0.00125 0.00074 0.00215
Lu3 -0.00254 0.00386 -0.00009
Lu4 -0.00194 0.00234 -0.00075
Lu5 -0.00437 0.00014 -0.00254
Lu6 -0.00431 -0.00183 -0.00234
Lu7 -0.00054 -0.00111 -0.00009
Lu8 0.00109 0.00026 0.00060
Ir1 0.00092 -0.00096 -0.00148
Ir2 0.00259 -0.00226 0.00262
Ir3 -0.00149 0.00077 -0.00033
Ir4 0.00331 0.00163 -0.00072
Ir5 -0.00146 0.00026 0.00112
Ir6 0.02720 0.04268 -0.00091
Ir7 0.02317 0.04223 -0.00029
Ir8 -0.00189 0.00042 -0.00177
Pt1 0.00200 -0.00003 0.00042
Pt2 -0.00312 -0.00018 -0.00249
Pt3 -0.00266 -0.00075 -0.00183
Pt4 -0.00031 -0.00026 -0.00030
Pt5 -0.00141 0.00123 0.00068
Pt6 -0.02047 0.04575 0.01558
Pt7 -0.00096 0.00111 0.00076
Pt8 -0.02130 0.04785 0.01673

Fe6 moved by 0.00681 -0.01336 -0.00001
Ti1 0.00042 -0.00112 -0.00141
Ti2 -0.00036 -0.00061 0.00092
Ti3 -0.00021 -0.00171 -0.00269
Ti4 0.00050 0.00053 -0.00098
Ti5 0.00276 0.00354 -0.00059
Ti6 0.00281 0.00403 0.00003
Ti7 0.00874 -0.01018 0.01063
Ti8 0.01099 -0.01094 0.01561
Fe1 -0.00451 -0.00618 -0.01773
Fe2 0.00024 0.00044 0.00010
Fe3 0.00077 0.00020 -0.00001
Fe4 -0.00052 0.00132 -0.00090
Fe5 -0.00495 -0.00731 -0.01694
Fe6 -0.01789 0.21667 0.03818
Fe7 -0.00557 -0.00670 0.00019
Fe8 -0.00052 0.00192 0.00083
Lu1 -0.00133 0.00003 -0.00201
Lu2 0.00008 0.00143 -0.00151
Lu3 0.00437 -0.00202 0.00152
Lu4 0.00174 -0.00337 0.00214
Lu5 0.00424 0.00085 0.00107
Lu6 0.00281 0.00002 0.00101
Lu7 -0.00079 -0.00105 -0.00062
Lu8 0.00006 0.00015 0.00090
Ir1 -0.00150 -0.00333 -0.00215
Ir2 -0.00361 0.00030 -0.00219
Ir3 0.00205 0.00345 0.00402
Ir4 -0.00226 0.00032 0.00034
Ir5 0.00003 -0.00119 -0.00047
Ir6 -0.02608 -0.04192 0.00081
Ir7 -0.02431 -0.04318 0.00041
Ir8 0.00335 0.00043 0.00120
Pt1 0.00066 -0.00063 0.00020
Pt2 0.00048 0.00094 0.00182
Pt3 0.00292 0.00013 0.00294
Pt4 0.00112 -0.00051 -0.00006
Pt5 0.00223 0.00160 0.00048
Pt6 0.01798 -0.04608 -0.01577
Pt7 0.00068 -0.00039 -0.00193
Pt8 0.02235 -0.04985 -0.01740

Fe6 moved by -0.00403 -0.00643 0.01294
Ti1 0.00011 -0.00119 -0.00067
Ti2 -0.00133 0.00024 0.00142
Ti3 0.00083 -0.00255 -0.00133
Ti4 0.00045 -0.00076 0.00051
Ti5 -0.01553 0.00252 0.01232
Ti6 -0.02069 0.00249 0.01484
Ti7 0.01146 -0.01132 0.01252
Ti8 0.01299 -0.00917 0.01604
Fe1 0.00477 0.01052 0.02139
Fe2 -0.00004 -0.00047 0.00407
Fe3 0.00048 0.00014 0.00366
Fe4 -0.00020 0.00009 -0.00024
Fe5 0.00955 0.01218 0.02308
Fe6 0.05860 0.09060 -0.10681
Fe7 -0.00306 -0.00552 -0.00044
Fe8 0.00039 0.00198 0.00050
Lu1 -0.00005 -0.00042 -0.00128
Lu2 0.00126 0.00118 -0.00032
Lu3 0.00012 0.00025 0.00024
Lu4 -0.00031 -0.00114 0.00012
Lu5 -0.00105 0.00171 -0.00051
Lu6 -0.00272 -0.00004 -0.00037
Lu7 -0.00104 -0.00076 -0.00034
Lu8 0.00059 0.00039 0.00103
Ir1 -0.00019 -0.00262 -0.00199
Ir2 0.00090 -0.00084 0.00347
Ir3 0.00033 0.00256 0.00288
Ir4 -0.00101 -0.00128 0.00283
Ir5 -0.00127 0.00001 0.00087
Ir6 -0.02913 -0.04398 -0.00364
Ir7 -0.02699 -0.04721 -0.00497
Ir8 0.00090 -0.00069 -0.00046
Pt1 0.00087 -0.00103 0.00072
Pt2 -0.00161 0.00045 0.00046
Pt3 0.00066 -0.00129 0.00080
Pt4 0.00163 -0.00092 0.00025
Pt5 0.00157 0.00161 0.00089
Pt6 -0.00040 0.00113 -0.00070
Pt7 -0.00079 0.00007 -0.00028
Pt8 -0.00104 0.00306 -0.00053

Fe6 moved by 0.00403 0.00643 -0.01294
Ti1 0.00053 -0.00234 -0.00017
Ti2 -0.00038 -0.00004 0.00118
Ti3 0.00171 -0.00044 -0.00180
Ti4 0.00025 -0.00019 -0.00025
Ti5 0.01510 -0.00149 -0.01272
Ti6 0.01768 0.00038 -0.01174
Ti7 -0.00957 0.01060 -0.01472
Ti8 -0.01372 0.01319 -0.01554
Fe1 -0.00538 -0.01295 -0.02382
Fe2 0.00007 0.00037 -0.00407
Fe3 -0.00044 0.00000 -0.00370
Fe4 -0.00014 0.00003 -0.00136
Fe5 -0.00872 -0.01145 -0.02039
Fe6 -0.05845 -0.09349 0.10682
Fe7 0.00256 0.00833 0.00077
Fe8 -0.00003 -0.00039 0.00061
Lu1 -0.00117 -0.00001 -0.00024
Lu2 0.00013 0.00099 0.00108
Lu3 0.00164 0.00161 0.00117
Lu4 0.00016 0.00013 0.00128
Lu5 0.00120 -0.00067 -0.00082
Lu6 0.00093 -0.00181 -0.00113
Lu7 -0.00026 -0.00140 -0.00037
Lu8 0.00053 0.00001 0.00051
Ir1 -0.00041 -0.00164 -0.00180
Ir2 -0.00191 -0.00113 -0.00300
Ir3 0.00028 0.00171 0.00082
Ir4 0.00205 0.00319 -0.00323
Ir5 -0.00002 -0.00094 -0.00026
Ir6 0.02986 0.04560 0.00417
Ir7 0.02627 0.04562 0.00447
Ir8 0.00057 0.00158 -0.00014
Pt1 0.00177 0.00035 0.00000
Pt2 -0.00106 0.00027 -0.00111
Pt3 -0.00046 0.00060 0.00036
Pt4 -0.00082 0.00013 -0.00065
Pt5 -0.00071 0.00121 0.00033
Pt6 0.00004 -0.00409 -0.00061
Pt7 0.00042 0.00063 -0.00089
Pt8 -0.00012 -0.00205 0.00101

Lu1 moved by 0.01500 0.00000 0.00000
Ti1 0.00521 -0.00201 0.00032
Ti2 0.00204 -0.00459 0.01509
Ti3 0.00014 -0.00131 -0.00049
Ti4 0.02475 0.00981 -0.01453
Ti5 0.00159 -0.00086 -0.00240
Ti6 -0.00319 0.00225 0.00252
Ti7 0.00001 -0.00145 -0.00014
Ti8 0.00235 0.00264 -0.00023
Fe1 0.00153 -0.00076 -0.00004
Fe2 0.00275 0.00000 -0.00052
Fe3 0.00112 -0.00445 0.00040
Fe4 -0.00116 -0.00006 -0.00137
Fe5 0.00339 -0.00404 -0.00184
Fe6 -0.00018 -0.00075 0.00064
Fe7 -0.00065 0.00176 0.00028
Fe8 0.00127 0.00035 0.00230
Lu1 -0.11694 -0.01542 -0.00117
Lu2 0.01434 0.00533 -0.00567
Lu3 0.00165 0.00206 -0.00072
Lu4 0.00327 -0.00412 0.00992
Lu5 -0.00298 -0.00025 0.00252
Lu6 0.00157 0.00027 -0.00061
Lu7 -0.00003 0.00192 -0.00188
Lu8 -0.00180 -0.00526 -0.00160
Ir1 0.02367 -0.01650 -0.00159
Ir2 0.00537 -0.00064 0.00226
Ir3 0.00856 0.01558 0.01074
Ir4 0.00030 -0.00014 -0.00120
Ir5 0.00394 -0.00177 -0.00801
Ir6 0.00048 0.00040 -0.00081
Ir7 -0.00005 0.00009 -0.00002
Ir8 0.00235 0.00079 0.00026
Pt1 0.00301 0.00942 -0.00459
Pt2 -0.00190 0.00172 0.00015
Pt3 0.00068 -0.00086 0.00073
Pt4 0.00178 0.00134 0.00003
Pt5 -0.00034 0.00160 0.00009
Pt6 -0.00068 -0.00236 -0.00787
Pt7 0.01368 0.00968 0.00888
Pt8 -0.00091 0.00062 0.00015

Lu1 moved by -0.01500 0.00000 0.00000
Ti1 -0.00480 -0.00142 -0.00132
Ti2 -0.00384 0.00472 -0.01241
Ti3 0.00236 -0.00149 -0.00255
Ti4 -0.02351 -0.01055 0.01432
Ti5 -0.00236 0.00191 0.00226
Ti6 0.00067 0.00073 0.00062
Ti7 0.00170 0.00129 -0.00254
Ti8 -0.00289 0.00081 0.00117
Fe1 -0.00166 -0.00067 -0.00116
Fe2 -0.00273 0.00000 0.00050
Fe3 -0.00105 0.00434 -0.00038
Fe4 0.00092 0.00027 -0.00027
Fe5 -0.00299 0.00370 0.00340
Fe6 0.00068 -0.00202 -0.00102
Fe7 0.00014 0.00101 0.00008
Fe8 -0.00117 0.00105 -0.00105
Lu1 0.11694 0.01412 -0.00026
Lu2 -0.01340 -0.00334 0.00667
Lu3 0.00015 -0.00023 0.00217
Lu4 -0.00343 0.00317 -0.00871
Lu5 0.00315 0.00128 -0.00387
Lu6 -0.00336 -0.00214 -0.00084
Lu7 -0.00132 -0.00408 0.00113
Lu8 0.00303 0.00557 0.00308
Ir1 -0.02588 0.01325 -0.00213
Ir2 -0.00567 -0.00145 -0.00168
Ir3 -0.00753 -0.01077 -0.00665
Ir4 0.00077 0.00215 0.00082
Ir5 -0.00541 0.00086 0.00889
Ir6 -0.00048 -0.00040 0.00078
Ir7 0.00003 -0.00008 0.00001
Ir8 -0.00095 0.00020 -0.00095
Pt1 -0.00029 -0.01009 0.00525
Pt2 -0.00080 -0.00103 -0.00076
Pt3 -0.00042 0.00018 0.00043
Pt4 -0.00090 -0.00207 -0.00044
Pt5 0.00115 0.00123 0.00107
Pt6 -0.00023 -0.00047 0.00672
Pt7 -0.01468 -0.00966 -0.01064
Pt8 0.00006 0.00015 0.00024

Lu1 moved by -0.00681 0.01336 0.00001
Ti1 -0.00198 -0.00348 -0.00159
Ti2 -0.00637 0.00037 -0.01165
Ti3 0.00160 -0.00184 -0.00232
Ti4 0.00240 -0.00494 0.00053
Ti5 -0.00290 0.00172 0.00165
Ti6 -0.00221 0.01655 0.00976
Ti7 -0.00272 0.00327 -0.00288
Ti8 0.00093 0.00438 0.00159
Fe1 -0.00014 -0.00125 0.00009
Fe2 -0.00147 -0.00006 0.00067
Fe3 -0.00317 0.00648 -0.00066
Fe4 -0.00081 0.00008 -0.00044
Fe5 -0.00323 0.00341 0.00333
Fe6 0.00070 -0.00178 -0.00075
Fe7 -0.00005 0.00129 0.00038
Fe8 -0.00139 0.00159 -0.00203
Lu1 0.04011 -0.10684 -0.00044
Lu2 -0.00098 -0.00159 0.00091
Lu3 0.00180 -0.00229 -0.00304
Lu4 -0.00484 0.00049 -0.00867
Lu5 0.00098 0.00157 0.00092
Lu6 -0.00077 0.00150 -0.00041
Lu7 0.00178 0.00112 0.00124
Lu8 -0.00317 0.02271 0.01232
Ir1 -0.02566 0.01162 -0.00109
Ir2 -0.00161 -0.00161 -0.00042
Ir3 0.00395 0.00691 0.00383
Ir4 0.00124 0.00182 0.00065
Ir5 -0.00297 0.00347 0.00773
Ir6 -0.00019 -0.00032 -0.00014
Ir7 0.00035 0.00000 0.00037
Ir8 0.00203 0.01513 -0.00610
Pt1 0.00943 0.01952 -0.01237
Pt2 -0.00117 -0.00039 -0.00094
Pt3 -0.00072 -0.00026 0.00019
Pt4 -0.00015 -0.00067 -0.00116
Pt5 0.00095 0.00125 0.00083
Pt6 -0.00147 -0.00127 0.00834
Pt7 0.00193 0.00258 0.00124
Pt8 -0.00003 -0.00026 0.00051

Lu1 moved by 0.00681 -0.01336 -0.00001
Ti1 0.00246 0.00000 0.00060
Ti2 0.00467 -0.00011 0.01432
Ti3 0.00088 -0.00099 -0.00073
Ti4 -0.00188 0.00381 -0.00022
Ti5 0.00215 -0.00067 -0.00182
Ti6 -0.00031 -0.01411 -0.00693
Ti7 0.00435 -0.00340 0.00023
Ti8 -0.00148 -0.00096 -0.00063
Fe1 -0.00004 -0.00018 -0.00131
Fe2 0.00146 0.00005 -0.00070
Fe3 0.00343 -0.00683 0.00073
Fe4 0.00060 0.00013 -0.00120
Fe5 0.00364 -0.00375 -0.00178
Fe6 -0.00019 -0.00100 0.00037
Fe7 -0.00047 0.00149 -0.00001
Fe8 0.00153 -0.00017 0.00326
Lu1 -0.03977 0.10591 -0.00154
Lu2 0.00238 0.00377 -0.00021
Lu3 0.00000 0.00412 0.00450
Lu4 0.00462 -0.00154 0.00990
Lu5 -0.00081 -0.00053 -0.00228
Lu6 -0.00099 -0.00334 -0.00104
Lu7 -0.00314 -0.00329 -0.00197
Lu8 0.00427 -0.02167 -0.01042
Ir1 0.02354 -0.01521 -0.00253
Ir2 0.00087 -0.00042 0.00086
Ir3 -0.00332 -0.00270 -0.00013
Ir4 -0.00017 0.00013 -0.00106
Ir5 0.00151 -0.00436 -0.00685
Ir6 0.00018 0.00030 0.00011
Ir7 -0.00034 0.00000 -0.00038
Ir8 -0.00046 -0.01333 0.00497
Pt1 -0.00719 -0.02095 0.01356
Pt2 -0.00149 0.00108 0.00032
Pt3 0.00100 -0.00040 0.00097
Pt4 0.00105 -0.00011 0.00077
Pt5 -0.00015 0.00161 0.00033
Pt6 0.00060 -0.00153 -0.00952
Pt7 -0.00220 -0.00190 -0.00243
Pt8 -0.00081 0.00102 -0.00012

Lu1 moved by -0.00403 -0.00643 0.01294
Ti1 0.00031 -0.00183 -0.00093
Ti2 0.01580 -0.00708 0.02245
Ti3 0.00128 -0.00137 -0.00197
Ti4 -0.02550 -0.00819 0.00861
Ti5 -0.00447 0.00351 0.00027
Ti6 -0.00036 0.00259 -0.00202
Ti7 0.00480 -0.00190 -0.00153
Ti8 -0.00176 -0.00078 0.00475
Fe1 0.00046 -0.00040 -0.00013
Fe2 -0.00028 -0.00060 0.00030
Fe3 0.00231 -0.00302 0.00093
Fe4 0.00134 0.00022 -0.00013
Fe5 -0.00226 0.00244 0.00118
Fe6 -0.00038 -0.00064 -0.00059
Fe7 -0.00059 0.00091 -0.00001
Fe8 0.00068 0.00047 0.00046
Lu1 0.03670 0.05917 -0.12751
Lu2 -0.01139 -0.00173 0.00313
Lu3 -0.00106 -0.00203 0.00695
Lu4 0.00897 -0.00424 0.01099
Lu5 0.00408 0.00345 0.00067
Lu6 -0.00215 -0.00229 0.00245
Lu7 -0.00359 -0.00294 -0.00296
Lu8 0.00156 0.00208 -0.00233
Ir1 0.00006 -0.00078 -0.00292
Ir2 -0.00113 -0.00083 0.00050
Ir3 0.00053 0.00241 0.00190
Ir4 0.00017 0.00139 -0.00032
Ir5 -0.00690 0.00081 0.01930
Ir6 -0.00063 -0.00033 0.00095
Ir7 -0.00057 0.00024 0.00009
Ir8 -0.00216 -0.01213 0.00731
Pt1 -0.00923 -0.03133 0.01758
Pt2 -0.00091 0.00071 -0.00055
Pt3 0.00044 -0.00022 0.00033
Pt4 -0.00010 -0.00168 0.00108
Pt5 0.00118 0.00190 0.00094
Pt6 -0.00455 0.00351 0.03184
Pt7 -0.00047 0.00006 -0.00063
Pt8 -0.00017 0.00047 -0.00041

Lu1 moved by 0.00403 0.00643 -0.01294
Ti1 0.00023 -0.00161 0.00002
Ti2 -0.01703 0.00716 -0.01941
Ti3 0.00123 -0.00142 -0.00113
Ti4 0.02683 0.00730 -0.00846
Ti5 0.00361 -0.00240 -0.00055
Ti6 -0.00213 0.00030 0.00514
Ti7 -0.00321 0.00178 -0.00110
Ti8 0.00124 0.00420 -0.00383
Fe1 -0.00064 -0.00103 -0.00114
Fe2 0.00028 0.00059 -0.00029
Fe3 -0.00223 0.00298 -0.00094
Fe4 -0.00154 -0.00002 -0.00150
Fe5 0.00255 -0.00271 0.00053
Fe6 0.00093 -0.00222 0.00022
Fe7 0.00006 0.00190 0.00037
Fe8 -0.00054 0.00093 0.00081
Lu1 -0.03800 -0.05837 0.12592
Lu2 0.01242 0.00386 -0.00236
Lu3 0.00285 0.00389 -0.00545
Lu4 -0.00937 0.00330 -0.00984
Lu5 -0.00392 -0.00246 -0.00207
Lu6 0.00038 0.00045 -0.00387
Lu7 0.00221 0.00073 0.00221
Lu8 -0.00034 -0.00181 0.00379
Ir1 -0.00062 -0.00359 -0.00076
Ir2 0.00012 -0.00116 -0.00007
Ir3 0.00013 0.00183 0.00180
Ir4 0.00091 0.00052 -0.00012
Ir5 0.00510 -0.00154 -0.01740
Ir6 0.00066 0.00033 -0.00097
Ir7 0.00056 -0.00023 -0.00011
Ir8 0.00375 0.01409 -0.00849
Pt1 0.01140 0.02890 -0.01611
Pt2 -0.00178 0.00000 -0.00007
Pt3 -0.00019 -0.00048 0.00083
Pt4 0.00097 0.00096 -0.00148
Pt5 -0.00038 0.00094 0.00023
Pt6 0.00395 -0.00689 -0.03471
Pt7 0.00020 0.00069 -0.00048
Pt8 -0.00066 0.00029 0.00080

Lu2 moved by 0.01500 0.00000 0.00000
Ti1 0.00199 -0.00686 0.01245
Ti2 0.00552 -0.00133 0.00156
Ti3 0.02061 0.00811 -0.01411
Ti4 -0.00022 -0.00100 0.00128
Ti5 -0.00412 0.00285 0.00154
Ti6 -0.00011 0.00096 0.00021
Ti7 0.00295 0.00169 -0.00149
Ti8 -0.00079 0.00173 0.00085
Fe1 0.00417 -0.00523 -0.00430
Fe2 0.00165 -0.00556 -0.00012
Fe3 0.00379 -0.00006 -0.00109
Fe4 0.00103 -0.00104 0.00070
Fe5 0.00093 0.00044 0.00139
Fe6 0.00006 -0.00085 0.00068
Fe7 -0.00079 0.00126 -0.00051
Fe8 -0.00104 0.00053 -0.00032
Lu1 0.01350 0.00510 -0.00780
Lu2 -0.11476 -0.00152 0.00049
Lu3 0.00455 -0.00333 0.01140
Lu4 0.00023 0.00015 -0.00063
Lu5 0.00223 0.00144 -0.00135
Lu6 -0.00355 -0.00158 0.00221
Lu7 -0.00308 -0.00517 -0.00202
Lu8 0.00122 0.00330 -0.00086
Ir1 0.00365 0.00553 -0.00412
Ir2 0.00667 -0.00060 0.00274
Ir3 -0.00041 0.00334 0.00222
Ir4 0.00045 0.00059 -0.00024
Ir5 0.00952 0.00623 0.00690
Ir6 0.00016 0.00003 0.00045
Ir7 0.00110 0.00031 -0.00044
Ir8 0.00114 -0.00027 -0.00036
Pt1 0.03191 -0.01760 0.00120
Pt2 0.00555 0.00865 0.00535
Pt3 0.00020 -0.00083 0.00175
Pt4 0.00006 -0.00022 -0.00094
Pt5 0.00144 0.00203 0.00077
Pt6 -0.00082 -0.00084 -0.00081
Pt7 0.00333 -0.00011 -0.00944
Pt8 0.00008 -0.00030 -0.00522

Lu2 moved by -0.01500 0.00000 0.00000
Ti1 -0.00133 0.00345 -0.01344
Ti2 -0.00711 0.00145 0.00113
Ti3 -0.01853 -0.01123 0.01144
Ti4 0.00101 -0.00006 -0.00110
Ti5 0.00333 -0.00199 -0.00183
Ti6 -0.00236 0.00183 0.00284
Ti7 -0.00128 -0.00184 -0.00117
Ti8 0.00026 0.00171 0.00009
Fe1 -0.00452 0.00398 0.00319
Fe2 -0.00172 0.00571 0.00009
Fe3 -0.00384 0.00004 0.00112
Fe4 -0.00121 0.00127 -0.00236
Fe5 -0.00074 -0.00066 0.00023
Fe6 0.00046 -0.00195 -0.00105
Fe7 0.00029 0.00153 0.00087
Fe8 0.00118 0.00087 0.00157
Lu1 -0.01424 -0.00528 0.00601
Lu2 0.11491 0.00456 0.00027
Lu3 -0.00277 0.00511 -0.00978
Lu4 -0.00040 -0.00117 0.00200
Lu5 -0.00207 -0.00039 -0.00002
Lu6 0.00173 -0.00028 -0.00367
Lu7 0.00169 0.00303 0.00129
Lu8 -0.00006 -0.00288 0.00239
Ir1 -0.00426 -0.00975 0.00037
Ir2 -0.00859 -0.00119 -0.00258
Ir3 0.00100 0.00095 0.00143
Ir4 0.00056 0.00131 -0.00018
Ir5 -0.01027 -0.00664 -0.00582
Ir6 -0.00013 -0.00004 -0.00044
Ir7 -0.00110 -0.00031 0.00044
Ir8 0.00028 0.00117 -0.00028
Pt1 -0.02742 0.01574 -0.00050
Pt2 -0.00849 -0.00832 -0.00628
Pt3 0.00010 0.00012 -0.00055
Pt4 0.00077 -0.00055 0.00056
Pt5 -0.00066 0.00081 0.00045
Pt6 0.00002 -0.00198 -0.00037
Pt7 -0.00361 0.00078 0.00802
Pt8 -0.00088 0.00106 0.00559

Lu2 moved by -0.00681 0.01336 0.00001
Ti1 -0.00523 0.00020 -0.01379
Ti2 -0.00261 -0.00167 0.00052
Ti3 0.00244 -0.00461 -0.00103
Ti4 0.00111 -0.00072 -0.00073
Ti5 -0.00204 0.02097 0.01044
Ti6 -0.00246 0.00193 0.00232
Ti7 0.00108 0.00284 -0.00059
Ti8 -0.00087 0.00213 0.00004
Fe1 -0.00456 0.00422 0.00266
Fe2 -0.00496 0.00882 -0.00073
Fe3 -0.00281 0.00067 0.00133
Fe4 -0.00092 0.00072 -0.00254
Fe5 -0.00019 -0.00061 0.00052
Fe6 0.00056 -0.00189 -0.00052
Fe7 0.00011 0.00149 0.00088
Fe8 -0.00119 0.00051 0.00118
Lu1 -0.00304 -0.00326 0.00034
Lu2 0.04944 -0.09390 -0.00165
Lu3 -0.00381 0.00275 -0.00951
Lu4 0.00046 -0.00304 -0.00213
Lu5 -0.00006 0.00344 -0.00030
Lu6 -0.00028 0.00003 0.00042
Lu7 -0.00322 0.01609 0.00769
Lu8 0.00297 0.00237 0.00221
Ir1 0.00738 0.01354 -0.01171
Ir2 -0.00327 -0.00094 -0.00113
Ir3 0.00121 0.00025 0.00063
Ir4 0.00042 0.00076 0.00046
Ir5 -0.00030 0.00289 0.00068
Ir6 0.00024 0.00019 -0.00019
Ir7 -0.00062 -0.00047 -0.00045
Ir8 -0.00021 0.00027 -0.00054
Pt1 -0.02515 0.01288 0.00006
Pt2 0.00141 0.00389 0.00110
Pt3 0.00200 0.00509 -0.00093
Pt4 0.00099 -0.00032 0.00005
Pt5 -0.00034 0.00205 0.00045
Pt6 0.00002 -0.00169 -0.00033
Pt7 -0.00221 0.00113 0.00543
Pt8 -0.00147 0.00099 0.00936

Lu2 moved by 0.00681 -0.01336 -0.00001
Ti1 0.00576 -0.00375 0.01282
Ti2 0.00097 0.00183 0.00216
Ti3 0.00025 0.00190 -0.00213
Ti4 -0.00031 -0.00033 0.00094
Ti5 0.00127 -0.01943 -0.01035
Ti6 -0.00004 0.00087 0.00074
Ti7 0.00062 -0.00298 -0.00206
Ti8 0.00039 0.00131 0.00087
Fe1 0.00419 -0.00547 -0.00379
Fe2 0.00466 -0.00840 0.00063
Fe3 0.00284 -0.00069 -0.00133
Fe4 0.00069 -0.00050 0.00089
Fe5 0.00042 0.00040 0.00112
Fe6 -0.00003 -0.00091 0.00017
Fe7 -0.00062 0.00130 -0.00052
Fe8 0.00132 0.00091 0.00007
Lu1 0.00184 0.00287 -0.00186
Lu2 -0.04943 0.09583 0.00272
Lu3 0.00565 -0.00089 0.01112
Lu4 -0.00061 0.00201 0.00347
Lu5 0.00019 -0.00242 -0.00105
Lu6 -0.00152 -0.00189 -0.00188
Lu7 0.00191 -0.01878 -0.00872
Lu8 -0.00180 -0.00196 -0.00068
Ir1 -0.00768 -0.01702 0.00751
Ir2 0.00193 -0.00095 0.00148
Ir3 -0.00064 0.00398 0.00304
Ir4 0.00057 0.00120 -0.00088
Ir5 -0.00106 -0.00376 -0.00002
Ir6 -0.00023 -0.00020 0.00021
Ir7 0.00063 0.00047 0.00046
Ir8 0.00162 0.00061 -0.00010
Pt1 0.02945 -0.01423 0.00056
Pt2 -0.00409 -0.00318 -0.00178
Pt3 -0.00187 -0.00627 0.00239
Pt4 -0.00015 -0.00047 -0.00044
Pt5 0.00113 0.00079 0.00073
Pt6 -0.00083 -0.00114 -0.00084
Pt7 0.00193 -0.00047 -0.00676
Pt8 0.00067 -0.00023 -0.00890

Lu2 moved by -0.00403 -0.00643 0.01294
Ti1 0.01527 -0.00838 0.02038
Ti2 -0.00067 0.00035 0.00088
Ti3 -0.01958 -0.00924 0.00599
Ti4 0.00030 -0.00055 -0.00038
Ti5 0.00078 0.00191 -0.00484
Ti6 -0.00316 0.00307 0.00219
Ti7 -0.00045 -0.00307 0.00351
Ti8 0.00088 0.00099 0.00011
Fe1 -0.00302 0.00202 0.00019
Fe2 0.00266 -0.00407 0.00180
Fe3 0.00043 -0.00116 -0.00036
Fe4 0.00005 0.00068 -0.00139
Fe5 0.00033 0.00056 0.00173
Fe6 -0.00132 -0.00039 -0.00111
Fe7 -0.00085 0.00131 -0.00006
Fe8 0.00207 0.00060 0.00164
Lu1 -0.01133 -0.00340 0.00206
Lu2 0.03295 0.04553 -0.10995
Lu3 0.01029 -0.00387 0.01191
Lu4 -0.00170 -0.00263 0.00539
Lu5 -0.00112 -0.00120 0.00271
Lu6 0.00260 0.00162 0.00042
Lu7 0.00027 -0.00020 -0.00204
Lu8 -0.00215 -0.00144 -0.00168
Ir1 -0.01049 -0.02249 0.01008
Ir2 -0.00126 -0.00120 0.00107
Ir3 0.00027 0.00300 0.00199
Ir4 0.00025 0.00180 -0.00121
Ir5 -0.00169 -0.00219 0.00219
Ir6 -0.00043 -0.00017 0.00102
Ir7 0.00053 0.00064 0.00107
Ir8 0.00082 0.00062 -0.00092
Pt1 0.00001 0.00157 -0.00093
Pt2 -0.00065 0.00077 -0.00091
Pt3 -0.00134 -0.00544 0.00295
Pt4 0.00114 0.00024 0.00025
Pt5 0.00020 0.00074 0.00109
Pt6 -0.00051 -0.00115 -0.00079
Pt7 -0.00676 -0.00016 0.01599
Pt8 -0.00360 0.00440 0.02795

Lu2 moved by 0.00403 0.00643 -0.01294
Ti1 -0.01521 0.00502 -0.02172
Ti2 -0.00101 -0.00019 0.00173
Ti3 0.02162 0.00630 -0.00899
Ti4 0.00048 -0.00053 0.00063
Ti5 -0.00155 -0.00099 0.00456
Ti6 0.00075 -0.00031 0.00093
Ti7 0.00210 0.00296 -0.00613
Ti8 -0.00138 0.00243 0.00080
Fe1 0.00280 -0.00338 -0.00147
Fe2 -0.00275 0.00413 -0.00178
Fe3 -0.00047 0.00116 0.00037
Fe4 -0.00026 -0.00044 -0.00029
Fe5 -0.00008 -0.00077 -0.00006
Fe6 0.00179 -0.00234 0.00074
Fe7 0.00036 0.00145 0.00044
Fe8 -0.00194 0.00084 -0.00044
Lu1 0.01048 0.00305 -0.00362
Lu2 -0.03156 -0.04468 0.11098
Lu3 -0.00825 0.00563 -0.01025
Lu4 0.00155 0.00160 -0.00410
Lu5 0.00128 0.00223 -0.00410
Lu6 -0.00437 -0.00342 -0.00181
Lu7 -0.00167 -0.00186 0.00135
Lu8 0.00336 0.00187 0.00323
Ir1 0.01035 0.01972 -0.01449
Ir2 0.00025 -0.00076 -0.00069
Ir3 0.00031 0.00124 0.00169
Ir4 0.00071 0.00020 0.00086
Ir5 0.00031 0.00125 -0.00156
Ir6 0.00042 0.00016 -0.00102
Ir7 -0.00056 -0.00064 -0.00105
Ir8 0.00061 0.00029 0.00027
Pt1 0.00258 -0.00214 0.00160
Pt2 -0.00207 -0.00010 0.00026
Pt3 0.00152 0.00416 -0.00151
Pt4 -0.00030 -0.00102 -0.00063
Pt5 0.00060 0.00206 0.00009
Pt6 -0.00031 -0.00167 -0.00038
Pt7 0.00688 0.00062 -0.01834
Pt8 0.00261 -0.00313 -0.02606

Lu3 moved by 0.01500 0.00000 0.00000
Ti1 -0.00033 -0.00163 0.00039
Ti2 0.01495 0.00567 -0.00729
Ti3 0.00118 -0.00165 -0.00081
Ti4 0.00350 -0.00481 0.01133
Ti5 -0.00111 -0.00204 0.00030
Ti6 0.00102 0.00278 0.00101
Ti7 0.00232 -0.00137 -0.00251
Ti8 -0.00347 0.00158 0.00011
Fe1 0.00041 -0.00140 0.00066
Fe2 -0.00004 0.00036 -0.00065
Fe3 -0.00049 0.00017 0.00065
Fe4 0.00595 -0.00159 -0.00381
Fe5 -0.00037 -0.00039 0.00105
Fe6 0.00261 -0.00405 -0.00165
Fe7 0.00763 0.00127 0.00045
Fe8 0.00048 -0.00023 0.00025
Lu1 0.00016 0.00119 -0.00211
Lu2 0.00433 -0.00233 0.01047
Lu3 -0.10865 -0.00670 0.00235
Lu4 0.01861 0.00582 -0.00885
Lu5 0.00086 0.00343 -0.00212
Lu6 -0.00323 -0.00394 -0.00197
Lu7 -0.00331 -0.00174 0.00254
Lu8 0.00305 0.00156 0.00075
Ir1 -0.00098 -0.00172 -0.00184
Ir2 -0.00029 -0.00006 0.00041
Ir3 0.00139 0.00276 0.00228
Ir4 0.00063 0.00053 -0.00004
Ir5 0.00164 0.00084 -0.00027
Ir6 0.00050 -0.00102 0.00092
Ir7 0.00006 0.00043 -0.00060
Ir8 0.00402 -0.00016 -0.00583
Pt1 0.00212 -0.00131 -0.01072
Pt2 -0.00214 0.00053 -0.00062
Pt3 0.00564 0.00341 0.00244
Pt4 0.01672 0.01918 0.01496
Pt5 -0.00042 0.00125 0.00141
Pt6 0.00155 0.00389 -0.00291
Pt7 0.00000 -0.00062 -0.00021
Pt8 0.02350 -0.01792 0.00008

Lu3 moved by -0.01500 0.00000 0.00000
Ti1 0.00086 -0.00179 -0.00130
Ti2 -0.01628 -0.00534 0.00968
Ti3 0.00133 -0.00114 -0.00225
Ti4 -0.00282 0.00372 -0.01108
Ti5 0.00034 0.00312 -0.00057
Ti6 -0.00350 0.00004 0.00209
Ti7 -0.00063 0.00121 -0.00011
Ti8 0.00291 0.00208 0.00091
Fe1 -0.00056 -0.00001 -0.00195
Fe2 0.00005 -0.00036 0.00065
Fe3 0.00046 -0.00016 -0.00065
Fe4 -0.00592 0.00168 0.00201
Fe5 0.00060 0.00018 0.00064
Fe6 -0.00213 0.00129 0.00129
Fe7 -0.00771 0.00145 -0.00001
Fe8 -0.00031 0.00164 0.00103
Lu1 -0.00134 -0.00161 0.00058
Lu2 -0.00299 0.00456 -0.00987
Lu3 0.11110 0.00701 -0.00148
Lu4 -0.01930 -0.00706 0.01054
Lu5 -0.00070 -0.00238 0.00076
Lu6 0.00147 0.00208 0.00052
Lu7 0.00197 -0.00043 -0.00325
Lu8 -0.00188 -0.00119 0.00077
Ir1 0.00036 -0.00253 -0.00186
Ir2 -0.00074 -0.00191 -0.00003
Ir3 -0.00078 0.00147 0.00140
Ir4 0.00041 0.00145 -0.00037
Ir5 -0.00301 -0.00171 0.00089
Ir6 -0.00031 0.00080 -0.00087
Ir7 -0.00005 -0.00046 0.00060
Ir8 -0.00269 0.00111 0.00538
Pt1 0.00048 0.00064 0.01132
Pt2 -0.00054 0.00017 -0.00002
Pt3 -0.00575 -0.00447 -0.00157
Pt4 -0.01537 -0.01917 -0.01472
Pt5 0.00124 0.00156 -0.00022
Pt6 -0.00234 -0.00673 0.00177
Pt7 -0.00031 0.00130 -0.00097
Pt8 -0.02564 0.01989 0.00035

Lu3 moved by -0.00681 0.01336 0.00001
Ti1 0.00023 -0.00236 -0.00187
Ti2 0.00233 -0.00185 -0.00005
Ti3 0.00172 -0.00250 -0.00194
Ti4 -0.00411 -0.00105 -0.01139
Ti5 -0.00423 0.00563 -0.00030
Ti6 -0.00098 0.00435 0.00186
Ti7 -0.00100 0.00101 0.00035
Ti8 -0.00216 0.02227 0.01219
Fe1 -0.00095 -0.00030 -0.00170
Fe2 0.00005 -0.00027 0.00014
Fe3 0.00065 0.00009 -0.00090
Fe4 -0.00528 0.00203 0.00269
Fe5 -0.00040 0.00096 0.00015
Fe6 -0.00177 0.00225 0.00070
Fe7 -0.00445 0.00011 0.00011
Fe8 0.00004 -0.00007 0.00097
Lu1 0.00010 -0.00353 -0.00421
Lu2 -0.00477 0.00254 -0.01045
Lu3 0.04549 -0.10478 -0.00084
Lu4 -0.00303 -0.00515 0.00271
Lu5 0.00265 0.00274 0.00102
Lu6 -0.00250 0.01374 0.00609
Lu7 -0.00005 -0.00012 0.00107
Lu8 0.00055 0.00254 0.00117
Ir1 0.00051 -0.00262 -0.00069
Ir2 -0.00045 -0.00128 0.00017
Ir3 0.00159 0.00372 0.00165
Ir4 -0.00005 0.00221 0.00006
Ir5 -0.00023 0.01132 -0.00536
Ir6 -0.00213 0.00373 -0.00162
Ir7 -0.00033 -0.00033 0.00018
Ir8 -0.00236 0.00447 0.00709
Pt1 0.00045 -0.00051 0.00735
Pt2 -0.00052 0.00034 -0.00021
Pt3 -0.00012 -0.00039 -0.00064
Pt4 0.00878 0.00645 0.00473
Pt5 0.00179 0.00154 0.00033
Pt6 0.00563 0.01232 -0.00943
Pt7 -0.00077 0.00073 -0.00082
Pt8 -0.02994 0.02002 -0.00036

Lu3 moved by 0.00681 -0.01336 -0.00001
Ti1 0.00027 -0.00107 0.00098
Ti2 -0.00414 0.00191 0.00274
Ti3 0.00079 -0.00031 -0.00115
Ti4 0.00487 0.00009 0.01165
Ti5 0.00339 -0.00451 0.00003
Ti6 -0.00151 -0.00157 0.00122
Ti7 0.00267 -0.00114 -0.00296
Ti8 0.00161 -0.01929 -0.01160
Fe1 0.00078 -0.00108 0.00042
Fe2 -0.00005 0.00028 -0.00013
Fe3 -0.00068 -0.00009 0.00089
Fe4 0.00529 -0.00194 -0.00450
Fe5 0.00064 -0.00119 0.00156
Fe6 0.00228 -0.00508 -0.00108
Fe7 0.00408 0.00267 0.00028
Fe8 0.00012 0.00149 0.00029
Lu1 -0.00125 0.00311 0.00270
Lu2 0.00606 -0.00040 0.01102
Lu3 -0.04211 0.10593 0.00215
Lu4 0.00295 0.00410 -0.00137
Lu5 -0.00248 -0.00171 -0.00239
Lu6 0.00071 -0.01511 -0.00728
Lu7 -0.00129 -0.00204 -0.00180
Lu8 0.00064 -0.00214 0.00036
Ir1 -0.00109 -0.00161 -0.00302
Ir2 -0.00059 -0.00065 0.00022
Ir3 -0.00101 0.00046 0.00197
Ir4 0.00107 -0.00025 -0.00047
Ir5 -0.00103 -0.01145 0.00561
Ir6 0.00260 -0.00433 0.00180
Ir7 0.00026 0.00027 -0.00015
Ir8 0.00369 -0.00350 -0.00749
Pt1 0.00217 -0.00012 -0.00668
Pt2 -0.00216 0.00038 -0.00043
Pt3 0.00038 -0.00031 0.00177
Pt4 -0.00794 -0.00730 -0.00508
Pt5 -0.00095 0.00132 0.00086
Pt6 -0.00675 -0.01570 0.00866
Pt7 0.00046 -0.00003 -0.00036
Pt8 0.02723 -0.01810 0.00070

Lu3 moved by -0.00403 -0.00643 0.01294
Ti1 0.00068 -0.00126 -0.00062
Ti2 -0.01969 -0.00529 0.00663
Ti3 0.00150 -0.00110 -0.00198
Ti4 0.01434 -0.00654 0.01911
Ti5 0.00380 -0.00186 -0.00069
Ti6 -0.00148 -0.00017 0.00641
Ti7 -0.00371 0.00253 -0.00150
Ti8 0.00065 0.00345 -0.00363
Fe1 -0.00023 -0.00066 -0.00108
Fe2 0.00045 0.00023 -0.00015
Fe3 -0.00192 0.00048 -0.00018
Fe4 -0.00423 0.00128 -0.00042
Fe5 0.00063 -0.00131 0.00234
Fe6 0.00128 -0.00208 -0.00010
Fe7 0.00079 0.00185 0.00124
Fe8 0.00000 0.00145 0.00127
Lu1 -0.00251 -0.00354 0.00523
Lu2 0.01049 -0.00324 0.01175
Lu3 0.03487 0.05464 -0.11651
Lu4 -0.01684 -0.00370 0.00602
Lu5 -0.00282 -0.00117 -0.00330
Lu6 -0.00005 -0.00050 -0.00337
Lu7 0.00284 0.00116 0.00062
Lu8 -0.00048 -0.00123 0.00396
Ir1 -0.00043 -0.00305 -0.00252
Ir2 -0.00046 -0.00094 0.00082
Ir3 -0.00027 0.00113 0.00337
Ir4 0.00074 0.00006 0.00004
Ir5 -0.00238 -0.01034 0.00794
Ir6 0.00206 -0.00224 0.00152
Ir7 -0.00042 -0.00079 0.00018
Ir8 -0.00216 0.00207 0.01407
Pt1 -0.00497 0.00183 0.03501
Pt2 -0.00139 0.00010 -0.00067
Pt3 -0.00027 -0.00080 0.00224
Pt4 0.00072 -0.00010 -0.00113
Pt5 -0.00044 0.00106 0.00024
Pt6 -0.00924 -0.02201 0.01010
Pt7 -0.00013 0.00054 -0.00126
Pt8 0.00069 0.00004 -0.00096

Lu3 moved by 0.00403 0.00643 -0.01294
Ti1 -0.00019 -0.00218 -0.00033
Ti2 0.01852 0.00560 -0.00405
Ti3 0.00098 -0.00171 -0.00109
Ti4 -0.01320 0.00540 -0.01853
Ti5 -0.00468 0.00293 0.00050
Ti6 -0.00098 0.00292 -0.00335
Ti7 0.00530 -0.00262 -0.00119
Ti8 -0.00118 0.00014 0.00466
Fe1 0.00006 -0.00079 -0.00016
Fe2 -0.00047 -0.00023 0.00014
Fe3 0.00198 -0.00046 0.00017
Fe4 0.00411 -0.00113 -0.00123
Fe5 -0.00039 0.00109 -0.00063
Fe6 -0.00070 -0.00079 -0.00029
Fe7 -0.00135 0.00097 -0.00088
Fe8 0.00017 -0.00002 -0.00002
Lu1 0.00136 0.00320 -0.00677
Lu2 -0.00942 0.00550 -0.01122
Lu3 -0.03334 -0.05229 0.11886
Lu4 0.01632 0.00263 -0.00460
Lu5 0.00295 0.00217 0.00192
Lu6 -0.00175 -0.00141 0.00191
Lu7 -0.00421 -0.00336 -0.00139
Lu8 0.00168 0.00166 -0.00241
Ir1 -0.00017 -0.00118 -0.00115
Ir2 -0.00060 -0.00100 -0.00040
Ir3 0.00088 0.00315 0.00034
Ir4 0.00030 0.00186 -0.00043
Ir5 0.00114 0.01030 -0.00779
Ir6 -0.00195 0.00212 -0.00150
Ir7 0.00043 0.00078 -0.00017
Ir8 0.00329 -0.00089 -0.01368
Pt1 0.00811 -0.00280 -0.03647
Pt2 -0.00129 0.00063 0.00003
Pt3 0.00050 0.00009 -0.00111
Pt4 0.00009 -0.00073 0.00072
Pt5 0.00125 0.00181 0.00095
Pt6 0.00806 0.01788 -0.01073
Pt7 -0.00017 0.00015 0.00009
Pt8 -0.00149 0.00060 0.00130

Lu4 moved by 0.01500 0.00000 0.00000
Ti1 0.01719 0.00510 -0.01027
Ti2 -0.00080 -0.00005 0.00234
Ti3 0.00479 -0.00519 0.01019
Ti4 0.00370 -0.00219 0.00124
Ti5 0.00127 0.00279 -0.00028
Ti6 -0.00157 -0.00020 0.00212
Ti7 -0.00398 0.00048 -0.00213
Ti8 0.00080 0.00077 -0.00035
Fe1 0.00040 -0.00075 -0.00064
Fe2 -0.00030 -0.00025 0.00095
Fe3 -0.00003 0.00028 -0.00024
Fe4 -0.00009 -0.00038 -0.00141
Fe5 0.00225 -0.00084 0.00279
Fe6 0.00118 -0.00301 -0.00098
Fe7 0.00851 0.00121 0.00151
Fe8 0.00664 -0.00070 -0.00271
Lu1 0.00277 -0.00383 0.00920
Lu2 0.00100 0.00185 -0.00105
Lu3 0.02012 0.00734 -0.00962
Lu4 -0.11090 -0.00545 0.00059
Lu5 -0.00130 -0.00255 -0.00169
Lu6 -0.00012 0.00235 -0.00219
Lu7 0.00147 -0.00011 -0.00062
Lu8 -0.00248 -0.00036 0.00417
Ir1 0.00053 -0.00235 -0.01026
Ir2 -0.00100 -0.00078 0.00043
Ir3 -0.00050 0.00215 0.00087
Ir4 0.00019 0.00055 0.00009
Ir5 -0.00017 -0.00123 0.00037
Ir6 0.00081 0.00092 -0.00069
Ir7 0.00002 -0.00207 0.00172
Ir8 0.01053 0.00673 0.00432
Pt1 0.00104 0.00023 0.00022
Pt2 -0.00109 -0.00008 0.00038
Pt3 0.00181 -0.00137 -0.00491
Pt4 -0.00029 -0.00056 0.00078
Pt5 0.01159 0.01400 0.01022
Pt6 0.02403 -0.02017 -0.00039
Pt7 0.00061 0.00234 -0.00183
Pt8 0.00139 0.00538 -0.00225

Lu4 moved by -0.01500 0.00000 0.00000
Ti1 -0.01704 -0.00877 0.00961
Ti2 -0.00088 0.00018 0.00029
Ti3 -0.00219 0.00242 -0.01332
Ti4 -0.00290 0.00111 -0.00102
Ti5 -0.00204 -0.00176 0.00003
Ti6 -0.00093 0.00298 0.00100
Ti7 0.00568 -0.00088 -0.00064
Ti8 -0.00132 0.00269 0.00127
Fe1 -0.00057 -0.00070 -0.00063
Fe2 0.00031 0.00025 -0.00094
Fe3 0.00004 -0.00028 0.00024
Fe4 -0.00015 0.00060 -0.00027
Fe5 -0.00202 0.00063 -0.00109
Fe6 -0.00064 0.00019 0.00059
Fe7 -0.00953 0.00168 -0.00125
Fe8 -0.00671 0.00225 0.00411
Lu1 -0.00393 0.00338 -0.01056
Lu2 0.00037 0.00032 0.00177
Lu3 -0.01779 -0.00528 0.01074
Lu4 0.10989 0.00552 0.00097
Lu5 0.00145 0.00362 0.00034
Lu6 -0.00168 -0.00420 0.00075
Lu7 -0.00283 -0.00202 -0.00012
Lu8 0.00364 0.00075 -0.00264
Ir1 -0.00112 -0.00193 0.00666
Ir2 -0.00001 -0.00118 -0.00002
Ir3 0.00107 0.00207 0.00282
Ir4 0.00082 0.00141 -0.00048
Ir5 -0.00119 0.00030 0.00027
Ir6 -0.00082 -0.00090 0.00069
Ir7 -0.00022 0.00232 -0.00177
Ir8 -0.00854 -0.00532 -0.00455
Pt1 0.00166 -0.00093 0.00043
Pt2 -0.00161 0.00082 -0.00101
Pt3 -0.00149 0.00068 0.00590
Pt4 0.00109 -0.00022 -0.00119
Pt5 -0.01120 -0.01175 -0.00948
Pt6 -0.02351 0.01615 -0.00080
Pt7 -0.00090 -0.00163 0.00068
Pt8 -0.00224 -0.00458 0.00261

Lu4 moved by -0.00681 0.01336 0.00001
Ti1 0.00264 -0.00322 -0.00158
Ti2 -0.00088 -0.00057 -0.00036
Ti3 -0.00365 -0.00166 -0.01361
Ti4 0.00053 -0.00168 -0.00074
Ti5 -0.00011 0.00345 -0.00012
Ti6 -0.00367 0.00498 0.00145
Ti7 -0.00036 0.02609 0.01451
Ti8 -0.00116 0.00253 0.00187
Fe1 -0.00042 0.00065 -0.00078
Fe2 0.00063 -0.00011 -0.00152
Fe3 0.00050 -0.00074 -0.00040
Fe4 0.00045 -0.00037 -0.00041
Fe5 -0.00180 0.00058 -0.00025
Fe6 -0.00113 0.00171 0.00039
Fe7 -0.00605 0.00031 -0.00032
Fe8 -0.00697 0.00236 0.00432
Lu1 -0.00532 0.00081 -0.01038
Lu2 0.00112 -0.00148 -0.00210
Lu3 -0.00202 -0.00363 0.00303
Lu4 0.04450 -0.10750 0.00089
Lu5 -0.00203 0.01439 0.00530
Lu6 0.00133 0.00113 0.00079
Lu7 -0.00085 0.00182 -0.00011
Lu8 0.00129 0.00116 0.00240
Ir1 -0.00035 -0.00169 0.00496
Ir2 -0.00030 -0.00090 0.00022
Ir3 0.00170 0.00173 0.00201
Ir4 0.00013 0.00148 0.00000
Ir5 -0.00141 -0.00045 0.00037
Ir6 -0.00128 -0.00055 0.00031
Ir7 -0.00252 0.00588 -0.00249
Ir8 -0.00077 0.00176 -0.00106
Pt1 0.00148 -0.00055 0.00094
Pt2 -0.00036 0.00199 -0.00036
Pt3 -0.00151 0.00138 0.00799
Pt4 0.00184 0.00026 -0.00079
Pt5 0.00649 0.00690 0.00419
Pt6 -0.02647 0.01527 -0.00184
Pt7 0.00121 0.01404 -0.00964
Pt8 0.00553 0.01241 -0.00713

Lu4 moved by 0.00681 -0.01336 -0.00001
Ti1 -0.00196 -0.00013 0.00058
Ti2 -0.00078 0.00071 0.00296
Ti3 0.00618 -0.00126 0.01045
Ti4 0.00022 0.00063 0.00098
Ti5 -0.00065 -0.00240 -0.00013
Ti6 0.00124 -0.00225 0.00167
Ti7 0.00210 -0.02567 -0.01670
Ti8 0.00066 0.00091 -0.00096
Fe1 0.00023 -0.00204 -0.00051
Fe2 -0.00061 0.00011 0.00151
Fe3 -0.00050 0.00073 0.00038
Fe4 -0.00067 0.00059 -0.00128
Fe5 0.00203 -0.00083 0.00194
Fe6 0.00164 -0.00446 -0.00075
Fe7 0.00538 0.00246 0.00066
Fe8 0.00689 -0.00086 -0.00291
Lu1 0.00421 -0.00118 0.00903
Lu2 0.00022 0.00367 0.00283
Lu3 0.00374 0.00550 -0.00156
Lu4 -0.04598 0.10703 0.00023
Lu5 0.00221 -0.01381 -0.00690
Lu6 -0.00313 -0.00298 -0.00223
Lu7 -0.00053 -0.00401 -0.00063
Lu8 -0.00014 -0.00076 -0.00089
Ir1 -0.00023 -0.00261 -0.00859
Ir2 -0.00072 -0.00109 0.00020
Ir3 -0.00111 0.00247 0.00167
Ir4 0.00089 0.00049 -0.00038
Ir5 0.00005 -0.00049 0.00028
Ir6 0.00133 0.00060 -0.00034
Ir7 0.00202 -0.00522 0.00228
Ir8 0.00221 -0.00083 0.00044
Pt1 0.00118 -0.00016 -0.00029
Pt2 -0.00229 -0.00124 -0.00026
Pt3 0.00182 -0.00207 -0.00703
Pt4 -0.00103 -0.00106 0.00038
Pt5 -0.00569 -0.00403 -0.00304
Pt6 0.02742 -0.01913 0.00073
Pt7 -0.00174 -0.01420 0.00902
Pt8 -0.00610 -0.01114 0.00718

Lu4 moved by -0.00403 -0.00643 0.01294
Ti1 -0.02042 -0.00854 0.00637
Ti2 -0.00065 0.00054 0.00137
Ti3 0.01366 -0.00651 0.01732
Ti4 0.00055 -0.00030 -0.00066
Ti5 -0.00136 -0.00136 0.00475
Ti6 0.00163 -0.00081 0.00053
Ti7 0.00153 0.00263 -0.00652
Ti8 -0.00264 0.00320 0.00072
Fe1 -0.00079 -0.00202 0.00062
Fe2 -0.00160 0.00040 -0.00050
Fe3 0.00005 0.00082 -0.00006
Fe4 -0.00012 0.00043 -0.00007
Fe5 -0.00059 -0.00046 0.00010
Fe6 0.00201 -0.00266 -0.00044
Fe7 0.00090 0.00167 0.00060
Fe8 -0.00444 0.00204 0.00131
Lu1 0.00826 -0.00386 0.00968
Lu2 -0.00084 -0.00137 0.00502
Lu3 -0.01514 -0.00222 0.00612
Lu4 0.03195 0.05405 -0.11224
Lu5 0.00089 0.00073 -0.00255
Lu6 -0.00358 -0.00247 -0.00321
Lu7 -0.00223 -0.00290 0.00289
Lu8 0.00451 0.00297 0.00202
Ir1 -0.00386 -0.00087 0.03080
Ir2 -0.00019 -0.00079 0.00106
Ir3 0.00006 0.00157 0.00174
Ir4 0.00073 0.00113 -0.00042
Ir5 -0.00029 -0.00002 -0.00030
Ir6 0.00030 0.00001 -0.00035
Ir7 0.00143 -0.00308 0.00171
Ir8 0.00036 -0.00018 0.00325
Pt1 0.00102 -0.00164 0.00044
Pt2 -0.00190 0.00028 -0.00002
Pt3 -0.00144 0.00345 0.01241
Pt4 -0.00038 -0.00116 -0.00082
Pt5 -0.00007 0.00065 0.00013
Pt6 0.00208 -0.00196 -0.00117
Pt7 -0.00212 -0.01605 0.01084
Pt8 -0.00724 -0.01534 0.00749

Lu4 moved by 0.00403 0.00643 -0.01294
Ti1 0.02037 0.00493 -0.00723
Ti2 -0.00099 -0.00039 0.00129
Ti3 -0.01146 0.00377 -0.02074
Ti4 0.00023 -0.00076 0.00086
Ti5 0.00055 0.00248 -0.00497
Ti6 -0.00403 0.00361 0.00251
Ti7 0.00016 -0.00296 0.00377
Ti8 0.00217 0.00021 0.00023
Fe1 0.00064 0.00059 -0.00191
Fe2 0.00153 -0.00042 0.00053
Fe3 -0.00003 -0.00081 0.00009
Fe4 -0.00012 -0.00021 -0.00160
Fe5 0.00080 0.00026 0.00153
Fe6 -0.00157 -0.00005 0.00012
Fe7 -0.00135 0.00108 -0.00022
Fe8 0.00450 -0.00054 -0.00005
Lu1 -0.00915 0.00339 -0.01100
Lu2 0.00217 0.00348 -0.00424
Lu3 0.01729 0.00411 -0.00473
Lu4 -0.03174 -0.05507 0.11253
Lu5 -0.00073 0.00037 0.00120
Lu6 0.00182 0.00067 0.00180
Lu7 0.00086 0.00069 -0.00363
Lu8 -0.00330 -0.00255 -0.00046
Ir1 0.00291 -0.00309 -0.03259
Ir2 -0.00082 -0.00119 -0.00068
Ir3 0.00053 0.00262 0.00193
Ir4 0.00029 0.00088 0.00000
Ir5 -0.00108 -0.00091 0.00094
Ir6 -0.00030 0.00000 0.00035
Ir7 -0.00155 0.00321 -0.00173
Ir8 0.00107 0.00111 -0.00388
Pt1 0.00166 0.00092 0.00021
Pt2 -0.00078 0.00041 -0.00063
Pt3 0.00192 -0.00444 -0.01213
Pt4 0.00122 0.00036 0.00042
Pt5 0.00088 0.00221 0.00102
Pt6 -0.00293 -0.00072 0.00003
Pt7 0.00169 0.01559 -0.01147
Pt8 0.00670 0.01717 -0.00748

Ir1 moved by 0.01500 0.00000 0.00000
Ti1 0.00411 0.00941 0.00481
Ti2 -0.00188 -0.00156 -0.00052
Ti3 0.00126 -0.00089 -0.00001
Ti4 -0.00204 -0.00027 -0.00143
Ti5 0.00460 -0.00088 -0.01069
Ti6 -0.00124 0.00032 0.00063
Ti7 0.00051 -0.01180 0.00303
Ti8 -0.00032 0.00192 -0.00079
Fe1 -0.00150 -0.00234 0.00263
Fe2 0.05286 -0.00641 -0.01630
Fe3 0.00069 0.00061 0.00029
Fe4 -0.00027 0.00131 0.00051
Fe5 0.00115 0.00195 0.00009
Fe6 -0.00063 -0.00048 0.00012
Fe7 0.00015 -0.00038 -0.00057
Fe8 0.03305 -0.02096 0.02121
Lu1 0.02501 -0.01561 -0.00007
Lu2 0.00468 0.01140 -0.00516
Lu3 0.00024 0.00147 0.00067
Lu4 0.00084 -0.00014 -0.00292
Lu5 -0.00068 0.00169 -0.00062
Lu6 0.00019 0.00105 -0.00005
Lu7 -0.00140 -0.00043 -0.00030
Lu8 0.00891 0.00860 0.00773
Ir1 -0.15829 0.05581 0.00383
Ir2 0.00287 0.00063 -0.00026
Ir3 0.00688 0.00054 0.00343
Ir4 0.01332 -0.01874 -0.00843
Ir5 0.00075 -0.00276 0.00213
Ir6 -0.00020 -0.00030 -0.00022
Ir7 -0.00168 0.00214 -0.00153
Ir8 0.00327 -0.00354 0.00063
Pt1 0.00291 -0.00577 0.00163
Pt2 -0.00145 -0.00019 -0.00081
Pt3 0.00191 0.00089 -0.00012
Pt4 -0.00269 -0.00144 0.00107
Pt5 0.00056 0.00078 0.00090
Pt6 0.00172 -0.00405 -0.00179
Pt7 0.00070 -0.00243 -0.00232
Pt8 0.00113 0.00081 -0.00043

Ir1 moved by -0.01500 0.00000 0.00000
Ti1 -0.00413 -0.01348 -0.00609
Ti2 0.00028 0.00181 0.00318
Ti3 0.00125 -0.00195 -0.00314
Ti4 0.00287 -0.00084 0.00165
Ti5 -0.00525 0.00193 0.01096
Ti6 -0.00101 0.00263 0.00241
Ti7 0.00145 0.01160 -0.00571
Ti8 -0.00019 0.00142 0.00182
Fe1 0.00140 0.00088 -0.00389
Fe2 -0.05576 0.00662 0.01769
Fe3 -0.00069 -0.00054 -0.00028
Fe4 0.00006 -0.00110 -0.00218
Fe5 -0.00098 -0.00219 0.00159
Fe6 0.00111 -0.00230 -0.00050
Fe7 -0.00059 0.00322 0.00094
Fe8 -0.03402 0.02376 -0.02139
Lu1 -0.02453 0.01437 -0.00140
Lu2 -0.00322 -0.00955 0.00611
Lu3 0.00158 0.00035 0.00083
Lu4 -0.00080 -0.00085 0.00408
Lu5 0.00088 -0.00068 -0.00076
Lu6 -0.00198 -0.00297 -0.00139
Lu7 0.00002 -0.00178 -0.00049
Lu8 -0.00717 -0.00775 -0.00586
Ir1 0.15893 -0.06080 -0.00812
Ir2 -0.00393 -0.00272 0.00073
Ir3 -0.00650 0.00382 0.00022
Ir4 -0.01270 0.02136 0.00821
Ir5 -0.00202 0.00182 -0.00121
Ir6 0.00015 0.00030 0.00017
Ir7 0.00180 -0.00215 0.00148
Ir8 -0.00144 0.00461 -0.00144
Pt1 -0.00024 0.00506 -0.00099
Pt2 -0.00121 0.00094 0.00023
Pt3 -0.00161 -0.00151 0.00134
Pt4 0.00354 0.00054 -0.00154
Pt5 0.00028 0.00209 0.00032
Pt6 -0.00258 0.00121 0.00054
Pt7 -0.00102 0.00296 0.00105
Pt8 -0.00201 -0.00015 0.00082

Ir1 moved by -0.00681 0.01336 0.00001
Ti1 -0.01070 -0.00337 -0.00384
Ti2 -0.00124 0.00120 0.00192
Ti3 0.00045 -0.00264 -0.00254
Ti4 0.00080 -0.00197 0.00099
Ti5 -0.00195 0.00067 0.00827
Ti6 -0.00112 0.00216 0.00367
Ti7 0.00620 0.00595 -0.00358
Ti8 0.00019 0.00175 -0.00442
Fe1 0.00195 -0.00009 -0.00490
Fe2 -0.02581 0.00685 0.00971
Fe3 -0.00209 -0.00025 -0.00033
Fe4 -0.00132 0.00014 -0.00081
Fe5 -0.00015 0.00019 0.00117
Fe6 0.00125 -0.00029 0.00009
Fe7 0.00189 0.00209 0.00160
Fe8 -0.02918 0.01688 -0.01662
Lu1 -0.02435 0.01289 -0.00041
Lu2 0.00558 0.01468 -0.00717
Lu3 0.00157 0.00032 -0.00026
Lu4 -0.00061 -0.00031 0.00347
Lu5 0.00047 -0.00038 -0.00143
Lu6 -0.00080 0.00011 -0.00094
Lu7 0.00072 -0.00272 0.00017
Lu8 0.00878 0.00729 0.00706
Ir1 0.12470 -0.14753 -0.01535
Ir2 0.00106 -0.00155 -0.00061
Ir3 -0.00426 0.00205 0.00151
Ir4 -0.03513 0.06465 0.01885
Ir5 -0.00153 0.00248 0.00018
Ir6 0.00155 0.00095 0.00039
Ir7 -0.00162 -0.00132 -0.00024
Ir8 -0.00051 0.00034 0.00099
Pt1 -0.00430 0.00839 0.00102
Pt2 -0.00202 0.00102 0.00008
Pt3 0.00076 0.00133 0.00056
Pt4 -0.00054 -0.00321 -0.00095
Pt5 -0.00003 0.00175 0.00115
Pt6 -0.00331 -0.00097 0.00131
Pt7 -0.00390 0.00980 0.00102
Pt8 -0.00145 0.00069 -0.00079

Ir1 moved by 0.00681 -0.01336 -0.00001
Ti1 0.01103 -0.00024 0.00288
Ti2 -0.00044 -0.00103 0.00075
Ti3 0.00207 -0.00017 -0.00055
Ti4 -0.00003 0.00080 -0.00079
Ti5 0.00120 0.00029 -0.00793
Ti6 -0.00122 0.00069 -0.00061
Ti7 -0.00426 -0.00573 0.00068
Ti8 -0.00065 0.00158 0.00521
Fe1 -0.00208 -0.00137 0.00359
Fe2 0.02524 -0.00682 -0.00934
Fe3 0.00205 0.00024 0.00042
Fe4 0.00108 0.00011 -0.00089
Fe5 0.00038 -0.00039 0.00051
Fe6 -0.00073 -0.00244 -0.00048
Fe7 -0.00240 0.00078 -0.00123
Fe8 0.02818 -0.01498 0.01711
Lu1 0.02465 -0.01405 -0.00107
Lu2 -0.00444 -0.01330 0.00841
Lu3 0.00024 0.00147 0.00169
Lu4 0.00052 -0.00072 -0.00226
Lu5 -0.00031 0.00140 0.00005
Lu6 -0.00096 -0.00190 -0.00051
Lu7 -0.00206 0.00054 -0.00092
Lu8 -0.00740 -0.00685 -0.00540
Ir1 -0.12326 0.14121 0.01058
Ir2 -0.00209 -0.00043 0.00101
Ir3 0.00472 0.00223 0.00210
Ir4 0.03381 -0.05902 -0.01802
Ir5 0.00021 -0.00347 0.00073
Ir6 -0.00157 -0.00090 -0.00048
Ir7 0.00174 0.00126 0.00014
Ir8 0.00207 0.00069 -0.00171
Pt1 0.00688 -0.00891 -0.00025
Pt2 -0.00069 -0.00032 -0.00070
Pt3 -0.00049 -0.00200 0.00065
Pt4 0.00137 0.00251 0.00056
Pt5 0.00084 0.00114 0.00001
Pt6 0.00247 -0.00183 -0.00252
Pt7 0.00371 -0.01011 -0.00265
Pt8 0.00060 0.00005 0.00123

Ir1 moved by -0.00403 -0.00643 0.01294
Ti1 0.00026 -0.00039 0.00233
Ti2 -0.00134 0.00229 0.00384
Ti3 0.00137 -0.00060 -0.00262
Ti4 0.00431 0.00181 0.00001
Ti5 0.00431 -0.00191 0.00247
Ti6 -0.00049 -0.00017 0.00350
Ti7 -0.00516 0.00001 -0.00096
Ti8 -0.00154 0.00170 0.00357
Fe1 -0.00309 -0.00110 0.00325
Fe2 -0.02637 0.00469 0.00169
Fe3 0.00062 -0.00037 -0.00016
Fe4 -0.00103 -0.00072 -0.00206
Fe5 0.00004 -0.00138 0.00319
Fe6 -0.00064 -0.00240 -0.00085
Fe7 0.00171 0.00146 0.00164
Fe8 0.01484 -0.01033 0.01220
Lu1 -0.00062 0.00147 -0.00187
Lu2 -0.00579 -0.02181 0.01384
Lu3 0.00091 0.00205 0.00111
Lu4 -0.00729 0.00194 0.03089
Lu5 -0.00054 0.00011 -0.00086
Lu6 -0.00106 -0.00235 0.00073
Lu7 -0.00066 -0.00164 -0.00093
Lu8 0.00031 -0.00143 -0.00032
Ir1 0.02285 0.02981 -0.07482
Ir2 -0.00367 -0.00255 0.00130
Ir3 0.00048 0.00342 0.00036
Ir4 -0.00005 -0.00142 0.00222
Ir5 0.00151 -0.00323 -0.00165
Ir6 -0.00227 -0.00151 -0.00166
Ir7 0.00437 -0.00222 0.00128
Ir8 0.00073 0.00521 -0.00278
Pt1 0.00430 -0.00113 -0.00132
Pt2 -0.00104 0.00042 -0.00026
Pt3 -0.00126 -0.00180 0.00466
Pt4 0.00441 0.00206 -0.00453
Pt5 0.00074 0.00243 0.00147
Pt6 -0.00177 0.00034 -0.00071
Pt7 -0.00074 -0.00080 0.00007
Pt8 -0.00165 0.00003 0.00273

Ir1 moved by 0.00403 0.00643 -0.01294
Ti1 -0.00013 -0.00339 -0.00355
Ti2 -0.00028 -0.00217 -0.00115
Ti3 0.00115 -0.00218 -0.00044
Ti4 -0.00357 -0.00292 0.00003
Ti5 -0.00481 0.00284 -0.00207
Ti6 -0.00187 0.00311 -0.00049
Ti7 0.00698 -0.00006 -0.00204
Ti8 0.00099 0.00162 -0.00256
Fe1 0.00286 -0.00041 -0.00432
Fe2 0.02578 -0.00454 -0.00166
Fe3 -0.00058 0.00041 0.00019
Fe4 0.00079 0.00097 0.00043
Fe5 0.00014 0.00125 -0.00151
Fe6 0.00103 -0.00033 0.00047
Fe7 -0.00219 0.00133 -0.00128
Fe8 -0.01498 0.01201 -0.01126
Lu1 -0.00052 -0.00181 0.00031
Lu2 0.00676 0.02248 -0.01228
Lu3 0.00089 -0.00021 0.00033
Lu4 0.00756 -0.00317 -0.03143
Lu5 0.00076 0.00092 -0.00053
Lu6 -0.00069 0.00049 -0.00212
Lu7 -0.00069 -0.00056 0.00017
Lu8 0.00092 0.00185 0.00182
Ir1 -0.02276 -0.03250 0.07287
Ir2 0.00268 0.00064 -0.00098
Ir3 -0.00009 0.00090 0.00331
Ir4 0.00094 0.00331 -0.00274
Ir5 -0.00280 0.00217 0.00252
Ir6 0.00220 0.00146 0.00163
Ir7 -0.00446 0.00246 -0.00156
Ir8 0.00091 -0.00424 0.00198
Pt1 -0.00148 0.00040 0.00192
Pt2 -0.00164 0.00029 -0.00036
Pt3 0.00155 0.00108 -0.00351
Pt4 -0.00361 -0.00289 0.00413
Pt5 0.00004 0.00033 -0.00031
Pt6 0.00101 -0.00319 -0.00040
Pt7 0.00041 0.00153 -0.00125
Pt8 0.00084 0.00071 -0.00231

Ir2 moved by 0.01500 0.00000 0.00000
Ti1 0.01877 -0.00491 -0.00960
Ti2 0.01401 0.00031 -0.00916
Ti3 0.00691 -0.00534 0.00288
Ti4 0.00395 -0.00278 0.00676
Ti5 -0.00070 0.00108 0.00031
Ti6 -0.00170 0.00297 0.00249
Ti7 0.00200 0.00171 0.00046
Ti8 0.00079 0.00491 0.00114
Fe1 0.00506 0.00453 0.01768
Fe2 0.02345 0.04099 0.00317
Fe3 0.02810 0.04254 0.00299
Fe4 -0.00042 -0.00021 -0.00213
Fe5 0.00686 0.00637 0.02021
Fe6 -0.00054 0.00168 0.00272
Fe7 -0.00149 0.00390 -0.00073
Fe8 0.00032 -0.00014 -0.00063
Lu1 0.00459 0.00131 0.00087
Lu2 0.00866 0.00197 0.00242
Lu3 0.00111 0.00111 0.00097
Lu4 -0.00057 -0.00053 0.00089
Lu5 -0.00022 -0.00007 -0.00082
Lu6 -0.00080 -0.00149 -0.00072
Lu7 -0.00073 -0.00122 -0.00071
Lu8 0.00035 0.00088 0.00060
Ir1 0.00314 0.00147 -0.00270
Ir2 -0.15502 -0.04801 -0.01732
Ir3 0.01301 -0.02962 -0.01048
Ir4 0.00009 0.00671 0.00039
Ir5 0.00125 -0.00051 -0.00048
Ir6 0.00049 -0.00034 -0.00131
Ir7 0.00046 -0.00063 -0.00204
Ir8 0.00234 -0.00129 0.00073
Pt1 0.00495 -0.00006 -0.00082
Pt2 0.00826 -0.02760 -0.01375
Pt3 0.00138 -0.00209 0.00236
Pt4 0.00037 -0.00023 0.00091
Pt5 0.00023 0.00158 0.00109
Pt6 0.00009 -0.00026 0.00134
Pt7 0.00075 -0.00056 -0.00156
Pt8 0.00045 0.00189 0.00156

Ir2 moved by -0.01500 0.00000 0.00000
Ti1 -0.01758 0.00148 0.00808
Ti2 -0.01633 -0.00007 0.01247
Ti3 -0.00438 0.00223 -0.00561
Ti4 -0.00327 0.00213 -0.00696
Ti5 -0.00004 -0.00002 -0.00056
Ti6 -0.00085 -0.00015 0.00058
Ti7 -0.00025 -0.00191 -0.00307
Ti8 -0.00139 -0.00156 -0.00034
Fe1 -0.00519 -0.00577 -0.01883
Fe2 -0.02295 -0.03988 -0.00302
Fe3 -0.02865 -0.04388 -0.00304
Fe4 0.00026 0.00045 0.00043
Fe5 -0.00659 -0.00672 -0.01879
Fe6 0.00105 -0.00446 -0.00309
Fe7 0.00096 -0.00110 0.00110
Fe8 -0.00021 0.00155 0.00193
Lu1 -0.00644 -0.00153 -0.00252
Lu2 -0.00659 0.00004 -0.00154
Lu3 0.00066 0.00073 0.00048
Lu4 0.00042 -0.00050 0.00047
Lu5 0.00040 0.00110 -0.00055
Lu6 -0.00101 -0.00034 -0.00073
Lu7 -0.00061 -0.00099 -0.00003
Lu8 0.00081 -0.00046 0.00094
Ir1 -0.00366 -0.00555 -0.00093
Ir2 0.15411 0.04613 0.01771
Ir3 -0.01301 0.03448 0.01438
Ir4 0.00096 -0.00478 -0.00080
Ir5 -0.00266 -0.00036 0.00117
Ir6 -0.00046 0.00029 0.00143
Ir7 -0.00049 0.00064 0.00196
Ir8 -0.00092 0.00214 -0.00143
Pt1 -0.00234 -0.00073 0.00145
Pt2 -0.01052 0.02769 0.01290
Pt3 -0.00109 0.00146 -0.00113
Pt4 0.00049 -0.00050 -0.00130
Pt5 0.00056 0.00120 0.00007
Pt6 -0.00096 -0.00257 -0.00254
Pt7 -0.00100 0.00118 0.00037
Pt8 -0.00124 -0.00110 -0.00112

Ir2 moved by -0.00681 0.01336 0.00001
Ti1 -0.00842 0.00022 0.00280
Ti2 -0.00691 -0.00405 0.00563
Ti3 -0.01357 0.00968 -0.01647
Ti4 -0.01092 0.01013 -0.01811
Ti5 0.00042 0.00152 0.00086
Ti6 0.00044 0.00143 0.00167
Ti7 0.00062 -0.00126 -0.00361
Ti8 -0.00026 0.00084 0.00020
Fe1 0.00378 0.00932 0.02156
Fe2 0.02533 0.04885 0.00215
Fe3 0.02565 0.04809 0.00188
Fe4 0.00099 -0.00002 -0.00157
Fe5 0.00340 0.00998 0.02587
Fe6 0.00275 -0.00299 -0.00076
Fe7 0.00097 0.00126 -0.00099
Fe8 0.00045 -0.00050 0.00129
Lu1 -0.00294 -0.00121 -0.00151
Lu2 -0.00231 0.00075 -0.00056
Lu3 0.00166 0.00093 0.00096
Lu4 0.00030 -0.00033 0.00094
Lu5 -0.00017 0.00108 -0.00044
Lu6 -0.00134 0.00036 -0.00127
Lu7 -0.00098 -0.00143 0.00032
Lu8 -0.00034 0.00023 0.00112
Ir1 -0.00036 -0.00351 -0.00250
Ir2 0.02776 -0.26679 -0.06746
Ir3 -0.02443 0.07142 0.02642
Ir4 0.00582 0.00151 0.00048
Ir5 -0.00339 -0.00041 0.00106
Ir6 0.00121 0.00073 -0.00006
Ir7 0.00191 0.00110 0.00017
Ir8 -0.00098 0.00296 -0.00171
Pt1 -0.00060 -0.00109 0.00027
Pt2 -0.01971 0.06054 0.02396
Pt3 0.00024 0.00395 -0.00076
Pt4 0.00040 -0.00009 0.00085
Pt5 0.00095 0.00088 0.00184
Pt6 -0.00276 -0.00274 -0.00317
Pt7 -0.00214 0.00034 0.00043
Pt8 -0.00255 -0.00168 -0.00177

Ir2 moved by 0.00681 -0.01336 -0.00001
Ti1 0.00919 -0.00364 -0.00407
Ti2 0.00499 0.00407 -0.00257
Ti3 0.01632 -0.01312 0.01405
Ti4 0.01145 -0.01061 0.01747
Ti5 -0.00116 -0.00047 -0.00110
Ti6 -0.00303 0.00145 0.00143
Ti7 0.00109 0.00100 0.00097
Ti8 -0.00026 0.00263 0.00068
Fe1 -0.00384 -0.01079 -0.02265
Fe2 -0.02442 -0.04789 -0.00214
Fe3 -0.02653 -0.04892 -0.00185
Fe4 -0.00114 0.00034 -0.00018
Fe5 -0.00327 -0.01013 -0.02449
Fe6 -0.00223 0.00018 0.00044
Fe7 -0.00150 0.00152 0.00137
Fe8 -0.00036 0.00188 0.00001
Lu1 0.00134 0.00090 -0.00013
Lu2 0.00409 0.00136 0.00139
Lu3 0.00021 0.00089 0.00050
Lu4 -0.00049 -0.00071 0.00041
Lu5 0.00031 -0.00006 -0.00088
Lu6 -0.00043 -0.00221 -0.00018
Lu7 -0.00039 -0.00077 -0.00107
Lu8 0.00149 0.00018 0.00039
Ir1 -0.00025 -0.00072 -0.00115
Ir2 -0.02870 0.26477 0.06779
Ir3 0.02311 -0.06315 -0.02123
Ir4 -0.00481 0.00045 -0.00089
Ir5 0.00194 -0.00052 -0.00039
Ir6 -0.00118 -0.00077 0.00022
Ir7 -0.00192 -0.00104 -0.00020
Ir8 0.00227 -0.00207 0.00088
Pt1 0.00330 0.00038 0.00034
Pt2 0.01882 -0.06391 -0.02604
Pt3 0.00013 -0.00457 0.00217
Pt4 0.00051 -0.00052 -0.00124
Pt5 -0.00018 0.00186 -0.00063
Pt6 0.00196 -0.00022 0.00193
Pt7 0.00187 0.00037 -0.00163
Pt8 0.00168 0.00256 0.00224

Ir2 moved by -0.00403 -0.00643 0.01294
Ti1 -0.01739 -0.00112 0.01287
Ti2 -0.01913 0.00334 0.01673
Ti3 0.01727 -0.01813 0.01722
Ti4 0.01266 -0.01539 0.01643
Ti5 -0.00097 0.00034 -0.00113
Ti6 -0.00132 0.00261 0.00032
Ti7 0.00036 0.00005 -0.00108
Ti8 -0.00019 0.00244 0.00099
Fe1 0.01035 0.02145 0.03140
Fe2 -0.02123 -0.04300 -0.00687
Fe3 -0.02658 -0.04548 -0.00682
Fe4 -0.00239 -0.00176 -0.00048
Fe5 0.01129 0.02043 0.03150
Fe6 0.00110 0.00105 0.00400
Fe7 -0.00028 -0.00029 0.00394
Fe8 -0.00155 0.00005 0.00032
Lu1 -0.00066 -0.00012 -0.00037
Lu2 0.00085 0.00063 0.00148
Lu3 0.00063 0.00088 0.00121
Lu4 0.00016 -0.00047 0.00144
Lu5 0.00060 0.00082 -0.00070
Lu6 -0.00060 -0.00093 -0.00003
Lu7 -0.00051 -0.00026 -0.00128
Lu8 0.00026 0.00025 0.00051
Ir1 -0.00230 -0.00412 -0.00056
Ir2 0.04618 0.07674 -0.13027
Ir3 -0.00172 -0.00058 0.00370
Ir4 -0.00133 -0.00115 0.00020
Ir5 -0.00044 -0.00024 0.00132
Ir6 -0.00017 0.00125 0.00210
Ir7 -0.00129 0.00095 0.00182
Ir8 0.00096 0.00052 -0.00009
Pt1 0.00007 -0.00029 0.00123
Pt2 -0.00270 -0.00201 0.00223
Pt3 -0.00019 -0.00068 0.00002
Pt4 0.00067 0.00024 -0.00236
Pt5 -0.00018 0.00229 -0.00068
Pt6 -0.00013 -0.00201 -0.00066
Pt7 0.00013 0.00106 -0.00048
Pt8 -0.00030 0.00061 0.00087

Ir2 moved by 0.00403 0.00643 -0.01294
Ti1 0.01873 -0.00217 -0.01475
Ti2 0.01670 -0.00322 -0.01325
Ti3 -0.01429 0.01437 -0.01911
Ti4 -0.01215 0.01504 -0.01726
Ti5 0.00028 0.00068 0.00084
Ti6 -0.00127 0.00021 0.00285
Ti7 0.00138 -0.00033 -0.00164
Ti8 -0.00039 0.00110 0.00000
Fe1 -0.00993 -0.02191 -0.03163
Fe2 0.02209 0.04439 0.00729
Fe3 0.02551 0.04394 0.00650
Fe4 0.00210 0.00197 -0.00139
Fe5 -0.01169 -0.02165 -0.03082
Fe6 -0.00058 -0.00382 -0.00440
Fe7 -0.00021 0.00309 -0.00359
Fe8 0.00167 0.00133 0.00104
Lu1 -0.00074 -0.00023 -0.00125
Lu2 0.00062 0.00147 -0.00064
Lu3 0.00116 0.00095 0.00026
Lu4 -0.00032 -0.00053 -0.00008
Lu5 -0.00042 0.00017 -0.00067
Lu6 -0.00122 -0.00092 -0.00144
Lu7 -0.00080 -0.00196 0.00050
Lu8 0.00089 0.00016 0.00106
Ir1 0.00182 -0.00003 -0.00310
Ir2 -0.04697 -0.07855 0.13056
Ir3 0.00245 0.00452 -0.00008
Ir4 0.00233 0.00310 -0.00060
Ir5 -0.00108 -0.00057 -0.00067
Ir6 0.00017 -0.00133 -0.00219
Ir7 0.00125 -0.00084 -0.00178
Ir8 0.00025 0.00048 -0.00052
Pt1 0.00255 -0.00046 -0.00060
Pt2 -0.00013 0.00310 -0.00265
Pt3 0.00063 -0.00002 0.00110
Pt4 0.00025 -0.00086 0.00195
Pt5 0.00092 0.00046 0.00190
Pt6 -0.00084 -0.00086 -0.00055
Pt7 -0.00032 -0.00052 -0.00073
Pt8 -0.00040 0.00024 -0.00046

Ir5 moved by 0.01500 0.00000 0.00000
Ti1 0.00007 -0.00247 -0.00056
Ti2 0.01932 -0.00791 0.00193
Ti3 0.00254 -0.00137 -0.00267
Ti4 0.00072 0.00169 0.00064
Ti5 0.01300 -0.00821 -0.00162
Ti6 -0.00137 0.00123 0.00163
Ti7 0.00049 0.00257 0.00041
Ti8 -0.00085 0.00224 -0.00051
Fe1 0.00501 -0.00042 0.00061
Fe2 0.00248 0.00002 0.00079
Fe3 0.00087 -0.00121 -0.00064
Fe4 0.00142 -0.00137 -0.00050
Fe5 0.00013 -0.00062 0.00083
Fe6 0.00118 -0.00175 -0.00077
Fe7 0.00129 -0.00073 -0.00019
Fe8 0.00066 -0.00041 0.00093
Lu1 0.00414 -0.00037 -0.00651
Lu2 0.01024 0.00634 0.00479
Lu3 0.00320 0.00241 0.00028
Lu4 0.00044 -0.00107 0.00101
Lu5 0.00995 0.00391 0.00367
Lu6 0.00242 -0.00256 -0.00352
Lu7 -0.00026 -0.00189 -0.00051
Lu8 0.00228 0.00259 -0.00111
Ir1 0.00109 -0.00236 0.00085
Ir2 0.00147 -0.00299 0.00017
Ir3 0.00278 0.00195 0.00228
Ir4 0.00216 -0.00002 0.00019
Ir5 -0.10848 0.01524 0.00328
Ir6 0.00146 -0.00097 -0.00048
Ir7 0.00299 -0.00186 0.00064
Ir8 0.00092 0.00161 -0.00221
Pt1 0.00281 -0.00391 -0.00181
Pt2 0.00028 0.00204 -0.00098
Pt3 0.00094 0.00196 0.00060
Pt4 0.00303 -0.00155 0.00310
Pt5 -0.00106 -0.00171 -0.00129
Pt6 0.00064 -0.00016 -0.00082
Pt7 -0.00042 0.00086 0.00108
Pt8 0.01005 0.00126 -0.00302

Ir5 moved by -0.01500 0.00000 0.00000
Ti1 0.00042 -0.00102 -0.00036
Ti2 -0.01955 0.00734 0.00068
Ti3 -0.00003 -0.00141 -0.00041
Ti4 0.00004 -0.00276 -0.00038
Ti5 -0.01508 0.01002 0.00144
Ti6 -0.00108 0.00160 0.00144
Ti7 0.00120 -0.00267 -0.00309
Ti8 0.00034 0.00118 0.00145
Fe1 -0.00520 -0.00103 -0.00186
Fe2 -0.00247 -0.00003 -0.00086
Fe3 -0.00088 0.00118 0.00063
Fe4 -0.00164 0.00153 -0.00118
Fe5 0.00009 0.00040 0.00083
Fe6 -0.00071 -0.00104 0.00045
Fe7 -0.00184 0.00355 0.00058
Fe8 -0.00049 0.00181 0.00034
Lu1 -0.00520 -0.00010 0.00463
Lu2 -0.00956 -0.00461 -0.00449
Lu3 -0.00145 -0.00085 0.00130
Lu4 -0.00059 0.00005 0.00033
Lu5 -0.00912 -0.00247 -0.00462
Lu6 -0.00428 0.00082 0.00240
Lu7 -0.00112 -0.00028 -0.00022
Lu8 -0.00101 -0.00187 0.00249
Ir1 -0.00168 -0.00181 -0.00474
Ir2 -0.00244 0.00099 0.00019
Ir3 -0.00194 0.00245 0.00126
Ir4 -0.00110 0.00196 -0.00067
Ir5 0.10721 -0.01602 -0.00282
Ir6 -0.00142 0.00102 0.00051
Ir7 -0.00301 0.00184 -0.00055
Ir8 0.00048 -0.00069 0.00154
Pt1 -0.00023 0.00306 0.00237
Pt2 -0.00295 -0.00140 0.00033
Pt3 -0.00067 -0.00266 0.00057
Pt4 -0.00224 0.00070 -0.00329
Pt5 0.00198 0.00473 0.00255
Pt6 -0.00142 -0.00261 -0.00036
Pt7 0.00016 -0.00014 -0.00220
Pt8 -0.01155 -0.00075 0.00382

Ir5 moved by -0.00681 0.01336 0.00001
Ti1 0.00225 -0.00042 -0.00080
Ti2 -0.01473 0.01019 0.00082
Ti3 0.00028 -0.00085 -0.00056
Ti4 -0.00015 -0.00075 0.00059
Ti5 -0.01670 0.01575 0.00104
Ti6 0.00025 0.00196 0.00007
Ti7 0.00117 -0.00027 -0.00149
Ti8 0.00062 0.00145 0.00148
Fe1 -0.00307 0.00010 -0.00133
Fe2 -0.00174 -0.00020 -0.00036
Fe3 -0.00051 0.00094 0.00094
Fe4 -0.00212 0.00400 -0.00173
Fe5 -0.00012 -0.00006 0.00105
Fe6 -0.00126 -0.00108 0.00033
Fe7 -0.00070 0.00250 -0.00064
Fe8 -0.00068 0.00050 0.00032
Lu1 -0.00383 0.00316 0.00411
Lu2 0.00181 0.00477 0.00130
Lu3 0.00094 0.01175 -0.00320
Lu4 -0.00100 -0.00061 0.00060
Lu5 0.00124 0.00321 0.00053
Lu6 -0.00304 0.00359 0.00398
Lu7 -0.00151 -0.00119 -0.00058
Lu8 0.00015 0.01400 -0.00495
Ir1 -0.00298 -0.00007 -0.00569
Ir2 -0.00147 -0.00004 0.00036
Ir3 -0.00435 0.00030 0.00428
Ir4 -0.00176 0.00315 -0.00002
Ir5 0.06221 -0.09580 -0.00244
Ir6 -0.00284 0.00089 0.00050
Ir7 -0.00189 0.00094 -0.00080
Ir8 0.00162 0.00050 -0.00256
Pt1 -0.00214 0.00966 0.00372
Pt2 -0.00078 0.00174 -0.00061
Pt3 0.00192 0.00172 0.00055
Pt4 0.00046 0.00123 -0.00203
Pt5 -0.00085 0.00227 0.00024
Pt6 -0.00001 0.00031 -0.00012
Pt7 0.00013 0.00016 0.00085
Pt8 -0.00481 0.00061 0.00230

Ir5 moved by 0.00681 -0.01336 -0.00001
Ti1 -0.00172 -0.00306 -0.00016
Ti2 0.01435 -0.01085 0.00178
Ti3 0.00221 -0.00196 -0.00253
Ti4 0.00094 -0.00038 -0.00039
Ti5 0.01461 -0.01373 -0.00122
Ti6 -0.00275 0.00088 0.00303
Ti7 0.00047 0.00020 -0.00115
Ti8 -0.00109 0.00200 -0.00051
Fe1 0.00290 -0.00154 0.00010
Fe2 0.00175 0.00017 0.00036
Fe3 0.00054 -0.00098 -0.00100
Fe4 0.00188 -0.00382 0.00006
Fe5 0.00034 -0.00017 0.00062
Fe6 0.00176 -0.00174 -0.00069
Fe7 0.00019 0.00029 0.00107
Fe8 0.00082 0.00093 0.00094
Lu1 0.00276 -0.00359 -0.00595
Lu2 -0.00067 -0.00275 -0.00071
Lu3 0.00078 -0.01070 0.00505
Lu4 0.00083 -0.00047 0.00074
Lu5 -0.00084 -0.00196 -0.00172
Lu6 0.00113 -0.00534 -0.00510
Lu7 0.00017 -0.00092 -0.00015
Lu8 0.00112 -0.01270 0.00605
Ir1 0.00236 -0.00419 0.00179
Ir2 0.00044 -0.00189 0.00003
Ir3 0.00505 0.00412 -0.00075
Ir4 0.00278 -0.00122 -0.00045
Ir5 -0.06359 0.09499 0.00334
Ir6 0.00277 -0.00083 -0.00044
Ir7 0.00185 -0.00089 0.00090
Ir8 -0.00022 0.00042 0.00188
Pt1 0.00484 -0.01113 -0.00348
Pt2 -0.00186 -0.00101 -0.00002
Pt3 -0.00165 -0.00241 0.00063
Pt4 0.00043 -0.00205 0.00185
Pt5 0.00168 0.00087 0.00105
Pt6 -0.00083 -0.00316 -0.00105
Pt7 -0.00040 0.00054 -0.00201
Pt8 0.00387 0.00002 -0.00178

Ir5 moved by -0.00403 -0.00643 0.01294
Ti1 -0.00165 -0.00283 -0.00041
Ti2 -0.00224 -0.00063 0.00603
Ti3 0.00200 -0.00220 -0.00024
Ti4 0.00027 -0.00020 0.00002
Ti5 -0.00068 -0.00326 0.00474
Ti6 -0.00235 0.00046 0.00197
Ti7 0.00098 -0.00004 -0.00286
Ti8 0.00052 0.00133 0.00213
Fe1 -0.00022 -0.00184 -0.00057
Fe2 -0.00001 -0.00035 0.00092
Fe3 -0.00077 0.00027 0.00040
Fe4 0.00085 -0.00113 -0.00011
Fe5 0.00017 -0.00006 -0.00004
Fe6 0.00042 -0.00070 0.00075
Fe7 0.00028 0.00107 0.00057
Fe8 -0.00114 0.00251 0.00018
Lu1 -0.00836 0.00151 0.01672
Lu2 0.00075 -0.00024 0.00278
Lu3 -0.00085 -0.01126 0.00811
Lu4 0.00017 -0.00013 -0.00002
Lu5 -0.00125 -0.00107 0.00210
Lu6 -0.00650 0.00246 0.01366
Lu7 -0.00054 -0.00085 -0.00093
Lu8 0.00061 -0.01196 0.00955
Ir1 0.00167 -0.00244 -0.00302
Ir2 -0.00172 -0.00009 0.00108
Ir3 0.00245 0.00500 -0.00095
Ir4 0.00178 -0.00039 -0.00042
Ir5 0.02431 0.03637 -0.08163
Ir6 -0.00039 0.00089 0.00115
Ir7 0.00182 -0.00003 -0.00043
Ir8 -0.00146 -0.00309 0.00660
Pt1 0.00058 -0.00199 0.00191
Pt2 -0.00296 -0.00178 0.00374
Pt3 -0.00106 -0.00236 -0.00004
Pt4 -0.00059 -0.00356 -0.00171
Pt5 0.00039 0.00175 0.00029
Pt6 -0.00108 -0.00234 0.00292
Pt7 0.00102 0.00230 0.00166
Pt8 -0.00524 0.00090 0.00340

Ir5 moved by 0.00403 0.00643 -0.01294
Ti1 0.00219 -0.00069 -0.00050
Ti2 0.00049 0.00093 -0.00333
Ti3 0.00042 -0.00054 -0.00288
Ti4 0.00049 -0.00089 0.00019
Ti5 0.00003 0.00408 -0.00498
Ti6 -0.00015 0.00238 0.00109
Ti7 0.00074 -0.00008 0.00020
Ti8 -0.00103 0.00212 -0.00115
Fe1 0.00008 0.00041 -0.00064
Fe2 0.00010 0.00030 -0.00095
Fe3 0.00074 -0.00029 -0.00043
Fe4 -0.00109 0.00132 -0.00158
Fe5 0.00006 -0.00016 0.00172
Fe6 0.00011 -0.00214 -0.00112
Fe7 -0.00086 0.00178 -0.00014
Fe8 0.00130 -0.00102 0.00109
Lu1 0.00760 -0.00205 -0.01935
Lu2 0.00061 0.00244 -0.00202
Lu3 0.00250 0.01227 -0.00624
Lu4 -0.00030 -0.00088 0.00139
Lu5 0.00139 0.00207 -0.00350
Lu6 0.00442 -0.00407 -0.01416
Lu7 -0.00085 -0.00130 0.00017
Lu8 0.00071 0.01326 -0.00855
Ir1 -0.00243 -0.00166 -0.00108
Ir2 0.00069 -0.00182 -0.00065
Ir3 -0.00156 -0.00061 0.00442
Ir4 -0.00068 0.00230 -0.00004
Ir5 -0.02552 -0.03734 0.08232
Ir6 0.00045 -0.00087 -0.00115
Ir7 -0.00198 0.00008 0.00047
Ir8 0.00287 0.00403 -0.00724
Pt1 0.00205 0.00121 -0.00133
Pt2 0.00030 0.00248 -0.00437
Pt3 0.00133 0.00166 0.00121
Pt4 0.00150 0.00264 0.00169
Pt5 0.00045 0.00121 0.00095
Pt6 0.00025 -0.00054 -0.00411
Pt7 -0.00128 -0.00159 -0.00279
Pt8 0.00386 -0.00042 -0.00261

Ir6 moved by 0.01500 0.00000 0.00000
Ti1 0.01355 -0.00782 0.01150
Ti2 0.00017 0.00037 0.00166
Ti3 0.00131 -0.00116 -0.00159
Ti4 0.00217 -0.00653 -0.00153
Ti5 0.00147 -0.00565 -0.00207
Ti6 -0.00128 0.00160 0.00150
Ti7 0.00191 0.00022 -0.00103
Ti8 0.01247 -0.00438 0.01190
Fe1 -0.00028 -0.00068 -0.00071
Fe2 -0.00029 0.00061 0.00165
Fe3 -0.00381 0.00225 -0.00098
Fe4 0.00660 0.00606 -0.02163
Fe5 0.00698 0.00579 -0.01974
Fe6 0.03198 0.04416 -0.00146
Fe7 0.03194 0.04822 -0.00112
Fe8 -0.00017 0.00066 0.00048
Lu1 -0.00010 -0.00015 -0.00132
Lu2 0.00081 0.00145 0.00008
Lu3 0.00118 -0.00135 0.00192
Lu4 0.00073 -0.00155 0.00077
Lu5 0.00090 -0.00054 -0.00060
Lu6 -0.00037 -0.00354 0.00056
Lu7 -0.00052 -0.00078 -0.00065
Lu8 0.00106 0.00022 0.00016
Ir1 -0.00043 -0.00039 -0.00364
Ir2 -0.00008 0.00060 0.00089
Ir3 0.00008 0.00372 0.00000
Ir4 0.00103 0.00256 0.00058
Ir5 0.00074 -0.00290 -0.00093
Ir6 -0.24986 -0.09851 0.07164
Ir7 -0.00147 0.00528 -0.00048
Ir8 0.00214 -0.00193 -0.00155
Pt1 0.00073 -0.00325 0.00186
Pt2 -0.00203 -0.00254 0.00124
Pt3 0.00125 -0.00080 0.00386
Pt4 0.00088 -0.00242 0.00002
Pt5 0.07157 0.01396 -0.02746
Pt6 0.06601 0.01097 -0.02706
Pt7 0.00099 -0.00019 0.00286
Pt8 0.00004 -0.00163 0.00042

Ir6 moved by -0.00681 0.01336 0.00001
Ti1 -0.00465 0.00195 -0.00428
Ti2 -0.00004 0.00083 0.00031
Ti3 0.00239 0.00063 -0.00246
Ti4 -0.00723 0.01071 0.00672
Ti5 -0.00771 0.01130 0.00603
Ti6 -0.00015 0.00347 0.00055
Ti7 0.00163 0.00069 -0.00232
Ti8 -0.00545 0.00532 -0.00362
Fe1 -0.00051 -0.00149 0.00022
Fe2 0.00155 -0.00092 0.00073
Fe3 0.00386 -0.00026 -0.00130
Fe4 0.00205 0.00911 -0.02243
Fe5 0.00215 0.00885 -0.02050
Fe6 0.02562 0.04006 -0.00204
Fe7 0.02602 0.04372 -0.00172
Fe8 -0.00035 -0.00010 0.00146
Lu1 -0.00043 -0.00035 -0.00079
Lu2 0.00064 0.00113 0.00044
Lu3 -0.00032 0.00589 -0.00060
Lu4 0.00034 -0.00020 0.00082
Lu5 0.00054 0.00083 -0.00054
Lu6 -0.00168 0.00356 -0.00195
Lu7 -0.00071 -0.00102 -0.00030
Lu8 0.00071 0.00007 0.00074
Ir1 -0.00047 -0.00207 -0.00226
Ir2 -0.00104 -0.00110 0.00137
Ir3 0.00009 0.00213 0.00146
Ir4 0.00005 0.00088 0.00106
Ir5 -0.00220 0.00105 0.00170
Ir6 0.02574 -0.14921 0.02136
Ir7 0.00712 0.00139 -0.00123
Ir8 -0.00088 0.00195 0.00109
Pt1 0.00179 0.00084 -0.00049
Pt2 -0.00087 0.00151 -0.00108
Pt3 -0.00070 0.00125 -0.00274
Pt4 -0.00064 0.00411 0.00054
Pt5 -0.03095 -0.00522 0.01491
Pt6 -0.03269 -0.00794 0.01403
Pt7 -0.00105 0.00192 -0.00383
Pt8 -0.00155 0.00476 0.00093

Ir6 moved by -0.00403 -0.00643 0.01294
Ti1 0.00780 -0.00268 0.00575
Ti2 -0.00261 -0.00169 0.00209
Ti3 -0.00004 -0.00388 -0.00063
Ti4 -0.00277 0.00573 0.00492
Ti5 -0.00349 0.00643 0.00438
Ti6 -0.00253 -0.00121 0.00244
Ti7 -0.00098 -0.00185 -0.00065
Ti8 0.00686 0.00067 0.00613
Fe1 0.00228 0.00199 -0.00061
Fe2 -0.00053 0.00049 0.00100
Fe3 -0.00155 -0.00374 0.00579
Fe4 -0.02165 -0.03351 0.07115
Fe5 -0.02297 -0.03628 0.07741
Fe6 -0.02768 -0.04534 -0.00281
Fe7 -0.02716 -0.04104 -0.00210
Fe8 0.00240 0.00341 0.00049
Lu1 -0.00158 -0.00061 0.00006
Lu2 0.00101 0.00090 0.00161
Lu3 0.00184 -0.00130 0.00183
Lu4 -0.00129 -0.00010 0.00006
Lu5 -0.00111 0.00085 -0.00133
Lu6 0.00026 -0.00338 0.00044
Lu7 -0.00035 -0.00128 0.00088
Lu8 -0.00039 -0.00023 0.00155
Ir1 -0.00027 -0.00259 -0.00230
Ir2 -0.00168 -0.00245 0.00068
Ir3 0.00028 0.00161 0.00139
Ir4 -0.00066 -0.00046 0.00026
Ir5 -0.00105 0.00022 0.00138
Ir6 0.17113 0.17210 -0.20946
Ir7 -0.00252 -0.00426 0.00180
Ir8 0.00029 0.00115 0.00075
Pt1 0.00135 0.00195 -0.00063
Pt2 -0.00133 0.00269 -0.00129
Pt3 -0.00019 -0.00160 0.00006
Pt4 0.00033 -0.00150 -0.00008
Pt5 -0.03340 -0.00248 0.01479
Pt6 -0.03506 -0.00514 0.01363
Pt7 -0.00051 -0.00093 -0.00112
Pt8 -0.00048 -0.00066 0.00030

Ir7 moved by 0.01500 0.00000 0.00000
Ti1 0.00059 0.00008 -0.00138
Ti2 0.01102 -0.00668 0.01201
Ti3 0.00559 -0.00865 -0.00333
Ti4 -0.00081 -0.00123 0.00185
Ti5 -0.00151 -0.00017 0.00167
Ti6 0.00300 -0.00561 0.00004
Ti7 0.01331 -0.00677 0.00987
Ti8 0.00000 0.00353 -0.00042
Fe1 0.00848 0.00615 -0.02493
Fe2 -0.00029 0.00084 0.00119
Fe3 -0.00051 0.00155 0.00182
Fe4 -0.00102 0.00077 -0.00041
Fe5 -0.00082 0.00048 0.00122
Fe6 0.02987 0.04079 -0.00117
Fe7 0.02905 0.04252 -0.00082
Fe8 0.00872 0.00761 -0.02353
Lu1 -0.00062 0.00016 -0.00123
Lu2 0.00179 0.00094 0.00126
Lu3 0.00095 0.00062 0.00009
Lu4 0.00018 -0.00316 0.00125
Lu5 0.00007 -0.00181 -0.00019
Lu6 -0.00085 -0.00123 -0.00135
Lu7 0.00041 -0.00122 0.00054
Lu8 0.00054 0.00058 0.00026
Ir1 -0.00210 -0.00496 0.00141
Ir2 -0.00001 0.00141 0.00010
Ir3 -0.00138 -0.00059 0.00498
Ir4 0.00096 0.00337 -0.00037
Ir5 0.00228 -0.00098 0.00309
Ir6 -0.00147 0.00725 0.00022
Ir7 -0.23662 -0.09278 0.06754
Ir8 0.00373 -0.00016 0.00262
Pt1 0.00207 0.00036 -0.00031
Pt2 -0.00053 0.00118 -0.00091
Pt3 0.00076 -0.00226 -0.00054
Pt4 0.06017 0.01095 -0.02514
Pt5 0.00078 -0.00023 0.00105
Pt6 0.00000 -0.00309 -0.00015
Pt7 0.00046 -0.00156 -0.00171
Pt8 0.06377 0.01202 -0.02617

Ir7 moved by -0.00681 0.01336 0.00001
Ti1 0.00156 -0.00098 -0.00121
Ti2 -0.00500 0.00324 -0.00308
Ti3 -0.00803 0.01274 0.00758
Ti4 0.00204 0.00112 -0.00093
Ti5 0.00132 0.00215 -0.00107
Ti6 -0.01085 0.01606 0.01116
Ti7 -0.00301 0.00319 -0.00541
Ti8 0.00104 0.00242 -0.00029
Fe1 0.00167 0.00874 -0.01811
Fe2 0.00053 0.00084 -0.00245
Fe3 0.00260 0.00012 -0.00027
Fe4 -0.00096 -0.00078 0.00074
Fe5 -0.00074 -0.00106 0.00240
Fe6 0.02655 0.04292 -0.00438
Fe7 0.02514 0.04465 -0.00387
Fe8 0.00162 0.01008 -0.01666
Lu1 -0.00049 -0.00033 -0.00026
Lu2 0.00044 0.00082 0.00055
Lu3 0.00129 0.00097 0.00027
Lu4 -0.00186 0.00490 -0.00111
Lu5 -0.00216 0.00645 -0.00257
Lu6 -0.00054 -0.00089 -0.00116
Lu7 -0.00089 -0.00135 -0.00020
Lu8 0.00067 0.00007 0.00126
Ir1 0.00243 -0.00118 -0.00526
Ir2 -0.00130 -0.00128 0.00143
Ir3 0.00297 0.00307 -0.00161
Ir4 -0.00026 0.00066 0.00098
Ir5 -0.00369 -0.00011 -0.00153
Ir6 0.00537 0.00049 -0.00115
Ir7 0.02482 -0.15979 0.02025
Ir8 -0.00234 0.00078 -0.00213
Pt1 0.00100 -0.00046 -0.00071
Pt2 -0.00165 0.00029 -0.00140
Pt3 -0.00042 0.00033 0.00141
Pt4 -0.02805 -0.00301 0.01352
Pt5 -0.00067 0.00408 0.00125
Pt6 -0.00140 0.00134 0.00006
Pt7 -0.00075 0.00101 0.00026
Pt8 -0.02802 -0.00234 0.01371

Ir7 moved by -0.00403 -0.00643 0.01294
Ti1 -0.00190 -0.00437 -0.00038
Ti2 0.00762 -0.00175 0.00732
Ti3 -0.00254 0.00748 0.00674
Ti4 -0.00027 -0.00159 0.00036
Ti5 -0.00106 -0.00043 0.00014
Ti6 -0.00518 0.01080 0.01022
Ti7 0.00971 -0.00186 0.00525
Ti8 -0.00242 -0.00083 0.00062
Fe1 -0.02159 -0.03619 0.06990
Fe2 -0.00205 -0.00290 0.00545
Fe3 -0.00073 0.00124 0.00244
Fe4 0.00162 0.00190 -0.00164
Fe5 0.00185 0.00171 -0.00010
Fe6 -0.02494 -0.04179 -0.00183
Fe7 -0.02640 -0.04045 -0.00174
Fe8 -0.02296 -0.03720 0.07551
Lu1 -0.00063 0.00004 -0.00050
Lu2 -0.00013 0.00062 0.00045
Lu3 0.00019 0.00092 0.00118
Lu4 0.00244 -0.00368 0.00275
Lu5 0.00238 -0.00244 0.00134
Lu6 -0.00162 -0.00087 -0.00022
Lu7 -0.00148 -0.00149 -0.00023
Lu8 0.00055 0.00043 0.00103
Ir1 -0.00207 -0.00210 -0.00113
Ir2 -0.00209 -0.00271 0.00062
Ir3 -0.00144 0.00220 0.00250
Ir4 -0.00107 -0.00073 0.00019
Ir5 -0.00019 -0.00089 -0.00073
Ir6 -0.00228 -0.00518 0.00142
Ir7 0.16158 0.17152 -0.21442
Ir8 0.00119 0.00000 -0.00144
Pt1 0.00074 -0.00039 0.00081
Pt2 -0.00191 0.00032 0.00017
Pt3 0.00014 0.00041 0.00120
Pt4 -0.03127 -0.00549 0.01297
Pt5 0.00025 0.00117 0.00074
Pt6 -0.00059 -0.00174 -0.00043
Pt7 -0.00018 0.00111 0.00005
Pt8 -0.03124 -0.00481 0.01339

Pt1 moved by 0.01500 0.00000 0.00000
Ti1 0.00026 -0.00218 -0.00136
Ti2 0.00568 0.01056 0.00765
Ti3 0.00252 -0.00191 -0.00192
Ti4 0.00055 -0.00117 0.00079
Ti5 0.00007 0.00084 -0.00094
Ti6 -0.00021 0.00180 -0.00306
Ti7 0.00058 -0.00068 -0.00229
Ti8 -0.00186 0.00014 0.00231
Fe1 0.00030 -0.00023 -0.00105
Fe2 0.00091 0.00086 0.00062
Fe3 0.05455 -0.00727 -0.01641
Fe4 0.02682 -0.01785 0.01906
Fe5 0.00045 -0.00098 0.00222
Fe6 0.00015 -0.00070 -0.00038
Fe7 0.00092 0.00000 -0.00048
Fe8 0.00042 0.00271 0.00161
Lu1 0.00102 0.01002 -0.00720
Lu2 0.02943 -0.01391 0.00037
Lu3 0.00172 0.00037 -0.00678
Lu4 -0.00039 -0.00051 0.00021
Lu5 0.00033 0.00175 -0.00065
Lu6 -0.00170 -0.00041 -0.00077
Lu7 0.00620 0.00540 0.00582
Lu8 0.00004 0.00010 0.00105
Ir1 0.00129 -0.00758 -0.00071
Ir2 0.00315 -0.00130 -0.00028
Ir3 0.00016 0.00131 0.00174
Ir4 0.01012 -0.01623 -0.00725
Ir5 0.00084 -0.00356 -0.00160
Ir6 -0.00065 0.00018 -0.00014
Ir7 0.00082 0.00003 -0.00041
Ir8 0.00231 0.00188 -0.00101
Pt1 -0.14631 0.04429 0.01026
Pt2 0.00066 0.00107 0.00054
Pt3 -0.00088 -0.00190 0.00075
Pt4 0.00063 -0.00084 0.00014
Pt5 -0.00122 0.00079 0.00069
Pt6 -0.00010 -0.00170 -0.00156
Pt7 -0.00024 -0.00117 0.00227
Pt8 0.00066 -0.00202 -0.00187

Pt1 moved by -0.01500 0.00000 0.00000
Ti1 0.00022 -0.00129 0.00047
Ti2 -0.00689 -0.00990 -0.00463
Ti3 -0.00005 -0.00089 -0.00118
Ti4 0.00026 0.00011 -0.00054
Ti5 -0.00091 0.00015 0.00076
Ti6 -0.00236 0.00104 0.00599
Ti7 0.00108 0.00053 -0.00042
Ti8 0.00124 0.00348 -0.00143
Fe1 -0.00045 -0.00121 -0.00023
Fe2 -0.00088 -0.00081 -0.00061
Fe3 -0.05128 0.00669 0.01532
Fe4 -0.02572 0.01694 -0.01968
Fe5 -0.00026 0.00075 -0.00049
Fe6 0.00035 -0.00210 0.00004
Fe7 -0.00149 0.00282 0.00081
Fe8 -0.00027 -0.00125 -0.00035
Lu1 -0.00228 -0.01032 0.00557
Lu2 -0.02990 0.01714 0.00028
Lu3 0.00008 0.00146 0.00843
Lu4 0.00023 -0.00052 0.00114
Lu5 -0.00019 -0.00069 -0.00071
Lu6 -0.00010 -0.00143 -0.00067
Lu7 -0.00783 -0.00793 -0.00681
Lu8 0.00114 0.00031 0.00049
Ir1 -0.00186 0.00337 -0.00295
Ir2 -0.00415 -0.00064 0.00065
Ir3 0.00041 0.00293 0.00192
Ir4 -0.00865 0.01744 0.00661
Ir5 -0.00220 0.00273 0.00228
Ir6 0.00065 -0.00018 0.00007
Ir7 -0.00073 -0.00004 0.00043
Ir8 -0.00092 -0.00098 0.00035
Pt1 0.14587 -0.04438 -0.00915
Pt2 -0.00331 -0.00041 -0.00125
Pt3 0.00107 0.00129 0.00046
Pt4 0.00019 0.00004 -0.00058
Pt5 0.00216 0.00217 0.00052
Pt6 -0.00070 -0.00111 0.00038
Pt7 -0.00011 0.00192 -0.00359
Pt8 -0.00149 0.00278 0.00229

Pt1 moved by -0.00681 0.01336 0.00001
Ti1 0.00018 -0.00067 -0.00063
Ti2 -0.00284 0.00013 0.00166
Ti3 0.00174 -0.00165 -0.00086
Ti4 -0.00020 -0.00072 -0.00042
Ti5 0.00029 0.00067 0.00204
Ti6 -0.00210 0.00045 0.00574
Ti7 0.00146 0.00141 -0.00279
Ti8 0.00152 0.00380 -0.00114
Fe1 -0.00057 -0.00027 -0.00030
Fe2 -0.00113 -0.00072 -0.00115
Fe3 -0.02073 0.00028 0.00595
Fe4 -0.02472 0.01623 -0.01980
Fe5 0.00086 0.00085 -0.00073
Fe6 0.00094 -0.00110 -0.00027
Fe7 -0.00028 0.00175 0.00055
Fe8 -0.00105 -0.00007 0.00046
Lu1 0.00754 0.02019 -0.01425
Lu2 -0.02845 0.01450 0.00061
Lu3 -0.00035 0.00050 0.00598
Lu4 0.00057 -0.00044 -0.00023
Lu5 -0.00044 0.00135 -0.00019
Lu6 -0.00037 -0.00109 -0.00090
Lu7 0.00364 0.00322 0.00319
Lu8 0.00205 0.00015 0.00133
Ir1 -0.00578 0.00651 -0.00162
Ir2 -0.00187 -0.00143 0.00031
Ir3 -0.00014 0.00289 0.00199
Ir4 -0.02726 0.05638 0.01670
Ir5 -0.00455 0.01025 0.00316
Ir6 -0.00230 -0.00018 0.00153
Ir7 0.00036 0.00025 0.00053
Ir8 0.00149 0.00197 -0.00067
Pt1 0.10588 -0.13139 -0.00582
Pt2 -0.00155 -0.00050 -0.00042
Pt3 0.00027 -0.00268 0.00128
Pt4 0.00008 -0.00014 0.00017
Pt5 0.00065 -0.00144 -0.00060
Pt6 -0.00086 -0.00125 -0.00104
Pt7 0.00000 0.00091 -0.00129
Pt8 -0.00197 0.00110 0.00194

Pt1 moved by 0.00681 -0.01336 -0.00001
Ti1 0.00033 -0.00281 -0.00028
Ti2 0.00111 -0.00008 0.00090
Ti3 0.00076 -0.00114 -0.00223
Ti4 0.00100 -0.00031 0.00067
Ti5 -0.00099 0.00035 -0.00223
Ti6 -0.00050 0.00237 -0.00284
Ti7 0.00020 -0.00152 0.00023
Ti8 -0.00224 -0.00060 0.00218
Fe1 0.00038 -0.00116 -0.00098
Fe2 0.00117 0.00075 0.00113
Fe3 0.02139 -0.00040 -0.00614
Fe4 0.02597 -0.01681 0.01897
Fe5 -0.00067 -0.00106 0.00247
Fe6 -0.00042 -0.00171 -0.00006
Fe7 -0.00029 0.00103 -0.00029
Fe8 0.00125 0.00149 0.00086
Lu1 -0.00835 -0.01991 0.01218
Lu2 0.02819 -0.01157 0.00013
Lu3 0.00214 0.00129 -0.00455
Lu4 -0.00075 -0.00057 0.00160
Lu5 0.00059 -0.00037 -0.00118
Lu6 -0.00141 -0.00074 -0.00055
Lu7 -0.00512 -0.00550 -0.00402
Lu8 -0.00090 0.00027 0.00020
Ir1 0.00530 -0.01084 -0.00217
Ir2 0.00084 -0.00057 0.00010
Ir3 0.00075 0.00133 0.00168
Ir4 0.03055 -0.05825 -0.01831
Ir5 0.00303 -0.01023 -0.00211
Ir6 0.00227 0.00026 -0.00161
Ir7 -0.00030 -0.00026 -0.00048
Ir8 -0.00011 -0.00105 0.00000
Pt1 -0.10580 0.13359 0.00749
Pt2 -0.00107 0.00119 -0.00023
Pt3 -0.00005 0.00198 -0.00008
Pt4 0.00076 -0.00070 -0.00057
Pt5 0.00019 0.00431 0.00187
Pt6 0.00005 -0.00159 -0.00013
Pt7 -0.00038 -0.00016 -0.00010
Pt8 0.00113 -0.00033 -0.00152

Pt1 moved by -0.00403 -0.00643 0.01294
Ti1 -0.00039 -0.00120 0.00145
Ti2 -0.00050 0.00008 0.00137
Ti3 0.00102 -0.00036 -0.00077
Ti4 0.00108 -0.00002 -0.00061
Ti5 -0.00004 -0.00191 0.00165
Ti6 -0.00085 0.00256 0.00574
Ti7 -0.00054 -0.00029 0.00067
Ti8 -0.00190 -0.00088 0.00090
Fe1 0.00020 -0.00149 0.00085
Fe2 0.00033 0.00020 0.00031
Fe3 -0.02948 0.00553 0.00682
Fe4 0.02160 -0.01486 0.01326
Fe5 -0.00177 -0.00036 0.00125
Fe6 -0.00018 -0.00187 0.00029
Fe7 0.00117 0.00087 0.00117
Fe8 -0.00040 0.00033 0.00033
Lu1 -0.00921 -0.02867 0.01645
Lu2 0.00057 0.00254 -0.00073
Lu3 -0.00865 0.00341 0.03669
Lu4 -0.00033 0.00001 0.00171
Lu5 0.00078 -0.00024 -0.00032
Lu6 -0.00102 -0.00111 -0.00104
Lu7 -0.00121 -0.00252 -0.00226
Lu8 0.00055 -0.00011 0.00003
Ir1 0.00268 -0.00241 -0.00319
Ir2 -0.00260 -0.00116 0.00075
Ir3 0.00012 0.00232 0.00181
Ir4 -0.00158 -0.00009 0.00275
Ir5 -0.00140 -0.00132 0.00231
Ir6 0.00281 -0.00011 -0.00129
Ir7 -0.00105 -0.00143 -0.00036
Ir8 -0.00104 -0.00151 0.00379
Pt1 0.02916 0.03898 -0.08772
Pt2 -0.00138 0.00068 -0.00030
Pt3 0.00118 0.00283 -0.00209
Pt4 0.00107 0.00072 0.00030
Pt5 0.00143 0.00250 0.00013
Pt6 -0.00034 -0.00209 0.00092
Pt7 0.00171 -0.00015 -0.00415
Pt8 -0.00160 0.00262 0.00116

Pt1 moved by 0.00403 0.00643 -0.01294
Ti1 0.00090 -0.00224 -0.00238
Ti2 -0.00108 0.00023 0.00136
Ti3 0.00151 -0.00242 -0.00230
Ti4 -0.00028 -0.00106 0.00080
Ti5 -0.00077 0.00295 -0.00179
Ti6 -0.00170 0.00017 -0.00322
Ti7 0.00226 0.00019 -0.00330
Ti8 0.00121 0.00403 0.00021
Fe1 -0.00033 0.00004 -0.00213
Fe2 -0.00034 -0.00023 -0.00033
Fe3 0.03021 -0.00581 -0.00674
Fe4 -0.02119 0.01480 -0.01481
Fe5 0.00199 0.00011 0.00044
Fe6 0.00072 -0.00093 -0.00065
Fe7 -0.00172 0.00194 -0.00085
Fe8 0.00055 0.00109 0.00093
Lu1 0.00854 0.03001 -0.01890
Lu2 0.00077 -0.00031 0.00148
Lu3 0.00996 -0.00136 -0.03314
Lu4 0.00017 -0.00102 -0.00034
Lu5 -0.00065 0.00126 -0.00105
Lu6 -0.00077 -0.00073 -0.00037
Lu7 -0.00019 0.00026 0.00147
Lu8 0.00065 0.00055 0.00150
Ir1 -0.00337 -0.00178 -0.00048
Ir2 0.00161 -0.00083 -0.00030
Ir3 0.00048 0.00198 0.00191
Ir4 0.00277 0.00195 -0.00309
Ir5 0.00004 0.00033 -0.00171
Ir6 -0.00270 0.00000 0.00128
Ir7 0.00108 0.00142 0.00034
Ir8 0.00243 0.00249 -0.00438
Pt1 -0.02811 -0.04100 0.08728
Pt2 -0.00122 0.00000 -0.00036
Pt3 -0.00088 -0.00340 0.00320
Pt4 -0.00022 -0.00146 -0.00069
Pt5 -0.00049 0.00043 0.00111
Pt6 -0.00049 -0.00075 -0.00210
Pt7 -0.00210 0.00095 0.00289
Pt8 0.00074 -0.00184 -0.00079

Pt3 moved by 0.01500 0.00000 0.00000
Ti1 -0.00034 -0.00046 0.00086
Ti2 0.00010 -0.00035 0.00028
Ti3 0.01610 -0.01229 -0.00295
Ti4 0.00031 -0.00083 0.00024
Ti5 -0.00068 0.00056 -0.00068
Ti6 -0.00013 0.00161 0.00168
Ti7 0.00072 -0.00040 -0.00179
Ti8 0.02888 -0.01054 0.00153
Fe1 0.00035 -0.00240 -0.00055
Fe2 0.00124 -0.00029 -0.00045
Fe3 0.00080 0.00047 0.00035
Fe4 0.00343 -0.00066 0.00016
Fe5 0.00023 -0.00097 0.00111
Fe6 0.00202 -0.00358 -0.00006
Fe7 0.00075 0.00099 -0.00038
Fe8 -0.00003 0.00015 0.00073
Lu1 -0.00004 -0.00090 -0.00058
Lu2 0.00077 0.00335 -0.00024
Lu3 0.00681 0.00369 0.00348
Lu4 0.00158 -0.00154 -0.00119
Lu5 0.00083 0.00254 -0.00162
Lu6 -0.00072 -0.00152 -0.00095
Lu7 0.00283 -0.00163 -0.00759
Lu8 0.01444 0.00948 0.00928
Ir1 0.00147 -0.00053 -0.00214
Ir2 0.00075 -0.00033 0.00042
Ir3 0.00113 -0.00182 -0.00050
Ir4 0.00140 -0.00083 -0.00058
Ir5 0.00011 0.00195 0.00039
Ir6 0.00110 -0.00042 -0.00023
Ir7 0.00062 -0.00034 0.00000
Ir8 0.00042 0.00062 0.00101
Pt1 0.00043 -0.00065 0.00103
Pt2 -0.00144 0.00055 0.00188
Pt3 -0.09325 0.01780 0.00124
Pt4 0.00121 0.00046 -0.00007
Pt5 0.00825 0.00216 -0.00199
Pt6 0.00000 -0.00192 0.00122
Pt7 -0.00050 0.00039 -0.00166
Pt8 -0.00194 -0.00157 -0.00067

Pt3 moved by -0.01500 0.00000 0.00000
Ti1 0.00089 -0.00301 -0.00181
Ti2 -0.00175 0.00050 0.00235
Ti3 -0.01482 0.01035 -0.00009
Ti4 0.00048 -0.00021 -0.00004
Ti5 -0.00006 0.00049 0.00046
Ti6 -0.00240 0.00123 0.00141
Ti7 0.00095 0.00023 -0.00085
Ti8 -0.02782 0.01305 -0.00061
Fe1 -0.00046 0.00096 -0.00071
Fe2 -0.00126 0.00026 0.00044
Fe3 -0.00077 -0.00045 -0.00041
Fe4 -0.00370 0.00085 -0.00181
Fe5 0.00000 0.00075 0.00057
Fe6 -0.00155 0.00086 -0.00027
Fe7 -0.00130 0.00178 0.00077
Fe8 0.00019 0.00128 0.00054
Lu1 -0.00115 0.00046 -0.00097
Lu2 0.00067 -0.00104 0.00087
Lu3 -0.00458 -0.00155 -0.00177
Lu4 -0.00172 0.00052 0.00270
Lu5 -0.00068 -0.00153 0.00029
Lu6 -0.00104 -0.00029 -0.00048
Lu7 -0.00412 -0.00054 0.00661
Lu8 -0.01392 -0.00961 -0.00826
Ir1 -0.00206 -0.00372 -0.00156
Ir2 -0.00172 -0.00171 -0.00009
Ir3 -0.00059 0.00584 0.00410
Ir4 -0.00034 0.00279 0.00015
Ir5 -0.00150 -0.00287 0.00026
Ir6 -0.00114 0.00040 0.00029
Ir7 -0.00060 0.00035 0.00000
Ir8 0.00099 0.00033 -0.00162
Pt1 0.00238 -0.00002 -0.00044
Pt2 -0.00131 0.00020 -0.00267
Pt3 0.09368 -0.01795 0.00008
Pt4 -0.00035 -0.00121 -0.00032
Pt5 -0.00811 0.00039 0.00356
Pt6 -0.00075 -0.00096 -0.00226
Pt7 0.00024 0.00033 0.00048
Pt8 0.00109 0.00245 0.00110

Pt3 moved by -0.00681 0.01336 0.00001
Ti1 0.00009 -0.00213 -0.00073
Ti2 -0.00122 -0.00057 0.00230
Ti3 -0.02004 0.01641 -0.00179
Ti4 0.00172 -0.00021 -0.00195
Ti5 -0.00002 0.00064 0.00021
Ti6 -0.00127 0.00111 0.00188
Ti7 0.00139 0.00078 -0.00106
Ti8 -0.02024 0.01089 0.00138
Fe1 -0.00154 0.00195 -0.00119
Fe2 0.00003 0.00037 0.00036
Fe3 -0.00287 0.00062 0.00014
Fe4 -0.00135 0.00022 -0.00072
Fe5 -0.00080 -0.00014 0.00055
Fe6 0.00006 -0.00049 -0.00105
Fe7 -0.00106 0.00214 0.00034
Fe8 -0.00012 0.00063 0.00007
Lu1 -0.00129 -0.00005 -0.00095
Lu2 0.00027 0.00580 -0.00187
Lu3 0.00187 0.00155 0.00109
Lu4 -0.00176 0.00124 0.00610
Lu5 0.00143 0.01423 -0.00830
Lu6 -0.00182 -0.00070 -0.00071
Lu7 -0.00265 -0.00023 0.00254
Lu8 0.00275 0.00250 0.00242
Ir1 -0.00001 -0.00060 -0.00176
Ir2 -0.00264 0.00210 0.00094
Ir3 -0.00245 0.01220 0.00508
Ir4 -0.00065 0.00141 0.00033
Ir5 0.00100 0.00156 0.00041
Ir6 -0.00100 0.00156 -0.00062
Ir7 -0.00199 -0.00003 0.00016
Ir8 0.00128 0.00044 0.00126
Pt1 0.00040 -0.00326 0.00123
Pt2 -0.00273 0.00012 -0.00251
Pt3 0.05856 -0.07034 -0.00265
Pt4 0.00117 0.00160 0.00027
Pt5 -0.00232 -0.00152 0.00304
Pt6 0.00014 -0.00195 -0.00278
Pt7 0.00006 0.00075 -0.00134
Pt8 -0.00039 -0.00060 -0.00010

Pt3 moved by 0.00681 -0.01336 -0.00001
Ti1 0.00042 -0.00131 -0.00020
Ti2 -0.00047 0.00079 0.00032
Ti3 0.02111 -0.01826 -0.00128
Ti4 -0.00095 -0.00083 0.00220
Ti5 -0.00077 0.00041 -0.00042
Ti6 -0.00127 0.00170 0.00121
Ti7 0.00031 -0.00092 -0.00161
Ti8 0.02112 -0.00823 -0.00047
Fe1 0.00138 -0.00341 -0.00008
Fe2 -0.00005 -0.00040 -0.00040
Fe3 0.00293 -0.00063 -0.00014
Fe4 0.00109 -0.00001 -0.00095
Fe5 0.00103 -0.00007 0.00109
Fe6 0.00047 -0.00225 0.00075
Fe7 0.00053 0.00061 0.00002
Fe8 0.00028 0.00080 0.00120
Lu1 0.00015 -0.00033 -0.00059
Lu2 0.00116 -0.00314 0.00236
Lu3 0.00002 0.00043 0.00046
Lu4 0.00156 -0.00222 -0.00451
Lu5 -0.00142 -0.01396 0.00746
Lu6 0.00002 -0.00115 -0.00073
Lu7 0.00131 -0.00192 -0.00346
Lu8 -0.00161 -0.00209 -0.00091
Ir1 -0.00055 -0.00356 -0.00192
Ir2 0.00164 -0.00417 -0.00059
Ir3 0.00312 -0.00876 -0.00179
Ir4 0.00169 0.00060 -0.00074
Ir5 -0.00239 -0.00247 0.00024
Ir6 0.00091 -0.00153 0.00070
Ir7 0.00197 0.00005 -0.00015
Ir8 0.00012 0.00050 -0.00187
Pt1 0.00236 0.00257 -0.00060
Pt2 -0.00004 0.00061 0.00171
Pt3 -0.05818 0.07016 0.00370
Pt4 -0.00036 -0.00239 -0.00065
Pt5 0.00303 0.00423 -0.00178
Pt6 -0.00089 -0.00090 0.00173
Pt7 -0.00033 -0.00005 0.00013
Pt8 -0.00046 0.00149 0.00054

Pt3 moved by -0.00403 -0.00643 0.01294
Ti1 0.00068 -0.00141 -0.00133
Ti2 -0.00077 0.00015 0.00270
Ti3 0.00237 -0.00648 0.00290
Ti4 -0.00066 -0.00124 0.00018
Ti5 -0.00034 0.00048 0.00041
Ti6 -0.00110 0.00134 0.00117
Ti7 -0.00047 -0.00058 -0.00147
Ti8 -0.00118 0.00430 0.00254
Fe1 0.00058 -0.00175 0.00031
Fe2 -0.00106 -0.00010 0.00033
Fe3 0.00243 -0.00114 0.00019
Fe4 -0.00051 0.00078 -0.00152
Fe5 -0.00439 0.00287 0.00076
Fe6 0.00121 -0.00211 0.00028
Fe7 -0.00097 0.00219 0.00100
Fe8 0.00054 0.00098 0.00062
Lu1 -0.00037 -0.00024 -0.00114
Lu2 0.00190 -0.00297 0.00350
Lu3 -0.00062 -0.00095 0.00134
Lu4 -0.00486 0.00419 0.01274
Lu5 -0.00211 -0.01736 0.00988
Lu6 -0.00019 -0.00078 -0.00121
Lu7 -0.00875 0.00074 0.01696
Lu8 0.00113 0.00059 0.00132
Ir1 -0.00190 -0.00396 0.00198
Ir2 0.00144 -0.00349 -0.00071
Ir3 -0.00025 -0.00009 0.00200
Ir4 -0.00017 0.00224 -0.00013
Ir5 -0.00189 -0.00263 -0.00039
Ir6 0.00275 -0.00223 -0.00001
Ir7 -0.00029 0.00050 0.00040
Ir8 0.00198 0.00252 0.00201
Pt1 0.00247 0.00189 -0.00271
Pt2 0.00176 0.00114 -0.00292
Pt3 0.01825 0.02232 -0.05446
Pt4 -0.00016 -0.00122 0.00260
Pt5 -0.00489 0.00312 0.00070
Pt6 -0.00049 -0.00204 -0.00331
Pt7 -0.00098 -0.00104 0.00350
Pt8 -0.00009 0.00146 -0.00096

Pt3 moved by 0.00403 0.00643 -0.01294
Ti1 -0.00014 -0.00203 0.00039
Ti2 -0.00091 0.00002 -0.00007
Ti3 0.00041 0.00332 -0.00597
Ti4 0.00142 0.00021 0.00000
Ti5 -0.00043 0.00058 -0.00063
Ti6 -0.00144 0.00146 0.00191
Ti7 0.00218 0.00040 -0.00117
Ti8 0.00042 -0.00069 -0.00155
Fe1 -0.00071 0.00032 -0.00158
Fe2 0.00105 0.00007 -0.00033
Fe3 -0.00241 0.00114 -0.00022
Fe4 0.00029 -0.00057 -0.00012
Fe5 0.00466 -0.00304 0.00089
Fe6 -0.00076 -0.00061 -0.00061
Fe7 0.00047 0.00055 -0.00064
Fe8 -0.00038 0.00045 0.00066
Lu1 -0.00079 -0.00015 -0.00040
Lu2 -0.00046 0.00568 -0.00306
Lu3 0.00235 0.00272 0.00006
Lu4 0.00447 -0.00494 -0.01055
Lu5 0.00216 0.01738 -0.01075
Lu6 -0.00158 -0.00105 -0.00022
Lu7 0.00779 -0.00310 -0.01875
Lu8 0.00020 -0.00004 0.00034
Ir1 0.00134 -0.00024 -0.00564
Ir2 -0.00242 0.00151 0.00106
Ir3 0.00081 0.00418 0.00161
Ir4 0.00121 -0.00027 -0.00027
Ir5 0.00049 0.00172 0.00102
Ir6 -0.00287 0.00226 0.00005
Ir7 0.00034 -0.00051 -0.00042
Ir8 -0.00058 -0.00158 -0.00262
Pt1 0.00033 -0.00267 0.00338
Pt2 -0.00466 -0.00036 0.00202
Pt3 -0.01768 -0.02226 0.05535
Pt4 0.00099 0.00041 -0.00301
Pt5 0.00513 -0.00057 0.00084
Pt6 -0.00022 -0.00089 0.00232
Pt7 0.00069 0.00174 -0.00468
Pt8 -0.00076 -0.00059 0.00138

Pt4 moved by 0.01500 0.00000 0.00000
Ti1 -0.00105 -0.00153 -0.00153
Ti2 -0.00011 -0.00085 -0.00359
Ti3 0.00161 -0.00046 0.00003
Ti4 0.00123 -0.00310 -0.00049
Ti5 0.00031 0.00039 0.00074
Ti6 -0.00032 0.00467 0.00387
Ti7 0.00100 0.00017 -0.00351
Ti8 -0.00046 0.00141 0.00131
Fe1 -0.00008 -0.00158 0.00015
Fe2 0.00024 0.00048 -0.00068
Fe3 -0.00022 0.00050 0.00002
Fe4 0.00026 0.00075 0.00061
Fe5 0.00114 -0.00025 0.00014
Fe6 0.00077 -0.00194 0.00111
Fe7 0.01078 -0.01784 -0.00651
Fe8 0.02586 -0.01334 0.01882
Lu1 0.00075 -0.00017 -0.00097
Lu2 0.00032 0.00156 0.00132
Lu3 0.01668 0.01815 0.01452
Lu4 -0.00077 0.00074 0.00018
Lu5 0.00189 0.00804 -0.00453
Lu6 0.02301 -0.01995 -0.00151
Lu7 -0.00020 -0.00203 -0.00430
Lu8 0.00009 0.00038 0.00098
Ir1 -0.00341 -0.00481 0.00061
Ir2 -0.00055 -0.00109 0.00041
Ir3 0.00191 0.00178 0.00073
Ir4 0.00132 -0.00095 -0.00091
Ir5 0.00192 0.00094 0.00049
Ir6 0.00045 -0.00099 -0.00045
Ir7 0.06416 -0.00003 -0.01741
Ir8 0.01108 0.00095 -0.00172
Pt1 0.00157 -0.00062 0.00099
Pt2 -0.00026 -0.00084 -0.00192
Pt3 0.00092 0.00092 0.00078
Pt4 -0.16722 0.03218 0.00271
Pt5 -0.00099 0.00056 0.00085
Pt6 -0.00013 -0.00136 -0.00095
Pt7 -0.00166 -0.00039 -0.00103
Pt8 0.00817 -0.00047 0.00064

Pt4 moved by -0.01500 0.00000 0.00000
Ti1 0.00162 -0.00192 0.00060
Ti2 -0.00170 0.00104 0.00607
Ti3 0.00085 -0.00235 -0.00303
Ti4 -0.00045 0.00217 0.00057
Ti5 -0.00100 0.00064 -0.00095
Ti6 -0.00211 -0.00149 -0.00065
Ti7 0.00079 -0.00044 0.00090
Ti8 -0.00007 0.00204 -0.00031
Fe1 -0.00008 0.00013 -0.00133
Fe2 -0.00027 -0.00044 0.00051
Fe3 0.00025 -0.00049 -0.00001
Fe4 -0.00052 -0.00050 -0.00218
Fe5 -0.00090 0.00005 0.00152
Fe6 -0.00028 -0.00087 -0.00151
Fe7 -0.01086 0.02012 0.00666
Fe8 -0.02443 0.01388 -0.01676
Lu1 -0.00193 -0.00019 -0.00058
Lu2 0.00104 0.00064 -0.00059
Lu3 -0.01540 -0.01697 -0.01366
Lu4 0.00060 -0.00178 0.00121
Lu5 -0.00174 -0.00687 0.00310
Lu6 -0.02613 0.01917 0.00008
Lu7 -0.00116 -0.00011 0.00357
Lu8 0.00105 0.00000 0.00053
Ir1 0.00282 0.00051 -0.00412
Ir2 -0.00043 -0.00091 0.00005
Ir3 -0.00123 0.00248 0.00299
Ir4 -0.00037 0.00293 0.00038
Ir5 -0.00334 -0.00177 -0.00008
Ir6 -0.00046 0.00100 0.00044
Ir7 -0.05978 -0.00026 0.01637
Ir8 -0.01052 -0.00031 0.00147
Pt1 0.00113 -0.00008 -0.00038
Pt2 -0.00241 0.00154 0.00131
Pt3 -0.00064 -0.00159 0.00038
Pt4 0.16444 -0.03199 -0.00218
Pt5 0.00183 0.00222 0.00030
Pt6 -0.00066 -0.00150 -0.00023
Pt7 0.00137 0.00109 -0.00012
Pt8 -0.00891 0.00122 -0.00033

Pt4 moved by -0.00681 0.01336 0.00001
Ti1 -0.00045 -0.00040 -0.00001
Ti2 -0.00189 0.00024 0.00790
Ti3 0.00077 -0.00131 -0.00087
Ti4 0.00643 0.01004 -0.00693
Ti5 -0.00054 0.00016 0.00011
Ti6 -0.00104 -0.00219 0.00001
Ti7 0.00067 0.00005 -0.00052
Ti8 -0.00071 0.00146 -0.00023
Fe1 0.00052 -0.00055 -0.00106
Fe2 -0.00104 0.00051 -0.00061
Fe3 0.00069 0.00029 -0.00034
Fe4 -0.00136 0.00045 -0.00263
Fe5 -0.00009 0.00078 0.00227
Fe6 -0.00003 -0.00105 -0.00126
Fe7 -0.02909 0.04483 0.01545
Fe8 -0.02826 0.01495 -0.01707
Lu1 0.00031 0.00028 -0.00133
Lu2 0.00098 0.00102 0.00070
Lu3 0.01062 0.00855 0.00766
Lu4 0.00009 -0.00053 0.00037
Lu5 0.00380 0.01143 -0.00751
Lu6 -0.02978 0.01902 -0.00073
Lu7 -0.00151 -0.00032 0.00538
Lu8 0.00100 -0.00041 0.00057
Ir1 0.00021 -0.00432 -0.00226
Ir2 -0.00035 -0.00071 0.00087
Ir3 0.00000 0.00282 0.00238
Ir4 0.00144 0.00046 -0.00008
Ir5 -0.00293 0.00009 -0.00285
Ir6 -0.00202 0.00395 0.00025
Ir7 -0.01748 0.00245 0.00671
Ir8 -0.00336 0.00088 0.00178
Pt1 0.00084 -0.00017 0.00105
Pt2 -0.00396 0.00050 0.00188
Pt3 0.00054 0.00148 0.00106
Pt4 0.10336 -0.11413 -0.00758
Pt5 -0.00006 0.00366 -0.00009
Pt6 0.00003 -0.00123 -0.00056
Pt7 -0.00131 -0.00129 -0.00086
Pt8 -0.00504 -0.00175 -0.00104

Pt4 moved by 0.00681 -0.01336 -0.00001
Ti1 0.00095 -0.00311 -0.00093
Ti2 0.00015 -0.00002 -0.00537
Ti3 0.00175 -0.00151 -0.00224
Ti4 -0.00589 -0.01174 0.00749
Ti5 -0.00022 0.00095 -0.00028
Ti6 -0.00169 0.00509 0.00300
Ti7 0.00107 -0.00014 -0.00209
Ti8 0.00022 0.00195 0.00121
Fe1 -0.00068 -0.00091 -0.00019
Fe2 0.00099 -0.00046 0.00055
Fe3 -0.00068 -0.00028 0.00033
Fe4 0.00114 -0.00022 0.00104
Fe5 0.00035 -0.00101 -0.00060
Fe6 0.00052 -0.00175 0.00094
Fe7 0.03054 -0.04474 -0.01622
Fe8 0.03000 -0.01410 0.01943
Lu1 -0.00151 -0.00069 -0.00021
Lu2 0.00037 0.00114 0.00002
Lu3 -0.00898 -0.00667 -0.00632
Lu4 -0.00024 -0.00055 0.00099
Lu5 -0.00343 -0.00987 0.00586
Lu6 0.02622 -0.01969 -0.00078
Lu7 0.00014 -0.00179 -0.00591
Lu8 0.00015 0.00083 0.00098
Ir1 -0.00085 -0.00012 -0.00138
Ir2 -0.00065 -0.00134 -0.00045
Ir3 0.00057 0.00143 0.00125
Ir4 -0.00046 0.00158 -0.00044
Ir5 0.00147 -0.00094 0.00331
Ir6 0.00200 -0.00398 -0.00028
Ir7 0.01836 -0.00252 -0.00690
Ir8 0.00467 -0.00005 -0.00235
Pt1 0.00182 -0.00057 -0.00042
Pt2 0.00129 0.00018 -0.00247
Pt3 -0.00024 -0.00213 0.00010
Pt4 -0.10444 0.11572 0.00761
Pt5 0.00093 -0.00084 0.00121
Pt6 -0.00084 -0.00160 -0.00065
Pt7 0.00090 0.00196 -0.00032
Pt8 0.00422 0.00251 0.00146

Pt4 moved by -0.00403 -0.00643 0.01294
Ti1 0.00019 -0.00382 0.00110
Ti2 -0.00063 -0.00135 0.00622
Ti3 -0.00002 -0.00063 -0.00219
Ti4 -0.00612 -0.00960 0.00762
Ti5 -0.00163 0.00069 -0.00016
Ti6 0.00114 0.00348 0.00197
Ti7 0.00269 0.00147 0.00215
Ti8 0.00000 0.00190 -0.00070
Fe1 -0.00140 0.00060 -0.00167
Fe2 0.00169 -0.00231 0.00267
Fe3 -0.00059 0.00005 0.00039
Fe4 -0.00005 0.00112 -0.00028
Fe5 0.00008 -0.00062 0.00223
Fe6 -0.00011 -0.00153 -0.00004
Fe7 -0.00087 0.00071 -0.00224
Fe8 0.02666 -0.01224 0.01611
Lu1 -0.00150 -0.00128 0.00051
Lu2 0.00006 0.00079 -0.00006
Lu3 0.00117 -0.00003 -0.00086
Lu4 0.00102 -0.00128 0.00066
Lu5 -0.00449 -0.01574 0.00704
Lu6 0.00042 -0.00124 -0.00179
Lu7 -0.00530 0.00572 0.02835
Lu8 0.00057 0.00069 0.00028
Ir1 0.00205 0.00002 -0.00684
Ir2 0.00042 0.00034 -0.00129
Ir3 -0.00091 0.00071 0.00385
Ir4 0.00082 0.00087 0.00035
Ir5 0.00176 -0.00179 0.00051
Ir6 0.00094 -0.00062 0.00066
Ir7 -0.04290 0.00054 0.01217
Ir8 -0.00585 0.00028 0.00193
Pt1 0.00179 0.00021 0.00050
Pt2 -0.00239 0.00161 0.00021
Pt3 -0.00031 -0.00130 0.00336
Pt4 0.03252 0.03287 -0.08033
Pt5 0.00117 0.00004 0.00082
Pt6 -0.00058 -0.00098 -0.00094
Pt7 0.00037 0.00077 -0.00199
Pt8 -0.00189 0.00085 -0.00024

Pt4 moved by 0.00403 0.00643 -0.01294
Ti1 0.00034 0.00030 -0.00198
Ti2 -0.00103 0.00157 -0.00411
Ti3 0.00258 -0.00221 -0.00090
Ti4 0.00657 0.00783 -0.00700
Ti5 0.00088 0.00033 -0.00009
Ti6 -0.00355 -0.00056 0.00118
Ti7 -0.00095 -0.00158 -0.00483
Ti8 -0.00052 0.00149 0.00164
Fe1 0.00128 -0.00208 0.00044
Fe2 -0.00170 0.00225 -0.00260
Fe3 0.00060 -0.00007 -0.00041
Fe4 -0.00019 -0.00091 -0.00139
Fe5 0.00015 0.00040 -0.00054
Fe6 0.00062 -0.00122 -0.00033
Fe7 0.00047 0.00216 0.00269
Fe8 -0.02588 0.01349 -0.01476
Lu1 0.00028 0.00087 -0.00207
Lu2 0.00130 0.00137 0.00080
Lu3 0.00062 0.00185 0.00226
Lu4 -0.00119 0.00024 0.00071
Lu5 0.00495 0.01778 -0.00883
Lu6 -0.00233 -0.00055 0.00036
Lu7 0.00369 -0.00743 -0.02759
Lu8 0.00059 -0.00029 0.00125
Ir1 -0.00272 -0.00428 0.00316
Ir2 -0.00140 -0.00244 0.00176
Ir3 0.00142 0.00355 -0.00017
Ir4 0.00024 0.00115 -0.00081
Ir5 -0.00332 0.00097 -0.00002
Ir6 -0.00093 0.00061 -0.00064
Ir7 0.04447 -0.00075 -0.01220
Ir8 0.00672 0.00041 -0.00227
Pt1 0.00091 -0.00089 0.00016
Pt2 -0.00028 -0.00091 -0.00086
Pt3 0.00061 0.00067 -0.00215
Pt4 -0.03332 -0.03392 0.07860
Pt5 -0.00032 0.00275 0.00034
Pt6 -0.00019 -0.00178 -0.00021
Pt7 -0.00064 -0.00011 0.00082
Pt8 0.00114 -0.00003 0.00062

Pt5 moved by 0.01500 0.00000 0.00000
Ti1 0.00023 -0.00284 -0.00492
Ti2 -0.00161 0.00084 0.00129
Ti3 0.00173 -0.00311 -0.00138
Ti4 0.00099 0.00077 0.00273
Ti5 0.00355 0.00430 0.00252
Ti6 -0.00039 0.00107 0.00151
Ti7 0.00018 -0.00074 -0.00056
Ti8 0.00097 0.00235 -0.00111
Fe1 0.00051 -0.00048 -0.00109
Fe2 -0.00044 0.00063 -0.00015
Fe3 0.00000 0.00028 -0.00004
Fe4 0.02406 -0.01583 0.01516
Fe5 0.00081 -0.00040 0.00048
Fe6 0.00080 -0.00313 0.00045
Fe7 0.00910 -0.01507 -0.00531
Fe8 0.00027 0.00199 0.00323
Lu1 -0.00132 0.00003 0.00002
Lu2 0.00172 0.00078 0.00031
Lu3 0.00009 0.00204 0.00003
Lu4 0.01151 0.01239 0.01018
Lu5 0.02454 -0.01814 0.00065
Lu6 0.00106 0.00696 -0.00616
Lu7 -0.00109 -0.00081 -0.00049
Lu8 0.00034 -0.00109 -0.00487
Ir1 -0.00015 -0.00252 -0.00156
Ir2 -0.00068 -0.00040 -0.00024
Ir3 0.00242 -0.00002 -0.00018
Ir4 0.00109 -0.00141 -0.00081
Ir5 -0.00223 -0.00270 -0.00130
Ir6 0.06644 -0.00042 -0.01795
Ir7 0.00038 -0.00097 -0.00056
Ir8 0.00172 0.00145 -0.00027
Pt1 -0.00038 -0.00098 0.00059
Pt2 -0.00106 -0.00002 -0.00034
Pt3 0.00874 0.00100 -0.00230
Pt4 -0.00102 -0.00164 -0.00039
Pt5 -0.16155 0.03551 0.01319
Pt6 0.00857 -0.00175 -0.00058
Pt7 0.00027 0.00107 -0.00017
Pt8 -0.00016 0.00101 0.00036

Pt5 moved by -0.01500 0.00000 0.00000
Ti1 0.00035 -0.00067 0.00418
Ti2 -0.00006 -0.00067 0.00137
Ti3 0.00074 0.00014 -0.00154
Ti4 -0.00018 -0.00183 -0.00261
Ti5 -0.00444 -0.00364 -0.00291
Ti6 -0.00212 0.00173 0.00160
Ti7 0.00149 0.00062 -0.00213
Ti8 -0.00149 0.00106 0.00202
Fe1 -0.00069 -0.00096 -0.00015
Fe2 0.00042 -0.00063 0.00010
Fe3 -0.00006 -0.00030 0.00010
Fe4 -0.02560 0.01697 -0.01758
Fe5 -0.00057 0.00019 0.00116
Fe6 -0.00029 0.00040 -0.00078
Fe7 -0.00994 0.01838 0.00588
Fe8 -0.00011 -0.00060 -0.00207
Lu1 0.00018 -0.00045 -0.00156
Lu2 -0.00038 0.00136 0.00041
Lu3 0.00175 -0.00019 0.00141
Lu4 -0.01128 -0.01288 -0.00837
Lu5 -0.02300 0.01811 -0.00197
Lu6 -0.00283 -0.00893 0.00479
Lu7 -0.00025 -0.00134 -0.00026
Lu8 0.00079 0.00146 0.00640
Ir1 -0.00044 -0.00169 -0.00204
Ir2 -0.00035 -0.00150 0.00058
Ir3 -0.00188 0.00426 0.00382
Ir4 0.00004 0.00335 0.00041
Ir5 0.00081 0.00169 0.00190
Ir6 -0.07115 0.00088 0.01924
Ir7 -0.00040 0.00096 0.00055
Ir8 -0.00033 -0.00052 -0.00036
Pt1 0.00300 0.00023 0.00002
Pt2 -0.00165 0.00070 -0.00034
Pt3 -0.00762 -0.00135 0.00306
Pt4 0.00181 0.00091 0.00002
Pt5 0.16642 -0.03351 -0.01308
Pt6 -0.00952 -0.00106 -0.00048
Pt7 -0.00049 -0.00046 -0.00085
Pt8 -0.00068 -0.00023 0.00002

Pt5 moved by -0.00681 0.01336 0.00001
Ti1 -0.00055 -0.00101 0.00496
Ti2 -0.00164 0.00001 0.00180
Ti3 0.00687 0.00657 -0.00774
Ti4 0.00036 -0.00107 0.00078
Ti5 -0.00309 -0.00181 -0.00089
Ti6 -0.00175 0.00099 0.00192
Ti7 0.00096 0.00032 -0.00221
Ti8 -0.00085 0.00329 0.00086
Fe1 0.00078 0.00008 0.00028
Fe2 0.00048 0.00000 -0.00016
Fe3 -0.00173 0.00059 0.00132
Fe4 -0.02775 0.01759 -0.02081
Fe5 0.00045 0.00035 0.00007
Fe6 -0.00002 -0.00078 -0.00037
Fe7 -0.02793 0.04476 0.01607
Fe8 -0.00062 0.00088 -0.00195
Lu1 -0.00008 -0.00040 -0.00061
Lu2 0.00076 0.00213 0.00034
Lu3 0.00115 0.00047 0.00062
Lu4 0.00630 0.00506 0.00492
Lu5 -0.02608 0.01718 -0.00247
Lu6 0.00285 0.01164 -0.00902
Lu7 0.00003 -0.00122 0.00010
Lu8 -0.00017 0.00046 0.00826
Ir1 -0.00092 -0.00188 -0.00102
Ir2 -0.00029 -0.00162 0.00119
Ir3 -0.00305 0.00233 0.00343
Ir4 0.00134 0.00130 -0.00055
Ir5 -0.00282 -0.00037 -0.00001
Ir6 -0.02059 -0.00054 0.00762
Ir7 -0.00165 0.00240 0.00048
Ir8 0.00131 0.00229 0.00021
Pt1 0.00151 -0.00325 -0.00054
Pt2 -0.00174 0.00055 -0.00105
Pt3 -0.00274 -0.00328 0.00269
Pt4 0.00030 0.00207 -0.00076
Pt5 0.10662 -0.10359 -0.00568
Pt6 -0.00484 -0.00205 -0.00094
Pt7 -0.00071 -0.00077 -0.00178
Pt8 -0.00047 0.00032 0.00065

Pt5 moved by 0.00681 -0.01336 -0.00001
Ti1 0.00113 -0.00249 -0.00577
Ti2 -0.00008 0.00013 0.00089
Ti3 -0.00410 -0.00881 0.00433
Ti4 0.00044 0.00000 -0.00052
Ti5 0.00256 0.00285 0.00074
Ti6 -0.00078 0.00172 0.00117
Ti7 0.00069 -0.00042 -0.00049
Ti8 0.00036 0.00007 0.00007
Fe1 -0.00097 -0.00152 -0.00151
Fe2 -0.00050 0.00000 0.00011
Fe3 0.00173 -0.00061 -0.00127
Fe4 0.02579 -0.01663 0.01805
Fe5 -0.00019 -0.00056 0.00159
Fe6 0.00053 -0.00198 -0.00001
Fe7 0.02563 -0.03938 -0.01464
Fe8 0.00076 0.00051 0.00311
Lu1 -0.00108 0.00001 -0.00089
Lu2 0.00063 0.00005 0.00041
Lu3 0.00067 0.00139 0.00081
Lu4 -0.00631 -0.00608 -0.00342
Lu5 0.02787 -0.01719 0.00118
Lu6 -0.00485 -0.01399 0.00790
Lu7 -0.00137 -0.00095 -0.00085
Lu8 0.00132 -0.00010 -0.00681
Ir1 0.00037 -0.00228 -0.00262
Ir2 -0.00077 -0.00032 -0.00078
Ir3 0.00360 0.00192 0.00019
Ir4 -0.00024 0.00061 0.00018
Ir5 0.00154 -0.00085 0.00052
Ir6 0.01970 0.00072 -0.00741
Ir7 0.00166 -0.00238 -0.00046
Ir8 0.00006 -0.00139 -0.00085
Pt1 0.00121 0.00257 0.00113
Pt2 -0.00094 0.00015 0.00045
Pt3 0.00312 0.00274 -0.00159
Pt4 0.00049 -0.00283 0.00044
Pt5 -0.10383 0.10426 0.00636
Pt6 0.00400 -0.00080 -0.00024
Pt7 0.00049 0.00141 0.00073
Pt8 -0.00036 0.00045 -0.00027

Pt5 moved by -0.00403 -0.00643 0.01294
Ti1 0.00104 -0.00155 0.00356
Ti2 0.00017 -0.00204 0.00183
Ti3 -0.00519 -0.00709 0.00414
Ti4 -0.00081 0.00000 -0.00062
Ti5 0.00165 0.00351 0.00043
Ti6 -0.00250 0.00210 0.00296
Ti7 0.00135 -0.00062 -0.00223
Ti8 0.00058 -0.00005 0.00338
Fe1 -0.00099 -0.00136 -0.00011
Fe2 -0.00020 -0.00008 -0.00010
Fe3 0.00210 -0.00206 -0.00015
Fe4 0.02308 -0.01287 0.01365
Fe5 -0.00068 0.00019 0.00141
Fe6 0.00006 -0.00076 -0.00010
Fe7 -0.00074 0.00008 -0.00191
Fe8 0.00014 0.00141 0.00107
Lu1 -0.00088 -0.00020 -0.00099
Lu2 0.00029 0.00068 0.00093
Lu3 0.00190 0.00069 0.00100
Lu4 -0.00016 -0.00148 0.00030
Lu5 0.00170 -0.00013 -0.00158
Lu6 -0.00586 -0.02137 0.01124
Lu7 -0.00099 -0.00100 -0.00074
Lu8 -0.00509 0.00586 0.03306
Ir1 0.00019 -0.00135 -0.00104
Ir2 -0.00013 0.00053 -0.00053
Ir3 -0.00018 0.00440 0.00226
Ir4 0.00152 0.00033 -0.00008
Ir5 -0.00059 -0.00072 -0.00024
Ir6 -0.04808 0.00281 0.01334
Ir7 0.00096 0.00016 0.00072
Ir8 -0.00031 -0.00060 0.00301
Pt1 0.00214 0.00018 -0.00046
Pt2 -0.00212 -0.00045 0.00086
Pt3 -0.00456 0.00174 0.00045
Pt4 0.00136 -0.00144 0.00027
Pt5 0.04193 0.03482 -0.08434
Pt6 -0.00277 -0.00132 -0.00082
Pt7 0.00153 -0.00094 -0.00319
Pt8 -0.00084 -0.00002 -0.00064

Pt5 moved by 0.00403 0.00643 -0.01294
Ti1 -0.00053 -0.00194 -0.00401
Ti2 -0.00184 0.00226 0.00078
Ti3 0.00803 0.00486 -0.00755
Ti4 0.00157 -0.00103 0.00089
Ti5 -0.00248 -0.00256 -0.00073
Ti6 0.00001 0.00073 0.00014
Ti7 0.00028 0.00051 -0.00043
Ti8 -0.00109 0.00346 -0.00238
Fe1 0.00080 -0.00006 -0.00117
Fe2 0.00020 0.00008 0.00008
Fe3 -0.00216 0.00209 0.00017
Fe4 -0.02403 0.01328 -0.01541
Fe5 0.00093 -0.00037 0.00024
Fe6 0.00044 -0.00203 -0.00027
Fe7 0.00007 0.00270 0.00219
Fe8 0.00003 0.00004 0.00021
Lu1 -0.00028 -0.00021 -0.00056
Lu2 0.00110 0.00152 -0.00018
Lu3 -0.00009 0.00114 0.00042
Lu4 0.00000 0.00053 0.00117
Lu5 -0.00143 0.00104 0.00018
Lu6 0.00377 0.01831 -0.01209
Lu7 -0.00035 -0.00117 -0.00002
Lu8 0.00655 -0.00597 -0.03322
Ir1 -0.00080 -0.00292 -0.00264
Ir2 -0.00094 -0.00241 0.00092
Ir3 0.00073 -0.00017 0.00147
Ir4 -0.00055 0.00158 -0.00034
Ir5 -0.00085 -0.00015 0.00087
Ir6 0.04655 -0.00247 -0.01333
Ir7 -0.00102 -0.00013 -0.00074
Ir8 0.00168 0.00145 -0.00370
Pt1 0.00050 -0.00090 0.00111
Pt2 -0.00054 0.00113 -0.00150
Pt3 0.00538 -0.00224 0.00043
Pt4 -0.00059 0.00068 -0.00065
Pt5 -0.03927 -0.03148 0.08692
Pt6 0.00188 -0.00153 -0.00032
Pt7 -0.00168 0.00160 0.00205
Pt8 -0.00002 0.00075 0.00101
```

### The modes' shifts

Each relaxed mode's eigenvector was applied to the two cells' dynamical matrices, which gives its frequency in each to first order and keeps the modes paired. The bulk modulus from the two cells is 3.9766/0.02400 = 165.7 GPa. For the highest mode the slope is (378.58 − 363.63)/3.9766 = 3.76 cm⁻¹ per GPa, and its Grüneisen parameter, the modulus times the slope over the frequency, is 165.7 × 3.76/371.0 = 1.68. An error bar is half the difference between the slopes from squeezing and from stretching, so it holds both the noise and the curvature.

| cm⁻¹ | Symmetry | Squeezed | Stretched | Slope (cm⁻¹ per GPa) | Grüneisen parameter | Kinetic energy and motion |
| --- | --- | --- | --- | --- | --- | --- |
| 44.28 | Au | 45.79 | 42.88 | 0.73 ± 0.01 | 2.73 | Pt 54%, Ir 22%, Lu 20% |
| 45.77 | Au | 47.41 | 44.19 | 0.81 ± 0.01 | 2.92 | Pt 48%, Ir 28%, Lu 19% |
| 46.52 | Ag | 47.78 | 45.38 | 0.60 ± 0.02 | 2.15 | Pt 64%, Lu 20% |
| 54.98 | Ag | 57.35 | 52.70 | 1.17 ± 0.02 | 3.53 | Ir 47%, Pt 37% |
| 55.67 | Au | 57.92 | 53.49 | 1.11 ± 0.02 | 3.31 | Pt 52%, Ir 33% |
| 59.53 | Ag | 60.60 | 58.56 | 0.51 ± 0.02 | 1.43 | Pt 56%, Lu 24%, Ir 18% |
| 60.71 | Au | 62.99 | 58.55 | 1.12 ± 0.01 | 3.05 | Pt 51%, Ir 27% |
| 63.41 | Ag | 65.39 | 61.50 | 0.98 ± 0.01 | 2.55 | Pt 47%, Lu 23%, Ir 22% |
| 65.02 | Au | 67.13 | 62.97 | 1.04 ± 0.02 | 2.66 | Pt 43%, Ir 29%, Lu 24% |
| 65.11 | Ag | 66.47 | 63.91 | 0.64 ± 0.02 | 1.64 | Pt 49%, Ir 24%, Lu 24% |
| 66.95 | Ag | 68.57 | 65.40 | 0.80 ± 0.01 | 1.97 | Pt 50%, Lu 30%, Ir 18% |
| 69.27 | Au | 71.01 | 67.56 | 0.87 ± 0.02 | 2.07 | Pt 54%, Ir 24%, Lu 19% |
| 71.88 | Au | 73.74 | 70.07 | 0.92 ± 0.02 | 2.13 | Lu 47%, Pt 32%, Ir 18% |
| 71.89 | Ag | 73.20 | 70.59 | 0.66 ± 0.02 | 1.52 | Pt 62%, Lu 32% |
| 74.64 | Au | 76.31 | 73.02 | 0.83 ± 0.01 | 1.84 | Ir 66%, Pt 15% |
| 75.17 | Au | 77.22 | 73.17 | 1.02 ± 0.02 | 2.25 | Pt 51%, Ir 27%, Lu 16% |
| 75.93 | Ag | 77.63 | 74.27 | 0.85 ± 0.02 | 1.85 | Pt 44%, Lu 24%, Ir 21% |
| 78.58 | Ag | 80.68 | 76.50 | 1.05 ± 0.03 | 2.22 | Pt 75% |
| 79.05 | Au | 81.29 | 76.88 | 1.11 ± 0.02 | 2.33 | Pt 62%, Ir 27% |
| 81.69 | Au | 83.26 | 80.16 | 0.78 ± 0.02 | 1.58 | Ir 56% |
| 82.59 | Ag | 84.61 | 80.64 | 1.00 ± 0.01 | 2.00 | Lu 38%, Ir 31%, Pt 28% |
| 86.54 | Ag | 88.75 | 84.36 | 1.10 ± 0.03 | 2.11 | Pt 39%, Ir 36%, Lu 19% |
| 86.56 | Au | 89.01 | 84.18 | 1.22 ± 0.03 | 2.33 | Lu 38%, Pt 28%, Ir 27% |
| 87.48 | Au | 88.85 | 86.15 | 0.68 ± 0.02 | 1.29 | Ir 61%, Fe 21% |
| 88.40 | Ag | 90.73 | 86.11 | 1.16 ± 0.03 | 2.18 | Pt 67%, Lu 24% |
| 89.32 | Au | 91.37 | 87.34 | 1.01 ± 0.02 | 1.88 | Ir 49%, Pt 26% |
| 89.43 | Ag | 91.09 | 87.78 | 0.83 ± 0.03 | 1.54 | Ir 55%, Pt 22% |
| 91.38 | Au | 93.55 | 89.25 | 1.08 ± 0.03 | 1.96 | Lu 46%, Ir 27%, Pt 16% |
| 92.65 | Au | 94.77 | 90.57 | 1.06 ± 0.03 | 1.89 | Ir 65%, Pt 15% |
| 94.22 | Ag | 96.59 | 91.88 | 1.18 ± 0.03 | 2.08 | Lu 47%, Pt 29%, Ir 18% |
| 95.04 | Ag | 97.48 | 92.64 | 1.22 ± 0.03 | 2.12 | Ir 54%, Lu 24%, Pt 16% |
| 95.13 | Au | 97.17 | 93.11 | 1.02 ± 0.03 | 1.78 | Ir 35%, Lu 34%, Pt 16% |
| 95.91 | Au | 98.29 | 93.56 | 1.19 ± 0.03 | 2.05 | Pt 54%, Ir 32% |
| 96.89 | Ag | 99.22 | 94.59 | 1.16 ± 0.03 | 1.99 | Pt 41%, Lu 38%, Ir 16% |
| 98.03 | Au | 100.01 | 96.07 | 0.99 ± 0.03 | 1.67 | Ir 44%, Pt 35%, Lu 16% |
| 99.48 | Ag | 101.97 | 97.01 | 1.25 ± 0.03 | 2.08 | Ir 46%, Lu 37% |
| 101.13 | Ag | 103.36 | 98.95 | 1.11 ± 0.03 | 1.82 | Ir 42%, Lu 34% |
| 103.05 | Au | 105.46 | 100.70 | 1.20 ± 0.03 | 1.93 | Lu 44%, Ir 25%, Pt 20% |
| 103.18 | Ag | 105.89 | 100.51 | 1.35 ± 0.03 | 2.17 | Ir 41%, Lu 32%, Pt 18% |
| 104.23 | Au | 106.77 | 101.75 | 1.26 ± 0.03 | 2.01 | Lu 55%, Pt 18%, Ir 16% |
| 108.27 | Ag | 110.50 | 106.07 | 1.12 ± 0.03 | 1.71 | Lu 49%, Pt 24%, Ir 23% |
| 109.99 | Ag | 112.11 | 107.89 | 1.06 ± 0.03 | 1.60 | Lu 55%, Pt 23%, Ir 18% |
| 110.84 | Au | 113.84 | 107.89 | 1.50 ± 0.04 | 2.24 | Ir 60%, Lu 18% |
| 111.41 | Au | 114.54 | 108.33 | 1.56 ± 0.04 | 2.32 | Ir 33%, Lu 32%, Pt 20% |
| 114.02 | Ag | 116.92 | 111.20 | 1.44 ± 0.02 | 2.09 | Lu 47%, Ir 19% |
| 115.24 | Au | 118.37 | 112.16 | 1.56 ± 0.04 | 2.24 | Lu 44%, Pt 29%, Ir 21% |
| 116.14 | Au | 119.12 | 113.22 | 1.48 ± 0.03 | 2.12 | Lu 56%, Ir 20% |
| 117.32 | Ag | 120.32 | 114.35 | 1.50 ± 0.04 | 2.12 | Pt 42%, Lu 30%, Ir 25% |
| 118.27 | Au | 121.00 | 115.59 | 1.36 ± 0.04 | 1.90 | Lu 37%, Pt 31%, Ir 19% |
| 119.22 | Ag | 122.25 | 116.23 | 1.51 ± 0.04 | 2.10 | Lu 54%, Ir 25% |
| 121.56 | Au | 124.67 | 118.48 | 1.56 ± 0.04 | 2.12 | Lu 58%, Pt 24% |
| 122.41 | Au | 125.38 | 119.46 | 1.49 ± 0.04 | 2.02 | Lu 62%, Ir 15% |
| 123.14 | Au | 126.40 | 119.91 | 1.63 ± 0.04 | 2.20 | Lu 55%, Ir 22%, Pt 16% |
| 124.65 | Ag | 127.69 | 121.65 | 1.52 ± 0.04 | 2.02 | Lu 57%, Pt 19% |
| 125.78 | Au | 128.95 | 122.64 | 1.59 ± 0.04 | 2.09 | Lu 63%, Pt 20% |
| 126.75 | Ag | 130.01 | 123.53 | 1.63 ± 0.04 | 2.13 | Lu 56%, Pt 25% |
| 129.92 | Ag | 133.01 | 126.90 | 1.54 ± 0.03 | 1.96 | Lu 58%, Pt 19% |
| 130.36 | Au | 133.58 | 127.15 | 1.62 ± 0.05 | 2.06 | Lu 62%, Ir 15% |
| 131.43 | Ag | 134.89 | 128.02 | 1.73 ± 0.05 | 2.18 | Lu 58%, Pt 24% |
| 135.78 | Au | 139.00 | 132.61 | 1.61 ± 0.04 | 1.96 | Lu 34%, Ir 29%, Pt 23% |
| 137.16 | Ag | 140.32 | 134.04 | 1.58 ± 0.04 | 1.91 | Ir 33%, Lu 31%, Pt 20% |
| 138.92 | Ag | 142.23 | 135.63 | 1.66 ± 0.05 | 1.98 | Pt 47%, Lu 28%, Ir 15% |
| 139.22 | Au | 142.58 | 135.88 | 1.68 ± 0.05 | 2.00 | Pt 41%, Lu 26%, Ir 23% |
| 143.19 | Ag | 146.70 | 139.70 | 1.76 ± 0.05 | 2.04 | Pt 64%, Lu 27% |
| 145.64 | Ag | 149.18 | 142.12 | 1.78 ± 0.05 | 2.02 | Pt 36%, Ir 30%, Lu 27% |
| 149.49 | Au | 152.48 | 146.57 | 1.49 ± 0.03 | 1.65 | Ir 44%, Ti 22%, Fe 16% |
| 153.79 | Au | 157.05 | 150.57 | 1.63 ± 0.04 | 1.76 | Ir 28%, Pt 23%, Fe 20% |
| 155.62 | Au | 158.98 | 152.33 | 1.67 ± 0.04 | 1.78 | Ir 29%, Pt 26%, Fe 22% |
| 157.44 | Ag | 160.95 | 153.99 | 1.75 ± 0.04 | 1.84 | Ir 37%, Fe 29%, Ti 19% |
| 160.48 | Ag | 163.63 | 157.37 | 1.57 ± 0.04 | 1.63 | Ti 43%, Fe 33% |
| 164.60 | Ag | 167.70 | 161.50 | 1.56 ± 0.05 | 1.57 | Ti 55%, Fe 21% |
| 164.62 | Au | 167.68 | 161.59 | 1.53 ± 0.05 | 1.54 | Ti 61%, Fe 21% |
| 169.01 | Ag | 172.59 | 165.56 | 1.77 ± 0.02 | 1.73 | Ti 75%, Lu 18% |
| 169.24 | Au | 173.00 | 165.57 | 1.87 ± 0.04 | 1.83 | Ti 55%, Ir 20% |
| 170.87 | Au | 174.62 | 167.20 | 1.87 ± 0.04 | 1.81 | Ti 59% |
| 172.84 | Au | 176.65 | 169.12 | 1.89 ± 0.04 | 1.81 | Ti 57%, Ir 24% |
| 176.35 | Ag | 180.16 | 172.60 | 1.90 ± 0.05 | 1.79 | Ti 61%, Ir 16% |
| 180.44 | Ag | 184.06 | 176.93 | 1.79 ± 0.03 | 1.65 | Ti 65%, Fe 17% |
| 182.61 | Au | 186.52 | 178.71 | 1.97 ± 0.06 | 1.78 | Fe 42%, Ir 30%, Ti 20% |
| 183.88 | Au | 187.36 | 180.42 | 1.74 ± 0.05 | 1.57 | Ti 35%, Fe 34%, Ir 21% |
| 186.33 | Au | 190.23 | 182.47 | 1.95 ± 0.05 | 1.74 | Ti 54%, Fe 24% |
| 187.71 | Ag | 192.14 | 183.32 | 2.22 ± 0.06 | 1.96 | Ti 56%, Fe 26% |
| 191.75 | Ag | 195.64 | 187.93 | 1.94 ± 0.05 | 1.68 | Ti 78% |
| 193.90 | Ag | 198.64 | 189.34 | 2.34 ± 0.03 | 2.00 | Ti 52%, Fe 29% |
| 193.93 | Au | 198.04 | 189.88 | 2.05 ± 0.05 | 1.75 | Ti 51%, Fe 28%, Ir 16% |
| 197.53 | Au | 202.12 | 192.97 | 2.30 ± 0.07 | 1.93 | Ti 64%, Fe 18% |
| 199.37 | Au | 203.32 | 195.52 | 1.96 ± 0.04 | 1.63 | Ti 53%, Fe 29% |
| 203.16 | Au | 207.10 | 199.24 | 1.98 ± 0.06 | 1.61 | Fe 52%, Ti 38% |
| 207.81 | Au | 212.11 | 203.58 | 2.15 ± 0.05 | 1.71 | Ti 46%, Fe 40% |
| 210.50 | Ag | 214.54 | 206.52 | 2.02 ± 0.05 | 1.59 | Fe 50%, Ti 40% |
| 212.52 | Ag | 217.10 | 208.01 | 2.29 ± 0.06 | 1.78 | Ti 64%, Fe 19% |
| 215.46 | Au | 219.55 | 211.40 | 2.05 ± 0.05 | 1.58 | Fe 49%, Ir 28%, Ti 19% |
| 215.91 | Ag | 220.43 | 211.45 | 2.26 ± 0.06 | 1.73 | Ti 49%, Ir 24%, Fe 22% |
| 222.65 | Au | 227.60 | 217.76 | 2.47 ± 0.06 | 1.84 | Ti 61%, Fe 27% |
| 223.52 | Ag | 227.84 | 219.18 | 2.18 ± 0.07 | 1.61 | Ti 53%, Fe 32% |
| 224.35 | Au | 229.02 | 219.72 | 2.34 ± 0.07 | 1.73 | Fe 55%, Ti 35% |
| 225.73 | Ag | 230.35 | 221.18 | 2.31 ± 0.05 | 1.69 | Fe 56%, Ti 36% |
| 226.54 | Ag | 231.30 | 221.79 | 2.39 ± 0.07 | 1.75 | Ti 61%, Fe 30% |
| 232.45 | Au | 236.50 | 228.40 | 2.04 ± 0.07 | 1.45 | Fe 63%, Ti 28% |
| 234.72 | Au | 238.75 | 230.72 | 2.02 ± 0.06 | 1.42 | Fe 63%, Ti 28% |
| 236.00 | Ag | 240.09 | 231.97 | 2.04 ± 0.05 | 1.44 | Fe 54%, Ti 36% |
| 239.89 | Au | 244.10 | 235.72 | 2.11 ± 0.06 | 1.46 | Fe 56%, Ti 34% |
| 239.93 | Ag | 243.80 | 236.16 | 1.92 ± 0.04 | 1.33 | Fe 59%, Ti 38% |
| 249.10 | Au | 253.28 | 244.92 | 2.10 ± 0.07 | 1.40 | Fe 61%, Ti 29% |
| 262.72 | Au | 267.69 | 257.83 | 2.48 ± 0.06 | 1.56 | Fe 59%, Ti 26% |
| 279.08 | Ag | 284.64 | 273.57 | 2.78 ± 0.07 | 1.65 | Ti 97% |
| 284.40 | Ag | 290.17 | 278.67 | 2.89 ± 0.08 | 1.69 | Ti 49%, Fe 48% |
| 284.58 | Au | 290.52 | 278.69 | 2.97 ± 0.08 | 1.73 | Fe 51%, Ti 46% |
| 290.18 | Au | 296.37 | 284.06 | 3.10 ± 0.08 | 1.77 | Ti 48%, Fe 47% |
| 295.70 | Au | 301.90 | 289.56 | 3.10 ± 0.08 | 1.74 | Fe 66%, Ti 26% |
| 303.44 | Ag | 310.00 | 296.94 | 3.28 ± 0.09 | 1.79 | Fe 70%, Ti 24% |
| 307.60 | Au | 314.10 | 301.17 | 3.25 ± 0.08 | 1.75 | Fe 68%, Ti 27% |
| 311.13 | Ag | 317.57 | 304.80 | 3.21 ± 0.07 | 1.71 | Fe 97% |
| 344.77 | Au | 352.21 | 337.41 | 3.72 ± 0.09 | 1.79 | Fe 79% |
| 353.17 | Ag | 360.43 | 346.07 | 3.61 ± 0.07 | 1.69 | Fe 97% |
| 355.60 | Au | 362.61 | 348.75 | 3.48 ± 0.07 | 1.62 | Fe 96% |
| 371.05 | Au | 378.58 | 363.63 | 3.76 ± 0.09 | 1.68 | Fe 88% |

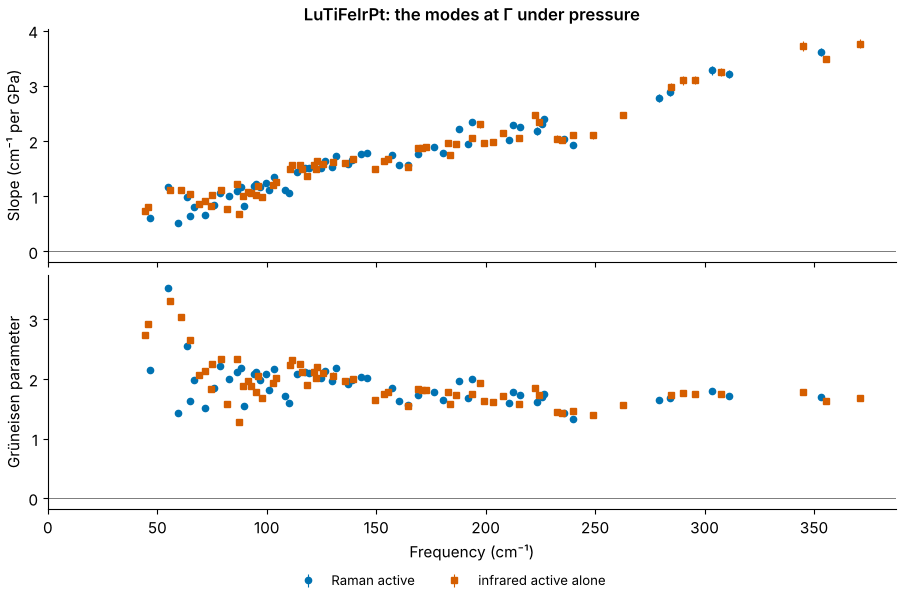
The slope with pressure (top) and the Grüneisen parameter (bottom) of each mode at Γ of ordering F2-1 (P-1). An error bar is half the difference between the slopes from squeezing and from stretching.

The error bars are numerical, and rounded up. They leave out the functional's own error, which is usually the larger, and all effects of temperature.


```
Our DFT code, r²SCAN+rVV10 with spin, the stress and forces of a strained cell: 40 atoms (P-1 at rest), 6×5×5 k-points, 500 eV, 69 s (median of 12 runs) on one NVIDIA H100 GPU
Our DFT code, r²SCAN+rVV10 with spin, the forces in the squeezed cell: 40 atoms (P-1 at rest), 5×5×4 k-points, 500 eV, 15 s (median of 121 runs) on one NVIDIA H100 GPU
Our DFT code, r²SCAN+rVV10 with spin, the forces in the stretched cell: 40 atoms (P-1 at rest), 5×5×4 k-points, 500 eV, 15 s (median of 121 runs) on one NVIDIA H100 GPU
```

## Thermal expansion and heat capacity of polymorph F2

The phonons here are calculated in the learned interatomic potential that was used for the structure search.

A harmonic crystal doesn't expand. A real one does because its frequencies change with strain, so that straining it can lower the phonons' free energy at the cost of some elastic energy. Two routes are taken. The first expands to first order about the static structure, which gives every direction. The second finds the least of the free energy over several volumes, which also gives the bulk modulus against temperature, but it keeps the static shape of the cell at each volume. Neither includes the change of frequency that the phonons' own amplitudes bring.

Polymorph F2 is an ensemble of orderings. The values are for ordering F2-1 (P-1, 40 atoms) and ordering F2-87 (C2, 40 atoms), which stand for 67% and 32% of its weight at 300 K, each for itself and for any uncalculated orderings that are assigned to it. Its values are their averages with those weights, scaled to add up to one, at every temperature, and a spread is their weighted standard deviation. Each is a periodic ordering, so disorder within a crystal isn't included.

### Ordering F2-1

The ordering (P-1, 40 atoms) was taken from DFT and relaxed again in the learned potential, since phonons need a structure at rest in the forces that are used. Its volume went from 16.207 to 16.234 Å³ per atom, a change of 0.2%, and the furthest that an atom moved within the cell was 0.036 Å. The conventional cell is then a = 9.333, b = 9.364 and c = 9.655 Å, with α = 105.0°, β = 105.7° and γ = 116.9°.

The force constants come from moving each of the 40 atoms of the primitive cell by ±0.02 Å along three axes, in a supercell of 2680 atoms whose shortest repeat is 37.1 Å. On a mesh of 8×8×6 wave vectors, which avoids Γ, the frequencies reach 11.14 THz and average 4.61 THz. The lowest is 0.22 THz, so none is imaginary.

The mesh's modes are spread as follows, per atom of the crystal. Each mode is divided among the elements by their shares of its kinetic energy.

| Frequency (THz) | All | Ti | Fe | Lu | Ir | Pt |
| --- | --- | --- | --- | --- | --- | --- |
| 0.00 to 0.37 | 0.0010 | 0.0001 | 0.0001 | 0.0003 | 0.0003 | 0.0003 |
| 0.37 to 0.74 | 0.0068 | 0.0004 | 0.0005 | 0.0018 | 0.0019 | 0.0022 |
| 0.74 to 1.11 | 0.0242 | 0.0012 | 0.0014 | 0.0061 | 0.0064 | 0.0091 |
| 1.11 to 1.49 | 0.0828 | 0.0022 | 0.0028 | 0.0189 | 0.0185 | 0.0404 |
| 1.49 to 1.86 | 0.1228 | 0.0027 | 0.0037 | 0.0258 | 0.0280 | 0.0625 |
| 1.86 to 2.23 | 0.1901 | 0.0034 | 0.0055 | 0.0435 | 0.0454 | 0.0924 |
| 2.23 to 2.60 | 0.1924 | 0.0038 | 0.0076 | 0.0404 | 0.0660 | 0.0746 |
| 2.60 to 2.97 | 0.2539 | 0.0086 | 0.0134 | 0.0534 | 0.1007 | 0.0777 |
| 2.97 to 3.34 | 0.2410 | 0.0096 | 0.0101 | 0.0878 | 0.0870 | 0.0465 |
| 3.34 to 3.71 | 0.2372 | 0.0124 | 0.0105 | 0.1117 | 0.0519 | 0.0508 |
| 3.71 to 4.09 | 0.2232 | 0.0125 | 0.0103 | 0.1205 | 0.0345 | 0.0452 |
| 4.09 to 4.46 | 0.1245 | 0.0054 | 0.0056 | 0.0402 | 0.0273 | 0.0461 |
| 4.46 to 4.83 | 0.0953 | 0.0153 | 0.0327 | 0.0086 | 0.0240 | 0.0148 |
| 4.83 to 5.20 | 0.1009 | 0.0419 | 0.0244 | 0.0098 | 0.0153 | 0.0095 |
| 5.20 to 5.57 | 0.1581 | 0.0833 | 0.0329 | 0.0111 | 0.0236 | 0.0071 |
| 5.57 to 5.94 | 0.1161 | 0.0570 | 0.0323 | 0.0059 | 0.0162 | 0.0048 |
| 5.94 to 6.31 | 0.1414 | 0.0683 | 0.0475 | 0.0051 | 0.0145 | 0.0059 |
| 6.31 to 6.69 | 0.1148 | 0.0653 | 0.0361 | 0.0036 | 0.0067 | 0.0031 |
| 6.69 to 7.06 | 0.1310 | 0.0622 | 0.0556 | 0.0031 | 0.0066 | 0.0034 |
| 7.06 to 7.43 | 0.0930 | 0.0396 | 0.0445 | 0.0012 | 0.0060 | 0.0017 |
| 7.43 to 7.80 | 0.0306 | 0.0091 | 0.0175 | 0.0002 | 0.0036 | 0.0002 |
| 7.80 to 8.17 | 0.0187 | 0.0050 | 0.0111 | 0.0001 | 0.0025 | 0.0001 |
| 8.17 to 8.54 | 0.0035 | 0.0020 | 0.0014 | 0.0000 | 0.0001 | 0.0000 |
| 8.54 to 8.91 | 0.0704 | 0.0248 | 0.0429 | 0.0002 | 0.0020 | 0.0005 |
| 8.91 to 9.29 | 0.0621 | 0.0375 | 0.0223 | 0.0003 | 0.0018 | 0.0003 |
| 9.29 to 9.66 | 0.0635 | 0.0250 | 0.0355 | 0.0002 | 0.0026 | 0.0003 |
| 9.66 to 10.03 | 0.0035 | 0.0001 | 0.0033 | 0.0000 | 0.0001 | 0.0000 |
| 10.03 to 10.40 | 0.0250 | 0.0009 | 0.0221 | 0.0000 | 0.0018 | 0.0002 |
| 10.40 to 10.77 | 0.0260 | 0.0002 | 0.0240 | 0.0000 | 0.0016 | 0.0002 |
| 10.77 to 11.14 | 0.0458 | 0.0002 | 0.0424 | 0.0000 | 0.0029 | 0.0003 |

#### Heat capacity and entropy

With x = hν/kT, a mode adds k·x²eˣ/(eˣ − 1)² to the heat capacity, k[x/(eˣ − 1) − ln(1 − e⁻ˣ)] to the entropy, and hν/2 + kT ln(1 − e⁻ˣ) to the free energy. These are averaged over the mesh, and given per atom. The mean square frequency is 26.84 THz², which corresponds to a Debye temperature of (h/k)·√(5⟨ν²⟩/3) = 321 K.

| T (K) | Free energy (meV) | Energy (meV) | Entropy (k) | Cv (k) | Cv (J/(g K)) |
| --- | --- | --- | --- | --- | --- |
| 0 | 28.58 | 28.58 | 0.0000 | 0.0000 | 0.0000 |
| 30 | 28.46 | 28.93 | 0.1824 | 0.4617 | 0.0288 |
| 40 | 28.23 | 29.46 | 0.3577 | 0.7709 | 0.0481 |
| 50 | 27.83 | 30.25 | 0.5614 | 1.0612 | 0.0662 |
| 75 | 26.04 | 33.20 | 1.1082 | 1.6391 | 0.1023 |
| 100 | 23.07 | 37.18 | 1.6367 | 2.0274 | 0.1266 |
| 125 | 19.02 | 41.84 | 2.1187 | 2.2849 | 0.1426 |
| 150 | 13.98 | 46.96 | 2.5517 | 2.4587 | 0.1535 |
| 200 | 1.34 | 58.05 | 3.2906 | 2.6649 | 0.1664 |
| 250 | −14.19 | 69.79 | 3.8982 | 2.7749 | 0.1732 |
| 300 | −32.12 | 81.90 | 4.4103 | 2.8393 | 0.1772 |
| 350 | −52.09 | 94.22 | 4.8513 | 2.8799 | 0.1798 |
| 400 | −73.85 | 106.69 | 5.2377 | 2.9070 | 0.1815 |
| 450 | −97.17 | 119.26 | 5.5813 | 2.9260 | 0.1826 |
| 500 | −121.89 | 131.90 | 5.8903 | 2.9397 | 0.1835 |
| 600 | −175.04 | 157.32 | 6.4280 | 2.9578 | 0.1846 |
| 700 | −232.45 | 182.86 | 6.8849 | 2.9689 | 0.1853 |
| 800 | −293.52 | 208.48 | 7.2818 | 2.9761 | 0.1858 |
| 900 | −357.81 | 234.14 | 7.6327 | 2.9811 | 0.1861 |
| 1000 | −424.97 | 259.85 | 7.9469 | 2.9846 | 0.1863 |

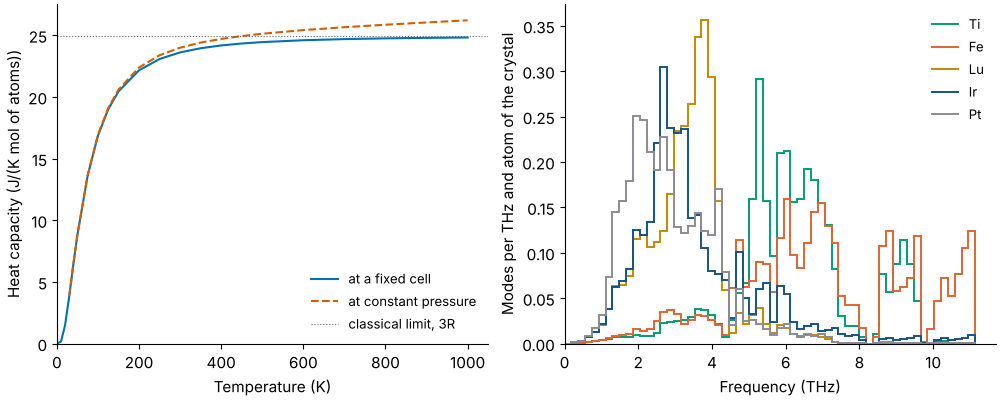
The lattice's heat capacity in ordering F2-1 (left), and the density of the phonons from which it comes, divided among the elements by their shares of each mode's kinetic energy (right).

#### Stiffness

The cell was strained by ±0.6% in each of the six Voigt directions, with shears as engineering strains, and its atoms were relaxed each time. x, y and z are the Cartesian axes in which the conventional cell's unit vectors are a = (1.000, 0.001, 0.000), b = (−0.453, 0.892, 0.001), c = (−0.270, −0.428, 0.862). Stresses are in GPa, and positive in tension.

| Strain | xx | yy | zz | yz | xz | xy | Energy (meV/atom) | Largest shift (Å) |
| --- | --- | --- | --- | --- | --- | --- | --- | --- |
| +xx | 1.372 | 0.737 | 0.638 | 0.057 | 0.027 | −0.090 | 0.420 | 0.009 |
| −xx | −1.437 | −0.778 | −0.661 | −0.058 | −0.021 | 0.088 | 0.435 | 0.009 |
| +yy | 0.744 | 1.318 | 0.766 | −0.095 | 0.010 | 0.085 | 0.407 | 0.012 |
| −yy | −0.772 | −1.386 | −0.796 | 0.101 | −0.004 | −0.099 | 0.418 | 0.011 |
| +zz | 0.638 | 0.766 | 1.515 | 0.034 | −0.064 | 0.113 | 0.468 | 0.011 |
| −zz | −0.661 | −0.796 | −1.596 | −0.035 | 0.063 | −0.118 | 0.484 | 0.010 |
| +yz | 0.054 | −0.105 | 0.030 | 0.338 | 0.024 | 0.013 | 0.103 | 0.009 |
| −yz | −0.058 | 0.092 | −0.039 | −0.338 | −0.023 | −0.016 | 0.106 | 0.008 |
| +xz | 0.016 | 0.005 | −0.070 | 0.026 | 0.336 | 0.034 | 0.103 | 0.006 |
| −xz | −0.029 | −0.009 | 0.057 | −0.021 | −0.335 | −0.041 | 0.105 | 0.007 |
| +xy | −0.099 | 0.084 | 0.112 | 0.016 | 0.040 | 0.452 | 0.141 | 0.006 |
| −xy | 0.076 | −0.099 | −0.118 | −0.014 | −0.035 | −0.461 | 0.144 | 0.006 |

Each column of the stiffness is the difference between two such stresses over 0.012. So C₁₁ = (1.372 − (−1.437))/0.012 = 234.1 GPa. Making the matrix symmetric and giving it the relaxed structure's symmetry changes no entry by more than 0.2 GPa.

| C (GPa) | xx | yy | zz | yz | xz | xy |
| --- | --- | --- | --- | --- | --- | --- |
| xx | 234.1 | 126.3 | 108.2 | 9.5 | 3.9 | −14.7 |
| yy | 126.3 | 225.3 | 130.2 | −16.4 | 1.2 | 15.3 |
| zz | 108.2 | 130.2 | 259.3 | 5.7 | −10.6 | 19.2 |
| yz | 9.5 | −16.4 | 5.7 | 56.3 | 3.9 | 2.4 |
| xz | 3.9 | 1.2 | −10.6 | 3.9 | 55.9 | 6.2 |
| xy | −14.7 | 15.3 | 19.2 | 2.4 | 6.2 | 76.1 |

Its least eigenvalue is 45.4 GPa, so it resists every strain. Its inverse is the compliance S, and one over the sum of S's upper left nine entries is the static bulk modulus under even pressure, 160.1 GPa.

#### Grüneisen parameters

The force constants were calculated again in each of the twelve strained cells. A mode with eigenvector e and angular frequency ω then has γᵢ = −⟨e|∂D/∂εᵢ|e⟩/(2ω²) = −∂ln ω/∂εᵢ, where D is the dynamical matrix, and its volume parameter is the mean of γ along x, y and z. The optical modes at Γ are these. Modes within 0.005 THz share their mean.

| Mode | THz | Mostly | γ xx | γ yy | γ zz | γ volume |
| --- | --- | --- | --- | --- | --- | --- |
| 4 | 1.32 | Pt 64% | −0.48 | 1.24 | 6.35 | 2.37 |
| 5 | 1.36 | Pt 63% | 4.63 | 3.14 | 6.73 | 4.83 |
| 6 | 1.44 | Pt 50% | 4.66 | 1.71 | 1.13 | 2.50 |
| 7 | 1.73 | Pt 62% | 2.55 | 4.55 | 1.85 | 2.99 |
| 8 | 1.75 | Pt 53% | 5.21 | 3.06 | 2.06 | 3.45 |
| 9 | 1.80 | Pt 42% | 3.04 | 3.92 | 0.50 | 2.48 |
| 10 | 1.92 | Pt 65% | 4.02 | 2.44 | 1.98 | 2.81 |
| 11 | 1.98 | Pt 52% | 2.42 | 3.09 | 1.47 | 2.32 |
| 12 | 2.02 | Pt 45% | 2.29 | 1.37 | 2.46 | 2.04 |
| 13 | 2.07 | Lu 36% | 1.29 | 2.40 | 3.22 | 2.30 |
| 14 | 2.09 | Ir 42% | 1.58 | 1.36 | 2.06 | 1.67 |
| 15 | 2.14 | Pt 56% | 1.13 | 2.32 | 2.21 | 1.89 |
| 16 | 2.20 | Pt 57% | 1.73 | 2.33 | 2.57 | 2.21 |
| 17 | 2.20 | Pt 59% | 1.73 | 2.33 | 2.57 | 2.21 |
| 18 | 2.29 | Lu 38% | 2.54 | 2.26 | 2.09 | 2.30 |
| 19 | 2.31 | Pt 38% | 1.66 | 1.37 | 2.14 | 1.72 |
| 20 | 2.31 | Pt 45% | 1.66 | 1.37 | 2.14 | 1.72 |
| 21 | 2.39 | Pt 66% | 2.32 | 1.52 | 1.75 | 1.86 |
| 22 | 2.40 | Ir 43% | 2.32 | 1.52 | 1.75 | 1.86 |
| 23 | 2.50 | Ir 59% | 1.49 | 1.91 | 1.30 | 1.56 |
| 24 | 2.51 | Ir 40% | 2.14 | 2.27 | 1.78 | 2.06 |
| 25 | 2.57 | Ir 52% | 1.47 | 3.26 | 1.66 | 2.13 |
| 26 | 2.62 | Pt 51% | 2.22 | 1.59 | 2.93 | 2.25 |
| 27 | 2.64 | Ir 66% | 1.63 | 0.95 | 0.96 | 1.18 |
| 28 | 2.69 | Pt 52% | 1.69 | 1.98 | 2.20 | 1.96 |
| 29 | 2.69 | Ir 47% | 1.69 | 1.98 | 2.20 | 1.96 |
| 30 | 2.76 | Ir 44% | 1.46 | 1.16 | 1.38 | 1.33 |
| 31 | 2.76 | Ir 55% | 1.46 | 1.16 | 1.38 | 1.33 |
| 32 | 2.83 | Ir 35% | 1.99 | 2.18 | 2.11 | 2.09 |
| 33 | 2.84 | Pt 43% | 2.25 | 1.87 | 1.67 | 1.93 |
| 34 | 2.89 | Ir 41% | 1.44 | 1.26 | 1.48 | 1.39 |
| 35 | 2.93 | Ir 45% | 1.91 | 1.82 | 2.09 | 1.94 |
| 36 | 2.94 | Pt 34% | 1.78 | 1.66 | 2.14 | 1.86 |
| 37 | 2.94 | Lu 37% | 1.78 | 1.66 | 2.14 | 1.86 |
| 38 | 2.99 | Pt 41% | 1.93 | 1.55 | 2.03 | 1.84 |
| 39 | 3.00 | Lu 60% | 1.83 | 2.50 | 2.30 | 2.21 |
| 40 | 3.13 | Ir 58% | 2.44 | 1.78 | 1.97 | 2.06 |
| 41 | 3.18 | Lu 47% | 2.00 | 1.73 | 1.48 | 1.74 |
| 42 | 3.19 | Lu 52% | 2.10 | 1.82 | 1.49 | 1.81 |
| 43 | 3.24 | Lu 56% | 1.65 | 2.30 | 1.99 | 1.98 |
| 44 | 3.27 | Lu 47% | 1.77 | 2.03 | 1.46 | 1.75 |
| 45 | 3.33 | Lu 69% | 1.93 | 1.34 | 1.25 | 1.51 |
| 46 | 3.34 | Ir 78% | 2.51 | 2.01 | 1.85 | 2.12 |
| 47 | 3.46 | Lu 39% | 2.08 | 2.00 | 2.19 | 2.09 |
| 48 | 3.51 | Lu 41% | 2.99 | 1.82 | 1.70 | 2.17 |
| 49 | 3.56 | Lu 42% | 1.29 | 2.41 | 2.25 | 1.98 |
| 50 | 3.58 | Pt 40% | 2.09 | 2.17 | 2.01 | 2.09 |
| 51 | 3.61 | Lu 39% | 2.31 | 2.24 | 1.21 | 1.92 |
| 52 | 3.62 | Lu 52% | 2.50 | 1.89 | 1.55 | 1.98 |
| 53 | 3.64 | Lu 59% | 1.73 | 2.80 | 1.74 | 2.09 |
| 54 | 3.68 | Lu 66% | 2.00 | 1.91 | 2.17 | 2.02 |
| 55 | 3.72 | Lu 63% | 2.24 | 1.63 | 1.87 | 1.91 |
| 56 | 3.76 | Lu 66% | 1.46 | 2.18 | 2.77 | 2.14 |
| 57 | 3.77 | Lu 60% | 1.46 | 2.18 | 2.77 | 2.14 |
| 58 | 3.83 | Lu 60% | 2.22 | 1.57 | 2.46 | 2.08 |
| 59 | 3.86 | Lu 56% | 1.99 | 1.79 | 2.50 | 2.09 |
| 60 | 3.91 | Lu 64% | 1.05 | 2.24 | 2.90 | 2.06 |
| 61 | 3.96 | Lu 59% | 1.48 | 2.85 | 2.01 | 2.11 |
| 62 | 3.98 | Lu 56% | 1.83 | 2.17 | 3.01 | 2.33 |
| 63 | 4.12 | Lu 33% | 2.32 | 2.14 | 1.33 | 1.93 |
| 64 | 4.12 | Lu 35% | 2.32 | 2.14 | 1.33 | 1.93 |
| 65 | 4.19 | Pt 38% | 2.02 | 2.33 | 1.53 | 1.96 |
| 66 | 4.20 | Pt 36% | 2.26 | 2.13 | 1.53 | 1.97 |
| 67 | 4.29 | Pt 64% | 2.77 | 1.71 | 1.43 | 1.97 |
| 68 | 4.41 | Ir 40% | 2.54 | 1.78 | 1.49 | 1.94 |
| 69 | 4.58 | Ir 42% | 1.94 | 1.31 | 1.42 | 1.56 |
| 70 | 4.72 | Ir 42% | 1.71 | 1.56 | 1.51 | 1.59 |
| 71 | 4.74 | Fe 28% | 1.95 | 1.45 | 1.45 | 1.62 |
| 72 | 4.82 | Ir 41% | 1.58 | 1.56 | 1.57 | 1.57 |
| 73 | 4.93 | Ti 47% | 1.41 | 2.08 | 1.64 | 1.71 |
| 74 | 5.00 | Ti 58% | 1.51 | 2.07 | 0.96 | 1.51 |
| 75 | 5.03 | Ti 56% | 1.60 | 2.00 | 1.19 | 1.59 |
| 76 | 5.29 | Ti 64% | 1.49 | 2.17 | 1.77 | 1.81 |
| 77 | 5.30 | Ti 61% | 1.38 | 1.90 | 1.94 | 1.74 |
| 78 | 5.35 | Ti 79% | 1.48 | 2.52 | 1.27 | 1.76 |
| 79 | 5.39 | Ti 56% | 1.62 | 2.08 | 1.82 | 1.84 |
| 80 | 5.44 | Ti 57% | 1.28 | 1.76 | 2.23 | 1.76 |
| 81 | 5.57 | Fe 42% | 1.63 | 1.18 | 1.90 | 1.57 |
| 82 | 5.62 | Fe 46% | 1.21 | 1.04 | 2.22 | 1.49 |
| 83 | 5.66 | Ti 58% | 1.89 | 1.98 | 1.09 | 1.66 |
| 84 | 5.71 | Ti 41% | 2.40 | 1.80 | 1.21 | 1.80 |
| 85 | 5.78 | Ti 47% | 1.65 | 1.52 | 1.71 | 1.63 |
| 86 | 5.86 | Ti 77% | 1.24 | 1.39 | 2.98 | 1.87 |
| 87 | 5.91 | Fe 45% | 1.40 | 1.59 | 1.74 | 1.58 |
| 88 | 5.98 | Ti 48% | 1.41 | 2.15 | 2.18 | 1.91 |
| 89 | 6.00 | Ti 57% | 2.03 | 1.41 | 2.02 | 1.82 |
| 90 | 6.01 | Fe 50% | 1.90 | 1.55 | 0.96 | 1.47 |
| 91 | 6.13 | Ti 51% | 1.59 | 1.76 | 1.64 | 1.66 |
| 92 | 6.29 | Fe 52% | 1.80 | 1.37 | 1.34 | 1.51 |
| 93 | 6.31 | Fe 46% | 1.64 | 1.55 | 1.44 | 1.54 |
| 94 | 6.50 | Ti 69% | 1.49 | 1.51 | 2.36 | 1.79 |
| 95 | 6.61 | Ti 44% | 1.55 | 1.61 | 2.05 | 1.74 |
| 96 | 6.66 | Ti 68% | 1.81 | 1.70 | 2.09 | 1.87 |
| 97 | 6.68 | Fe 42% | 1.18 | 1.54 | 2.02 | 1.58 |
| 98 | 6.75 | Fe 39% | 1.56 | 1.46 | 1.72 | 1.58 |
| 99 | 6.80 | Ti 58% | 1.98 | 1.88 | 1.05 | 1.64 |
| 100 | 6.93 | Fe 50% | 1.39 | 1.10 | 2.33 | 1.60 |
| 101 | 6.99 | Fe 55% | 1.72 | 1.22 | 1.85 | 1.60 |
| 102 | 7.01 | Ti 58% | 1.87 | 1.44 | 1.37 | 1.56 |
| 103 | 7.06 | Ti 51% | 1.37 | 1.34 | 2.54 | 1.75 |
| 104 | 7.06 | Ti 51% | 1.37 | 1.34 | 2.54 | 1.75 |
| 105 | 7.12 | Ti 50% | 1.70 | 1.47 | 1.55 | 1.57 |
| 106 | 7.23 | Fe 59% | 1.21 | 1.63 | 2.05 | 1.63 |
| 107 | 7.35 | Fe 52% | 1.79 | 0.96 | 1.44 | 1.40 |
| 108 | 8.07 | Fe 60% | 1.24 | 1.73 | 2.12 | 1.70 |
| 109 | 8.78 | Fe 62% | 1.53 | 1.76 | 1.72 | 1.67 |
| 110 | 8.79 | Fe 65% | 1.46 | 1.83 | 1.71 | 1.67 |
| 111 | 8.82 | Fe 77% | 1.46 | 2.19 | 1.53 | 1.73 |
| 112 | 8.97 | Ti 99% | 1.99 | 1.54 | 1.10 | 1.54 |
| 113 | 9.17 | Ti 71% | 1.65 | 1.62 | 1.61 | 1.63 |
| 114 | 9.22 | Ti 52% | 1.68 | 1.95 | 1.46 | 1.69 |
| 115 | 9.33 | Ti 49% | 1.60 | 1.85 | 1.49 | 1.64 |
| 116 | 9.53 | Fe 98% | 0.94 | 1.40 | 2.75 | 1.70 |
| 117 | 10.24 | Fe 76% | 1.31 | 2.38 | 1.25 | 1.64 |
| 118 | 10.60 | Fe 97% | 0.88 | 1.79 | 2.28 | 1.65 |
| 119 | 10.64 | Fe 97% | 1.00 | 1.60 | 2.24 | 1.61 |
| 120 | 11.15 | Fe 89% | 0.93 | 1.80 | 2.28 | 1.67 |

Over the whole mesh, with the branches numbered by frequency at each wave vector:

| Branch | Range (THz) | Mean γ | Its standard deviation | Heat capacity at 300 K (k) | Mostly |
| --- | --- | --- | --- | --- | --- |
| 1 | 0.22 to 1.28 | 1.84 | 0.48 | 0.998 | Pt 40% |
| 2 | 0.28 to 1.39 | 2.07 | 0.42 | 0.997 | Pt 39% |
| 3 | 0.50 to 1.46 | 2.45 | 0.54 | 0.997 | Pt 47% |
| 4 | 1.25 to 1.51 | 2.51 | 0.53 | 0.996 | Pt 51% |
| 5 | 1.31 to 1.55 | 2.53 | 0.53 | 0.995 | Pt 52% |
| 6 | 1.42 to 1.63 | 2.44 | 0.46 | 0.995 | Pt 52% |
| 7 | 1.50 to 1.73 | 2.53 | 0.53 | 0.994 | Pt 51% |
| 8 | 1.61 to 1.82 | 2.49 | 0.42 | 0.994 | Pt 52% |
| 9 | 1.65 to 1.89 | 2.41 | 0.34 | 0.993 | Pt 50% |
| 10 | 1.75 to 1.96 | 2.42 | 0.32 | 0.993 | Pt 50% |
| 11 | 1.82 to 2.01 | 2.38 | 0.28 | 0.992 | Pt 50% |
| 12 | 1.88 to 2.05 | 2.33 | 0.28 | 0.992 | Pt 47% |
| 13 | 1.92 to 2.10 | 2.31 | 0.29 | 0.991 | Pt 46% |
| 14 | 1.98 to 2.13 | 2.29 | 0.26 | 0.991 | Pt 49% |
| 15 | 2.02 to 2.16 | 2.26 | 0.26 | 0.991 | Pt 50% |
| 16 | 2.07 to 2.21 | 2.18 | 0.24 | 0.990 | Pt 49% |
| 17 | 2.08 to 2.27 | 2.16 | 0.25 | 0.990 | Pt 47% |
| 18 | 2.16 to 2.35 | 2.16 | 0.24 | 0.989 | Pt 48% |
| 19 | 2.22 to 2.37 | 2.06 | 0.21 | 0.989 | Pt 44% |
| 20 | 2.28 to 2.44 | 1.98 | 0.21 | 0.988 | Pt 44% |
| 21 | 2.32 to 2.48 | 1.97 | 0.21 | 0.988 | Pt 40% |
| 22 | 2.37 to 2.51 | 1.96 | 0.18 | 0.987 | Pt 38% |
| 23 | 2.38 to 2.58 | 1.92 | 0.18 | 0.987 | Ir 40% |
| 24 | 2.47 to 2.61 | 1.87 | 0.20 | 0.986 | Ir 44% |
| 25 | 2.51 to 2.63 | 1.91 | 0.19 | 0.986 | Ir 42% |
| 26 | 2.56 to 2.67 | 1.92 | 0.21 | 0.985 | Ir 40% |
| 27 | 2.60 to 2.71 | 1.93 | 0.20 | 0.985 | Ir 43% |
| 28 | 2.65 to 2.76 | 1.93 | 0.22 | 0.985 | Ir 44% |
| 29 | 2.67 to 2.79 | 1.92 | 0.23 | 0.984 | Ir 44% |
| 30 | 2.70 to 2.83 | 1.89 | 0.23 | 0.984 | Ir 43% |
| 31 | 2.75 to 2.88 | 1.91 | 0.26 | 0.983 | Ir 37% |
| 32 | 2.78 to 2.94 | 1.86 | 0.21 | 0.983 | Ir 35% |
| 33 | 2.80 to 2.96 | 1.76 | 0.19 | 0.983 | Ir 39% |
| 34 | 2.82 to 2.99 | 1.82 | 0.19 | 0.982 | Ir 33% |
| 35 | 2.87 to 3.02 | 1.76 | 0.19 | 0.982 | Ir 37% |
| 36 | 2.89 to 3.06 | 1.76 | 0.18 | 0.981 | Ir 35% |
| 37 | 2.92 to 3.09 | 1.76 | 0.19 | 0.981 | Ir 36% |
| 38 | 2.95 to 3.13 | 1.79 | 0.18 | 0.980 | Lu 37% |
| 39 | 2.98 to 3.19 | 1.83 | 0.16 | 0.980 | Lu 39% |
| 40 | 3.01 to 3.22 | 1.88 | 0.15 | 0.979 | Ir 43% |
| 41 | 3.10 to 3.24 | 1.90 | 0.16 | 0.979 | Ir 41% |
| 42 | 3.15 to 3.28 | 1.91 | 0.13 | 0.978 | Lu 38% |
| 43 | 3.21 to 3.32 | 1.87 | 0.15 | 0.978 | Lu 38% |
| 44 | 3.27 to 3.37 | 1.91 | 0.13 | 0.977 | Lu 39% |
| 45 | 3.28 to 3.41 | 1.94 | 0.12 | 0.977 | Lu 42% |
| 46 | 3.33 to 3.45 | 1.95 | 0.11 | 0.976 | Lu 41% |
| 47 | 3.36 to 3.49 | 1.97 | 0.09 | 0.975 | Lu 46% |
| 48 | 3.38 to 3.54 | 1.98 | 0.12 | 0.975 | Lu 47% |
| 49 | 3.45 to 3.58 | 2.01 | 0.09 | 0.974 | Lu 47% |
| 50 | 3.48 to 3.60 | 2.04 | 0.10 | 0.974 | Lu 47% |
| 51 | 3.52 to 3.63 | 2.04 | 0.10 | 0.973 | Lu 48% |
| 52 | 3.57 to 3.67 | 2.05 | 0.09 | 0.972 | Lu 48% |
| 53 | 3.62 to 3.72 | 2.07 | 0.08 | 0.972 | Lu 49% |
| 54 | 3.64 to 3.75 | 2.06 | 0.09 | 0.971 | Lu 51% |
| 55 | 3.67 to 3.76 | 2.06 | 0.08 | 0.971 | Lu 52% |
| 56 | 3.72 to 3.81 | 2.09 | 0.09 | 0.970 | Lu 55% |
| 57 | 3.75 to 3.85 | 2.08 | 0.09 | 0.970 | Lu 55% |
| 58 | 3.78 to 3.89 | 2.03 | 0.08 | 0.969 | Lu 55% |
| 59 | 3.81 to 3.92 | 2.03 | 0.09 | 0.968 | Lu 56% |
| 60 | 3.89 to 3.99 | 2.03 | 0.07 | 0.968 | Lu 56% |
| 61 | 3.91 to 4.01 | 2.01 | 0.08 | 0.967 | Lu 54% |
| 62 | 3.94 to 4.07 | 2.05 | 0.11 | 0.967 | Lu 55% |
| 63 | 4.01 to 4.16 | 2.01 | 0.08 | 0.966 | Lu 48% |
| 64 | 4.05 to 4.23 | 1.95 | 0.08 | 0.964 | Lu 38% |
| 65 | 4.08 to 4.27 | 1.93 | 0.07 | 0.964 | Pt 38% |
| 66 | 4.17 to 4.29 | 1.94 | 0.04 | 0.963 | Pt 45% |
| 67 | 4.22 to 4.33 | 1.95 | 0.04 | 0.962 | Pt 44% |
| 68 | 4.30 to 4.44 | 1.89 | 0.05 | 0.960 | Ir 40% |
| 69 | 4.52 to 4.68 | 1.50 | 0.07 | 0.956 | Fe 41% |
| 70 | 4.56 to 4.72 | 1.59 | 0.06 | 0.955 | Fe 31% |
| 71 | 4.65 to 4.77 | 1.57 | 0.06 | 0.954 | Fe 34% |
| 72 | 4.72 to 4.87 | 1.58 | 0.09 | 0.952 | Fe 32% |
| 73 | 4.80 to 5.00 | 1.60 | 0.12 | 0.950 | Fe 29% |
| 74 | 4.86 to 5.10 | 1.54 | 0.05 | 0.948 | Ti 44% |
| 75 | 4.98 to 5.16 | 1.55 | 0.05 | 0.947 | Ti 51% |
| 76 | 5.09 to 5.29 | 1.65 | 0.08 | 0.945 | Ti 51% |
| 77 | 5.13 to 5.33 | 1.66 | 0.09 | 0.943 | Ti 59% |
| 78 | 5.21 to 5.35 | 1.67 | 0.09 | 0.943 | Ti 60% |
| 79 | 5.26 to 5.40 | 1.70 | 0.08 | 0.942 | Ti 56% |
| 80 | 5.34 to 5.46 | 1.71 | 0.06 | 0.940 | Ti 53% |
| 81 | 5.38 to 5.58 | 1.67 | 0.08 | 0.939 | Ti 47% |
| 82 | 5.43 to 5.61 | 1.68 | 0.08 | 0.938 | Ti 40% |
| 83 | 5.49 to 5.70 | 1.75 | 0.13 | 0.936 | Ti 52% |
| 84 | 5.65 to 5.80 | 1.65 | 0.12 | 0.933 | Ti 46% |
| 85 | 5.76 to 5.86 | 1.70 | 0.07 | 0.931 | Ti 51% |
| 86 | 5.85 to 5.93 | 1.66 | 0.07 | 0.929 | Ti 49% |
| 87 | 5.88 to 5.97 | 1.69 | 0.05 | 0.928 | Ti 48% |
| 88 | 5.93 to 6.02 | 1.65 | 0.09 | 0.927 | Ti 46% |
| 89 | 5.96 to 6.08 | 1.66 | 0.11 | 0.926 | Ti 46% |
| 90 | 6.01 to 6.14 | 1.70 | 0.10 | 0.925 | Ti 47% |
| 91 | 6.05 to 6.20 | 1.66 | 0.10 | 0.923 | Ti 44% |
| 92 | 6.14 to 6.29 | 1.77 | 0.14 | 0.921 | Ti 55% |
| 93 | 6.23 to 6.40 | 1.73 | 0.11 | 0.919 | Ti 54% |
| 94 | 6.32 to 6.51 | 1.77 | 0.06 | 0.917 | Ti 61% |
| 95 | 6.42 to 6.59 | 1.71 | 0.06 | 0.915 | Ti 58% |
| 96 | 6.51 to 6.66 | 1.73 | 0.07 | 0.913 | Ti 59% |
| 97 | 6.58 to 6.70 | 1.69 | 0.06 | 0.911 | Ti 54% |
| 98 | 6.66 to 6.82 | 1.65 | 0.04 | 0.909 | Ti 48% |
| 99 | 6.70 to 6.88 | 1.64 | 0.06 | 0.908 | Ti 52% |
| 100 | 6.75 to 6.93 | 1.60 | 0.05 | 0.906 | Ti 46% |
| 101 | 6.83 to 6.99 | 1.56 | 0.04 | 0.904 | Fe 47% |
| 102 | 6.95 to 7.08 | 1.62 | 0.05 | 0.902 | Ti 50% |
| 103 | 7.00 to 7.16 | 1.62 | 0.05 | 0.900 | Ti 46% |
| 104 | 7.05 to 7.22 | 1.59 | 0.05 | 0.898 | Ti 46% |
| 105 | 7.10 to 7.39 | 1.59 | 0.07 | 0.895 | Fe 49% |
| 106 | 7.21 to 7.53 | 1.55 | 0.08 | 0.892 | Fe 52% |
| 107 | 7.35 to 7.83 | 1.59 | 0.09 | 0.887 | Fe 57% |
| 108 | 7.63 to 8.07 | 1.68 | 0.02 | 0.878 | Fe 58% |
| 109 | 8.46 to 8.79 | 1.65 | 0.03 | 0.855 | Fe 51% |
| 110 | 8.50 to 8.81 | 1.65 | 0.03 | 0.853 | Fe 64% |
| 111 | 8.73 to 8.99 | 1.67 | 0.03 | 0.849 | Fe 64% |
| 112 | 8.84 to 9.20 | 1.67 | 0.05 | 0.843 | Ti 62% |
| 113 | 8.97 to 9.28 | 1.67 | 0.04 | 0.839 | Ti 58% |
| 114 | 9.14 to 9.41 | 1.64 | 0.03 | 0.835 | Ti 62% |
| 115 | 9.34 to 9.52 | 1.64 | 0.02 | 0.830 | Fe 52% |
| 116 | 9.52 to 9.66 | 1.65 | 0.03 | 0.826 | Fe 73% |
| 117 | 9.98 to 10.36 | 1.64 | 0.02 | 0.805 | Fe 89% |
| 118 | 10.37 to 10.78 | 1.67 | 0.02 | 0.793 | Fe 91% |
| 119 | 10.65 to 10.94 | 1.64 | 0.01 | 0.783 | Fe 94% |
| 120 | 10.99 to 11.14 | 1.65 | 0.01 | 0.775 | Fe 92% |

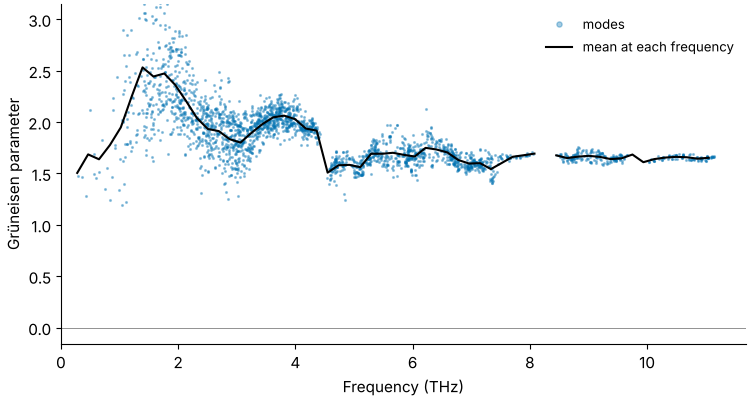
The volume Grüneisen parameters of 2,500 modes of ordering F2-1 picked at random from the mesh, of which 14 lie outside the plot. A positive one softens as the crystal swells. Modes with a negative one hold 0.0% of the heat capacity at 300 K.

#### Expansion to first order

Warming at a fixed cell builds up a thermal pressure, positive in compression, whose slope with temperature is Σ c·γᵢ/V over the modes, where c is a mode's heat capacity. Letting the cell yield turns that into α = S·Σ c·γ/V. At 300 K, Cv = 2.8393 k per atom and V = 16.234 Å³ per atom, so Cv/V = 2.4148 MPa/K.

| Direction | γ, weighted by heat capacity | Thermal pressure's slope (MPa/K) | α (10⁻⁶/K) |
| --- | --- | --- | --- |
| xx | 1.838 | 4.438 | 10.53 |
| yy | 1.885 | 4.552 | 8.68 |
| zz | 1.919 | 4.635 | 8.92 |
| yz | −0.101 | −0.243 | −4.37 |
| xz | −0.084 | −0.203 | −2.83 |
| xy | 0.127 | 0.306 | 2.44 |

The first three add up to a volume coefficient of 28.1×10⁻⁶/K, and the shears are engineering strains. The tensor's principal values are 6.6, 8.9, 12.6×10⁻⁶/K. Zero-point motion alone swells the static cell by 0.31% in volume. The heat capacity at constant pressure adds T·V·α·C·α, which is 0.0458 k per atom at 300 K.

| T (K) | γ = αBV/Cv | α along a (10⁻⁶/K) | along b | along c | α volume | Volume over the static one (%) | Cp (J/(K mol of atoms)) |
| --- | --- | --- | --- | --- | --- | --- | --- |
| 30 | 2.088 | 2.39 | 0.74 | 3.03 | 5.12 | 0.315 | 3.840 |
| 40 | 2.041 | 3.71 | 1.66 | 4.38 | 8.36 | 0.322 | 6.415 |
| 50 | 2.006 | 4.85 | 2.59 | 5.50 | 11.31 | 0.332 | 8.834 |
| 75 | 1.949 | 6.91 | 4.47 | 7.53 | 16.97 | 0.368 | 13.664 |
| 100 | 1.917 | 8.18 | 5.70 | 8.83 | 20.66 | 0.415 | 16.926 |
| 125 | 1.899 | 8.97 | 6.48 | 9.69 | 23.06 | 0.470 | 19.105 |
| 150 | 1.887 | 9.48 | 7.00 | 10.27 | 24.66 | 0.530 | 20.590 |
| 200 | 1.875 | 10.06 | 7.59 | 10.96 | 26.55 | 0.658 | 22.384 |
| 250 | 1.868 | 10.36 | 7.89 | 11.33 | 27.55 | 0.794 | 23.377 |
| 300 | 1.865 | 10.53 | 8.07 | 11.55 | 28.13 | 0.933 | 23.989 |
| 350 | 1.862 | 10.64 | 8.18 | 11.69 | 28.50 | 1.075 | 24.401 |
| 400 | 1.861 | 10.71 | 8.26 | 11.78 | 28.74 | 1.218 | 24.701 |
| 450 | 1.860 | 10.76 | 8.31 | 11.84 | 28.91 | 1.362 | 24.932 |
| 500 | 1.859 | 10.79 | 8.34 | 11.89 | 29.04 | 1.507 | 25.118 |
| 600 | 1.858 | 10.84 | 8.39 | 11.95 | 29.20 | 1.798 | 25.414 |
| 700 | 1.857 | 10.87 | 8.42 | 11.99 | 29.30 | 2.091 | 25.649 |
| 800 | 1.857 | 10.89 | 8.44 | 12.01 | 29.37 | 2.384 | 25.852 |
| 900 | 1.857 | 10.90 | 8.45 | 12.03 | 29.41 | 2.678 | 26.035 |
| 1000 | 1.857 | 10.91 | 8.46 | 12.04 | 29.44 | 2.972 | 26.207 |

Under 30 K the mesh is too coarse for the few modes that count.

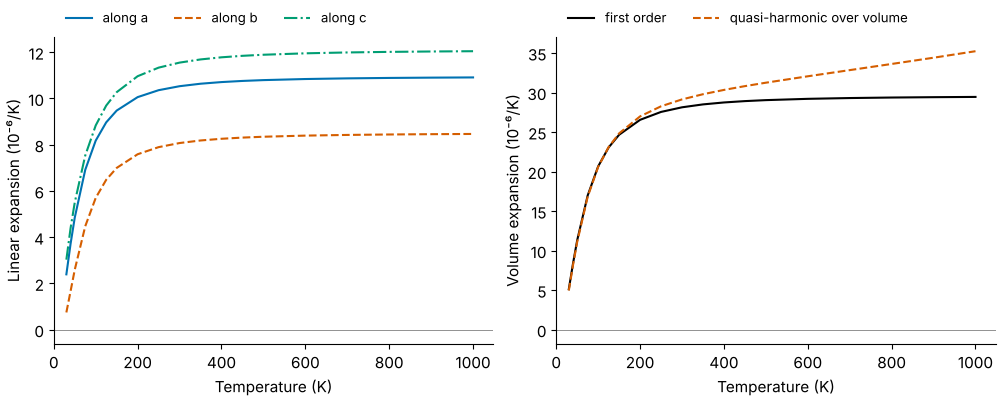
The coefficients of thermal expansion of ordering F2-1, along the conventional cell's axes to first order (left) and of its volume (right). The quasi-harmonic curve ends where its least free energy leaves the volumes in the fit, or at 1,000 K.

#### The quasi-harmonic approximation over volume

At each of these volumes the cell's shape and the atoms were relaxed in the static potential, and the phonons were calculated again. Energies are in meV per atom, the static one being measured from the static minimum.

| Change (%) | Volume (Å³/atom) | Static energy | Static pressure (GPa) | Lowest mode (THz) | Mean (THz) | Phonons' free energy at 0 K | 300 K | 600 K | 900 K | In the fit |
| --- | --- | --- | --- | --- | --- | --- | --- | --- | --- | --- |
| −3.5 | 15.665 | 10.63 | 6.201 | 0.22 | 4.894 | 30.36 | −27.00 | −165.19 | −343.17 | yes |
| −2.0 | 15.909 | 3.37 | 3.390 | 0.22 | 4.768 | 29.58 | −29.23 | −169.48 | −349.54 | yes |
| −1.0 | 16.071 | 0.83 | 1.649 | 0.22 | 4.688 | 29.08 | −30.62 | −172.16 | −353.53 | yes |
| 0.0 | 16.234 | 0.00 | 0.000 | 0.22 | 4.607 | 28.58 | −32.12 | −175.04 | −357.81 | yes |
| 1.0 | 16.396 | 0.79 | −1.553 | 0.21 | 4.525 | 28.07 | −33.67 | −178.04 | −362.29 | yes |
| 2.0 | 16.558 | 3.12 | −3.020 | 0.21 | 4.447 | 27.58 | −35.16 | −180.91 | −366.57 | yes |
| 3.5 | 16.802 | 9.29 | −5.072 | 0.21 | 4.332 | 26.87 | −37.37 | −185.18 | −372.92 | yes |
| 5.0 | 17.045 | 18.46 | −6.963 | 0.21 | 4.219 | 26.17 | −39.59 | −189.47 | −379.33 | yes |
| 7.0 | 17.370 | 34.92 | −9.244 | 0.21 | 4.069 | 25.24 | −42.69 | −195.49 | −388.30 | yes |
| 9.5 | 17.776 | 61.57 | −11.736 | 0.20 | 3.889 | 24.12 | −46.59 | −203.08 | −399.62 | yes |

The static energy is fitted by a third-order Birch–Murnaghan curve, which gives the calculated pressures within 0.02 GPa, and the phonons' free energy by a parabola, which misses it at 300 K by at most 0.054 meV per atom. Their sum F is least at the equilibrium volume. There B = V·∂²F/∂V², α = (∂s/∂V)/B with s the entropy, and Cp = Cv + T·V·B·α².

| T (K) | Volume (Å³/atom) | B (GPa) | α volume (10⁻⁶/K) | The same to first order | Cp (J/(K mol of atoms)) |
| --- | --- | --- | --- | --- | --- |
| 0 | 16.2843 | 158.3 | 0.0 | 0.0 | 0.000 |
| 50 | 16.2874 | 158.0 | 11.1 | 11.3 | 8.907 |
| 75 | 16.2933 | 157.6 | 16.8 | 17.0 | 13.741 |
| 100 | 16.3006 | 157.1 | 20.6 | 20.7 | 16.999 |
| 125 | 16.3096 | 156.5 | 23.1 | 23.1 | 19.172 |
| 150 | 16.3196 | 155.9 | 24.8 | 24.7 | 20.650 |
| 200 | 16.3407 | 154.7 | 27.0 | 26.5 | 22.433 |
| 250 | 16.3634 | 153.5 | 28.3 | 27.5 | 23.420 |
| 300 | 16.3872 | 152.2 | 29.1 | 28.1 | 24.029 |
| 350 | 16.4109 | 151.0 | 29.8 | 28.5 | 24.443 |
| 400 | 16.4357 | 149.7 | 30.3 | 28.7 | 24.746 |
| 450 | 16.4610 | 148.4 | 30.8 | 28.9 | 24.984 |
| 500 | 16.4863 | 147.2 | 31.2 | 29.0 | 25.180 |
| 600 | 16.5386 | 144.6 | 32.1 | 29.2 | 25.501 |
| 700 | 16.5924 | 141.9 | 32.8 | 29.3 | 25.773 |
| 800 | 16.6478 | 139.3 | 33.6 | 29.4 | 26.023 |
| 900 | 16.7042 | 136.6 | 34.4 | 29.4 | 26.265 |
| 1000 | 16.7628 | 133.9 | 35.2 | 29.4 | 26.507 |

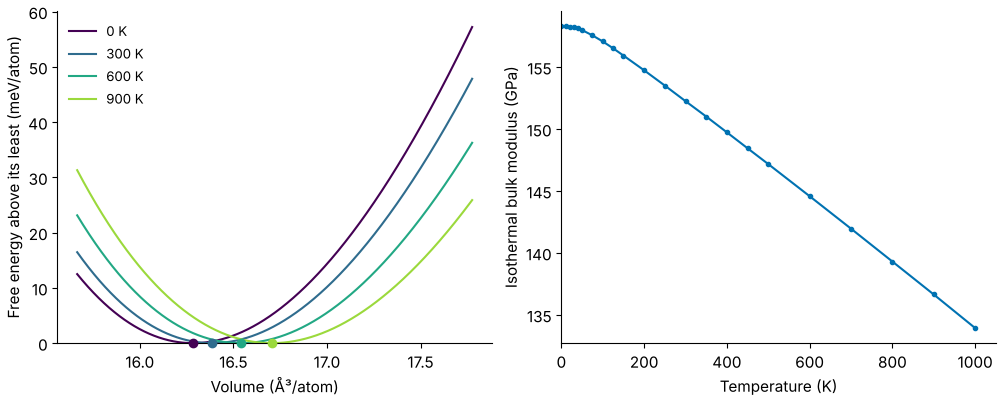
The fitted quasi-harmonic free energy of ordering F2-1 against volume, each curve measured from its own lowest value, with a dot on each minimum that lies inside the range (left). The bulk modulus is the curvature at the minimum (right).

#### Error bars

The first-order calculation was repeated with a supercell of 1200 atoms, a mesh of 6×6×6 and strains of ±1.0%. Its lowest mode is 0.24 THz. At 300 K the two runs give the following.

| Run | α along a (10⁻⁶/K) | along b | along c | α volume | γ = αBV/Cv | Static B (GPa) | Cp (J/(K mol of atoms)) | Entropy (J/(K mol of atoms)) |
| --- | --- | --- | --- | --- | --- | --- | --- | --- |
| Main | 10.53 | 8.07 | 11.55 | 28.13 | 1.86 | 160.06 | 23.99 | 36.67 |
| Repeated | 9.16 | 9.04 | 10.81 | 27.96 | 1.85 | 160.05 | 23.98 | 36.67 |

The fit over volume was repeated without an outer volume.

| Fit | B (GPa) | α volume (10⁻⁶/K) |
| --- | --- | --- |
| All volumes | 152.24 | 29.13 |
| Without the smallest | 152.16 | 29.09 |
| Without the largest | 152.46 | 29.09 |

| Value | Source | Arithmetic | Change |
| --- | --- | --- | --- |
| Volume expansion, first order (10⁻⁶/K) | supercell, mesh and strain | 27.96 − 28.13 | −0.17 |
| Volume expansion, first order (10⁻⁶/K) | the two theories | 29.13 − 28.13 | 1.00 |
| Volume expansion, quasi-harmonic over volume (10⁻⁶/K) | the two theories | 28.13 − 29.13 | −1.00 |
| Volume expansion, quasi-harmonic over volume (10⁻⁶/K) | the fit's range | 29.09 − 29.13 | −0.04 |
| Grüneisen parameter, αBV/Cv | supercell, mesh and strain | 1.85 − 1.86 | −0.01 |
| Grüneisen parameter, αBV/Cv | the two theories | 1.00 × 0.0663, which is BV/Cv in 10⁶ K | 0.07 |
| Cp (J/(K mol of atoms)) | supercell, mesh and strain | 23.98 − 23.99 | −0.01 |
| Cp (J/(K mol of atoms)) | the expansion's bar | 2 × 1.01/28.13 × 0.38, which is Cp − Cv | 0.03 |
| Vibrational entropy (J/(K mol of atoms)) | supercell, mesh and strain | 36.67 − 36.67 | 0.00 |
| Static bulk modulus (GPa) | supercell, mesh and strain | 160.05 − 160.06 | −0.01 |
| Bulk modulus, quasi-harmonic over volume (GPa) | the fit's range | 152.46 − 152.24 | 0.22 |

A value's bar is the root of the sum of the squares of its changes, and at least one in the last place that is printed.

### Ordering F2-87

The ordering (C2, 40 atoms) was taken from DFT and relaxed again in the learned potential, since phonons need a structure at rest in the forces that are used. Its volume went from 16.213 to 16.231 Å³ per atom, a change of 0.1%, and the furthest that an atom moved within the cell was 0.034 Å. The conventional cell is then a = 15.930, b = 9.782 and c = 11.481 Å, with α = 90.0°, β = 133.5° and γ = 90.0°.

The force constants come from moving each of the 40 atoms of the primitive cell by ±0.02 Å along three axes, in a supercell of 2680 atoms whose shortest repeat is 36.1 Å. On a mesh of 8×8×6 wave vectors, which avoids Γ, the frequencies reach 11.14 THz and average 4.60 THz. The lowest is 0.20 THz, so none is imaginary.

The mesh's modes are spread as follows, per atom of the crystal. Each mode is divided among the elements by their shares of its kinetic energy.

| Frequency (THz) | All | Lu | Fe | Ir | Pt | Ti |
| --- | --- | --- | --- | --- | --- | --- |
| 0.00 to 0.37 | 0.0010 | 0.0003 | 0.0001 | 0.0003 | 0.0003 | 0.0001 |
| 0.37 to 0.74 | 0.0076 | 0.0019 | 0.0005 | 0.0021 | 0.0025 | 0.0005 |
| 0.74 to 1.11 | 0.0299 | 0.0073 | 0.0016 | 0.0074 | 0.0124 | 0.0014 |
| 1.11 to 1.49 | 0.0844 | 0.0186 | 0.0028 | 0.0188 | 0.0420 | 0.0021 |
| 1.49 to 1.86 | 0.1285 | 0.0258 | 0.0036 | 0.0309 | 0.0655 | 0.0026 |
| 1.86 to 2.23 | 0.1854 | 0.0425 | 0.0055 | 0.0473 | 0.0867 | 0.0033 |
| 2.23 to 2.60 | 0.1891 | 0.0393 | 0.0074 | 0.0629 | 0.0755 | 0.0041 |
| 2.60 to 2.97 | 0.2535 | 0.0534 | 0.0136 | 0.1053 | 0.0729 | 0.0084 |
| 2.97 to 3.34 | 0.2424 | 0.0889 | 0.0099 | 0.0866 | 0.0476 | 0.0094 |
| 3.34 to 3.71 | 0.2332 | 0.1128 | 0.0105 | 0.0477 | 0.0494 | 0.0127 |
| 3.71 to 4.09 | 0.2255 | 0.1237 | 0.0102 | 0.0347 | 0.0443 | 0.0126 |
| 4.09 to 4.46 | 0.1194 | 0.0360 | 0.0052 | 0.0261 | 0.0471 | 0.0050 |
| 4.46 to 4.83 | 0.0958 | 0.0086 | 0.0332 | 0.0221 | 0.0159 | 0.0160 |
| 4.83 to 5.20 | 0.1021 | 0.0098 | 0.0242 | 0.0160 | 0.0095 | 0.0426 |
| 5.20 to 5.57 | 0.1611 | 0.0113 | 0.0349 | 0.0219 | 0.0077 | 0.0853 |
| 5.57 to 5.94 | 0.1147 | 0.0058 | 0.0298 | 0.0175 | 0.0045 | 0.0571 |
| 5.94 to 6.31 | 0.1460 | 0.0054 | 0.0496 | 0.0149 | 0.0057 | 0.0704 |
| 6.31 to 6.69 | 0.1171 | 0.0036 | 0.0376 | 0.0065 | 0.0035 | 0.0659 |
| 6.69 to 7.06 | 0.1219 | 0.0028 | 0.0540 | 0.0064 | 0.0031 | 0.0556 |
| 7.06 to 7.43 | 0.0957 | 0.0012 | 0.0450 | 0.0058 | 0.0021 | 0.0416 |
| 7.43 to 7.80 | 0.0280 | 0.0001 | 0.0163 | 0.0035 | 0.0002 | 0.0079 |
| 7.80 to 8.17 | 0.0177 | 0.0001 | 0.0104 | 0.0024 | 0.0001 | 0.0048 |
| 8.17 to 8.54 | 0.0051 | 0.0000 | 0.0019 | 0.0001 | 0.0000 | 0.0031 |
| 8.54 to 8.91 | 0.0708 | 0.0002 | 0.0421 | 0.0021 | 0.0004 | 0.0260 |
| 8.91 to 9.29 | 0.0611 | 0.0002 | 0.0242 | 0.0019 | 0.0003 | 0.0345 |
| 9.29 to 9.66 | 0.0630 | 0.0002 | 0.0343 | 0.0025 | 0.0003 | 0.0256 |
| 9.66 to 10.03 | 0.0010 | 0.0000 | 0.0010 | 0.0000 | 0.0000 | 0.0000 |
| 10.03 to 10.40 | 0.0271 | 0.0000 | 0.0241 | 0.0019 | 0.0002 | 0.0009 |
| 10.40 to 10.77 | 0.0260 | 0.0000 | 0.0240 | 0.0016 | 0.0002 | 0.0002 |
| 10.77 to 11.14 | 0.0458 | 0.0000 | 0.0424 | 0.0029 | 0.0003 | 0.0002 |

#### Heat capacity and entropy

With x = hν/kT, a mode adds k·x²eˣ/(eˣ − 1)² to the heat capacity, k[x/(eˣ − 1) − ln(1 − e⁻ˣ)] to the entropy, and hν/2 + kT ln(1 − e⁻ˣ) to the free energy. These are averaged over the mesh, and given per atom. The mean square frequency is 26.76 THz², which corresponds to a Debye temperature of (h/k)·√(5⟨ν²⟩/3) = 321 K.

| T (K) | Free energy (meV) | Energy (meV) | Entropy (k) | Cv (k) | Cv (J/(g K)) |
| --- | --- | --- | --- | --- | --- |
| 0 | 28.51 | 28.51 | 0.0000 | 0.0000 | 0.0000 |
| 30 | 28.38 | 28.87 | 0.1887 | 0.4685 | 0.0292 |
| 40 | 28.14 | 29.40 | 0.3659 | 0.7774 | 0.0485 |
| 50 | 27.74 | 30.20 | 0.5710 | 1.0669 | 0.0666 |
| 75 | 25.92 | 33.16 | 1.1198 | 1.6432 | 0.1026 |
| 100 | 22.93 | 37.14 | 1.6493 | 2.0303 | 0.1267 |
| 125 | 18.85 | 41.81 | 2.1319 | 2.2870 | 0.1428 |
| 150 | 13.78 | 46.94 | 2.5652 | 2.4603 | 0.1536 |
| 200 | 1.08 | 58.03 | 3.3044 | 2.6659 | 0.1664 |
| 250 | −14.51 | 69.78 | 3.9122 | 2.7756 | 0.1733 |
| 300 | −32.50 | 81.88 | 4.4244 | 2.8398 | 0.1773 |
| 350 | −52.53 | 94.21 | 4.8655 | 2.8803 | 0.1798 |
| 400 | −74.35 | 106.69 | 5.2519 | 2.9073 | 0.1815 |
| 450 | −97.73 | 119.26 | 5.5955 | 2.9262 | 0.1827 |
| 500 | −122.51 | 131.89 | 5.9046 | 2.9399 | 0.1835 |
| 600 | −175.78 | 157.31 | 6.4423 | 2.9579 | 0.1846 |
| 700 | −233.31 | 182.85 | 6.8992 | 2.9689 | 0.1853 |
| 800 | −294.51 | 208.47 | 7.2961 | 2.9762 | 0.1858 |
| 900 | −358.93 | 234.14 | 7.6470 | 2.9811 | 0.1861 |
| 1000 | −426.20 | 259.85 | 7.9613 | 2.9847 | 0.1863 |

#### Stiffness

The cell was strained by ±0.6% in each of the six Voigt directions, with shears as engineering strains, and its atoms were relaxed each time. x, y and z are the Cartesian axes in which the conventional cell's unit vectors are a = (1.000, 0.000, 0.001), b = (0.000, 1.000, 0.000), c = (−0.688, 0.000, 0.725). Stresses are in GPa, and positive in tension.

| Strain | xx | yy | zz | yz | xz | xy | Energy (meV/atom) | Largest shift (Å) |
| --- | --- | --- | --- | --- | --- | --- | --- | --- |
| +xx | 1.525 | 0.548 | 0.573 | 0.000 | 0.004 | 0.000 | 0.470 | 0.008 |
| −xx | −1.607 | −0.565 | −0.592 | 0.000 | −0.002 | 0.000 | 0.487 | 0.008 |
| +yy | 0.547 | 1.480 | 0.831 | 0.000 | −0.082 | 0.000 | 0.454 | 0.016 |
| −yy | −0.569 | −1.580 | −0.872 | 0.000 | 0.084 | 0.000 | 0.474 | 0.014 |
| +zz | 0.572 | 0.834 | 1.519 | 0.000 | 0.075 | 0.000 | 0.469 | 0.010 |
| −zz | −0.593 | −0.867 | −1.600 | 0.000 | −0.075 | 0.000 | 0.485 | 0.009 |
| +yz | −0.003 | −0.006 | −0.004 | 0.339 | −0.001 | −0.101 | 0.103 | 0.009 |
| −yz | −0.003 | −0.007 | −0.004 | −0.339 | −0.001 | 0.101 | 0.103 | 0.009 |
| +xz | 0.002 | −0.087 | 0.067 | 0.000 | 0.303 | 0.000 | 0.095 | 0.007 |
| −xz | −0.004 | 0.084 | −0.082 | 0.000 | −0.297 | 0.000 | 0.091 | 0.007 |
| +xy | −0.002 | −0.007 | −0.002 | −0.101 | −0.004 | 0.237 | 0.072 | 0.009 |
| −xy | −0.001 | −0.007 | −0.002 | 0.101 | −0.003 | −0.237 | 0.075 | 0.009 |

Each column of the stiffness is the difference between two such stresses over 0.012. So C₁₁ = (1.525 − (−1.607))/0.012 = 261.0 GPa. Making the matrix symmetric and giving it the relaxed structure's symmetry changes no entry by more than 0.2 GPa.

| C (GPa) | xx | yy | zz | yz | xz | xy |
| --- | --- | --- | --- | --- | --- | --- |
| xx | 261.0 | 92.9 | 97.0 | 0.0 | 0.5 | 0.0 |
| yy | 92.9 | 255.0 | 141.9 | 0.0 | −14.0 | 0.0 |
| zz | 97.0 | 141.9 | 259.9 | 0.0 | 12.5 | 0.0 |
| yz | 0.0 | 0.0 | 0.0 | 56.5 | 0.0 | −16.9 |
| xz | 0.5 | −14.0 | 12.5 | 0.0 | 50.1 | 0.0 |
| xy | 0.0 | 0.0 | 0.0 | −16.9 | 0.0 | 39.5 |

Its least eigenvalue is 29.1 GPa, so it resists every strain. Its inverse is the compliance S, and one over the sum of S's upper left nine entries is the static bulk modulus under even pressure, 159.1 GPa.

#### Grüneisen parameters

The force constants were calculated again in each of the twelve strained cells. A mode with eigenvector e and angular frequency ω then has γᵢ = −⟨e|∂D/∂εᵢ|e⟩/(2ω²) = −∂ln ω/∂εᵢ, where D is the dynamical matrix, and its volume parameter is the mean of γ along x, y and z. The optical modes at Γ are these. Each tensor is given the relaxed structure's symmetry, since a supercell can have less. Modes within 0.005 THz share their mean.

| Mode | THz | Mostly | γ xx | γ yy | γ zz | γ volume |
| --- | --- | --- | --- | --- | --- | --- |
| 4 | 1.12 | Pt 70% | 2.19 | 2.25 | 8.06 | 4.17 |
| 5 | 1.39 | Pt 49% | 3.30 | 3.64 | 2.90 | 3.28 |
| 6 | 1.40 | Pt 57% | 3.30 | 3.64 | 2.90 | 3.28 |
| 7 | 1.66 | Pt 69% | 3.47 | 7.19 | 2.11 | 4.26 |
| 8 | 1.70 | Pt 54% | 4.82 | 2.68 | 1.84 | 3.11 |
| 9 | 1.76 | Ir 47% | 3.85 | 2.09 | 2.61 | 2.85 |
| 10 | 1.96 | Pt 58% | 3.10 | 2.43 | 2.23 | 2.59 |
| 11 | 1.99 | Pt 58% | 1.74 | 2.88 | 3.59 | 2.74 |
| 12 | 2.00 | Pt 59% | 2.10 | 2.73 | 2.49 | 2.44 |
| 13 | 2.02 | Pt 44% | 2.65 | 2.27 | 1.70 | 2.21 |
| 14 | 2.05 | Ir 45% | 2.30 | 2.10 | 1.87 | 2.09 |
| 15 | 2.09 | Pt 38% | 1.48 | 1.76 | 3.26 | 2.17 |
| 16 | 2.16 | Ir 45% | 2.09 | 1.92 | 2.58 | 2.20 |
| 17 | 2.18 | Pt 53% | 0.84 | 1.79 | 2.15 | 1.59 |
| 18 | 2.25 | Pt 54% | 2.03 | 2.19 | 1.65 | 1.96 |
| 19 | 2.33 | Pt 56% | 2.02 | 2.81 | 1.74 | 2.19 |
| 20 | 2.34 | Lu 34% | 1.86 | 2.04 | 1.51 | 1.80 |
| 21 | 2.36 | Pt 37% | 1.59 | 1.55 | 2.42 | 1.86 |
| 22 | 2.43 | Ir 61% | 2.16 | 1.94 | 1.15 | 1.75 |
| 23 | 2.46 | Ir 44% | 1.71 | 1.43 | 1.20 | 1.45 |
| 24 | 2.50 | Pt 66% | 1.45 | 2.56 | 2.44 | 2.15 |
| 25 | 2.54 | Pt 42% | 2.04 | 1.77 | 2.80 | 2.21 |
| 26 | 2.62 | Ir 54% | 1.02 | 2.84 | 1.58 | 1.81 |
| 27 | 2.63 | Ir 73% | 1.12 | 1.91 | 2.17 | 1.73 |
| 28 | 2.66 | Ir 45% | 2.35 | 0.84 | 1.51 | 1.57 |
| 29 | 2.73 | Pt 44% | 2.44 | 1.53 | 2.46 | 2.14 |
| 30 | 2.78 | Ir 49% | 1.97 | 1.24 | 1.52 | 1.58 |
| 31 | 2.78 | Ir 46% | 1.97 | 1.24 | 1.52 | 1.58 |
| 32 | 2.80 | Ir 42% | 1.29 | 2.70 | 1.90 | 1.96 |
| 33 | 2.85 | Ir 59% | 1.75 | 1.32 | 1.56 | 1.54 |
| 34 | 2.85 | Pt 52% | 1.75 | 1.32 | 1.56 | 1.54 |
| 35 | 2.87 | Lu 58% | 2.35 | 1.73 | 2.05 | 2.04 |
| 36 | 2.90 | Lu 48% | 2.37 | 1.35 | 1.95 | 1.89 |
| 37 | 2.97 | Pt 42% | 1.96 | 1.65 | 2.18 | 1.93 |
| 38 | 2.97 | Ir 36% | 1.96 | 1.65 | 2.18 | 1.93 |
| 39 | 2.99 | Lu 62% | 2.44 | 2.30 | 2.48 | 2.40 |
| 40 | 3.14 | Ir 69% | 2.88 | 1.49 | 1.70 | 2.02 |
| 41 | 3.15 | Lu 51% | 2.15 | 2.03 | 1.45 | 1.87 |
| 42 | 3.22 | Lu 44% | 1.82 | 2.54 | 1.94 | 2.10 |
| 43 | 3.23 | Lu 48% | 2.25 | 1.58 | 1.58 | 1.80 |
| 44 | 3.25 | Lu 40% | 2.01 | 1.82 | 1.95 | 1.93 |
| 45 | 3.29 | Lu 72% | 1.96 | 1.81 | 1.41 | 1.73 |
| 46 | 3.29 | Ir 39% | 1.96 | 1.81 | 1.41 | 1.73 |
| 47 | 3.46 | Lu 39% | 1.52 | 2.35 | 2.62 | 2.16 |
| 48 | 3.53 | Lu 39% | 2.14 | 2.52 | 1.70 | 2.12 |
| 49 | 3.54 | Pt 48% | 2.48 | 2.13 | 1.88 | 2.16 |
| 50 | 3.57 | Pt 30% | 2.23 | 2.05 | 1.78 | 2.02 |
| 51 | 3.58 | Lu 62% | 4.14 | 1.25 | 1.12 | 2.17 |
| 52 | 3.59 | Lu 49% | 1.32 | 2.35 | 1.97 | 1.88 |
| 53 | 3.64 | Lu 60% | 1.91 | 2.35 | 2.25 | 2.17 |
| 54 | 3.67 | Lu 62% | 2.22 | 1.98 | 2.08 | 2.09 |
| 55 | 3.74 | Lu 63% | 1.50 | 2.25 | 1.54 | 1.76 |
| 56 | 3.75 | Lu 62% | 1.56 | 2.05 | 2.65 | 2.09 |
| 57 | 3.79 | Lu 56% | 1.18 | 2.95 | 2.08 | 2.07 |
| 58 | 3.82 | Lu 62% | 1.40 | 2.54 | 3.00 | 2.31 |
| 59 | 3.84 | Lu 66% | 1.11 | 2.26 | 2.69 | 2.02 |
| 60 | 3.87 | Lu 66% | 0.99 | 2.54 | 2.72 | 2.08 |
| 61 | 3.92 | Lu 58% | 1.40 | 3.03 | 2.38 | 2.27 |
| 62 | 4.00 | Lu 58% | 1.59 | 2.26 | 3.24 | 2.36 |
| 63 | 4.11 | Pt 38% | 2.38 | 2.21 | 1.21 | 1.93 |
| 64 | 4.11 | Lu 35% | 2.38 | 2.21 | 1.21 | 1.93 |
| 65 | 4.17 | Ir 34% | 2.18 | 2.14 | 1.48 | 1.94 |
| 66 | 4.20 | Pt 41% | 2.25 | 2.08 | 1.45 | 1.93 |
| 67 | 4.33 | Pt 55% | 3.53 | 1.05 | 1.13 | 1.91 |
| 68 | 4.34 | Pt 41% | 3.01 | 1.42 | 1.62 | 2.01 |
| 69 | 4.58 | Ir 40% | 2.26 | 1.07 | 1.44 | 1.59 |
| 70 | 4.71 | Pt 34% | 2.13 | 1.30 | 1.34 | 1.59 |
| 71 | 4.78 | Fe 33% | 1.88 | 1.34 | 1.56 | 1.59 |
| 72 | 4.79 | Ir 40% | 1.93 | 1.32 | 1.61 | 1.62 |
| 73 | 4.88 | Ti 52% | 1.36 | 2.32 | 1.39 | 1.69 |
| 74 | 4.97 | Ti 46% | 1.19 | 2.12 | 1.61 | 1.64 |
| 75 | 5.08 | Ti 59% | 1.30 | 2.18 | 0.87 | 1.45 |
| 76 | 5.22 | Ti 70% | 1.37 | 2.70 | 1.51 | 1.86 |
| 77 | 5.31 | Ti 60% | 1.01 | 1.85 | 2.25 | 1.70 |
| 78 | 5.41 | Ti 60% | 1.13 | 2.86 | 1.57 | 1.85 |
| 79 | 5.43 | Ti 57% | 1.13 | 1.96 | 2.29 | 1.80 |
| 80 | 5.47 | Ti 60% | 1.51 | 2.09 | 1.24 | 1.61 |
| 81 | 5.57 | Ti 57% | 1.70 | 1.73 | 1.60 | 1.68 |
| 82 | 5.60 | Fe 43% | 1.45 | 0.95 | 2.26 | 1.55 |
| 83 | 5.67 | Fe 36% | 1.56 | 1.29 | 2.10 | 1.65 |
| 84 | 5.70 | Ti 44% | 2.49 | 1.54 | 1.21 | 1.75 |
| 85 | 5.71 | Ti 41% | 2.49 | 1.54 | 1.21 | 1.75 |
| 86 | 5.84 | Ti 84% | 0.94 | 1.45 | 3.12 | 1.84 |
| 87 | 5.94 | Ti 43% | 1.21 | 1.59 | 1.79 | 1.53 |
| 88 | 5.98 | Ti 56% | 2.18 | 1.27 | 2.10 | 1.85 |
| 89 | 5.99 | Fe 48% | 1.65 | 1.75 | 1.48 | 1.63 |
| 90 | 6.03 | Ti 60% | 1.28 | 2.22 | 1.98 | 1.83 |
| 91 | 6.07 | Fe 46% | 1.91 | 1.68 | 1.33 | 1.64 |
| 92 | 6.28 | Fe 51% | 1.74 | 1.35 | 1.47 | 1.52 |
| 93 | 6.30 | Fe 49% | 1.88 | 1.35 | 1.27 | 1.50 |
| 94 | 6.49 | Ti 68% | 1.50 | 1.47 | 2.27 | 1.75 |
| 95 | 6.58 | Ti 46% | 1.50 | 1.68 | 2.12 | 1.76 |
| 96 | 6.67 | Fe 36% | 1.16 | 1.49 | 2.54 | 1.73 |
| 97 | 6.69 | Ti 67% | 2.35 | 1.73 | 1.16 | 1.74 |
| 98 | 6.71 | Ti 55% | 1.96 | 1.71 | 1.32 | 1.67 |
| 99 | 6.73 | Fe 41% | 1.47 | 1.61 | 1.57 | 1.55 |
| 100 | 6.95 | Fe 48% | 1.55 | 0.90 | 2.47 | 1.64 |
| 101 | 6.98 | Fe 58% | 1.90 | 1.02 | 1.82 | 1.58 |
| 102 | 7.00 | Ti 47% | 1.60 | 1.32 | 2.10 | 1.67 |
| 103 | 7.02 | Ti 50% | 1.79 | 1.24 | 1.76 | 1.60 |
| 104 | 7.09 | Ti 55% | 1.54 | 1.24 | 2.29 | 1.69 |
| 105 | 7.15 | Fe 48% | 1.58 | 1.07 | 2.01 | 1.55 |
| 106 | 7.23 | Fe 55% | 1.02 | 1.90 | 1.90 | 1.61 |
| 107 | 7.27 | Fe 46% | 2.10 | 0.98 | 1.35 | 1.47 |
| 108 | 8.07 | Fe 60% | 0.89 | 2.06 | 2.11 | 1.69 |
| 109 | 8.69 | Fe 53% | 1.57 | 1.85 | 1.76 | 1.73 |
| 110 | 8.84 | Fe 79% | 0.83 | 2.82 | 1.52 | 1.72 |
| 111 | 8.86 | Fe 70% | 1.29 | 1.94 | 1.69 | 1.64 |
| 112 | 8.92 | Ti 96% | 2.28 | 1.26 | 1.19 | 1.58 |
| 113 | 9.18 | Fe 53% | 1.37 | 2.18 | 1.51 | 1.69 |
| 114 | 9.21 | Ti 73% | 1.91 | 1.47 | 1.51 | 1.63 |
| 115 | 9.36 | Ti 57% | 1.59 | 1.97 | 1.46 | 1.67 |
| 116 | 9.53 | Fe 98% | 0.70 | 1.64 | 2.75 | 1.70 |
| 117 | 10.26 | Fe 75% | 0.70 | 3.03 | 1.24 | 1.66 |
| 118 | 10.60 | Fe 97% | 0.48 | 2.21 | 2.27 | 1.65 |
| 119 | 10.65 | Fe 97% | 0.45 | 2.14 | 2.25 | 1.62 |
| 120 | 11.15 | Fe 89% | 0.35 | 2.40 | 2.26 | 1.67 |

Over the whole mesh, with the branches numbered by frequency at each wave vector:

| Branch | Range (THz) | Mean γ | Its standard deviation | Heat capacity at 300 K (k) | Mostly |
| --- | --- | --- | --- | --- | --- |
| 1 | 0.20 to 1.25 | 2.62 | 0.35 | 0.998 | Pt 42% |
| 2 | 0.29 to 1.35 | 2.47 | 0.56 | 0.998 | Pt 41% |
| 3 | 0.50 to 1.38 | 2.90 | 0.61 | 0.997 | Pt 51% |
| 4 | 1.12 to 1.47 | 2.79 | 0.56 | 0.996 | Pt 50% |
| 5 | 1.27 to 1.54 | 2.69 | 0.50 | 0.996 | Pt 49% |
| 6 | 1.40 to 1.60 | 2.71 | 0.54 | 0.995 | Pt 50% |
| 7 | 1.45 to 1.69 | 2.85 | 0.55 | 0.995 | Pt 51% |
| 8 | 1.53 to 1.75 | 2.75 | 0.52 | 0.994 | Pt 51% |
| 9 | 1.66 to 1.85 | 2.64 | 0.32 | 0.994 | Pt 52% |
| 10 | 1.72 to 1.95 | 2.54 | 0.32 | 0.993 | Pt 51% |
| 11 | 1.79 to 1.98 | 2.55 | 0.29 | 0.992 | Pt 51% |
| 12 | 1.85 to 2.02 | 2.46 | 0.24 | 0.992 | Pt 47% |
| 13 | 1.92 to 2.08 | 2.38 | 0.24 | 0.992 | Pt 47% |
| 14 | 1.97 to 2.13 | 2.34 | 0.18 | 0.991 | Pt 46% |
| 15 | 2.01 to 2.17 | 2.28 | 0.25 | 0.991 | Pt 44% |
| 16 | 2.06 to 2.23 | 2.22 | 0.24 | 0.990 | Pt 46% |
| 17 | 2.09 to 2.27 | 2.19 | 0.25 | 0.990 | Pt 45% |
| 18 | 2.15 to 2.31 | 2.21 | 0.24 | 0.989 | Pt 48% |
| 19 | 2.20 to 2.35 | 2.21 | 0.22 | 0.989 | Pt 49% |
| 20 | 2.21 to 2.42 | 2.12 | 0.20 | 0.988 | Pt 48% |
| 21 | 2.32 to 2.49 | 2.03 | 0.24 | 0.988 | Pt 43% |
| 22 | 2.36 to 2.53 | 1.96 | 0.21 | 0.987 | Pt 37% |
| 23 | 2.39 to 2.56 | 1.93 | 0.19 | 0.987 | Ir 39% |
| 24 | 2.44 to 2.60 | 1.90 | 0.24 | 0.986 | Ir 41% |
| 25 | 2.49 to 2.63 | 1.97 | 0.19 | 0.986 | Ir 44% |
| 26 | 2.51 to 2.66 | 1.96 | 0.18 | 0.986 | Ir 46% |
| 27 | 2.60 to 2.74 | 1.93 | 0.19 | 0.985 | Ir 49% |
| 28 | 2.63 to 2.75 | 1.98 | 0.19 | 0.985 | Ir 45% |
| 29 | 2.66 to 2.78 | 1.95 | 0.22 | 0.984 | Ir 47% |
| 30 | 2.70 to 2.82 | 1.94 | 0.20 | 0.984 | Ir 43% |
| 31 | 2.74 to 2.87 | 1.93 | 0.20 | 0.983 | Ir 39% |
| 32 | 2.77 to 2.92 | 1.89 | 0.19 | 0.983 | Ir 37% |
| 33 | 2.78 to 2.95 | 1.89 | 0.21 | 0.983 | Ir 37% |
| 34 | 2.82 to 2.98 | 1.90 | 0.24 | 0.982 | Ir 35% |
| 35 | 2.84 to 3.02 | 1.80 | 0.20 | 0.982 | Ir 38% |
| 36 | 2.87 to 3.06 | 1.68 | 0.22 | 0.981 | Ir 40% |
| 37 | 2.89 to 3.08 | 1.82 | 0.17 | 0.981 | Ir 34% |
| 38 | 2.95 to 3.12 | 1.85 | 0.22 | 0.981 | Lu 39% |
| 39 | 2.97 to 3.16 | 1.92 | 0.15 | 0.980 | Lu 39% |
| 40 | 2.99 to 3.18 | 1.98 | 0.13 | 0.980 | Ir 43% |
| 41 | 3.00 to 3.21 | 1.90 | 0.17 | 0.979 | Ir 40% |
| 42 | 3.13 to 3.25 | 1.93 | 0.11 | 0.978 | Lu 41% |
| 43 | 3.22 to 3.31 | 1.94 | 0.16 | 0.978 | Ir 40% |
| 44 | 3.23 to 3.37 | 1.93 | 0.16 | 0.977 | Lu 39% |
| 45 | 3.27 to 3.40 | 1.92 | 0.13 | 0.977 | Lu 45% |
| 46 | 3.30 to 3.44 | 1.97 | 0.12 | 0.976 | Lu 46% |
| 47 | 3.35 to 3.48 | 2.00 | 0.09 | 0.975 | Lu 46% |
| 48 | 3.38 to 3.53 | 2.03 | 0.10 | 0.975 | Lu 48% |
| 49 | 3.44 to 3.56 | 2.05 | 0.08 | 0.974 | Lu 48% |
| 50 | 3.48 to 3.58 | 2.07 | 0.09 | 0.974 | Lu 48% |
| 51 | 3.54 to 3.63 | 2.07 | 0.10 | 0.973 | Lu 49% |
| 52 | 3.57 to 3.66 | 2.07 | 0.07 | 0.973 | Lu 48% |
| 53 | 3.62 to 3.71 | 2.12 | 0.07 | 0.972 | Lu 51% |
| 54 | 3.64 to 3.74 | 2.11 | 0.08 | 0.972 | Lu 50% |
| 55 | 3.69 to 3.76 | 2.05 | 0.12 | 0.971 | Lu 52% |
| 56 | 3.71 to 3.79 | 2.07 | 0.07 | 0.971 | Lu 55% |
| 57 | 3.75 to 3.82 | 2.11 | 0.10 | 0.970 | Lu 55% |
| 58 | 3.78 to 3.89 | 2.08 | 0.09 | 0.969 | Lu 57% |
| 59 | 3.81 to 3.93 | 2.08 | 0.10 | 0.969 | Lu 58% |
| 60 | 3.85 to 3.96 | 2.06 | 0.09 | 0.968 | Lu 57% |
| 61 | 3.90 to 4.00 | 2.06 | 0.10 | 0.967 | Lu 56% |
| 62 | 3.94 to 4.03 | 2.04 | 0.12 | 0.967 | Lu 54% |
| 63 | 3.99 to 4.15 | 2.02 | 0.07 | 0.966 | Lu 49% |
| 64 | 4.03 to 4.21 | 1.97 | 0.10 | 0.965 | Lu 39% |
| 65 | 4.07 to 4.29 | 1.94 | 0.07 | 0.964 | Pt 38% |
| 66 | 4.17 to 4.32 | 1.92 | 0.03 | 0.963 | Pt 43% |
| 67 | 4.23 to 4.34 | 1.95 | 0.03 | 0.962 | Pt 39% |
| 68 | 4.30 to 4.36 | 1.94 | 0.03 | 0.961 | Pt 43% |
| 69 | 4.54 to 4.69 | 1.53 | 0.07 | 0.956 | Fe 38% |
| 70 | 4.56 to 4.70 | 1.58 | 0.07 | 0.955 | Fe 34% |
| 71 | 4.61 to 4.79 | 1.56 | 0.06 | 0.954 | Fe 36% |
| 72 | 4.73 to 4.86 | 1.61 | 0.09 | 0.952 | Fe 30% |
| 73 | 4.82 to 4.97 | 1.61 | 0.10 | 0.951 | Ti 29% |
| 74 | 4.86 to 5.04 | 1.57 | 0.05 | 0.949 | Ti 45% |
| 75 | 4.95 to 5.19 | 1.58 | 0.09 | 0.946 | Ti 48% |
| 76 | 5.08 to 5.25 | 1.63 | 0.12 | 0.945 | Ti 52% |
| 77 | 5.15 to 5.31 | 1.64 | 0.09 | 0.943 | Ti 54% |
| 78 | 5.19 to 5.41 | 1.63 | 0.08 | 0.942 | Ti 52% |
| 79 | 5.28 to 5.46 | 1.65 | 0.07 | 0.941 | Ti 54% |
| 80 | 5.35 to 5.48 | 1.69 | 0.05 | 0.940 | Ti 56% |
| 81 | 5.39 to 5.55 | 1.68 | 0.07 | 0.939 | Ti 51% |
| 82 | 5.43 to 5.61 | 1.68 | 0.09 | 0.938 | Ti 50% |
| 83 | 5.49 to 5.65 | 1.77 | 0.10 | 0.936 | Ti 46% |
| 84 | 5.66 to 5.77 | 1.67 | 0.06 | 0.933 | Ti 49% |
| 85 | 5.73 to 5.87 | 1.71 | 0.07 | 0.931 | Ti 48% |
| 86 | 5.84 to 5.91 | 1.73 | 0.08 | 0.930 | Ti 53% |
| 87 | 5.88 to 5.96 | 1.73 | 0.06 | 0.928 | Ti 53% |
| 88 | 5.91 to 6.02 | 1.69 | 0.11 | 0.928 | Ti 48% |
| 89 | 5.95 to 6.08 | 1.72 | 0.10 | 0.926 | Ti 48% |
| 90 | 5.98 to 6.14 | 1.67 | 0.13 | 0.925 | Ti 46% |
| 91 | 6.05 to 6.23 | 1.68 | 0.11 | 0.924 | Ti 44% |
| 92 | 6.14 to 6.29 | 1.76 | 0.15 | 0.922 | Ti 52% |
| 93 | 6.19 to 6.36 | 1.71 | 0.12 | 0.920 | Ti 50% |
| 94 | 6.32 to 6.49 | 1.75 | 0.06 | 0.917 | Ti 58% |
| 95 | 6.40 to 6.57 | 1.74 | 0.05 | 0.915 | Ti 61% |
| 96 | 6.53 to 6.65 | 1.72 | 0.09 | 0.913 | Ti 55% |
| 97 | 6.58 to 6.70 | 1.71 | 0.07 | 0.911 | Ti 54% |
| 98 | 6.63 to 6.79 | 1.67 | 0.05 | 0.910 | Ti 52% |
| 99 | 6.69 to 6.91 | 1.63 | 0.05 | 0.908 | Ti 48% |
| 100 | 6.74 to 6.96 | 1.60 | 0.04 | 0.906 | Fe 47% |
| 101 | 6.83 to 6.97 | 1.56 | 0.04 | 0.904 | Fe 46% |
| 102 | 6.93 to 7.07 | 1.62 | 0.06 | 0.902 | Fe 47% |
| 103 | 7.00 to 7.16 | 1.60 | 0.05 | 0.900 | Fe 46% |
| 104 | 7.05 to 7.24 | 1.59 | 0.05 | 0.898 | Fe 47% |
| 105 | 7.14 to 7.35 | 1.56 | 0.05 | 0.896 | Ti 46% |
| 106 | 7.20 to 7.54 | 1.60 | 0.04 | 0.893 | Fe 51% |
| 107 | 7.26 to 7.80 | 1.62 | 0.06 | 0.888 | Fe 57% |
| 108 | 7.63 to 8.07 | 1.68 | 0.02 | 0.878 | Fe 58% |
| 109 | 8.38 to 8.76 | 1.68 | 0.04 | 0.856 | Ti 51% |
| 110 | 8.58 to 8.83 | 1.65 | 0.03 | 0.852 | Fe 63% |
| 111 | 8.73 to 8.97 | 1.67 | 0.04 | 0.849 | Fe 66% |
| 112 | 8.81 to 9.18 | 1.67 | 0.05 | 0.844 | Ti 56% |
| 113 | 8.99 to 9.29 | 1.68 | 0.03 | 0.839 | Ti 57% |
| 114 | 9.16 to 9.41 | 1.65 | 0.02 | 0.835 | Ti 58% |
| 115 | 9.37 to 9.54 | 1.66 | 0.02 | 0.829 | Fe 49% |
| 116 | 9.52 to 9.65 | 1.66 | 0.03 | 0.826 | Fe 69% |
| 117 | 9.99 to 10.37 | 1.64 | 0.02 | 0.805 | Fe 89% |
| 118 | 10.38 to 10.80 | 1.67 | 0.02 | 0.793 | Fe 91% |
| 119 | 10.66 to 10.95 | 1.64 | 0.02 | 0.783 | Fe 94% |
| 120 | 10.97 to 11.14 | 1.65 | 0.02 | 0.776 | Fe 92% |

#### Expansion to first order

Warming at a fixed cell builds up a thermal pressure, positive in compression, whose slope with temperature is Σ c·γᵢ/V over the modes, where c is a mode's heat capacity. Letting the cell yield turns that into α = S·Σ c·γ/V. At 300 K, Cv = 2.8398 k per atom and V = 16.231 Å³ per atom, so Cv/V = 2.4157 MPa/K.

| Direction | γ, weighted by heat capacity | Thermal pressure's slope (MPa/K) | α (10⁻⁶/K) |
| --- | --- | --- | --- |
| xx | 1.849 | 4.466 | 10.19 |
| yy | 1.994 | 4.817 | 10.75 |
| zz | 1.954 | 4.720 | 8.32 |
| yz | 0.000 | 0.000 | 0.00 |
| xz | 0.057 | 0.139 | 3.61 |
| xy | 0.000 | 0.000 | 0.00 |

The first three add up to a volume coefficient of 29.3×10⁻⁶/K, and the shears are engineering strains. The tensor's principal values are 7.2, 10.8, 11.3×10⁻⁶/K. Zero-point motion alone swells the static cell by 0.32% in volume. The heat capacity at constant pressure adds T·V·α·C·α, which is 0.0483 k per atom at 300 K.

| T (K) | γ = αBV/Cv | α along a (10⁻⁶/K) | along b | along c | α volume | Volume over the static one (%) | Cp (J/(K mol of atoms)) |
| --- | --- | --- | --- | --- | --- | --- | --- |
| 30 | 2.277 | 1.94 | 2.37 | 1.11 | 5.70 | 0.322 | 3.897 |
| 40 | 2.186 | 3.19 | 3.63 | 1.91 | 9.09 | 0.329 | 6.469 |
| 50 | 2.127 | 4.33 | 4.73 | 2.64 | 12.13 | 0.340 | 8.882 |
| 75 | 2.041 | 6.47 | 6.76 | 4.12 | 17.93 | 0.378 | 13.700 |
| 100 | 1.997 | 7.80 | 8.05 | 5.17 | 21.68 | 0.428 | 16.954 |
| 125 | 1.972 | 8.62 | 8.89 | 5.88 | 24.11 | 0.485 | 19.129 |
| 150 | 1.957 | 9.14 | 9.47 | 6.36 | 25.74 | 0.548 | 20.611 |
| 200 | 1.940 | 9.73 | 10.16 | 6.93 | 27.65 | 0.682 | 22.405 |
| 250 | 1.932 | 10.02 | 10.53 | 7.23 | 28.66 | 0.823 | 23.399 |
| 300 | 1.927 | 10.19 | 10.75 | 7.40 | 29.26 | 0.968 | 24.013 |
| 350 | 1.924 | 10.30 | 10.89 | 7.51 | 29.63 | 1.115 | 24.429 |
| 400 | 1.922 | 10.36 | 10.98 | 7.59 | 29.88 | 1.264 | 24.731 |
| 450 | 1.921 | 10.41 | 11.05 | 7.64 | 30.05 | 1.414 | 24.965 |
| 500 | 1.920 | 10.45 | 11.10 | 7.67 | 30.17 | 1.564 | 25.156 |
| 600 | 1.919 | 10.49 | 11.16 | 7.72 | 30.34 | 1.867 | 25.458 |
| 700 | 1.918 | 10.52 | 11.20 | 7.75 | 30.44 | 2.171 | 25.700 |
| 800 | 1.917 | 10.54 | 11.23 | 7.77 | 30.51 | 2.475 | 25.910 |
| 900 | 1.917 | 10.55 | 11.24 | 7.78 | 30.55 | 2.781 | 26.101 |
| 1000 | 1.917 | 10.56 | 11.26 | 7.79 | 30.58 | 3.086 | 26.280 |

Under 30 K the mesh is too coarse for the few modes that count.

#### The quasi-harmonic approximation over volume

At each of these volumes the cell's shape and the atoms were relaxed in the static potential, and the phonons were calculated again. Energies are in meV per atom, the static one being measured from the static minimum.

| Change (%) | Volume (Å³/atom) | Static energy | Static pressure (GPa) | Lowest mode (THz) | Mean (THz) | Phonons' free energy at 0 K | 300 K | 600 K | 900 K | In the fit |
| --- | --- | --- | --- | --- | --- | --- | --- | --- | --- | --- |
| −3.5 | 15.662 | 10.58 | 6.171 | 0.20 | 4.886 | 30.31 | −27.26 | −165.72 | −343.95 | yes |
| −2.0 | 15.906 | 3.36 | 3.380 | 0.20 | 4.761 | 29.53 | −29.45 | −169.92 | −350.20 | yes |
| −1.0 | 16.068 | 0.82 | 1.639 | 0.20 | 4.680 | 29.03 | −30.89 | −172.67 | −354.30 | yes |
| 0.0 | 16.231 | 0.00 | 0.000 | 0.20 | 4.595 | 28.51 | −32.50 | −175.78 | −358.93 | yes |
| 1.0 | 16.393 | 0.79 | −1.543 | 0.19 | 4.515 | 28.01 | −34.01 | −178.70 | −363.28 | yes |
| 2.0 | 16.555 | 3.10 | −3.004 | 0.19 | 4.438 | 27.53 | −35.39 | −181.37 | −367.25 | yes |
| 3.5 | 16.799 | 9.24 | −5.048 | 0.19 | 4.320 | 26.80 | −37.72 | −185.86 | −373.94 | yes |
| 5.0 | 17.042 | 18.36 | −6.925 | 0.19 | 4.206 | 26.09 | −40.00 | −190.29 | −380.55 | yes |
| 7.0 | 17.367 | 34.72 | −9.191 | 0.19 | 4.062 | 25.20 | −42.91 | −195.92 | −388.94 | yes |
| 9.5 | 17.772 | 61.22 | −11.666 | 0.18 | 3.875 | 24.04 | −47.06 | −204.00 | −401.00 | no |

Modes that are imaginary or under 0.1 THz are left out of the sums, and take their entropy with them. So the fit uses the longest run of volumes round the static one in which a real lowest mode keeps a third of its frequency, the share that is left out changes by under 0.05%, the cell relaxed, and the results lie on smooth curves.

The static energy is fitted by a third-order Birch–Murnaghan curve, which gives the calculated pressures within 0.01 GPa, and the phonons' free energy by a parabola, which misses it at 300 K by at most 0.080 meV per atom. Their sum F is least at the equilibrium volume. There B = V·∂²F/∂V², α = (∂s/∂V)/B with s the entropy, and Cp = Cv + T·V·B·α².

| T (K) | Volume (Å³/atom) | B (GPa) | α volume (10⁻⁶/K) | The same to first order | Cp (J/(K mol of atoms)) |
| --- | --- | --- | --- | --- | --- |
| 0 | 16.2815 | 157.6 | 0.0 | 0.0 | 0.000 |
| 50 | 16.2849 | 157.4 | 11.3 | 12.1 | 8.949 |
| 75 | 16.2909 | 157.0 | 17.1 | 17.9 | 13.773 |
| 100 | 16.2985 | 156.6 | 20.9 | 21.7 | 17.023 |
| 125 | 16.3079 | 156.0 | 23.4 | 24.1 | 19.192 |
| 150 | 16.3177 | 155.5 | 25.1 | 25.7 | 20.666 |
| 200 | 16.3390 | 154.5 | 27.3 | 27.7 | 22.446 |
| 250 | 16.3620 | 153.3 | 28.5 | 28.7 | 23.430 |
| 300 | 16.3854 | 152.2 | 29.3 | 29.3 | 24.039 |
| 350 | 16.4102 | 151.1 | 29.9 | 29.6 | 24.451 |
| 400 | 16.4349 | 149.9 | 30.4 | 29.9 | 24.754 |
| 450 | 16.4600 | 148.8 | 30.9 | 30.0 | 24.990 |
| 500 | 16.4856 | 147.6 | 31.2 | 30.2 | 25.184 |
| 600 | 16.5375 | 145.3 | 31.9 | 30.3 | 25.500 |
| 700 | 16.5912 | 143.0 | 32.6 | 30.4 | 25.765 |
| 800 | 16.6458 | 140.6 | 33.2 | 30.5 | 26.006 |
| 900 | 16.7016 | 138.3 | 33.9 | 30.6 | 26.235 |
| 1000 | 16.7591 | 135.9 | 34.5 | 30.6 | 26.462 |

#### Error bars

The first-order calculation was repeated with a supercell of 1200 atoms, a mesh of 6×6×6 and strains of ±1.0%. Its lowest mode is 0.22 THz. At 300 K the two runs give the following.

| Run | α along a (10⁻⁶/K) | along b | along c | α volume | γ = αBV/Cv | Static B (GPa) | Cp (J/(K mol of atoms)) | Entropy (J/(K mol of atoms)) |
| --- | --- | --- | --- | --- | --- | --- | --- | --- |
| Main | 10.19 | 10.75 | 7.40 | 29.26 | 1.93 | 159.11 | 24.01 | 36.79 |
| Repeated | 10.41 | 8.14 | 9.26 | 28.36 | 1.87 | 159.29 | 23.99 | 36.79 |

The fit over volume was repeated without an outer volume.

| Fit | B (GPa) | α volume (10⁻⁶/K) |
| --- | --- | --- |
| All volumes | 152.22 | 29.33 |
| Without the smallest | 152.53 | 29.47 |
| Without the largest | 151.60 | 29.56 |

| Value | Source | Arithmetic | Change |
| --- | --- | --- | --- |
| Volume expansion, first order (10⁻⁶/K) | supercell, mesh and strain | 28.36 − 29.26 | −0.90 |
| Volume expansion, first order (10⁻⁶/K) | the two theories | 29.33 − 29.26 | 0.07 |
| Volume expansion, quasi-harmonic over volume (10⁻⁶/K) | the two theories | 29.26 − 29.33 | −0.07 |
| Volume expansion, quasi-harmonic over volume (10⁻⁶/K) | the fit's range | 29.56 − 29.33 | 0.23 |
| Grüneisen parameter, αBV/Cv | supercell, mesh and strain | 1.87 − 1.93 | −0.06 |
| Grüneisen parameter, αBV/Cv | the two theories | 0.07 × 0.0659, which is BV/Cv in 10⁶ K | 0.00 |
| Cp (J/(K mol of atoms)) | supercell, mesh and strain | 23.99 − 24.01 | −0.02 |
| Cp (J/(K mol of atoms)) | the expansion's bar | 2 × 0.90/29.26 × 0.40, which is Cp − Cv | 0.02 |
| Vibrational entropy (J/(K mol of atoms)) | supercell, mesh and strain | 36.79 − 36.79 | 0.00 |
| Static bulk modulus (GPa) | supercell, mesh and strain | 159.29 − 159.11 | 0.18 |
| Bulk modulus, quasi-harmonic over volume (GPa) | the fit's range | 151.60 − 152.22 | −0.62 |

A value's bar is the root of the sum of the squares of its changes, and at least one in the last place that is printed.

### The polymorph's values

| At 300 K | Value | Error bar | The bar covers | Spread among orderings |
| --- | --- | --- | --- | --- |
| Volume expansion, first order (10⁻⁶/K) | 28.5 | ±1.0 | supercell, mesh and strain; the two theories | 0.5 |
| Volume expansion, quasi-harmonic over volume (10⁻⁶/K) | 29.2 | ±0.8 | the two theories; the fit's range | 0.1 |
| Grüneisen parameter, αBV/Cv | 1.88 | ±0.07 | supercell, mesh and strain; the two theories | 0.03 |
| Cp (J/(K mol of atoms)) | 24.00 | ±0.03 | supercell, mesh and strain; the expansion's bar | 0.01 |
| Vibrational entropy (J/(K mol of atoms)) | 36.71 | ±0.01 | supercell, mesh and strain | 0.06 |
| Static bulk modulus (GPa) | 159.8 | ±0.1 | supercell, mesh and strain | 0.4 |
| Bulk modulus, quasi-harmonic over volume (GPa) | 152.2 | ±0.4 | the fit's range | 0.0 |
| Cp (J/(g K)) | 0.180 | ±0.001 | supercell, mesh and strain; the expansion's bar | 0.000 |
| Debye temperature of the hot limit, from the mean square frequency (K) | 321 | not calculated | nothing | 0 |

The linear expansion of ordering F2-1 at 300 K, to first order and in 10⁻⁶/K, is:

| Run | Along a | Along b | Along c | Least principal value | Middle | Greatest |
| --- | --- | --- | --- | --- | --- | --- |
| Main | 10.5 | 8.1 | 11.6 | 6.6 | 8.9 | 12.6 |
| Repeated with other settings | 9.2 | 9.0 | 10.8 | 7.7 | 9.2 | 11.1 |

Each error bar is the weighted mean of the orderings' own. No bar covers anharmonicity beyond the quasi-harmonic level or the functional's error. The potential has no spins, so magnetic order, its heat capacity and its coupling to the lattice are left out. Values above room temperature assume that the phase survives. The electrons' heat capacity is left out.

## Thermal conductivity of the lattice of polymorph F2

The phonons here are calculated in the learned interatomic potential that was used for the structure search.

Phonons carry heat in two ways. Each mode travels as a particle until it is scattered, which gives κ = Σ c·v·v·τ/V from its heat capacity c, group velocity v and lifetime τ. Where branches lie closer together than their widths, heat also passes between them like a wave. That second part, the coherence, comes from the terms of the Green–Kubo formula that join two different branches at one wave vector, each weighted by a Lorentzian of their difference in frequency with the sum of their widths. It is negligible in simple crystals, but its share grows with temperature, and it can dominate in large or soft cells. Both need the modes' widths, and so the cubic part of the energy.

Polymorph F2 is an ensemble of orderings. The values are for ordering F2-1 (P-1, 40 atoms) and ordering F2-87 (C2, 40 atoms), which stand for 67% and 32% of its weight at 300 K, each for itself and for any uncalculated orderings that are assigned to it. Its values are their averages with those weights, scaled to add up to one, at every temperature, and a spread is their weighted standard deviation. Each is a periodic ordering, so disorder within a crystal isn't included.

### Ordering F2-1

The structure (40 atoms in the primitive cell) is at rest in the potential, and its harmonic constants come from a supercell of 2680 atoms.

#### How anharmonic it is

Six supercells were drawn at each temperature from the harmonic phonons' own distribution of displacements, with zero-point motion and without modes under 0.3 THz. The measure is the rms of the force that the harmonic constants miss, over the rms of the whole force. The test's supercell is smaller than the phonons', and has harmonic constants of its own. Perturbation theory is taken here to be rough where that passes 0.4.

| T (K) | All atoms | Ti | Fe | Lu | Ir | Pt |
| --- | --- | --- | --- | --- | --- | --- |
| 100 | 0.102 | 0.100 | 0.084 | 0.104 | 0.103 | 0.133 |
| 300 | 0.162 | 0.159 | 0.138 | 0.172 | 0.161 | 0.190 |
| 600 | 0.234 | 0.229 | 0.197 | 0.246 | 0.215 | 0.287 |

#### Third-order force constants

Each atom of the primitive cell was moved by ±0.03 Å along each axis, together with each atom within 5.36 Å of it, in a supercell of 160 atoms. That took 56,736 supercells. From the force F on a third atom, Φ = −[F(+,+) − F(+,−) − F(−,+) + F(−,−)]/(4h²), where h is the step. The constants were kept for the 29,944 ordered sets of three atoms, the first in the primitive cell, that all lie within that range of one another. They should not depend on the order of the three, and averaging over the orders changed them by 2.73%. They should also sum to zero over any one atom, since moving the whole crystal costs nothing. The cut-off breaks that rule slightly, and restoring it changed them by 2.84%.

#### Widths

A mode decays into two others, or merges with one, at a rate given by the golden rule, and its width is that rate over 2π. The sum runs over a mesh of 125 wave vectors, of which 63 are distinct, with tetrahedra for the conservation of energy. Natural isotopes add a width that doesn't depend on temperature. Widths here are full widths in THz, and a lifetime is τ = 1/(2π × width). These are the optical modes at Γ. The rule fails for a mode that is wider than its frequency, and overstates the isotopes' width in a flat branch.

| Mode | THz | Width at 100 K | 300 K | 600 K | From isotopes | Lifetime at 300 K (ps) |
| --- | --- | --- | --- | --- | --- | --- |
| 4 | 1.32 | 0.0092 | 0.0320 | 0.0650 | 0.0000 | 4.97 |
| 5 | 1.36 | 0.0109 | 0.0374 | 0.0759 | 0.0000 | 4.25 |
| 6 | 1.44 | 0.0094 | 0.0333 | 0.0679 | 0.0000 | 4.77 |
| 7 | 1.73 | 0.0095 | 0.0329 | 0.0669 | 0.0001 | 4.82 |
| 8 | 1.75 | 0.0081 | 0.0286 | 0.0581 | 0.0000 | 5.57 |
| 9 | 1.80 | 0.0083 | 0.0287 | 0.0583 | 0.0000 | 5.53 |
| 10 | 1.92 | 0.0078 | 0.0271 | 0.0550 | 0.0001 | 5.86 |
| 11 | 1.98 | 0.0062 | 0.0215 | 0.0437 | 0.0001 | 7.38 |
| 12 | 2.02 | 0.0049 | 0.0178 | 0.0364 | 0.0001 | 8.90 |
| 13 | 2.07 | 0.0061 | 0.0219 | 0.0448 | 0.0001 | 7.22 |
| 14 | 2.09 | 0.0046 | 0.0167 | 0.0341 | 0.0001 | 9.49 |
| 15 | 2.14 | 0.0048 | 0.0176 | 0.0361 | 0.0001 | 8.98 |
| 16 | 2.20 | 0.0068 | 0.0237 | 0.0481 | 0.0001 | 6.69 |
| 17 | 2.20 | 0.0047 | 0.0174 | 0.0356 | 0.0001 | 9.13 |
| 18 | 2.29 | 0.0057 | 0.0205 | 0.0420 | 0.0000 | 7.73 |
| 19 | 2.31 | 0.0061 | 0.0219 | 0.0446 | 0.0001 | 7.24 |
| 20 | 2.31 | 0.0059 | 0.0206 | 0.0419 | 0.0001 | 7.69 |
| 21 | 2.39 | 0.0070 | 0.0240 | 0.0488 | 0.0001 | 6.59 |
| 22 | 2.40 | 0.0060 | 0.0213 | 0.0435 | 0.0001 | 7.42 |
| 23 | 2.50 | 0.0050 | 0.0182 | 0.0371 | 0.0001 | 8.71 |
| 24 | 2.51 | 0.0084 | 0.0281 | 0.0569 | 0.0002 | 5.64 |
| 25 | 2.57 | 0.0058 | 0.0201 | 0.0409 | 0.0002 | 7.84 |
| 26 | 2.62 | 0.0069 | 0.0239 | 0.0487 | 0.0002 | 6.60 |
| 27 | 2.64 | 0.0040 | 0.0151 | 0.0310 | 0.0002 | 10.4 |
| 28 | 2.69 | 0.0066 | 0.0244 | 0.0500 | 0.0004 | 6.43 |
| 29 | 2.69 | 0.0049 | 0.0177 | 0.0361 | 0.0003 | 8.87 |
| 30 | 2.76 | 0.0051 | 0.0191 | 0.0392 | 0.0002 | 8.25 |
| 31 | 2.76 | 0.0055 | 0.0200 | 0.0409 | 0.0002 | 7.88 |
| 32 | 2.83 | 0.0075 | 0.0254 | 0.0514 | 0.0002 | 6.23 |
| 33 | 2.84 | 0.0078 | 0.0272 | 0.0554 | 0.0004 | 5.78 |
| 34 | 2.89 | 0.0064 | 0.0225 | 0.0459 | 0.0001 | 7.02 |
| 35 | 2.93 | 0.0074 | 0.0250 | 0.0508 | 0.0001 | 6.33 |
| 36 | 2.94 | 0.0085 | 0.0291 | 0.0591 | 0.0003 | 5.42 |
| 37 | 2.94 | 0.0062 | 0.0214 | 0.0435 | 0.0002 | 7.39 |
| 38 | 2.99 | 0.0064 | 0.0231 | 0.0472 | 0.0002 | 6.83 |
| 39 | 3.00 | 0.0103 | 0.0333 | 0.0672 | 0.0001 | 4.77 |
| 40 | 3.13 | 0.0064 | 0.0222 | 0.0452 | 0.0004 | 7.05 |
| 41 | 3.18 | 0.0070 | 0.0243 | 0.0496 | 0.0001 | 6.51 |
| 42 | 3.19 | 0.0067 | 0.0232 | 0.0473 | 0.0001 | 6.82 |
| 43 | 3.24 | 0.0084 | 0.0281 | 0.0570 | 0.0001 | 5.64 |
| 44 | 3.27 | 0.0074 | 0.0262 | 0.0535 | 0.0002 | 6.04 |
| 45 | 3.33 | 0.0100 | 0.0335 | 0.0680 | 0.0001 | 4.75 |
| 46 | 3.34 | 0.0077 | 0.0278 | 0.0569 | 0.0005 | 5.63 |
| 47 | 3.46 | 0.0113 | 0.0368 | 0.0746 | 0.0001 | 4.31 |
| 48 | 3.51 | 0.0089 | 0.0288 | 0.0583 | 0.0001 | 5.50 |
| 49 | 3.56 | 0.0081 | 0.0279 | 0.0568 | 0.0001 | 5.69 |
| 50 | 3.58 | 0.0103 | 0.0336 | 0.0680 | 0.0002 | 4.71 |
| 51 | 3.61 | 0.0131 | 0.0415 | 0.0837 | 0.0001 | 3.83 |
| 52 | 3.62 | 0.0108 | 0.0338 | 0.0680 | 0.0001 | 4.70 |
| 53 | 3.64 | 0.0125 | 0.0390 | 0.0784 | 0.0001 | 4.07 |
| 54 | 3.68 | 0.0163 | 0.0506 | 0.1019 | 0.0001 | 3.14 |
| 55 | 3.72 | 0.0093 | 0.0298 | 0.0602 | 0.0001 | 5.32 |
| 56 | 3.76 | 0.0131 | 0.0404 | 0.0812 | 0.0001 | 3.93 |
| 57 | 3.77 | 0.0126 | 0.0395 | 0.0796 | 0.0001 | 4.02 |
| 58 | 3.83 | 0.0128 | 0.0401 | 0.0807 | 0.0001 | 3.96 |
| 59 | 3.86 | 0.0139 | 0.0435 | 0.0875 | 0.0002 | 3.64 |
| 60 | 3.91 | 0.0125 | 0.0389 | 0.0784 | 0.0001 | 4.07 |
| 61 | 3.96 | 0.0189 | 0.0574 | 0.1151 | 0.0002 | 2.77 |
| 62 | 3.98 | 0.0158 | 0.0488 | 0.0981 | 0.0002 | 3.25 |
| 63 | 4.12 | 0.0141 | 0.0439 | 0.0885 | 0.0002 | 3.61 |
| 64 | 4.12 | 0.0148 | 0.0454 | 0.0913 | 0.0002 | 3.49 |
| 65 | 4.19 | 0.0143 | 0.0458 | 0.0928 | 0.0005 | 3.44 |
| 66 | 4.20 | 0.0151 | 0.0484 | 0.0979 | 0.0005 | 3.26 |
| 67 | 4.29 | 0.0125 | 0.0392 | 0.0792 | 0.0006 | 4.00 |
| 68 | 4.41 | 0.0120 | 0.0365 | 0.0734 | 0.0002 | 4.34 |
| 69 | 4.58 | 0.0114 | 0.0374 | 0.0757 | 0.0005 | 4.20 |
| 70 | 4.72 | 0.0144 | 0.0450 | 0.0909 | 0.0006 | 3.49 |
| 71 | 4.74 | 0.0148 | 0.0480 | 0.0974 | 0.0005 | 3.28 |
| 72 | 4.82 | 0.0157 | 0.0527 | 0.1074 | 0.0005 | 2.99 |
| 73 | 4.93 | 0.0204 | 0.0661 | 0.1339 | 0.0024 | 2.32 |
| 74 | 5.00 | 0.0202 | 0.0648 | 0.1309 | 0.0028 | 2.35 |
| 75 | 5.03 | 0.0196 | 0.0630 | 0.1273 | 0.0048 | 2.35 |
| 76 | 5.29 | 0.0244 | 0.0751 | 0.1510 | 0.0093 | 1.88 |
| 77 | 5.30 | 0.0193 | 0.0612 | 0.1235 | 0.0117 | 2.18 |
| 78 | 5.35 | 0.0285 | 0.0865 | 0.1735 | 0.0085 | 1.68 |
| 79 | 5.39 | 0.0167 | 0.0528 | 0.1066 | 0.0078 | 2.63 |
| 80 | 5.44 | 0.0197 | 0.0625 | 0.1263 | 0.0026 | 2.44 |
| 81 | 5.57 | 0.0172 | 0.0557 | 0.1130 | 0.0011 | 2.80 |
| 82 | 5.62 | 0.0160 | 0.0493 | 0.0992 | 0.0005 | 3.20 |
| 83 | 5.66 | 0.0226 | 0.0695 | 0.1398 | 0.0030 | 2.19 |
| 84 | 5.71 | 0.0193 | 0.0646 | 0.1313 | 0.0016 | 2.41 |
| 85 | 5.78 | 0.0208 | 0.0648 | 0.1306 | 0.0037 | 2.32 |
| 86 | 5.86 | 0.0255 | 0.0739 | 0.1477 | 0.0013 | 2.12 |
| 87 | 5.91 | 0.0199 | 0.0649 | 0.1317 | 0.0059 | 2.25 |
| 88 | 5.98 | 0.0249 | 0.0755 | 0.1517 | 0.0049 | 1.98 |
| 89 | 6.00 | 0.0197 | 0.0652 | 0.1324 | 0.0063 | 2.22 |
| 90 | 6.01 | 0.0211 | 0.0712 | 0.1449 | 0.0034 | 2.13 |
| 91 | 6.13 | 0.0226 | 0.0703 | 0.1416 | 0.0060 | 2.09 |
| 92 | 6.29 | 0.0266 | 0.0823 | 0.1660 | 0.0033 | 1.86 |
| 93 | 6.31 | 0.0261 | 0.0791 | 0.1590 | 0.0047 | 1.90 |
| 94 | 6.50 | 0.0344 | 0.0999 | 0.1998 | 0.0073 | 1.48 |
| 95 | 6.61 | 0.0317 | 0.0908 | 0.1812 | 0.0030 | 1.70 |
| 96 | 6.66 | 0.0315 | 0.0913 | 0.1824 | 0.0164 | 1.48 |
| 97 | 6.68 | 0.0224 | 0.0666 | 0.1335 | 0.0021 | 2.32 |
| 98 | 6.75 | 0.0254 | 0.0748 | 0.1497 | 0.0044 | 2.01 |
| 99 | 6.80 | 0.0265 | 0.0769 | 0.1537 | 0.0068 | 1.90 |
| 100 | 6.93 | 0.0335 | 0.1013 | 0.2037 | 0.0046 | 1.50 |
| 101 | 6.99 | 0.0305 | 0.0871 | 0.1738 | 0.0100 | 1.64 |
| 102 | 7.01 | 0.0274 | 0.0792 | 0.1584 | 0.0092 | 1.80 |
| 103 | 7.06 | 0.0206 | 0.0590 | 0.1178 | 0.0056 | 2.46 |
| 104 | 7.06 | 0.0237 | 0.0680 | 0.1358 | 0.0048 | 2.18 |
| 105 | 7.12 | 0.0327 | 0.0946 | 0.1890 | 0.0072 | 1.56 |
| 106 | 7.23 | 0.0289 | 0.0822 | 0.1638 | 0.0017 | 1.90 |
| 107 | 7.35 | 0.0325 | 0.0927 | 0.1850 | 0.0082 | 1.58 |
| 108 | 8.07 | 0.0350 | 0.0989 | 0.1972 | 0.0000 | 1.61 |
| 109 | 8.78 | 0.0429 | 0.1055 | 0.2063 | 0.0051 | 1.44 |
| 110 | 8.79 | 0.0541 | 0.1329 | 0.2598 | 0.0047 | 1.16 |
| 111 | 8.82 | 0.0553 | 0.1365 | 0.2671 | 0.0034 | 1.14 |
| 112 | 8.97 | 0.0627 | 0.1500 | 0.2921 | 0.0080 | 1.01 |
| 113 | 9.17 | 0.0661 | 0.1572 | 0.3060 | 0.0144 | 0.927 |
| 114 | 9.22 | 0.0510 | 0.1216 | 0.2367 | 0.0149 | 1.17 |
| 115 | 9.33 | 0.0467 | 0.1108 | 0.2156 | 0.0084 | 1.33 |
| 116 | 9.53 | 0.0827 | 0.1933 | 0.3754 | 0.0263 | 0.725 |
| 117 | 10.24 | 0.0561 | 0.1265 | 0.2444 | 0.0126 | 1.14 |
| 118 | 10.60 | 0.0593 | 0.1314 | 0.2529 | 0.0064 | 1.16 |
| 119 | 10.64 | 0.0617 | 0.1367 | 0.2633 | 0.0028 | 1.14 |
| 120 | 11.15 | 0.0644 | 0.1387 | 0.2660 | 0.0000 | 1.15 |

Over the whole mesh at 300 K, with the branches numbered by frequency and the means weighted by heat capacity:

| Branch | Mean THz | Heat capacity (kJ/(m³ K)) | Mean speed (km/s) | Mean width (THz) | Particle conductivity (mW/(m K)) |
| --- | --- | --- | --- | --- | --- |
| 1 | 0.95 | 21.0 | 1.420 | 0.0149 | 251.8 |
| 2 | 1.08 | 21.0 | 1.487 | 0.0153 | 296.8 |
| 3 | 1.28 | 21.0 | 1.068 | 0.0215 | 265.9 |
| 4 | 1.39 | 21.2 | 0.659 | 0.0244 | 43.5 |
| 5 | 1.47 | 21.2 | 0.615 | 0.0240 | 28.5 |
| 6 | 1.55 | 21.2 | 0.525 | 0.0242 | 21.8 |
| 7 | 1.64 | 21.1 | 0.623 | 0.0241 | 32.7 |
| 8 | 1.72 | 21.1 | 0.659 | 0.0233 | 35.3 |
| 9 | 1.79 | 21.1 | 0.597 | 0.0228 | 23.8 |
| 10 | 1.86 | 21.1 | 0.479 | 0.0229 | 16.8 |
| 11 | 1.91 | 21.1 | 0.431 | 0.0223 | 14.1 |
| 12 | 1.96 | 21.1 | 0.447 | 0.0212 | 16.1 |
| 13 | 2.01 | 21.1 | 0.434 | 0.0217 | 14.4 |
| 14 | 2.05 | 21.1 | 0.465 | 0.0214 | 19.0 |
| 15 | 2.09 | 21.1 | 0.397 | 0.0219 | 10.1 |
| 16 | 2.14 | 21.1 | 0.404 | 0.0224 | 10.8 |
| 17 | 2.19 | 21.0 | 0.478 | 0.0226 | 17.1 |
| 18 | 2.25 | 21.0 | 0.398 | 0.0237 | 10.1 |
| 19 | 2.31 | 21.0 | 0.335 | 0.0228 | 6.9 |
| 20 | 2.36 | 21.0 | 0.346 | 0.0226 | 7.7 |
| 21 | 2.41 | 21.0 | 0.367 | 0.0224 | 8.7 |
| 22 | 2.45 | 21.0 | 0.354 | 0.0221 | 8.1 |
| 23 | 2.50 | 21.0 | 0.373 | 0.0221 | 9.5 |
| 24 | 2.54 | 21.0 | 0.301 | 0.0214 | 6.3 |
| 25 | 2.59 | 21.0 | 0.296 | 0.0214 | 6.7 |
| 26 | 2.62 | 21.0 | 0.308 | 0.0219 | 7.4 |
| 27 | 2.66 | 20.9 | 0.273 | 0.0220 | 4.8 |
| 28 | 2.69 | 20.9 | 0.263 | 0.0226 | 4.1 |
| 29 | 2.73 | 20.9 | 0.257 | 0.0234 | 4.3 |
| 30 | 2.76 | 20.9 | 0.297 | 0.0236 | 5.8 |
| 31 | 2.81 | 20.9 | 0.325 | 0.0249 | 7.7 |
| 32 | 2.84 | 20.9 | 0.324 | 0.0247 | 6.2 |
| 33 | 2.88 | 20.9 | 0.347 | 0.0243 | 7.2 |
| 34 | 2.92 | 20.9 | 0.336 | 0.0262 | 7.5 |
| 35 | 2.96 | 20.9 | 0.307 | 0.0253 | 5.2 |
| 36 | 2.99 | 20.9 | 0.307 | 0.0244 | 5.6 |
| 37 | 3.02 | 20.9 | 0.277 | 0.0258 | 4.5 |
| 38 | 3.05 | 20.8 | 0.337 | 0.0251 | 7.3 |
| 39 | 3.09 | 20.8 | 0.359 | 0.0265 | 7.2 |
| 40 | 3.14 | 20.8 | 0.295 | 0.0265 | 5.2 |
| 41 | 3.18 | 20.8 | 0.275 | 0.0272 | 4.8 |
| 42 | 3.22 | 20.8 | 0.228 | 0.0279 | 2.7 |
| 43 | 3.26 | 20.8 | 0.208 | 0.0290 | 2.0 |
| 44 | 3.31 | 20.8 | 0.189 | 0.0292 | 1.7 |
| 45 | 3.34 | 20.8 | 0.218 | 0.0306 | 2.1 |
| 46 | 3.38 | 20.8 | 0.272 | 0.0307 | 3.6 |
| 47 | 3.42 | 20.7 | 0.296 | 0.0318 | 3.9 |
| 48 | 3.47 | 20.7 | 0.319 | 0.0325 | 4.1 |
| 49 | 3.51 | 20.7 | 0.305 | 0.0337 | 3.6 |
| 50 | 3.55 | 20.7 | 0.301 | 0.0342 | 3.7 |
| 51 | 3.58 | 20.7 | 0.258 | 0.0353 | 2.5 |
| 52 | 3.62 | 20.7 | 0.223 | 0.0368 | 1.8 |
| 53 | 3.66 | 20.7 | 0.253 | 0.0373 | 2.2 |
| 54 | 3.70 | 20.7 | 0.210 | 0.0377 | 1.5 |
| 55 | 3.72 | 20.6 | 0.203 | 0.0373 | 1.5 |
| 56 | 3.76 | 20.6 | 0.210 | 0.0397 | 1.5 |
| 57 | 3.80 | 20.6 | 0.239 | 0.0411 | 1.9 |
| 58 | 3.85 | 20.6 | 0.228 | 0.0424 | 1.7 |
| 59 | 3.88 | 20.6 | 0.226 | 0.0442 | 1.7 |
| 60 | 3.93 | 20.6 | 0.252 | 0.0440 | 2.1 |
| 61 | 3.96 | 20.6 | 0.223 | 0.0459 | 1.6 |
| 62 | 4.00 | 20.6 | 0.223 | 0.0463 | 1.7 |
| 63 | 4.06 | 20.5 | 0.283 | 0.0449 | 2.6 |
| 64 | 4.13 | 20.5 | 0.302 | 0.0449 | 2.8 |
| 65 | 4.18 | 20.5 | 0.299 | 0.0463 | 2.5 |
| 66 | 4.23 | 20.5 | 0.211 | 0.0458 | 1.3 |
| 67 | 4.28 | 20.5 | 0.180 | 0.0464 | 0.9 |
| 68 | 4.36 | 20.4 | 0.177 | 0.0432 | 1.0 |
| 69 | 4.60 | 20.3 | 0.252 | 0.0487 | 1.8 |
| 70 | 4.66 | 20.3 | 0.282 | 0.0466 | 2.3 |
| 71 | 4.71 | 20.3 | 0.223 | 0.0485 | 1.3 |
| 72 | 4.80 | 20.2 | 0.380 | 0.0496 | 3.6 |
| 73 | 4.90 | 20.2 | 0.444 | 0.0542 | 5.7 |
| 74 | 5.01 | 20.2 | 0.417 | 0.0637 | 5.7 |
| 75 | 5.09 | 20.1 | 0.226 | 0.0701 | 0.9 |
| 76 | 5.19 | 20.1 | 0.404 | 0.0704 | 4.2 |
| 77 | 5.24 | 20.1 | 0.421 | 0.0753 | 4.1 |
| 78 | 5.28 | 20.0 | 0.249 | 0.0775 | 1.2 |
| 79 | 5.33 | 20.0 | 0.345 | 0.0718 | 2.9 |
| 80 | 5.38 | 20.0 | 0.253 | 0.0701 | 1.3 |
| 81 | 5.45 | 20.0 | 0.402 | 0.0663 | 3.3 |
| 82 | 5.51 | 19.9 | 0.454 | 0.0631 | 4.4 |
| 83 | 5.61 | 19.9 | 0.377 | 0.0714 | 2.7 |
| 84 | 5.74 | 19.8 | 0.247 | 0.0694 | 1.1 |
| 85 | 5.82 | 19.8 | 0.270 | 0.0712 | 1.3 |
| 86 | 5.88 | 19.8 | 0.208 | 0.0726 | 0.8 |
| 87 | 5.93 | 19.7 | 0.199 | 0.0731 | 1.0 |
| 88 | 5.97 | 19.7 | 0.204 | 0.0749 | 0.8 |
| 89 | 6.02 | 19.7 | 0.304 | 0.0761 | 1.7 |
| 90 | 6.07 | 19.7 | 0.263 | 0.0767 | 1.1 |
| 91 | 6.14 | 19.6 | 0.235 | 0.0765 | 1.1 |
| 92 | 6.23 | 19.6 | 0.332 | 0.0817 | 1.8 |
| 93 | 6.31 | 19.5 | 0.448 | 0.0795 | 3.6 |
| 94 | 6.42 | 19.5 | 0.364 | 0.0903 | 1.8 |
| 95 | 6.50 | 19.4 | 0.329 | 0.0945 | 1.4 |
| 96 | 6.58 | 19.4 | 0.241 | 0.1000 | 0.7 |
| 97 | 6.64 | 19.4 | 0.224 | 0.0889 | 0.7 |
| 98 | 6.72 | 19.3 | 0.259 | 0.0887 | 1.1 |
| 99 | 6.78 | 19.3 | 0.357 | 0.0871 | 1.8 |
| 100 | 6.84 | 19.3 | 0.409 | 0.0870 | 2.4 |
| 101 | 6.93 | 19.2 | 0.284 | 0.0890 | 1.2 |
| 102 | 7.00 | 19.2 | 0.316 | 0.0848 | 1.8 |
| 103 | 7.08 | 19.1 | 0.322 | 0.0826 | 1.6 |
| 104 | 7.15 | 19.1 | 0.333 | 0.0858 | 2.2 |
| 105 | 7.26 | 19.0 | 0.646 | 0.0869 | 7.9 |
| 106 | 7.37 | 19.0 | 0.467 | 0.0920 | 4.3 |
| 107 | 7.54 | 18.9 | 0.855 | 0.0875 | 10.3 |
| 108 | 7.87 | 18.7 | 0.776 | 0.0932 | 7.7 |
| 109 | 8.64 | 18.2 | 0.460 | 0.1276 | 1.8 |
| 110 | 8.71 | 18.1 | 0.450 | 0.1386 | 1.9 |
| 111 | 8.82 | 18.1 | 0.637 | 0.1376 | 4.2 |
| 112 | 9.03 | 17.9 | 0.706 | 0.1341 | 3.9 |
| 113 | 9.15 | 17.8 | 0.627 | 0.1411 | 3.1 |
| 114 | 9.29 | 17.7 | 0.508 | 0.1524 | 1.8 |
| 115 | 9.44 | 17.6 | 0.379 | 0.1496 | 1.0 |
| 116 | 9.57 | 17.6 | 0.271 | 0.1657 | 0.7 |
| 117 | 10.19 | 17.1 | 0.915 | 0.1481 | 6.2 |
| 118 | 10.55 | 16.9 | 1.021 | 0.1280 | 8.6 |
| 119 | 10.84 | 16.6 | 0.584 | 0.1359 | 2.6 |
| 120 | 11.06 | 16.5 | 0.306 | 0.1378 | 0.7 |

The heat capacity comes to 2.41 MJ/(m³ K), and the last column to 1.48 W/(m K). The mean mode moves at 0.38 km/s and has a width of 0.054 THz, against a mean spacing between branches of 11.14/120 = 0.093 THz. Weighted by the particle conductivity, the median speed is 1.65 km/s, the median lifetime 11 ps and the median mean free path 19 nm.

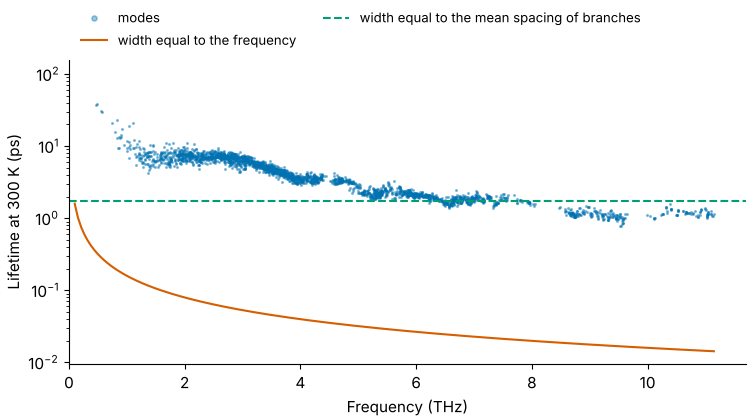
The lifetimes at 300 K of 2,500 modes of ordering F2-1, picked at random from the mesh's distinct wave vectors. Modes below the dashed line overlap their neighbours, as do some above it where branches crowd. Below the solid line a mode would hardly oscillate, and none of those drawn lies there.

#### The conductivity

Conductivities are in W/(m K). x, y and z are the Cartesian axes in which the conventional cell's unit vectors are a = (1.000, 0.001, 0.000), b = (−0.453, 0.892, 0.001), c = (−0.270, −0.428, 0.862).

| T (K) | xx | yy | zz | yz | xz | xy | Mean as particles | Mean between branches | Mean in total | Width ÷ frequency, capped at 100%, mean by heat capacity |
| --- | --- | --- | --- | --- | --- | --- | --- | --- | --- | --- |
| 50 | 12.426 | 11.120 | 11.305 | 0.537 | −0.739 | −1.318 | 11.568 | 0.049 | 11.617 | 0.1% |
| 100 | 5.015 | 4.688 | 4.766 | 0.204 | −0.290 | −0.336 | 4.683 | 0.140 | 4.823 | 0.3% |
| 150 | 3.255 | 3.118 | 3.238 | 0.131 | −0.181 | −0.146 | 3.003 | 0.200 | 3.204 | 0.5% |
| 200 | 2.470 | 2.399 | 2.534 | 0.098 | −0.134 | −0.078 | 2.230 | 0.238 | 2.468 | 0.7% |
| 300 | 1.732 | 1.710 | 1.838 | 0.065 | −0.092 | −0.028 | 1.481 | 0.279 | 1.760 | 1.1% |
| 400 | 1.378 | 1.372 | 1.484 | 0.049 | −0.073 | −0.010 | 1.110 | 0.301 | 1.411 | 1.5% |
| 500 | 1.169 | 1.170 | 1.269 | 0.040 | −0.061 | −0.001 | 0.888 | 0.315 | 1.203 | 1.9% |
| 600 | 1.032 | 1.036 | 1.124 | 0.033 | −0.054 | 0.004 | 0.741 | 0.323 | 1.064 | 2.2% |
| 750 | 0.896 | 0.902 | 0.975 | 0.027 | −0.046 | 0.007 | 0.593 | 0.332 | 0.924 | 2.8% |
| 900 | 0.805 | 0.811 | 0.875 | 0.023 | −0.041 | 0.008 | 0.494 | 0.336 | 0.830 | 3.4% |

At 300 K the principal values are 1.67, 1.69 and 1.92, and the terms between branches give 16% of the mean. From 300 to 600 K the mean goes as T to the power −0.73, where particles with a classical heat capacity would give −1. The value at 50 K hangs on few modes, and is the least sure.

With the heat capacity C, the mean conductivity gives the diffusivity κ/C, which sets how fast a change of temperature spreads, and the effusivity √(κC), which sets how much heat a surface takes up.

| T (K) | κ (W/(m K)) | C (MJ/(m³ K)) | Diffusivity (mm²/s) | Effusivity (W √s/(m² K)) |
| --- | --- | --- | --- | --- |
| 100 | 4.82 | 1.72 | 2.80 | 2880 |
| 300 | 1.76 | 2.41 | 0.729 | 2060 |
| 600 | 1.06 | 2.52 | 0.423 | 1640 |

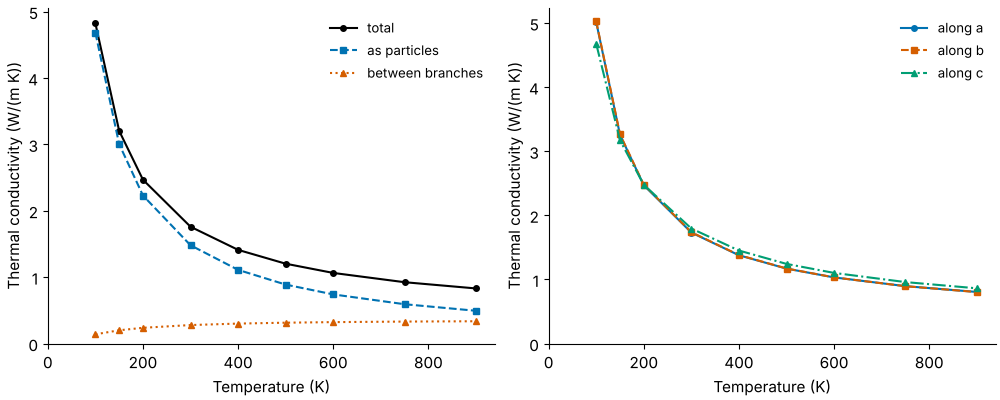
The lattice's thermal conductivity of ordering F2-1, from the first run (on a mesh, with Lorentzian lines), as the mean over directions with its two parts (left), and in total along the conventional cell's axes (right).

#### Which phonons carry it

| Frequency (THz) | Particle conductivity at 300 K (mW/(m K)) |
| --- | --- |
| 0.00 to 0.56 | 87.7 |
| 0.56 to 1.11 | 617.5 |
| 1.11 to 1.67 | 236.4 |
| 1.67 to 2.23 | 177.0 |
| 2.23 to 2.79 | 90.1 |
| 2.79 to 3.34 | 76.1 |
| 3.34 to 3.90 | 36.0 |
| 3.90 to 4.46 | 16.7 |
| 4.46 to 5.02 | 19.7 |
| 5.02 to 5.57 | 22.9 |
| 5.57 to 6.13 | 11.1 |
| 6.13 to 6.69 | 10.6 |
| 6.69 to 7.25 | 15.0 |
| 7.25 to 7.80 | 24.3 |
| 7.80 to 8.36 | 3.0 |
| 8.36 to 8.92 | 7.3 |
| 8.92 to 9.48 | 10.2 |
| 9.48 to 10.03 | 0.9 |
| 10.03 to 10.59 | 12.3 |
| 10.59 to 11.15 | 5.8 |

| Mean free path up to (nm) | Share of the particle conductivity |
| --- | --- |
| 0.48 | 0.5% |
| 0.96 | 3.7% |
| 1.9 | 12.0% |
| 3.9 | 23.6% |
| 7.7 | 36.2% |
| 15 | 46.2% |
| 31 | 64.2% |
| 62 | 72.6% |
| 124 | 96.1% |

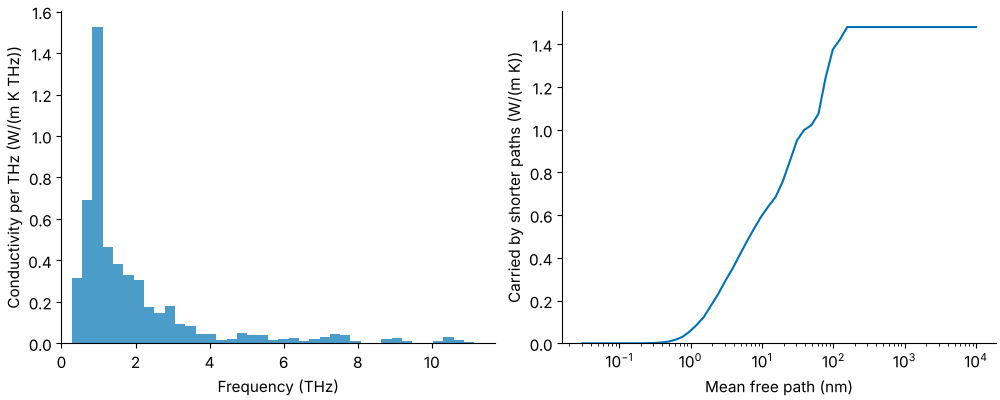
Which phonons of ordering F2-1 carry the particle part of the conductivity at 300 K, by frequency (left) and accumulated over mean free path (right). Half of it comes from under 1.2 THz, and half from paths shorter than 19 nm.

Walls a distance L apart add a rate of about v/L to each mode. This is the mean conductivity with them, taking the terms between branches as unchanged, beside that of an isotopically pure crystal.

| T (K) | Large crystal | L = 10 nm | L = 30 nm | L = 100 nm | L = 1,000 nm | No isotopes |
| --- | --- | --- | --- | --- | --- | --- |
| 100 | 4.82 | 1.11 | 1.84 | 2.80 | 4.33 | 4.88 |
| 300 | 1.76 | 0.914 | 1.18 | 1.46 | 1.71 | 1.77 |
| 600 | 1.06 | 0.732 | 0.863 | 0.973 | 1.05 | 1.07 |

#### Convergence

At 300 K, as means over directions in W/(m K):

| Run | Wave vectors | Range of the constants (Å) | As particles | Between branches | Total |
| --- | --- | --- | --- | --- | --- |
| Main | 125 | 5.36 | 1.481 | 0.279 | 1.760 |
| Coarser mesh | 48 | 5.36 | 1.206 | 0.305 | 1.511 |
| Coarser mesh and shorter range | 48 | 4.40 | 1.382 | 0.298 | 1.680 |

The runs' differences give an error bar on the mean at 300 K. Where the finer mesh gives more, what a mesh misses is taken to go as its spacing.

| Source | Arithmetic | Change (W/(m K)) |
| --- | --- | --- |
| Mesh, carried on to an endless one | (1.760 − 1.511)/(∛(125/48) − 1) | 0.663 |
| Range of the constants | 1.680 − 1.511 | 0.169 |

The root of the sum of their squares is 0.684 W/(m K).

A finite mesh misses the longest sound waves, and relaxation times treat collisions that keep the crystal momentum as if they resisted the flow. Both tend to make the value too low, and leaving out four-phonon scattering and defects makes it too high.

### Ordering F2-87

The structure (40 atoms in the primitive cell) is at rest in the potential, and its harmonic constants come from a supercell of 2680 atoms.

#### How anharmonic it is

Six supercells were drawn at each temperature from the harmonic phonons' own distribution of displacements, with zero-point motion and without modes under 0.3 THz. The measure is the rms of the force that the harmonic constants miss, over the rms of the whole force. The test's supercell is smaller than the phonons', and has harmonic constants of its own. Perturbation theory is taken here to be rough where that passes 0.4.

| T (K) | All atoms | Lu | Fe | Ir | Pt | Ti |
| --- | --- | --- | --- | --- | --- | --- |
| 100 | 0.102 | 0.104 | 0.084 | 0.102 | 0.138 | 0.101 |
| 300 | 0.167 | 0.184 | 0.140 | 0.159 | 0.203 | 0.158 |
| 600 | 0.250 | 0.265 | 0.200 | 0.232 | 0.311 | 0.233 |

#### Third-order force constants

Each atom of the primitive cell was moved by ±0.03 Å along each axis, together with each atom within 5.36 Å of it, in a supercell of 160 atoms. That took 56,736 supercells. From the force F on a third atom, Φ = −[F(+,+) − F(+,−) − F(−,+) + F(−,−)]/(4h²), where h is the step. The constants were kept for the 29,944 ordered sets of three atoms, the first in the primitive cell, that all lie within that range of one another. They should not depend on the order of the three, and averaging over the orders changed them by 2.36%. They should also sum to zero over any one atom, since moving the whole crystal costs nothing. The cut-off breaks that rule slightly, and restoring it changed them by 2.90%.

#### Widths

A mode decays into two others, or merges with one, at a rate given by the golden rule, and its width is that rate over 2π. The sum runs over a mesh of 120 wave vectors, of which 40 are distinct, with tetrahedra for the conservation of energy. Natural isotopes add a width that doesn't depend on temperature. Widths here are full widths in THz, and a lifetime is τ = 1/(2π × width). These are the optical modes at Γ. The rule fails for a mode that is wider than its frequency, and overstates the isotopes' width in a flat branch.

| Mode | THz | Width at 100 K | 300 K | 600 K | From isotopes | Lifetime at 300 K (ps) |
| --- | --- | --- | --- | --- | --- | --- |
| 4 | 1.12 | 0.0159 | 0.0533 | 0.1080 | 0.0000 | 2.98 |
| 5 | 1.39 | 0.0110 | 0.0387 | 0.0787 | 0.0000 | 4.12 |
| 6 | 1.40 | 0.0125 | 0.0423 | 0.0857 | 0.0000 | 3.76 |
| 7 | 1.66 | 0.0155 | 0.0521 | 0.1053 | 0.0001 | 3.05 |
| 8 | 1.70 | 0.0106 | 0.0366 | 0.0742 | 0.0000 | 4.35 |
| 9 | 1.76 | 0.0086 | 0.0298 | 0.0605 | 0.0000 | 5.33 |
| 10 | 1.96 | 0.0069 | 0.0237 | 0.0480 | 0.0001 | 6.71 |
| 11 | 1.99 | 0.0076 | 0.0259 | 0.0525 | 0.0001 | 6.14 |
| 12 | 2.00 | 0.0075 | 0.0260 | 0.0528 | 0.0001 | 6.11 |
| 13 | 2.02 | 0.0068 | 0.0236 | 0.0479 | 0.0001 | 6.74 |
| 14 | 2.05 | 0.0062 | 0.0218 | 0.0444 | 0.0001 | 7.27 |
| 15 | 2.09 | 0.0069 | 0.0248 | 0.0506 | 0.0001 | 6.40 |
| 16 | 2.16 | 0.0068 | 0.0236 | 0.0480 | 0.0001 | 6.71 |
| 17 | 2.18 | 0.0066 | 0.0232 | 0.0473 | 0.0001 | 6.82 |
| 18 | 2.25 | 0.0070 | 0.0245 | 0.0499 | 0.0001 | 6.48 |
| 19 | 2.33 | 0.0093 | 0.0316 | 0.0642 | 0.0001 | 5.02 |
| 20 | 2.34 | 0.0067 | 0.0238 | 0.0485 | 0.0001 | 6.69 |
| 21 | 2.36 | 0.0074 | 0.0257 | 0.0522 | 0.0001 | 6.18 |
| 22 | 2.43 | 0.0054 | 0.0193 | 0.0394 | 0.0001 | 8.20 |
| 23 | 2.46 | 0.0087 | 0.0296 | 0.0601 | 0.0001 | 5.36 |
| 24 | 2.50 | 0.0076 | 0.0256 | 0.0518 | 0.0001 | 6.19 |
| 25 | 2.54 | 0.0057 | 0.0199 | 0.0406 | 0.0001 | 7.93 |
| 26 | 2.62 | 0.0111 | 0.0360 | 0.0726 | 0.0002 | 4.40 |
| 27 | 2.63 | 0.0049 | 0.0174 | 0.0356 | 0.0003 | 8.98 |
| 28 | 2.66 | 0.0053 | 0.0195 | 0.0398 | 0.0002 | 8.10 |
| 29 | 2.73 | 0.0089 | 0.0310 | 0.0633 | 0.0004 | 5.06 |
| 30 | 2.78 | 0.0113 | 0.0373 | 0.0757 | 0.0002 | 4.24 |
| 31 | 2.78 | 0.0078 | 0.0271 | 0.0552 | 0.0002 | 5.83 |
| 32 | 2.80 | 0.0058 | 0.0203 | 0.0413 | 0.0001 | 7.81 |
| 33 | 2.85 | 0.0053 | 0.0201 | 0.0412 | 0.0003 | 7.83 |
| 34 | 2.85 | 0.0109 | 0.0357 | 0.0722 | 0.0005 | 4.40 |
| 35 | 2.87 | 0.0080 | 0.0277 | 0.0564 | 0.0001 | 5.74 |
| 36 | 2.90 | 0.0096 | 0.0320 | 0.0647 | 0.0001 | 4.96 |
| 37 | 2.97 | 0.0116 | 0.0379 | 0.0766 | 0.0002 | 4.18 |
| 38 | 2.97 | 0.0085 | 0.0284 | 0.0576 | 0.0001 | 5.58 |
| 39 | 2.99 | 0.0132 | 0.0425 | 0.0858 | 0.0001 | 3.74 |
| 40 | 3.14 | 0.0064 | 0.0222 | 0.0452 | 0.0005 | 7.01 |
| 41 | 3.15 | 0.0092 | 0.0305 | 0.0618 | 0.0001 | 5.20 |
| 42 | 3.22 | 0.0101 | 0.0343 | 0.0698 | 0.0007 | 4.55 |
| 43 | 3.23 | 0.0117 | 0.0376 | 0.0758 | 0.0001 | 4.22 |
| 44 | 3.25 | 0.0105 | 0.0353 | 0.0718 | 0.0002 | 4.48 |
| 45 | 3.29 | 0.0114 | 0.0376 | 0.0763 | 0.0001 | 4.22 |
| 46 | 3.29 | 0.0088 | 0.0303 | 0.0618 | 0.0001 | 5.23 |
| 47 | 3.46 | 0.0103 | 0.0345 | 0.0701 | 0.0001 | 4.60 |
| 48 | 3.53 | 0.0132 | 0.0417 | 0.0841 | 0.0001 | 3.80 |
| 49 | 3.54 | 0.0140 | 0.0453 | 0.0917 | 0.0001 | 3.50 |
| 50 | 3.57 | 0.0121 | 0.0386 | 0.0779 | 0.0001 | 4.11 |
| 51 | 3.58 | 0.0115 | 0.0350 | 0.0701 | 0.0001 | 4.54 |
| 52 | 3.59 | 0.0103 | 0.0337 | 0.0682 | 0.0001 | 4.71 |
| 53 | 3.64 | 0.0146 | 0.0458 | 0.0923 | 0.0001 | 3.47 |
| 54 | 3.67 | 0.0130 | 0.0403 | 0.0810 | 0.0001 | 3.94 |
| 55 | 3.74 | 0.0124 | 0.0391 | 0.0787 | 0.0001 | 4.07 |
| 56 | 3.75 | 0.0144 | 0.0452 | 0.0910 | 0.0002 | 3.50 |
| 57 | 3.79 | 0.0148 | 0.0451 | 0.0905 | 0.0002 | 3.51 |
| 58 | 3.82 | 0.0116 | 0.0359 | 0.0721 | 0.0001 | 4.43 |
| 59 | 3.84 | 0.0138 | 0.0427 | 0.0859 | 0.0001 | 3.71 |
| 60 | 3.87 | 0.0173 | 0.0530 | 0.1064 | 0.0001 | 3.00 |
| 61 | 3.92 | 0.0192 | 0.0593 | 0.1191 | 0.0002 | 2.68 |
| 62 | 4.00 | 0.0180 | 0.0553 | 0.1110 | 0.0001 | 2.87 |
| 63 | 4.11 | 0.0145 | 0.0446 | 0.0898 | 0.0002 | 3.55 |
| 64 | 4.11 | 0.0164 | 0.0504 | 0.1014 | 0.0002 | 3.14 |
| 65 | 4.17 | 0.0145 | 0.0463 | 0.0936 | 0.0004 | 3.41 |
| 66 | 4.20 | 0.0165 | 0.0528 | 0.1067 | 0.0005 | 2.99 |
| 67 | 4.33 | 0.0162 | 0.0496 | 0.0998 | 0.0019 | 3.09 |
| 68 | 4.34 | 0.0137 | 0.0415 | 0.0833 | 0.0007 | 3.77 |
| 69 | 4.58 | 0.0117 | 0.0381 | 0.0770 | 0.0003 | 4.14 |
| 70 | 4.71 | 0.0140 | 0.0441 | 0.0890 | 0.0006 | 3.56 |
| 71 | 4.78 | 0.0168 | 0.0561 | 0.1141 | 0.0009 | 2.80 |
| 72 | 4.79 | 0.0175 | 0.0576 | 0.1171 | 0.0007 | 2.73 |
| 73 | 4.88 | 0.0213 | 0.0699 | 0.1415 | 0.0040 | 2.15 |
| 74 | 4.97 | 0.0223 | 0.0715 | 0.1445 | 0.0082 | 2.00 |
| 75 | 5.08 | 0.0210 | 0.0663 | 0.1337 | 0.0015 | 2.34 |
| 76 | 5.22 | 0.0317 | 0.0979 | 0.1967 | 0.0092 | 1.49 |
| 77 | 5.31 | 0.0203 | 0.0635 | 0.1280 | 0.0037 | 2.37 |
| 78 | 5.41 | 0.0208 | 0.0654 | 0.1321 | 0.0044 | 2.28 |
| 79 | 5.43 | 0.0191 | 0.0605 | 0.1222 | 0.0094 | 2.28 |
| 80 | 5.47 | 0.0219 | 0.0673 | 0.1353 | 0.0098 | 2.06 |
| 81 | 5.57 | 0.0249 | 0.0782 | 0.1577 | 0.0056 | 1.90 |
| 82 | 5.60 | 0.0158 | 0.0496 | 0.1001 | 0.0007 | 3.17 |
| 83 | 5.67 | 0.0196 | 0.0621 | 0.1255 | 0.0000 | 2.56 |
| 84 | 5.70 | 0.0200 | 0.0636 | 0.1284 | 0.0045 | 2.34 |
| 85 | 5.71 | 0.0185 | 0.0626 | 0.1274 | 0.0018 | 2.47 |
| 86 | 5.84 | 0.0298 | 0.0848 | 0.1689 | 0.0066 | 1.74 |
| 87 | 5.94 | 0.0199 | 0.0646 | 0.1309 | 0.0066 | 2.24 |
| 88 | 5.98 | 0.0207 | 0.0673 | 0.1363 | 0.0081 | 2.11 |
| 89 | 5.99 | 0.0218 | 0.0708 | 0.1434 | 0.0021 | 2.18 |
| 90 | 6.03 | 0.0224 | 0.0673 | 0.1350 | 0.0063 | 2.16 |
| 91 | 6.07 | 0.0224 | 0.0727 | 0.1473 | 0.0028 | 2.11 |
| 92 | 6.28 | 0.0278 | 0.0859 | 0.1731 | 0.0045 | 1.76 |
| 93 | 6.30 | 0.0270 | 0.0825 | 0.1659 | 0.0040 | 1.84 |
| 94 | 6.49 | 0.0335 | 0.0962 | 0.1919 | 0.0111 | 1.48 |
| 95 | 6.58 | 0.0320 | 0.0933 | 0.1865 | 0.0063 | 1.60 |
| 96 | 6.67 | 0.0312 | 0.0900 | 0.1797 | 0.0055 | 1.67 |
| 97 | 6.69 | 0.0240 | 0.0704 | 0.1411 | 0.0092 | 2.00 |
| 98 | 6.71 | 0.0289 | 0.0890 | 0.1792 | 0.0065 | 1.67 |
| 99 | 6.73 | 0.0220 | 0.0661 | 0.1327 | 0.0050 | 2.24 |
| 100 | 6.95 | 0.0330 | 0.0983 | 0.1972 | 0.0030 | 1.57 |
| 101 | 6.98 | 0.0283 | 0.0805 | 0.1606 | 0.0044 | 1.87 |
| 102 | 7.00 | 0.0244 | 0.0714 | 0.1428 | 0.0059 | 2.06 |
| 103 | 7.02 | 0.0338 | 0.0972 | 0.1940 | 0.0030 | 1.59 |
| 104 | 7.09 | 0.0214 | 0.0609 | 0.1213 | 0.0073 | 2.33 |
| 105 | 7.15 | 0.0366 | 0.1044 | 0.2081 | 0.0046 | 1.46 |
| 106 | 7.23 | 0.0304 | 0.0854 | 0.1700 | 0.0039 | 1.78 |
| 107 | 7.27 | 0.0308 | 0.0904 | 0.1811 | 0.0068 | 1.64 |
| 108 | 8.07 | 0.0333 | 0.0959 | 0.1917 | 0.0000 | 1.66 |
| 109 | 8.69 | 0.0432 | 0.1067 | 0.2086 | 0.0070 | 1.40 |
| 110 | 8.84 | 0.0521 | 0.1291 | 0.2527 | 0.0031 | 1.20 |
| 111 | 8.86 | 0.0571 | 0.1397 | 0.2731 | 0.0096 | 1.07 |
| 112 | 8.92 | 0.0540 | 0.1295 | 0.2524 | 0.0134 | 1.11 |
| 113 | 9.18 | 0.0508 | 0.1218 | 0.2374 | 0.0128 | 1.18 |
| 114 | 9.21 | 0.0700 | 0.1668 | 0.3247 | 0.0151 | 0.875 |
| 115 | 9.36 | 0.0514 | 0.1217 | 0.2367 | 0.0060 | 1.25 |
| 116 | 9.53 | 0.0843 | 0.1973 | 0.3831 | 0.0066 | 0.781 |
| 117 | 10.26 | 0.0520 | 0.1178 | 0.2277 | 0.0132 | 1.21 |
| 118 | 10.60 | 0.0598 | 0.1327 | 0.2556 | 0.0052 | 1.15 |
| 119 | 10.65 | 0.0597 | 0.1321 | 0.2543 | 0.0034 | 1.17 |
| 120 | 11.15 | 0.0559 | 0.1208 | 0.2316 | 0.0000 | 1.32 |

Over the whole mesh at 300 K, with the branches numbered by frequency and the means weighted by heat capacity:

| Branch | Mean THz | Heat capacity (kJ/(m³ K)) | Mean speed (km/s) | Mean width (THz) | Particle conductivity (mW/(m K)) |
| --- | --- | --- | --- | --- | --- |
| 1 | 0.90 | 21.1 | 1.397 | 0.0198 | 196.4 |
| 2 | 1.05 | 21.0 | 1.366 | 0.0203 | 245.1 |
| 3 | 1.22 | 21.0 | 0.998 | 0.0281 | 220.9 |
| 4 | 1.35 | 21.2 | 0.910 | 0.0286 | 86.9 |
| 5 | 1.45 | 21.2 | 0.713 | 0.0276 | 35.9 |
| 6 | 1.52 | 21.2 | 0.501 | 0.0295 | 12.7 |
| 7 | 1.61 | 21.1 | 0.485 | 0.0301 | 18.0 |
| 8 | 1.68 | 21.1 | 0.532 | 0.0299 | 19.9 |
| 9 | 1.75 | 21.1 | 0.570 | 0.0280 | 32.9 |
| 10 | 1.81 | 21.1 | 0.526 | 0.0278 | 19.1 |
| 11 | 1.89 | 21.1 | 0.578 | 0.0262 | 32.8 |
| 12 | 1.94 | 21.1 | 0.432 | 0.0249 | 12.1 |
| 13 | 1.99 | 21.1 | 0.333 | 0.0252 | 6.6 |
| 14 | 2.04 | 21.1 | 0.398 | 0.0248 | 9.8 |
| 15 | 2.08 | 21.1 | 0.416 | 0.0262 | 8.9 |
| 16 | 2.13 | 21.1 | 0.366 | 0.0266 | 6.7 |
| 17 | 2.18 | 21.1 | 0.361 | 0.0262 | 10.0 |
| 18 | 2.23 | 21.0 | 0.390 | 0.0283 | 7.2 |
| 19 | 2.28 | 21.0 | 0.365 | 0.0288 | 7.0 |
| 20 | 2.34 | 21.0 | 0.425 | 0.0286 | 8.9 |
| 21 | 2.39 | 21.0 | 0.422 | 0.0273 | 10.1 |
| 22 | 2.45 | 21.0 | 0.341 | 0.0262 | 5.8 |
| 23 | 2.50 | 21.0 | 0.342 | 0.0262 | 6.2 |
| 24 | 2.54 | 21.0 | 0.384 | 0.0256 | 10.1 |
| 25 | 2.58 | 21.0 | 0.356 | 0.0260 | 7.6 |
| 26 | 2.61 | 21.0 | 0.343 | 0.0255 | 9.1 |
| 27 | 2.65 | 21.0 | 0.291 | 0.0253 | 4.7 |
| 28 | 2.68 | 20.9 | 0.256 | 0.0273 | 3.5 |
| 29 | 2.72 | 20.9 | 0.217 | 0.0276 | 2.6 |
| 30 | 2.75 | 20.9 | 0.260 | 0.0305 | 3.2 |
| 31 | 2.80 | 20.9 | 0.279 | 0.0311 | 4.0 |
| 32 | 2.84 | 20.9 | 0.269 | 0.0313 | 3.4 |
| 33 | 2.87 | 20.9 | 0.318 | 0.0333 | 4.7 |
| 34 | 2.91 | 20.9 | 0.323 | 0.0331 | 5.0 |
| 35 | 2.95 | 20.9 | 0.337 | 0.0304 | 5.8 |
| 36 | 2.98 | 20.9 | 0.312 | 0.0284 | 5.7 |
| 37 | 3.01 | 20.9 | 0.289 | 0.0313 | 3.8 |
| 38 | 3.04 | 20.9 | 0.278 | 0.0321 | 3.9 |
| 39 | 3.07 | 20.8 | 0.293 | 0.0332 | 3.9 |
| 40 | 3.12 | 20.8 | 0.295 | 0.0312 | 3.9 |
| 41 | 3.15 | 20.8 | 0.279 | 0.0323 | 3.7 |
| 42 | 3.21 | 20.8 | 0.250 | 0.0342 | 2.8 |
| 43 | 3.25 | 20.8 | 0.247 | 0.0326 | 3.4 |
| 44 | 3.28 | 20.8 | 0.227 | 0.0333 | 2.6 |
| 45 | 3.33 | 20.8 | 0.245 | 0.0323 | 2.5 |
| 46 | 3.37 | 20.8 | 0.221 | 0.0324 | 2.2 |
| 47 | 3.42 | 20.7 | 0.232 | 0.0341 | 2.2 |
| 48 | 3.46 | 20.7 | 0.293 | 0.0357 | 3.3 |
| 49 | 3.50 | 20.7 | 0.253 | 0.0383 | 2.2 |
| 50 | 3.54 | 20.7 | 0.245 | 0.0376 | 2.5 |
| 51 | 3.58 | 20.7 | 0.239 | 0.0378 | 2.0 |
| 52 | 3.62 | 20.7 | 0.199 | 0.0407 | 1.3 |
| 53 | 3.66 | 20.7 | 0.212 | 0.0414 | 1.4 |
| 54 | 3.69 | 20.7 | 0.209 | 0.0435 | 1.3 |
| 55 | 3.72 | 20.6 | 0.183 | 0.0418 | 1.1 |
| 56 | 3.75 | 20.6 | 0.160 | 0.0430 | 0.9 |
| 57 | 3.79 | 20.6 | 0.219 | 0.0433 | 1.6 |
| 58 | 3.83 | 20.6 | 0.238 | 0.0450 | 1.7 |
| 59 | 3.87 | 20.6 | 0.227 | 0.0490 | 1.5 |
| 60 | 3.91 | 20.6 | 0.250 | 0.0515 | 1.6 |
| 61 | 3.95 | 20.6 | 0.217 | 0.0516 | 1.3 |
| 62 | 3.99 | 20.6 | 0.203 | 0.0524 | 1.2 |
| 63 | 4.05 | 20.5 | 0.295 | 0.0510 | 2.7 |
| 64 | 4.12 | 20.5 | 0.348 | 0.0497 | 3.6 |
| 65 | 4.17 | 20.5 | 0.321 | 0.0512 | 3.0 |
| 66 | 4.23 | 20.5 | 0.230 | 0.0482 | 1.5 |
| 67 | 4.28 | 20.5 | 0.153 | 0.0472 | 0.7 |
| 68 | 4.33 | 20.4 | 0.097 | 0.0481 | 0.3 |
| 69 | 4.61 | 20.3 | 0.238 | 0.0511 | 1.6 |
| 70 | 4.66 | 20.3 | 0.204 | 0.0501 | 1.2 |
| 71 | 4.70 | 20.3 | 0.309 | 0.0507 | 2.3 |
| 72 | 4.79 | 20.3 | 0.300 | 0.0541 | 2.4 |
| 73 | 4.89 | 20.2 | 0.288 | 0.0582 | 2.1 |
| 74 | 4.97 | 20.2 | 0.292 | 0.0739 | 2.7 |
| 75 | 5.10 | 20.1 | 0.455 | 0.0712 | 7.3 |
| 76 | 5.16 | 20.1 | 0.370 | 0.0778 | 3.9 |
| 77 | 5.24 | 20.1 | 0.319 | 0.0755 | 2.7 |
| 78 | 5.30 | 20.0 | 0.285 | 0.0719 | 1.7 |
| 79 | 5.36 | 20.0 | 0.187 | 0.0713 | 0.8 |
| 80 | 5.40 | 20.0 | 0.227 | 0.0753 | 1.0 |
| 81 | 5.46 | 20.0 | 0.323 | 0.0703 | 2.1 |
| 82 | 5.51 | 19.9 | 0.364 | 0.0744 | 2.4 |
| 83 | 5.58 | 19.9 | 0.366 | 0.0725 | 3.1 |
| 84 | 5.72 | 19.8 | 0.243 | 0.0739 | 1.3 |
| 85 | 5.81 | 19.8 | 0.219 | 0.0720 | 0.9 |
| 86 | 5.87 | 19.8 | 0.180 | 0.0783 | 0.6 |
| 87 | 5.93 | 19.7 | 0.173 | 0.0777 | 0.7 |
| 88 | 5.96 | 19.7 | 0.248 | 0.0769 | 1.1 |
| 89 | 6.01 | 19.7 | 0.381 | 0.0769 | 2.5 |
| 90 | 6.07 | 19.7 | 0.334 | 0.0779 | 1.8 |
| 91 | 6.13 | 19.6 | 0.343 | 0.0778 | 2.3 |
| 92 | 6.21 | 19.6 | 0.394 | 0.0811 | 2.3 |
| 93 | 6.28 | 19.6 | 0.463 | 0.0833 | 3.2 |
| 94 | 6.40 | 19.5 | 0.367 | 0.0911 | 1.8 |
| 95 | 6.49 | 19.5 | 0.308 | 0.0993 | 1.2 |
| 96 | 6.58 | 19.4 | 0.259 | 0.1007 | 0.9 |
| 97 | 6.64 | 19.4 | 0.200 | 0.0950 | 0.5 |
| 98 | 6.69 | 19.3 | 0.297 | 0.0892 | 1.3 |
| 99 | 6.76 | 19.3 | 0.352 | 0.0863 | 2.0 |
| 100 | 6.84 | 19.3 | 0.383 | 0.0881 | 2.3 |
| 101 | 6.92 | 19.2 | 0.276 | 0.0977 | 1.0 |
| 102 | 6.99 | 19.2 | 0.265 | 0.0901 | 1.1 |
| 103 | 7.07 | 19.1 | 0.339 | 0.0854 | 2.2 |
| 104 | 7.16 | 19.1 | 0.284 | 0.0919 | 1.4 |
| 105 | 7.23 | 19.0 | 0.352 | 0.0937 | 1.9 |
| 106 | 7.33 | 19.0 | 0.854 | 0.0871 | 10.3 |
| 107 | 7.53 | 18.9 | 0.922 | 0.0907 | 10.9 |
| 108 | 7.86 | 18.7 | 0.766 | 0.0962 | 7.3 |
| 109 | 8.60 | 18.2 | 0.511 | 0.1226 | 2.4 |
| 110 | 8.73 | 18.1 | 0.432 | 0.1387 | 1.6 |
| 111 | 8.83 | 18.1 | 0.588 | 0.1381 | 3.2 |
| 112 | 9.00 | 17.9 | 0.649 | 0.1361 | 3.3 |
| 113 | 9.15 | 17.8 | 0.506 | 0.1398 | 2.1 |
| 114 | 9.28 | 17.8 | 0.463 | 0.1539 | 1.5 |
| 115 | 9.47 | 17.6 | 0.375 | 0.1620 | 0.9 |
| 116 | 9.57 | 17.6 | 0.297 | 0.1712 | 0.7 |
| 117 | 10.21 | 17.1 | 0.884 | 0.1457 | 5.6 |
| 118 | 10.56 | 16.9 | 1.086 | 0.1266 | 9.0 |
| 119 | 10.85 | 16.6 | 0.699 | 0.1344 | 3.6 |
| 120 | 11.05 | 16.5 | 0.337 | 0.1311 | 0.9 |

The heat capacity comes to 2.42 MJ/(m³ K), and the last column to 1.30 W/(m K). The mean mode moves at 0.38 km/s and has a width of 0.058 THz, against a mean spacing between branches of 11.14/120 = 0.093 THz. Weighted by the particle conductivity, the median speed is 1.68 km/s, the median lifetime 9.1 ps and the median mean free path 16 nm.

#### The conductivity

Conductivities are in W/(m K). x, y and z are the Cartesian axes in which the conventional cell's unit vectors are a = (1.000, 0.000, 0.001), b = (0.000, 1.000, 0.000), c = (−0.688, 0.000, 0.725).

| T (K) | xx | yy | zz | yz | xz | xy | Mean as particles | Mean between branches | Mean in total | Width ÷ frequency, capped at 100%, mean by heat capacity |
| --- | --- | --- | --- | --- | --- | --- | --- | --- | --- | --- |
| 50 | 11.884 | 7.342 | 9.953 | 0.000 | 0.554 | 0.000 | 9.671 | 0.055 | 9.727 | 0.2% |
| 100 | 4.836 | 3.415 | 4.317 | 0.000 | 0.225 | 0.000 | 4.024 | 0.166 | 4.189 | 0.4% |
| 150 | 3.151 | 2.396 | 2.969 | 0.000 | 0.144 | 0.000 | 2.607 | 0.232 | 2.838 | 0.6% |
| 200 | 2.396 | 1.907 | 2.341 | 0.000 | 0.108 | 0.000 | 1.944 | 0.270 | 2.215 | 0.8% |
| 300 | 1.684 | 1.419 | 1.717 | 0.000 | 0.076 | 0.000 | 1.296 | 0.311 | 1.607 | 1.2% |
| 400 | 1.340 | 1.172 | 1.398 | 0.000 | 0.060 | 0.000 | 0.973 | 0.330 | 1.303 | 1.7% |
| 500 | 1.137 | 1.021 | 1.202 | 0.000 | 0.051 | 0.000 | 0.779 | 0.341 | 1.120 | 2.1% |
| 600 | 1.003 | 0.918 | 1.069 | 0.000 | 0.045 | 0.000 | 0.650 | 0.347 | 0.997 | 2.5% |
| 750 | 0.870 | 0.813 | 0.932 | 0.000 | 0.039 | 0.000 | 0.520 | 0.351 | 0.872 | 3.1% |
| 900 | 0.781 | 0.741 | 0.839 | 0.000 | 0.034 | 0.000 | 0.434 | 0.353 | 0.787 | 3.8% |

At 300 K the principal values are 1.42, 1.62 and 1.78, and the terms between branches give 19% of the mean. From 300 to 600 K the mean goes as T to the power −0.69, where particles with a classical heat capacity would give −1. The value at 50 K hangs on few modes, and is the least sure.

With the heat capacity C, the mean conductivity gives the diffusivity κ/C, which sets how fast a change of temperature spreads, and the effusivity √(κC), which sets how much heat a surface takes up.

| T (K) | κ (W/(m K)) | C (MJ/(m³ K)) | Diffusivity (mm²/s) | Effusivity (W √s/(m² K)) |
| --- | --- | --- | --- | --- |
| 100 | 4.19 | 1.73 | 2.43 | 2690 |
| 300 | 1.61 | 2.42 | 0.665 | 1970 |
| 600 | 0.997 | 2.52 | 0.396 | 1580 |

#### Which phonons carry it

| Frequency (THz) | Particle conductivity at 300 K (mW/(m K)) |
| --- | --- |
| 0.00 to 0.56 | 83.9 |
| 0.56 to 1.11 | 456.7 |
| 1.11 to 1.67 | 283.4 |
| 1.67 to 2.23 | 154.5 |
| 2.23 to 2.79 | 84.3 |
| 2.79 to 3.34 | 56.9 |
| 3.34 to 3.90 | 25.5 |
| 3.90 to 4.46 | 15.4 |
| 4.46 to 5.02 | 12.6 |
| 5.02 to 5.57 | 22.6 |
| 5.57 to 6.13 | 11.9 |
| 6.13 to 6.69 | 12.0 |
| 6.69 to 7.25 | 11.7 |
| 7.25 to 7.80 | 25.6 |
| 7.80 to 8.36 | 3.9 |
| 8.36 to 8.92 | 7.3 |
| 8.92 to 9.48 | 7.4 |
| 9.48 to 10.03 | 1.1 |
| 10.03 to 10.59 | 11.2 |
| 10.59 to 11.15 | 7.7 |

| Mean free path up to (nm) | Share of the particle conductivity |
| --- | --- |
| 0.48 | 0.7% |
| 0.96 | 4.4% |
| 1.9 | 13.7% |
| 3.9 | 27.2% |
| 7.7 | 36.4% |
| 15 | 48.8% |
| 31 | 63.1% |
| 62 | 80.1% |
| 124 | 93.9% |

Walls a distance L apart add a rate of about v/L to each mode. This is the mean conductivity with them, taking the terms between branches as unchanged, beside that of an isotopically pure crystal.

| T (K) | Large crystal | L = 10 nm | L = 30 nm | L = 100 nm | L = 1,000 nm | No isotopes |
| --- | --- | --- | --- | --- | --- | --- |
| 100 | 4.19 | 1.06 | 1.68 | 2.50 | 3.77 | 4.23 |
| 300 | 1.61 | 0.885 | 1.12 | 1.35 | 1.57 | 1.62 |
| 600 | 0.997 | 0.714 | 0.825 | 0.918 | 0.986 | 0.999 |

#### Convergence

At 300 K, as means over directions in W/(m K):

| Run | Wave vectors | Range of the constants (Å) | As particles | Between branches | Total |
| --- | --- | --- | --- | --- | --- |
| Main | 120 | 5.36 | 1.296 | 0.311 | 1.607 |
| Coarser mesh | 36 | 5.36 | 1.023 | 0.318 | 1.341 |
| Coarser mesh and shorter range | 36 | 4.40 | 1.168 | 0.311 | 1.480 |

The runs' differences give an error bar on the mean at 300 K. Where the finer mesh gives more, what a mesh misses is taken to go as its spacing.

| Source | Arithmetic | Change (W/(m K)) |
| --- | --- | --- |
| Mesh, carried on to an endless one | (1.607 − 1.341)/(∛(120/36) − 1) | 0.539 |
| Range of the constants | 1.480 − 1.341 | 0.139 |

The root of the sum of their squares is 0.557 W/(m K).

A finite mesh misses the longest sound waves, and relaxation times treat collisions that keep the crystal momentum as if they resisted the flow. Both tend to make the value too low, and leaving out four-phonon scattering and defects makes it too high.

### The polymorph's values

| T (K) | Mean over directions (W/(m K)) | Share from coherence between branches | Spread among orderings |
| --- | --- | --- | --- |
| 100 | 4.62 | 3% | 0.30 |
| 200 | 2.39 | 10% | 0.12 |
| 300 | 1.71 | 17% | 0.072 |
| 600 | 1.04 | 32% | 0.032 |
| 900 | 0.816 | 42% | 0.020 |

At 300 K the mean is 1.7 ± 0.6 W/(m K). That bar is the mean's alone, and covers the mesh and the range of the third-order constants, but those constants weren't tested against DFT for ordering F2-1 or ordering F2-87. It doesn't cover the harmonic supercell's size, four-phonon scattering, the shift of frequencies with temperature or defects, which may matter more.

At 300 K ordering F2-1 conducts 1.73, 1.74 and 1.79 W/(m K) along its conventional axes a, b and c. Half of its particle part comes from mean free paths under 19 nm, and grains of 30 nm would bring the average over the orderings down to 1.16 W/(m K).

The error bar is the weighted mean of the orderings' own, which are 0.684 for ordering F2-1 and 0.557 for ordering F2-87. The cell of ordering F2-1 nearly repeats one of 20 atoms. In such a cell this method tends to give too low a conductivity and too high a share from coherence, which the bar doesn't cover. In ordering F2-1 a coarser mesh changes the value at 300 K by −14%, so it isn't converged to better than that. This is the lattice's part alone. If it is a metal, as in the DFT that relaxed it, the electrons carry heat too and scatter the phonons, and both are left out. The cell of ordering F2-87 nearly repeats one of 20 atoms. In such a cell this method tends to give too low a conductivity and too high a share from coherence, which the bar doesn't cover. In ordering F2-87 a coarser mesh changes the value at 300 K by −17%, so it isn't converged to better than that. The potential has no spins, so magnetic order, its heat capacity and its coupling to the lattice are left out. The values are for a perfect crystal, and assume that the phase survives at each temperature.



## Powder patterns and thermal motion of polymorph F2

DFT here is VASP in r²SCAN+rVV10.

The phonons here are calculated in the learned interatomic potential that was used for the structure search.

A powder pattern is how a laboratory would recognise the phase. The lines' places follow from the cell by Bragg's law, λ = 2d sin θ, and their strengths from the structure factor F = Σ f·exp(−2π² g·U·g)·exp(2πi g·r), summed over the atoms. Here g is the reciprocal vector of length 1/d, r an atom's place, U its tensor of mean square displacements, and f its scattering strength. For X-rays f starts at the atomic number and falls with sin θ/λ, and for neutrons it's a fixed length, which doesn't grow with the atomic number. Both come from standard tables for neutral, natural atoms. The wavelength is set to λ = 1.5406 Å (copper Kα₁) throughout.

Polymorph F2 is an ensemble of orderings. Patterns were simulated for ordering F2-1 (P-1, 40 atoms) and ordering F2-87 (C2, 40 atoms), which stand for 67% and 32% of its weight at 300 K, each for itself and for any uncalculated orderings that are assigned to it. The drawn pattern is their sum with those weights. Each is a periodic ordering, so disorder within a crystal isn't included.

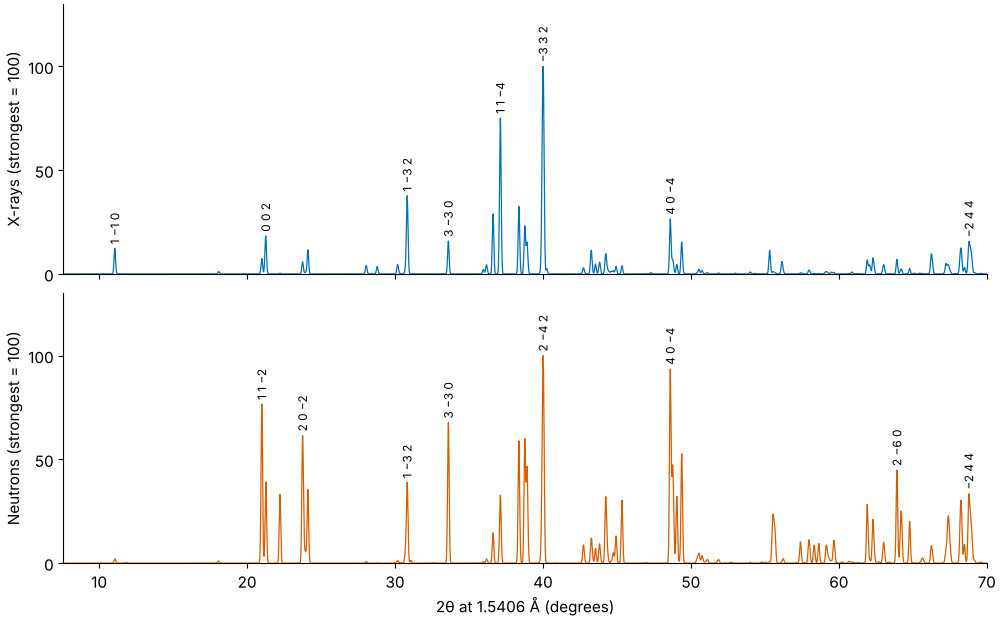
The calculated powder pattern of ordering F2-1 and ordering F2-87, added by their weights as separate crystallites, for X-rays (top) and neutrons (bottom). Lines are given a full width of 0.12°, and some strong peaks are labelled, in the conventional cell of ordering F2-1, by the reflection that adds the most at their top.

### Ordering F2-1

DFT's static cell, in P-1, has a = 9.342, b = 9.357 and c = 9.650 Å, with α = 105.0°, β = 105.6° and γ = 117.0°. The thermal strain comes from the learned potential's phonons in twelve strained cells. To first order it is the elastic compliance times Σ E·γ/V, where E is a mode's energy with its zero-point part, γ its Grüneisen tensor and V the volume. At 300 K that gives 0.34%, 0.27% and 0.38% along a, b and c. The cell then has a = 9.374, b = 9.382 and c = 9.686 Å, with α = 105.1°, β = 105.7° and γ = 117.0°, which is 0.9% larger in volume. The fractional coordinates are left as DFT's.

#### Thermal motion

An atom of mass m has U = Σ E·e·e*/(m·ω²), averaged over the mesh's wave vectors and summed over the branches, where E is a mode's energy with its zero-point part and e the atom's part of its eigenvector. These come from the learned potential's harmonic phonons, on a mesh of 8×8×6. A finite mesh misses a little of the longest waves' motion. At 300 K the distinct sites have the following, in Å², with B = 8π²U for the mean.

| Element and Wyckoff letter | x | y | z | Least U | Middle | Greatest | Mean U | B |
| --- | --- | --- | --- | --- | --- | --- | --- | --- |
| Ti i | 0.3374 | 0.1701 | 0.7509 | 0.0045 | 0.0061 | 0.0071 | 0.0059 | 0.47 |
| Ti i | 0.1693 | 0.3406 | 0.2495 | 0.0044 | 0.0057 | 0.0072 | 0.0058 | 0.46 |
| Ti i | 0.3322 | 0.1681 | 0.2472 | 0.0045 | 0.0058 | 0.0072 | 0.0058 | 0.46 |
| Ti i | 0.1670 | 0.3380 | 0.7569 | 0.0045 | 0.0061 | 0.0069 | 0.0058 | 0.46 |
| Fe i | 0.5116 | 0.5108 | 0.2496 | 0.0033 | 0.0052 | 0.0062 | 0.0049 | 0.38 |
| Fe e | 0.5000 | 0.5000 | 0.0000 | 0.0032 | 0.0049 | 0.0060 | 0.0047 | 0.37 |
| Fe a | 0.0000 | 0.0000 | 0.0000 | 0.0033 | 0.0053 | 0.0069 | 0.0052 | 0.41 |
| Fe i | 0.0111 | 0.0124 | 0.2508 | 0.0034 | 0.0054 | 0.0070 | 0.0052 | 0.41 |
| Fe i | 0.7493 | 0.7516 | 0.5000 | 0.0034 | 0.0052 | 0.0069 | 0.0052 | 0.41 |
| Lu i | 0.9079 | 0.2754 | 0.9189 | 0.0051 | 0.0054 | 0.0055 | 0.0054 | 0.42 |
| Lu i | 0.5935 | 0.2310 | 0.0812 | 0.0051 | 0.0055 | 0.0059 | 0.0055 | 0.44 |
| Lu i | 0.8959 | 0.2609 | 0.4177 | 0.0051 | 0.0055 | 0.0059 | 0.0055 | 0.43 |
| Lu i | 0.6021 | 0.2401 | 0.5810 | 0.0052 | 0.0056 | 0.0057 | 0.0055 | 0.43 |
| Ir i | 0.7103 | 0.4358 | 0.9114 | 0.0037 | 0.0068 | 0.0074 | 0.0060 | 0.47 |
| Ir i | 0.2504 | 0.2462 | 0.9985 | 0.0028 | 0.0046 | 0.0057 | 0.0044 | 0.35 |
| Ir i | 0.9937 | 0.4938 | 0.2487 | 0.0044 | 0.0061 | 0.0070 | 0.0058 | 0.46 |
| Ir b | 0.0000 | 0.0000 | 0.5000 | 0.0028 | 0.0050 | 0.0063 | 0.0047 | 0.37 |
| Ir h | 0.5000 | 0.5000 | 0.5000 | 0.0028 | 0.0047 | 0.0058 | 0.0044 | 0.35 |
| Pt i | 0.7935 | 0.0765 | 0.0892 | 0.0042 | 0.0072 | 0.0078 | 0.0064 | 0.51 |
| Pt i | 0.4832 | 0.9839 | 0.2481 | 0.0051 | 0.0096 | 0.0102 | 0.0083 | 0.65 |
| Pt i | 0.2622 | 0.5432 | 0.5856 | 0.0042 | 0.0071 | 0.0077 | 0.0063 | 0.50 |
| Pt i | 0.2284 | 0.9466 | 0.4106 | 0.0043 | 0.0074 | 0.0086 | 0.0067 | 0.53 |

| T (K) | Mean U of Ti | Mean U of Fe | Mean U of Lu | Mean U of Ir | Mean U of Pt |
| --- | --- | --- | --- | --- | --- |
| 0 | 0.0019 | 0.0015 | 0.0010 | 0.0009 | 0.0011 |
| 100 | 0.0026 | 0.0022 | 0.0020 | 0.0019 | 0.0025 |
| 200 | 0.0041 | 0.0036 | 0.0037 | 0.0035 | 0.0047 |
| 300 | 0.0058 | 0.0051 | 0.0055 | 0.0052 | 0.0069 |
| 400 | 0.0076 | 0.0066 | 0.0072 | 0.0069 | 0.0092 |
| 600 | 0.0113 | 0.0098 | 0.0108 | 0.0103 | 0.0138 |
| 900 | 0.0168 | 0.0145 | 0.0162 | 0.0154 | 0.0206 |

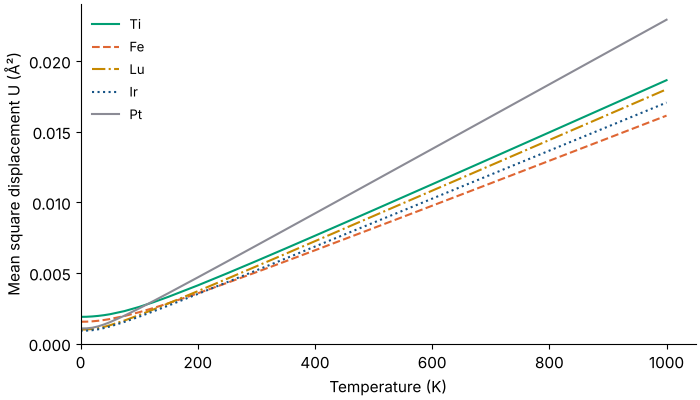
The harmonic mean square displacement along one direction in ordering F2-1, averaged over directions and over each element's atoms. What remains at 0 K is zero-point motion.

#### The strongest X-ray line, worked through

For −3 3 2, d = 2.2539 Å, so 2θ = 39.97° and sin θ/λ = 0.2218 per Å. Each element's sum is over its atoms in the calculated cell of 40, and holds their phases and thermal factors.

| Element | f (electrons) | Sum, real part | Imaginary part |
| --- | --- | --- | --- |
| Ti | 15.39 | 7.810 | 0.000 |
| Fe | 19.30 | −0.003 | 0.000 |
| Lu | 58.61 | 7.078 | 0.000 |
| Ir | 63.46 | 7.836 | 0.000 |
| Pt | 64.52 | 7.778 | 0.000 |

Adding f times each sum gives |F| = 1534.1 electrons. The line's strength is |F|² times the number of equivalent reflections, 2, times the Lorentz and polarisation factor (1 + cos²2θ)/(sin²θ·cos θ) = 14.5. Neutrons have the same form without the factor 1 + cos²2θ.

#### Lines

From 2θ = 3.1° to 70°, 153 distinct reflections reach 1% of the strongest for X-rays or for neutrons. These are the 150 strongest. Reflections that overlap are listed apart.

| h k l | d (Å) | 2θ (°) | Equivalents | X-ray F (electrons) | X-ray strength (strongest = 100) | Neutron F (fm) | Neutron strength (strongest = 100) |
| --- | --- | --- | --- | --- | --- | --- | --- |
| 1 −1 0 | 7.9943 | 11.06 | 2 | 198.8 | 24.7 | 11.4 | 3.0 |
| 1 1 −1 | 4.9027 | 18.08 | 2 | 99.1 | 2.3 | 13.4 | 1.6 |
| 1 1 −2 | 4.2299 | 20.99 | 2 | 210.7 | 7.5 | 93.1 | 57.6 |
| 1 1 0 | 4.2250 | 21.01 | 2 | 214.2 | 7.7 | 93.9 | 58.5 |
| 0 2 −1 | 4.1812 | 21.23 | 2 | 210.6 | 7.3 | 1.3 | 0.0 |
| 2 0 −1 | 4.1775 | 21.25 | 2 | 211.7 | 7.4 | 6.2 | 0.2 |
| 0 0 2 | 4.1737 | 21.27 | 2 | 378.0 | 23.4 | 94.1 | 57.4 |
| 2 −2 0 | 3.9971 | 22.22 | 2 | 69.2 | 0.7 | 90.8 | 49.1 |
| 2 0 −2 | 3.7435 | 23.75 | 2 | 209.4 | 5.7 | 90.9 | 43.3 |
| 0 2 0 | 3.7428 | 23.75 | 2 | 206.8 | 5.6 | 90.4 | 42.8 |
| 0 2 −2 | 3.7341 | 23.81 | 2 | 56.7 | 0.4 | 37.4 | 7.3 |
| 2 0 0 | 3.7281 | 23.85 | 2 | 56.5 | 0.4 | 37.5 | 7.3 |
| −1 1 2 | 3.7115 | 23.96 | 2 | 102.7 | 1.4 | 36.8 | 7.0 |
| 1 −1 2 | 3.6882 | 24.11 | 2 | 429.8 | 23.3 | 101.6 | 52.5 |
| 1 1 −3 | 3.1801 | 28.04 | 2 | 204.1 | 3.8 | 14.6 | 0.8 |
| 1 1 1 | 3.1760 | 28.07 | 2 | 226.3 | 4.7 | 10.4 | 0.4 |
| 1 −3 1 | 3.0995 | 28.78 | 2 | 194.2 | 3.3 | 3.6 | 0.0 |
| −3 1 1 | 3.0965 | 28.81 | 2 | 213.7 | 4.0 | 4.4 | 0.1 |
| 2 0 −3 | 2.9602 | 30.17 | 2 | 244.1 | 4.7 | 18.0 | 1.1 |
| 0 2 1 | 2.9582 | 30.19 | 2 | 242.8 | 4.6 | 15.3 | 0.8 |
| 1 −3 0 | 2.9105 | 30.69 | 2 | 151.9 | 1.7 | 33.4 | 3.6 |
| −3 1 2 | 2.9096 | 30.70 | 2 | 149.3 | 1.7 | 33.0 | 3.5 |
| 1 −3 2 | 2.9008 | 30.80 | 2 | 662.1 | 32.9 | 82.4 | 21.7 |
| −2 2 2 | 2.8980 | 30.83 | 2 | 423.1 | 13.4 | 71.5 | 16.3 |
| 3 −1 0 | 2.8968 | 30.84 | 2 | 661.7 | 32.8 | 83.0 | 21.9 |
| 2 −2 2 | 2.8758 | 31.07 | 2 | 42.8 | 0.1 | 25.1 | 2.0 |
| 3 −3 0 | 2.6648 | 33.60 | 2 | 712.4 | 31.6 | 192.1 | 100.0 |
| −3 1 3 | 2.4949 | 35.97 | 2 | 206.6 | 2.3 | 9.9 | 0.2 |
| −1 3 1 | 2.4945 | 35.97 | 2 | 195.1 | 2.0 | 14.5 | 0.5 |
| 1 −3 3 | 2.4823 | 36.16 | 2 | 294.7 | 4.6 | 21.8 | 1.1 |
| 3 −1 1 | 2.4788 | 36.21 | 2 | 312.7 | 5.2 | 30.0 | 2.1 |
| 2 2 −2 | 2.4513 | 36.63 | 2 | 1062.0 | 58.1 | 96.8 | 21.7 |
| 1 1 −4 | 2.4213 | 37.10 | 2 | 1269.4 | 80.7 | 107.5 | 26.1 |
| 1 1 2 | 2.4185 | 37.14 | 2 | 1263.1 | 79.7 | 106.7 | 25.7 |
| 1 3 −2 | 2.3443 | 38.37 | 2 | 830.6 | 32.1 | 145.5 | 45.0 |
| 3 1 −2 | 2.3430 | 38.39 | 2 | 830.3 | 32.0 | 144.2 | 44.2 |
| 2 −4 1 | 2.3423 | 38.40 | 2 | 187.8 | 1.6 | 5.4 | 0.1 |
| −4 2 1 | 2.3403 | 38.43 | 2 | 176.9 | 1.5 | 1.3 | 0.0 |
| 2 0 −4 | 2.3213 | 38.76 | 2 | 725.8 | 24.0 | 147.7 | 45.5 |
| 0 2 2 | 2.3195 | 38.79 | 2 | 722.0 | 23.7 | 147.7 | 45.5 |
| 0 2 −4 | 2.3134 | 38.90 | 2 | 600.9 | 16.3 | 133.2 | 36.8 |
| 2 0 2 | 2.3103 | 38.95 | 2 | 597.6 | 16.1 | 132.1 | 36.1 |
| 2 −4 0 | 2.2588 | 39.88 | 2 | 195.5 | 1.6 | 11.8 | 0.3 |
| 3 1 −3 | 2.2579 | 39.90 | 2 | 251.2 | 2.7 | 41.3 | 3.4 |
| −4 2 2 | 2.2577 | 39.90 | 2 | 192.0 | 1.6 | 10.9 | 0.2 |
| 1 3 −1 | 2.2576 | 39.90 | 2 | 252.5 | 2.7 | 45.1 | 4.0 |
| −3 3 2 | 2.2539 | 39.97 | 2 | 1534.1 | 100.0 | 181.9 | 65.3 |
| 2 −4 2 | 2.2516 | 40.01 | 2 | 1345.8 | 76.8 | 175.0 | 60.4 |
| 4 −2 0 | 2.2491 | 40.06 | 2 | 1344.8 | 76.5 | 174.8 | 60.1 |
| 3 −3 2 | 2.2382 | 40.26 | 2 | 343.1 | 4.9 | 12.0 | 0.3 |
| 2 2 −4 | 2.1150 | 42.72 | 2 | 295.6 | 3.2 | 63.0 | 7.0 |
| 2 2 0 | 2.1125 | 42.77 | 2 | 300.4 | 3.3 | 64.4 | 7.3 |
| 0 4 −2 | 2.0906 | 43.24 | 2 | 568.4 | 11.5 | 67.5 | 7.8 |
| 4 0 −2 | 2.0887 | 43.28 | 2 | 567.1 | 11.4 | 67.3 | 7.8 |
| 0 0 4 | 2.0869 | 43.32 | 2 | 249.3 | 2.2 | 56.4 | 5.5 |
| −3 1 4 | 2.0767 | 43.55 | 2 | 371.1 | 4.8 | 56.5 | 5.4 |
| −1 3 2 | 2.0758 | 43.56 | 2 | 370.1 | 4.8 | 56.2 | 5.4 |
| 1 −3 4 | 2.0653 | 43.80 | 2 | 428.0 | 6.3 | 67.5 | 7.6 |
| 3 −1 2 | 2.0627 | 43.86 | 2 | 426.2 | 6.3 | 67.1 | 7.5 |
| 3 1 −4 | 2.0461 | 44.23 | 2 | 521.2 | 9.2 | 117.8 | 22.9 |
| 1 3 0 | 2.0448 | 44.26 | 2 | 519.1 | 9.1 | 117.5 | 22.8 |
| 1 3 −4 | 2.0431 | 44.30 | 2 | 279.3 | 2.6 | 60.0 | 5.9 |
| 3 1 0 | 2.0400 | 44.37 | 2 | 283.1 | 2.7 | 60.4 | 6.0 |
| 0 4 −1 | 2.0294 | 44.62 | 2 | 201.5 | 1.3 | 20.8 | 0.7 |
| 4 0 −3 | 2.0287 | 44.63 | 2 | 199.1 | 1.3 | 23.5 | 0.9 |
| −1 1 4 | 2.0230 | 44.76 | 2 | 304.4 | 3.1 | 68.2 | 7.5 |
| 1 −1 4 | 2.0154 | 44.94 | 2 | 475.0 | 7.4 | 109.9 | 19.4 |
| 4 −4 0 | 1.9986 | 45.34 | 2 | 496.9 | 7.9 | 168.2 | 44.8 |
| 4 0 −4 | 1.8717 | 48.60 | 2 | 966.0 | 25.5 | 223.0 | 69.9 |
| 0 4 0 | 1.8714 | 48.61 | 2 | 959.0 | 25.2 | 220.7 | 68.4 |
| 2 0 −5 | 1.8707 | 48.63 | 2 | 248.4 | 1.7 | 10.6 | 0.2 |
| 0 2 3 | 1.8694 | 48.67 | 2 | 271.5 | 2.0 | 19.4 | 0.5 |
| 0 4 −4 | 1.8671 | 48.73 | 2 | 547.0 | 8.1 | 175.7 | 43.2 |
| 4 0 0 | 1.8641 | 48.82 | 2 | 533.2 | 7.7 | 173.5 | 42.0 |
| −2 2 4 | 1.8558 | 49.05 | 2 | 588.7 | 9.3 | 187.3 | 48.5 |
| 2 −2 4 | 1.8441 | 49.38 | 2 | 1077.2 | 30.6 | 239.1 | 78.2 |
| −4 4 2 | 1.8080 | 50.43 | 2 | 206.9 | 1.1 | 47.0 | 2.9 |
| 1 −5 2 | 1.8050 | 50.52 | 2 | 29.1 | 0.0 | 31.6 | 1.3 |
| 3 −5 2 | 1.8049 | 50.53 | 2 | 305.7 | 2.3 | 43.8 | 2.5 |
| 5 −3 0 | 1.8033 | 50.57 | 2 | 303.2 | 2.3 | 42.7 | 2.4 |
| −5 1 2 | 1.8032 | 50.58 | 2 | 25.8 | 0.0 | 30.6 | 1.2 |
| −4 2 4 | 1.7976 | 50.75 | 2 | 221.8 | 1.2 | 42.2 | 2.3 |
| −2 4 2 | 1.7973 | 50.76 | 2 | 224.7 | 1.3 | 43.1 | 2.4 |
| 2 −4 4 | 1.7865 | 51.08 | 2 | 169.8 | 0.7 | 33.5 | 1.4 |
| 4 −2 2 | 1.7846 | 51.14 | 2 | 168.8 | 0.7 | 33.1 | 1.4 |
| 1 −5 3 | 1.7627 | 51.83 | 2 | 127.5 | 0.4 | 32.5 | 1.3 |
| −5 1 1 | 1.7603 | 51.90 | 2 | 177.3 | 0.7 | 37.7 | 1.8 |
| 1 −5 0 | 1.6593 | 55.32 | 2 | 748.4 | 11.4 | 19.3 | 0.4 |
| −5 1 4 | 1.6590 | 55.33 | 2 | 755.4 | 11.6 | 20.0 | 0.5 |
| 1 −5 4 | 1.6542 | 55.51 | 2 | 266.8 | 1.4 | 139.9 | 22.1 |
| 5 −1 0 | 1.6516 | 55.60 | 2 | 272.4 | 1.5 | 141.7 | 22.6 |
| −3 3 4 | 1.6492 | 55.69 | 2 | 229.0 | 1.1 | 133.8 | 20.1 |
| 3 −3 4 | 1.6369 | 56.14 | 2 | 765.5 | 11.5 | 21.4 | 0.5 |
| 3 3 −3 | 1.6342 | 56.24 | 2 | 362.2 | 2.6 | 53.9 | 3.2 |
| 3 3 −4 | 1.6042 | 57.39 | 2 | 159.7 | 0.5 | 85.1 | 7.8 |
| 3 3 −2 | 1.6034 | 57.43 | 2 | 167.8 | 0.5 | 87.3 | 8.2 |
| 2 2 −6 | 1.5901 | 57.95 | 2 | 348.7 | 2.2 | 99.1 | 10.4 |
| 2 2 2 | 1.5880 | 58.03 | 2 | 353.6 | 2.3 | 100.8 | 10.7 |
| 1 1 −6 | 1.5810 | 58.32 | 2 | 129.6 | 0.3 | 82.0 | 7.0 |
| 1 1 4 | 1.5797 | 58.37 | 2 | 127.8 | 0.3 | 81.4 | 6.9 |
| 4 2 −4 | 1.5730 | 58.64 | 2 | 111.4 | 0.2 | 77.3 | 6.2 |
| 2 4 −2 | 1.5728 | 58.65 | 2 | 105.1 | 0.2 | 75.7 | 5.9 |
| 2 4 −4 | 1.5727 | 58.66 | 2 | 28.3 | 0.0 | 36.1 | 1.4 |
| 4 2 −2 | 1.5713 | 58.71 | 2 | 28.1 | 0.0 | 36.3 | 1.4 |
| 3 1 −6 | 1.5611 | 59.13 | 2 | 280.9 | 1.4 | 86.1 | 7.6 |
| 1 3 2 | 1.5595 | 59.20 | 2 | 269.1 | 1.3 | 83.9 | 7.2 |
| 1 3 −6 | 1.5580 | 59.26 | 2 | 150.6 | 0.4 | 49.1 | 2.5 |
| 3 1 2 | 1.5556 | 59.36 | 2 | 151.8 | 0.4 | 49.5 | 2.5 |
| 0 2 −6 | 1.5489 | 59.64 | 2 | 187.6 | 0.6 | 95.9 | 9.3 |
| 2 0 4 | 1.5475 | 59.70 | 2 | 181.4 | 0.6 | 94.9 | 9.1 |
| 4 −6 0 | 1.4977 | 61.90 | 2 | 633.5 | 6.4 | 148.0 | 20.9 |
| −6 4 2 | 1.4971 | 61.93 | 2 | 634.5 | 6.4 | 148.7 | 21.1 |
| 2 4 −5 | 1.4950 | 62.03 | 2 | 415.1 | 2.7 | 36.7 | 1.3 |
| 4 −6 2 | 1.4941 | 62.07 | 2 | 395.4 | 2.5 | 13.1 | 0.2 |
| 4 2 −1 | 1.4932 | 62.11 | 2 | 431.3 | 2.9 | 38.5 | 1.4 |
| 6 −4 0 | 1.4930 | 62.12 | 2 | 393.5 | 2.4 | 12.4 | 0.1 |
| 5 −5 2 | 1.4892 | 62.29 | 2 | 827.6 | 10.7 | 159.5 | 24.1 |
| 1 5 −4 | 1.4885 | 62.33 | 2 | 506.1 | 4.0 | 75.5 | 5.4 |
| 5 1 −2 | 1.4869 | 62.41 | 2 | 506.4 | 4.0 | 77.3 | 5.6 |
| 0 4 −6 | 1.4748 | 62.97 | 2 | 409.2 | 2.6 | 76.3 | 5.4 |
| −3 1 6 | 1.4737 | 63.03 | 2 | 440.5 | 3.0 | 66.1 | 4.1 |
| −1 3 4 | 1.4730 | 63.06 | 2 | 434.7 | 2.9 | 64.5 | 3.9 |
| 4 0 2 | 1.4725 | 63.08 | 2 | 403.6 | 2.5 | 76.5 | 5.4 |
| 2 −6 0 | 1.4553 | 63.92 | 2 | 700.2 | 7.2 | 193.7 | 34.2 |
| −6 2 4 | 1.4548 | 63.94 | 2 | 704.3 | 7.3 | 193.6 | 34.2 |
| 2 −6 4 | 1.4504 | 64.16 | 2 | 378.5 | 2.1 | 132.3 | 15.9 |
| −4 4 4 | 1.4490 | 64.23 | 2 | 341.0 | 1.7 | 124.5 | 14.0 |
| 6 −2 0 | 1.4484 | 64.26 | 2 | 382.8 | 2.1 | 133.5 | 16.1 |
| 4 −4 4 | 1.4379 | 64.78 | 2 | 606.4 | 5.3 | 182.2 | 29.7 |
| 1 5 −5 | 1.4218 | 65.61 | 2 | 131.5 | 0.2 | 50.9 | 2.3 |
| 5 1 −1 | 1.4198 | 65.71 | 2 | 143.6 | 0.3 | 58.5 | 3.0 |
| 3 3 −6 | 1.4100 | 66.23 | 2 | 956.7 | 12.5 | 96.3 | 8.0 |
| 3 3 0 | 1.4083 | 66.32 | 2 | 942.7 | 12.1 | 93.8 | 7.6 |
| 0 0 6 | 1.3912 | 67.24 | 2 | 851.3 | 9.6 | 97.9 | 8.1 |
| 4 2 −6 | 1.3893 | 67.35 | 2 | 545.3 | 3.9 | 132.2 | 14.8 |
| 2 4 0 | 1.3881 | 67.41 | 2 | 537.8 | 3.8 | 132.5 | 14.9 |
| 2 4 −6 | 1.3878 | 67.43 | 2 | 452.8 | 2.7 | 120.7 | 12.3 |
| 4 2 0 | 1.3859 | 67.54 | 2 | 445.1 | 2.6 | 117.7 | 11.7 |
| 0 6 −4 | 1.3741 | 68.19 | 2 | 1003.1 | 12.9 | 154.8 | 20.0 |
| −1 1 6 | 1.3724 | 68.29 | 2 | 774.6 | 7.7 | 153.2 | 19.5 |
| 6 0 −2 | 1.3724 | 68.29 | 2 | 999.3 | 12.8 | 153.7 | 19.6 |
| 1 −1 6 | 1.3689 | 68.49 | 2 | 577.0 | 4.2 | 124.2 | 12.8 |
| −5 1 6 | 1.3686 | 68.51 | 2 | 307.9 | 1.2 | 21.1 | 0.4 |
| −1 5 2 | 1.3681 | 68.54 | 2 | 310.4 | 1.2 | 22.4 | 0.4 |
| −4 2 6 | 1.3639 | 68.78 | 2 | 1069.3 | 14.4 | 168.6 | 23.4 |
| −2 4 4 | 1.3634 | 68.80 | 2 | 1061.9 | 14.2 | 167.5 | 23.1 |
| 1 −5 6 | 1.3623 | 68.86 | 2 | 1186.2 | 17.7 | 169.7 | 23.7 |
| 5 −1 2 | 1.3603 | 68.98 | 2 | 1174.2 | 17.3 | 167.2 | 22.9 |
| 1 3 −7 | 1.3593 | 69.04 | 2 | 194.6 | 0.5 | 39.4 | 1.3 |
| 3 1 3 | 1.3574 | 69.15 | 2 | 228.4 | 0.7 | 47.8 | 1.9 |

### Ordering F2-87

DFT's static cell, in C2, has a = 15.937, b = 9.774 and c = 11.486 Å, with α = 90.0°, β = 133.5° and γ = 90.0°. The thermal strain comes from the learned potential's phonons in twelve strained cells. To first order it is the elastic compliance times Σ E·γ/V, where E is a mode's energy with its zero-point part, γ its Grüneisen tensor and V the volume. At 300 K that gives 0.33%, 0.36% and 0.25% along a, b and c. The cell then has a = 15.989, b = 9.809 and c = 11.514 Å, with α = 90.0°, β = 133.5° and γ = 90.0°, which is 1.0% larger in volume. The fractional coordinates are left as DFT's.

#### Thermal motion

An atom of mass m has U = Σ E·e·e*/(m·ω²), averaged over the mesh's wave vectors and summed over the branches, where E is a mode's energy with its zero-point part and e the atom's part of its eigenvector. These come from the learned potential's harmonic phonons, on a mesh of 8×8×6. A finite mesh misses a little of the longest waves' motion. At 300 K the distinct sites have the following, in Å², with B = 8π²U for the mean.

| Element and Wyckoff letter | x | y | z | Least U | Middle | Greatest | Mean U | B |
| --- | --- | --- | --- | --- | --- | --- | --- | --- |
| Lu c | 0.9840 | 0.5038 | 0.8301 | 0.0052 | 0.0055 | 0.0061 | 0.0056 | 0.44 |
| Lu c | 0.7664 | 0.7436 | 0.6687 | 0.0053 | 0.0056 | 0.0058 | 0.0056 | 0.44 |
| Fe b | 0.0000 | 0.2606 | 0.5000 | 0.0034 | 0.0054 | 0.0068 | 0.0052 | 0.41 |
| Ir c | 0.6242 | 0.6230 | 0.7491 | 0.0029 | 0.0048 | 0.0062 | 0.0047 | 0.37 |
| Pt c | 0.4377 | 0.2601 | 0.6584 | 0.0042 | 0.0074 | 0.0087 | 0.0068 | 0.54 |
| Ti c | 0.8340 | 0.7512 | 0.9997 | 0.0046 | 0.0061 | 0.0073 | 0.0060 | 0.47 |
| Ti c | 0.9105 | 0.5000 | 0.4920 | 0.0046 | 0.0061 | 0.0069 | 0.0059 | 0.46 |
| Pt c | 0.8079 | 0.4873 | 0.8340 | 0.0043 | 0.0072 | 0.0084 | 0.0066 | 0.52 |
| Fe c | 0.1232 | 0.3736 | 0.7500 | 0.0034 | 0.0051 | 0.0067 | 0.0051 | 0.40 |
| Pt c | 0.9388 | 0.2588 | 0.6595 | 0.0043 | 0.0075 | 0.0085 | 0.0067 | 0.53 |
| Lu c | 0.7332 | 0.7428 | 0.3310 | 0.0054 | 0.0056 | 0.0058 | 0.0056 | 0.44 |
| Fe c | 0.6240 | 0.3734 | 0.7502 | 0.0034 | 0.0052 | 0.0071 | 0.0053 | 0.42 |
| Ir c | 0.1224 | 0.6234 | 0.7490 | 0.0029 | 0.0047 | 0.0058 | 0.0045 | 0.35 |
| Ir c | 0.7489 | 0.4911 | 0.4980 | 0.0046 | 0.0064 | 0.0074 | 0.0061 | 0.48 |
| Ti c | 0.6682 | 0.7449 | 0.0006 | 0.0045 | 0.0061 | 0.0076 | 0.0061 | 0.48 |
| Ir c | 0.3040 | 0.4858 | 0.8347 | 0.0040 | 0.0069 | 0.0079 | 0.0063 | 0.49 |
| Fe b | 0.5000 | 0.2593 | 0.5000 | 0.0034 | 0.0054 | 0.0069 | 0.0052 | 0.41 |
| Lu c | 0.5162 | 0.5046 | 0.1675 | 0.0052 | 0.0056 | 0.0060 | 0.0056 | 0.44 |
| Fe c | 0.7493 | 0.9883 | 0.0002 | 0.0033 | 0.0054 | 0.0064 | 0.0050 | 0.40 |
| Ti c | 0.5859 | 0.4995 | 0.5024 | 0.0046 | 0.0058 | 0.0069 | 0.0058 | 0.46 |
| Pt a | 0.5000 | 0.2635 | 0.0000 | 0.0051 | 0.0101 | 0.0102 | 0.0084 | 0.67 |
| Pt a | 0.5000 | 0.7578 | 0.0000 | 0.0052 | 0.0103 | 0.0123 | 0.0093 | 0.73 |

| T (K) | Mean U of Lu | Mean U of Fe | Mean U of Ir | Mean U of Pt | Mean U of Ti |
| --- | --- | --- | --- | --- | --- |
| 0 | 0.0010 | 0.0015 | 0.0009 | 0.0011 | 0.0019 |
| 100 | 0.0021 | 0.0023 | 0.0020 | 0.0026 | 0.0026 |
| 200 | 0.0038 | 0.0036 | 0.0036 | 0.0049 | 0.0042 |
| 300 | 0.0056 | 0.0051 | 0.0054 | 0.0073 | 0.0059 |
| 400 | 0.0074 | 0.0067 | 0.0071 | 0.0096 | 0.0077 |
| 600 | 0.0111 | 0.0099 | 0.0107 | 0.0144 | 0.0114 |
| 900 | 0.0166 | 0.0148 | 0.0159 | 0.0216 | 0.0170 |

#### The strongest X-ray line, worked through

For 0 2 3, d = 2.4207 Å, so 2θ = 37.11° and sin θ/λ = 0.2065 per Å. Each element's sum is over its atoms in the calculated cell of 40, and holds their phases and thermal factors.

| Element | f (electrons) | Sum, real part | Imaginary part |
| --- | --- | --- | --- |
| Lu | 59.64 | −7.825 | 0.127 |
| Fe | 19.82 | 3.918 | −0.037 |
| Ir | 64.64 | −3.852 | 0.637 |
| Pt | 65.75 | −7.665 | −0.404 |
| Ti | 15.85 | −7.802 | 0.108 |

Adding f times each sum gives |F| = 1265.9 electrons. The line's strength is |F|² times the number of equivalent reflections, 4, times the Lorentz and polarisation factor (1 + cos²2θ)/(sin²θ·cos θ) = 17.0. Neutrons have the same form without the factor 1 + cos²2θ.

#### Lines

From 2θ = 3.1° to 70°, 95 distinct reflections reach 1% of the strongest for X-rays or for neutrons. Reflections that overlap are listed apart.

| h k l | d (Å) | 2θ (°) | Equivalents | X-ray F (electrons) | X-ray strength (strongest = 100) | Neutron F (fm) | Neutron strength (strongest = 100) |
| --- | --- | --- | --- | --- | --- | --- | --- |
| 2 0 −1 | 7.9944 | 11.06 | 2 | 197.7 | 15.2 | 11.5 | 2.2 |
| 0 2 0 | 4.9045 | 18.07 | 2 | 102.0 | 1.5 | 13.6 | 1.2 |
| 0 2 1 | 4.2290 | 20.99 | 4 | 210.5 | 9.3 | 93.2 | 82.8 |
| 2 2 −1 | 4.1805 | 21.24 | 4 | 208.5 | 8.9 | 3.7 | 0.1 |
| 0 0 2 | 4.1751 | 21.26 | 2 | 381.7 | 14.9 | 94.7 | 41.7 |
| 4 0 −2 | 3.9972 | 22.22 | 2 | 67.5 | 0.4 | 90.5 | 35.0 |
| 2 2 0 | 3.7444 | 23.74 | 4 | 209.8 | 7.2 | 90.9 | 62.1 |
| 2 2 −2 | 3.7319 | 23.82 | 4 | 57.7 | 0.5 | 37.7 | 10.6 |
| 2 0 1 | 3.7130 | 23.95 | 2 | 105.0 | 0.9 | 37.0 | 5.1 |
| 2 0 −3 | 3.6887 | 24.11 | 2 | 426.9 | 14.3 | 101.4 | 37.5 |
| 0 2 2 | 3.1792 | 28.04 | 4 | 213.1 | 5.2 | 11.8 | 0.8 |
| 4 2 −2 | 3.0985 | 28.79 | 4 | 208.1 | 4.7 | 4.7 | 0.1 |
| 2 2 1 | 2.9603 | 30.16 | 4 | 246.8 | 6.0 | 16.9 | 1.4 |
| 4 2 −1 | 2.9108 | 30.69 | 4 | 150.8 | 2.1 | 33.1 | 5.0 |
| 4 2 −3 | 2.8991 | 30.82 | 4 | 662.2 | 41.0 | 82.5 | 31.1 |
| 4 0 0 | 2.8989 | 30.82 | 2 | 426.9 | 8.5 | 72.3 | 11.9 |
| 4 0 −4 | 2.8758 | 31.07 | 2 | 38.6 | 0.1 | 25.5 | 1.5 |
| 6 0 −3 | 2.6648 | 33.60 | 2 | 712.8 | 19.7 | 192.0 | 71.7 |
| 4 2 0 | 2.4955 | 35.96 | 4 | 200.7 | 2.7 | 15.2 | 0.8 |
| 4 2 −4 | 2.4808 | 36.18 | 4 | 300.8 | 6.0 | 25.9 | 2.3 |
| 0 4 0 | 2.4522 | 36.62 | 2 | 1065.2 | 36.5 | 97.2 | 15.7 |
| 0 2 3 | 2.4207 | 37.11 | 4 | 1265.9 | 100.0 | 107.0 | 37.1 |
| 2 4 −1 | 2.3444 | 38.36 | 4 | 831.1 | 40.1 | 144.9 | 64.0 |
| 6 2 −3 | 2.3415 | 38.41 | 4 | 183.3 | 1.9 | 4.5 | 0.1 |
| 2 2 2 | 2.3213 | 38.76 | 4 | 720.5 | 29.4 | 146.8 | 64.5 |
| 2 2 −4 | 2.3124 | 38.92 | 4 | 601.6 | 20.3 | 133.5 | 53.0 |
| 6 2 −2 | 2.2586 | 39.88 | 4 | 194.6 | 2.0 | 11.5 | 0.4 |
| 2 4 0 | 2.2585 | 39.88 | 4 | 250.2 | 3.3 | 43.4 | 5.4 |
| 6 0 −1 | 2.2544 | 39.96 | 2 | 1531.5 | 62.1 | 181.5 | 46.7 |
| 6 2 −4 | 2.2504 | 40.03 | 4 | 1345.0 | 95.4 | 174.8 | 86.4 |
| 6 0 −5 | 2.2382 | 40.26 | 2 | 348.2 | 3.2 | 12.7 | 0.2 |
| 0 4 2 | 2.1145 | 42.73 | 4 | 297.0 | 4.0 | 63.5 | 10.1 |
| 4 4 −2 | 2.0902 | 43.25 | 4 | 568.7 | 14.4 | 67.4 | 11.2 |
| 0 0 4 | 2.0875 | 43.31 | 2 | 256.2 | 1.5 | 57.7 | 4.1 |
| 4 2 1 | 2.0770 | 43.54 | 4 | 371.9 | 6.0 | 56.5 | 7.8 |
| 4 2 −5 | 2.0643 | 43.82 | 4 | 427.7 | 7.9 | 67.5 | 11.0 |
| 2 4 1 | 2.0462 | 44.23 | 4 | 518.7 | 11.4 | 117.5 | 32.7 |
| 2 4 −3 | 2.0422 | 44.32 | 4 | 281.6 | 3.3 | 60.2 | 8.6 |
| 6 2 −5 | 2.0362 | 44.46 | 4 | 184.7 | 1.4 | 10.2 | 0.2 |
| 4 4 −1 | 2.0297 | 44.61 | 4 | 198.4 | 1.6 | 22.4 | 1.2 |
| 2 0 3 | 2.0238 | 44.74 | 2 | 300.5 | 1.9 | 67.7 | 5.3 |
| 2 0 −5 | 2.0159 | 44.93 | 2 | 475.3 | 4.6 | 109.8 | 13.9 |
| 8 0 −4 | 1.9986 | 45.34 | 2 | 496.4 | 4.9 | 168.2 | 32.1 |
| 4 4 0 | 1.8722 | 48.59 | 4 | 966.6 | 31.9 | 222.7 | 100.0 |
| 2 2 3 | 1.8708 | 48.63 | 4 | 262.9 | 2.4 | 16.8 | 0.6 |
| 4 4 −4 | 1.8660 | 48.76 | 4 | 546.2 | 10.1 | 175.4 | 61.6 |
| 4 0 2 | 1.8565 | 49.03 | 2 | 582.2 | 5.7 | 186.2 | 34.4 |
| 4 0 −6 | 1.8444 | 49.37 | 2 | 1073.4 | 19.0 | 237.9 | 55.5 |
| 8 0 −2 | 1.8083 | 50.42 | 2 | 200.8 | 0.6 | 46.0 | 2.0 |
| 6 4 −3 | 1.8045 | 50.54 | 4 | 28.8 | 0.0 | 31.3 | 1.8 |
| 8 2 −5 | 1.8041 | 50.55 | 4 | 301.6 | 2.8 | 43.1 | 3.5 |
| 6 2 0 | 1.7980 | 50.73 | 4 | 219.2 | 1.5 | 41.6 | 3.2 |
| 6 2 −6 | 1.7856 | 51.11 | 4 | 173.9 | 0.9 | 34.2 | 2.2 |
| 6 4 −4 | 1.7618 | 51.85 | 4 | 149.4 | 0.7 | 34.3 | 2.1 |
| 8 2 −2 | 1.6967 | 54.00 | 4 | 209.3 | 1.2 | 17.6 | 0.5 |
| 6 4 −1 | 1.6597 | 55.31 | 4 | 752.2 | 14.4 | 19.6 | 0.6 |
| 6 4 −5 | 1.6531 | 55.55 | 4 | 264.1 | 1.8 | 139.9 | 31.7 |
| 6 0 1 | 1.6497 | 55.67 | 2 | 233.0 | 0.7 | 134.5 | 14.6 |
| 6 0 −7 | 1.6370 | 56.14 | 2 | 764.2 | 7.2 | 21.2 | 0.4 |
| 0 6 0 | 1.6348 | 56.22 | 2 | 357.9 | 1.6 | 53.1 | 2.2 |
| 0 6 1 | 1.6044 | 57.39 | 4 | 161.5 | 0.6 | 85.9 | 11.4 |
| 0 4 4 | 1.5896 | 57.97 | 4 | 344.2 | 2.7 | 98.5 | 14.7 |
| 0 2 5 | 1.5809 | 58.32 | 4 | 136.6 | 0.4 | 83.0 | 10.3 |
| 2 6 0 | 1.5735 | 58.62 | 4 | 114.2 | 0.3 | 77.5 | 8.9 |
| 2 6 −2 | 1.5725 | 58.66 | 4 | 36.3 | 0.0 | 37.3 | 2.1 |
| 2 4 3 | 1.5609 | 59.14 | 4 | 280.0 | 1.7 | 85.5 | 10.7 |
| 2 4 −5 | 1.5572 | 59.29 | 4 | 151.7 | 0.5 | 49.5 | 3.6 |
| 2 2 4 | 1.5531 | 59.47 | 4 | 79.1 | 0.1 | 27.4 | 1.1 |
| 2 2 −6 | 1.5486 | 59.66 | 4 | 179.3 | 0.7 | 94.7 | 13.0 |
| 8 4 −3 | 1.5249 | 60.68 | 4 | 118.6 | 0.3 | 26.7 | 1.0 |
| 10 2 −5 | 1.5201 | 60.89 | 4 | 232.7 | 1.1 | 14.6 | 0.3 |
| 10 2 −4 | 1.4976 | 61.91 | 4 | 636.3 | 8.0 | 148.7 | 30.3 |
| 2 6 1 | 1.4962 | 61.97 | 4 | 25.4 | 0.0 | 29.9 | 1.2 |
| 2 6 −3 | 1.4946 | 62.05 | 4 | 422.3 | 3.5 | 38.6 | 2.0 |
| 10 2 −6 | 1.4936 | 62.10 | 4 | 396.7 | 3.1 | 13.2 | 0.2 |
| 10 0 −7 | 1.4892 | 62.30 | 2 | 825.8 | 6.6 | 158.8 | 17.1 |
| 4 6 −3 | 1.4881 | 62.35 | 4 | 508.2 | 5.0 | 76.3 | 7.9 |
| 4 4 −6 | 1.4740 | 63.01 | 4 | 405.0 | 3.1 | 75.7 | 7.7 |
| 4 2 3 | 1.4739 | 63.02 | 4 | 443.6 | 3.7 | 66.8 | 6.0 |
| 8 4 −2 | 1.4554 | 63.91 | 4 | 699.1 | 9.0 | 192.9 | 48.7 |
| 8 4 −6 | 1.4495 | 64.20 | 4 | 381.7 | 2.7 | 133.3 | 23.1 |
| 8 0 0 | 1.4494 | 64.21 | 2 | 347.4 | 1.1 | 125.3 | 10.2 |
| 8 0 −8 | 1.4379 | 64.78 | 2 | 605.2 | 3.3 | 182.6 | 21.4 |
| 4 6 −4 | 1.4212 | 65.64 | 4 | 133.4 | 0.3 | 54.3 | 3.7 |
| 0 6 3 | 1.4097 | 66.25 | 4 | 953.4 | 15.5 | 95.2 | 11.3 |
| 0 0 6 | 1.3917 | 67.21 | 2 | 848.3 | 5.9 | 97.6 | 5.8 |
| 2 6 2 | 1.3892 | 67.35 | 4 | 542.3 | 4.8 | 132.3 | 21.3 |
| 2 6 −4 | 1.3873 | 67.46 | 4 | 453.5 | 3.4 | 120.6 | 17.6 |
| 6 6 −4 | 1.3736 | 68.22 | 4 | 1005.1 | 16.2 | 154.8 | 28.6 |
| 2 0 5 | 1.3729 | 68.26 | 2 | 767.1 | 4.7 | 151.1 | 13.6 |
| 2 0 −7 | 1.3692 | 68.47 | 2 | 580.7 | 2.7 | 125.6 | 9.4 |
| 6 4 1 | 1.3688 | 68.49 | 4 | 307.6 | 1.5 | 21.4 | 0.5 |
| 6 2 2 | 1.3642 | 68.76 | 4 | 1061.7 | 17.7 | 167.5 | 33.2 |
| 6 4 −7 | 1.3615 | 68.91 | 4 | 1180.4 | 21.8 | 168.3 | 33.4 |
| 2 4 −6 | 1.3587 | 69.07 | 4 | 209.1 | 0.7 | 43.1 | 2.2 |

### Limits

Texture, absorption, anomalous scattering and diffuse scattering are left out. Each ordering is periodic, so lines that come only from its order would be weaker, broader or absent in a disordered sample. The neutron pattern is the nuclei's alone, with no magnetic lines. Neutrons are strongly absorbed by natural Ir, and that absorption is left out. Fluorescence from Fe would raise the background at this wavelength (copper Kα₁).

## Local structure and the atoms' vibrations of polymorph F2

The phonons here are calculated in the learned interatomic potential that was used for the structure search.

Total scattering and X-ray absorption fine structure see distances between atoms, blurred by vibration. Neighbours tend to move together, so the blur is less than their separate motions would give. For two atoms joined by the unit vector d, the mean square relative displacement is σ² = d·U₁·d + d·U₂·d − 2⟨(d·u₁)(d·u₂)⟩, where U is an atom's own mean square displacement and the last term is summed over all the phonons with their phases.

Polymorph F2 is an ensemble of orderings. This covers ordering F2-1 (P-1, 40 atoms) and ordering F2-87 (C2, 40 atoms), which stand for 67% and 32% of its weight at 300 K, each for itself and for any uncalculated orderings that are assigned to it.

### Ordering F2-1

The phonons are the learned potential's, from a supercell of 2680 atoms and a mesh of 8×8×6 wave vectors. Distances are those of its static structure, with no thermal expansion.

#### Near contacts

Each row is a set of contacts that symmetry makes equal, in the first shell of its two elements. Two elements are listed if their shortest distance is within 1.25 times the larger of their nearest-neighbour distances. A shell ends at the widest gap in their distances that begins within 1.35 times the shortest. σ² is in Å². The last column is the share of the two atoms' separate motion at 300 K that their moving together removes.

| Pair | Length (Å) | In the primitive cell | σ² at 20 K | σ² at 100 K | σ² at 200 K | σ² at 300 K | σ² at 450 K | σ² at 600 K | Correlation |
| --- | --- | --- | --- | --- | --- | --- | --- | --- | --- |
| Ti–Ti | 2.686 | 2 | 0.0025 | 0.0027 | 0.0035 | 0.0047 | 0.0066 | 0.0086 | 48% |
| Ti–Ti | 2.699 | 2 | 0.0025 | 0.0027 | 0.0036 | 0.0047 | 0.0066 | 0.0086 | 48% |
| Ti–Fe | 2.671 | 2 | 0.0032 | 0.0037 | 0.0055 | 0.0077 | 0.0111 | 0.0145 | 36% |
| Ti–Fe | 2.695 | 2 | 0.0033 | 0.0040 | 0.0059 | 0.0083 | 0.0120 | 0.0158 | 33% |
| Ti–Fe | 2.699 | 2 | 0.0032 | 0.0038 | 0.0056 | 0.0078 | 0.0112 | 0.0148 | 32% |
| Ti–Fe | 2.735 | 2 | 0.0030 | 0.0036 | 0.0052 | 0.0072 | 0.0104 | 0.0137 | 34% |
| Ti–Fe | 2.736 | 2 | 0.0033 | 0.0041 | 0.0062 | 0.0087 | 0.0126 | 0.0166 | 30% |
| Ti–Fe | 2.739 | 2 | 0.0031 | 0.0037 | 0.0055 | 0.0077 | 0.0111 | 0.0145 | 33% |
| Ti–Fe | 2.740 | 2 | 0.0031 | 0.0038 | 0.0056 | 0.0078 | 0.0112 | 0.0148 | 33% |
| Ti–Fe | 2.746 | 2 | 0.0030 | 0.0036 | 0.0052 | 0.0072 | 0.0103 | 0.0136 | 35% |
| Ti–Fe | 2.760 | 2 | 0.0032 | 0.0038 | 0.0057 | 0.0079 | 0.0114 | 0.0150 | 31% |
| Ti–Fe | 2.797 | 2 | 0.0032 | 0.0039 | 0.0059 | 0.0082 | 0.0119 | 0.0157 | 29% |
| Ti–Fe | 2.800 | 2 | 0.0032 | 0.0038 | 0.0057 | 0.0080 | 0.0116 | 0.0153 | 29% |
| Ti–Fe | 2.822 | 2 | 0.0032 | 0.0040 | 0.0060 | 0.0083 | 0.0120 | 0.0159 | 29% |
| Ti–Fe | 2.859 | 2 | 0.0032 | 0.0038 | 0.0057 | 0.0080 | 0.0116 | 0.0152 | 31% |
| Ti–Fe | 2.872 | 2 | 0.0033 | 0.0040 | 0.0060 | 0.0084 | 0.0122 | 0.0161 | 29% |
| Ti–Fe | 2.905 | 2 | 0.0033 | 0.0041 | 0.0062 | 0.0086 | 0.0125 | 0.0165 | 28% |
| Ti–Fe | 2.908 | 2 | 0.0034 | 0.0042 | 0.0063 | 0.0089 | 0.0129 | 0.0170 | 28% |
| Lu–Ti | 3.139 | 2 | 0.0024 | 0.0029 | 0.0045 | 0.0063 | 0.0092 | 0.0121 | 47% |
| Lu–Ti | 3.146 | 2 | 0.0024 | 0.0029 | 0.0045 | 0.0063 | 0.0091 | 0.0120 | 45% |
| Lu–Ti | 3.147 | 2 | 0.0024 | 0.0029 | 0.0044 | 0.0062 | 0.0091 | 0.0120 | 44% |
| Lu–Ti | 3.149 | 2 | 0.0023 | 0.0028 | 0.0043 | 0.0060 | 0.0087 | 0.0115 | 44% |
| Lu–Ti | 3.169 | 2 | 0.0024 | 0.0030 | 0.0045 | 0.0064 | 0.0093 | 0.0122 | 41% |
| Lu–Ti | 3.176 | 2 | 0.0025 | 0.0031 | 0.0048 | 0.0068 | 0.0098 | 0.0130 | 42% |
| Lu–Ti | 3.197 | 2 | 0.0024 | 0.0030 | 0.0046 | 0.0065 | 0.0095 | 0.0125 | 41% |
| Lu–Ti | 3.214 | 2 | 0.0025 | 0.0032 | 0.0049 | 0.0070 | 0.0102 | 0.0134 | 41% |
| Lu–Ti | 3.222 | 2 | 0.0025 | 0.0032 | 0.0050 | 0.0071 | 0.0104 | 0.0137 | 42% |
| Lu–Ti | 3.234 | 2 | 0.0025 | 0.0032 | 0.0051 | 0.0072 | 0.0105 | 0.0139 | 39% |
| Lu–Ti | 3.281 | 2 | 0.0026 | 0.0034 | 0.0053 | 0.0075 | 0.0110 | 0.0146 | 37% |
| Lu–Ti | 3.300 | 2 | 0.0026 | 0.0034 | 0.0054 | 0.0077 | 0.0112 | 0.0149 | 35% |
| Ti–Ir | 2.623 | 2 | 0.0021 | 0.0025 | 0.0038 | 0.0053 | 0.0076 | 0.0100 | 40% |
| Ti–Ir | 2.625 | 2 | 0.0021 | 0.0026 | 0.0038 | 0.0053 | 0.0077 | 0.0101 | 41% |
| Ti–Ir | 2.717 | 2 | 0.0023 | 0.0030 | 0.0046 | 0.0065 | 0.0095 | 0.0126 | 36% |
| Ti–Ir | 2.747 | 2 | 0.0024 | 0.0031 | 0.0048 | 0.0068 | 0.0099 | 0.0131 | 34% |
| Ti–Ir | 2.751 | 2 | 0.0024 | 0.0030 | 0.0046 | 0.0065 | 0.0095 | 0.0125 | 37% |
| Ti–Ir | 2.754 | 2 | 0.0024 | 0.0031 | 0.0049 | 0.0070 | 0.0102 | 0.0134 | 35% |
| Ti–Ir | 2.773 | 2 | 0.0025 | 0.0032 | 0.0051 | 0.0072 | 0.0106 | 0.0140 | 35% |
| Ti–Ir | 2.775 | 2 | 0.0024 | 0.0031 | 0.0049 | 0.0069 | 0.0101 | 0.0133 | 36% |
| Ti–Ir | 2.779 | 2 | 0.0025 | 0.0034 | 0.0054 | 0.0077 | 0.0113 | 0.0149 | 31% |
| Ti–Ir | 2.811 | 2 | 0.0027 | 0.0036 | 0.0058 | 0.0083 | 0.0121 | 0.0160 | 30% |
| Ti–Ir | 2.835 | 2 | 0.0030 | 0.0046 | 0.0079 | 0.0114 | 0.0168 | 0.0223 | 15% |
| Ti–Ir | 2.886 | 2 | 0.0030 | 0.0046 | 0.0078 | 0.0113 | 0.0167 | 0.0222 | 12% |
| Ti–Ir | 2.945 | 2 | 0.0032 | 0.0051 | 0.0089 | 0.0129 | 0.0190 | 0.0252 | 8% |
| Ti–Pt | 2.651 | 2 | 0.0021 | 0.0026 | 0.0039 | 0.0054 | 0.0078 | 0.0103 | 44% |
| Ti–Pt | 2.660 | 2 | 0.0021 | 0.0026 | 0.0039 | 0.0055 | 0.0079 | 0.0104 | 44% |
| Ti–Pt | 2.854 | 2 | 0.0028 | 0.0042 | 0.0070 | 0.0100 | 0.0148 | 0.0196 | 25% |
| Ti–Pt | 2.862 | 2 | 0.0028 | 0.0043 | 0.0071 | 0.0103 | 0.0151 | 0.0201 | 25% |
| Ti–Pt | 2.901 | 2 | 0.0029 | 0.0045 | 0.0076 | 0.0110 | 0.0162 | 0.0215 | 20% |
| Ti–Pt | 2.920 | 2 | 0.0028 | 0.0042 | 0.0070 | 0.0101 | 0.0148 | 0.0196 | 20% |
| Ti–Pt | 2.951 | 2 | 0.0028 | 0.0043 | 0.0072 | 0.0103 | 0.0152 | 0.0202 | 18% |
| Ti–Pt | 2.977 | 2 | 0.0029 | 0.0045 | 0.0076 | 0.0110 | 0.0162 | 0.0215 | 15% |
| Ti–Pt | 2.997 | 2 | 0.0031 | 0.0051 | 0.0087 | 0.0127 | 0.0187 | 0.0248 | 14% |
| Ti–Pt | 3.064 | 2 | 0.0032 | 0.0049 | 0.0085 | 0.0123 | 0.0181 | 0.0241 | 13% |
| Ti–Pt | 3.067 | 2 | 0.0031 | 0.0050 | 0.0085 | 0.0124 | 0.0183 | 0.0242 | 11% |
| Fe–Fe | 2.357 | 2 | 0.0021 | 0.0023 | 0.0030 | 0.0039 | 0.0055 | 0.0072 | 51% |
| Fe–Fe | 2.360 | 2 | 0.0021 | 0.0023 | 0.0030 | 0.0039 | 0.0055 | 0.0072 | 51% |
| Fe–Fe | 2.362 | 2 | 0.0021 | 0.0023 | 0.0030 | 0.0039 | 0.0055 | 0.0071 | 48% |
| Fe–Fe | 2.367 | 2 | 0.0021 | 0.0023 | 0.0030 | 0.0040 | 0.0056 | 0.0073 | 50% |
| Lu–Fe | 3.185 | 2 | 0.0027 | 0.0040 | 0.0068 | 0.0098 | 0.0145 | 0.0192 | 16% |
| Lu–Fe | 3.208 | 2 | 0.0026 | 0.0039 | 0.0065 | 0.0093 | 0.0137 | 0.0181 | 18% |
| Lu–Fe | 3.215 | 2 | 0.0026 | 0.0039 | 0.0066 | 0.0095 | 0.0139 | 0.0184 | 17% |
| Lu–Fe | 3.216 | 2 | 0.0026 | 0.0038 | 0.0064 | 0.0093 | 0.0137 | 0.0181 | 17% |
| Lu–Fe | 3.216 | 2 | 0.0027 | 0.0041 | 0.0070 | 0.0102 | 0.0150 | 0.0198 | 16% |
| Lu–Fe | 3.250 | 2 | 0.0027 | 0.0042 | 0.0071 | 0.0103 | 0.0151 | 0.0200 | 14% |
| Lu–Fe | 3.254 | 2 | 0.0028 | 0.0042 | 0.0071 | 0.0103 | 0.0151 | 0.0201 | 14% |
| Lu–Fe | 3.259 | 2 | 0.0028 | 0.0043 | 0.0074 | 0.0107 | 0.0157 | 0.0209 | 12% |
| Fe–Ir | 2.439 | 2 | 0.0014 | 0.0016 | 0.0021 | 0.0028 | 0.0039 | 0.0051 | 59% |
| Fe–Ir | 2.444 | 2 | 0.0014 | 0.0016 | 0.0021 | 0.0029 | 0.0041 | 0.0053 | 59% |
| Fe–Ir | 2.450 | 2 | 0.0014 | 0.0016 | 0.0021 | 0.0029 | 0.0040 | 0.0053 | 59% |
| Fe–Ir | 2.454 | 2 | 0.0014 | 0.0016 | 0.0021 | 0.0028 | 0.0040 | 0.0052 | 58% |
| Fe–Ir | 2.468 | 2 | 0.0015 | 0.0017 | 0.0023 | 0.0032 | 0.0045 | 0.0059 | 57% |
| Fe–Ir | 2.470 | 2 | 0.0015 | 0.0017 | 0.0023 | 0.0031 | 0.0044 | 0.0057 | 56% |
| Fe–Ir | 2.471 | 2 | 0.0015 | 0.0017 | 0.0024 | 0.0032 | 0.0046 | 0.0060 | 56% |
| Fe–Ir | 2.483 | 2 | 0.0015 | 0.0017 | 0.0024 | 0.0032 | 0.0046 | 0.0060 | 56% |
| Fe–Ir | 2.577 | 2 | 0.0018 | 0.0021 | 0.0032 | 0.0044 | 0.0063 | 0.0083 | 55% |
| Fe–Ir | 2.580 | 2 | 0.0018 | 0.0022 | 0.0032 | 0.0045 | 0.0065 | 0.0085 | 54% |
| Fe–Pt | 2.609 | 2 | 0.0018 | 0.0022 | 0.0033 | 0.0046 | 0.0067 | 0.0088 | 58% |
| Fe–Pt | 2.609 | 2 | 0.0018 | 0.0023 | 0.0034 | 0.0047 | 0.0068 | 0.0090 | 59% |
| Fe–Pt | 2.612 | 2 | 0.0019 | 0.0023 | 0.0035 | 0.0048 | 0.0070 | 0.0092 | 56% |
| Fe–Pt | 2.614 | 2 | 0.0019 | 0.0022 | 0.0034 | 0.0047 | 0.0068 | 0.0089 | 58% |
| Fe–Pt | 2.615 | 2 | 0.0019 | 0.0023 | 0.0034 | 0.0047 | 0.0068 | 0.0090 | 53% |
| Fe–Pt | 2.618 | 2 | 0.0019 | 0.0023 | 0.0035 | 0.0049 | 0.0071 | 0.0093 | 56% |
| Lu–Lu | 3.451 | 1 | 0.0017 | 0.0029 | 0.0051 | 0.0074 | 0.0110 | 0.0146 | 32% |
| Lu–Lu | 3.490 | 2 | 0.0018 | 0.0030 | 0.0054 | 0.0080 | 0.0118 | 0.0157 | 28% |
| Lu–Lu | 3.518 | 2 | 0.0018 | 0.0030 | 0.0053 | 0.0078 | 0.0116 | 0.0154 | 27% |
| Lu–Lu | 3.539 | 2 | 0.0018 | 0.0030 | 0.0054 | 0.0079 | 0.0118 | 0.0156 | 24% |
| Lu–Lu | 3.543 | 1 | 0.0018 | 0.0032 | 0.0058 | 0.0084 | 0.0125 | 0.0167 | 26% |
| Lu–Lu | 3.626 | 2 | 0.0019 | 0.0033 | 0.0059 | 0.0087 | 0.0129 | 0.0172 | 20% |
| Lu–Lu | 3.654 | 1 | 0.0019 | 0.0033 | 0.0059 | 0.0087 | 0.0129 | 0.0171 | 22% |
| Lu–Lu | 3.668 | 1 | 0.0019 | 0.0035 | 0.0064 | 0.0094 | 0.0140 | 0.0186 | 17% |
| Lu–Ir | 2.863 | 2 | 0.0016 | 0.0024 | 0.0041 | 0.0059 | 0.0088 | 0.0117 | 51% |
| Lu–Ir | 2.872 | 2 | 0.0016 | 0.0025 | 0.0043 | 0.0063 | 0.0093 | 0.0123 | 52% |
| Lu–Ir | 2.873 | 2 | 0.0014 | 0.0021 | 0.0036 | 0.0052 | 0.0077 | 0.0103 | 43% |
| Lu–Ir | 2.897 | 2 | 0.0016 | 0.0025 | 0.0043 | 0.0063 | 0.0094 | 0.0124 | 48% |
| Lu–Ir | 2.970 | 2 | 0.0017 | 0.0027 | 0.0047 | 0.0069 | 0.0102 | 0.0136 | 38% |
| Lu–Ir | 2.991 | 2 | 0.0018 | 0.0029 | 0.0051 | 0.0075 | 0.0112 | 0.0148 | 36% |
| Lu–Ir | 3.004 | 2 | 0.0017 | 0.0028 | 0.0050 | 0.0073 | 0.0108 | 0.0143 | 35% |
| Lu–Ir | 3.007 | 2 | 0.0018 | 0.0029 | 0.0052 | 0.0077 | 0.0114 | 0.0151 | 35% |
| Lu–Ir | 3.012 | 2 | 0.0018 | 0.0029 | 0.0052 | 0.0076 | 0.0113 | 0.0150 | 35% |
| Lu–Ir | 3.029 | 2 | 0.0018 | 0.0031 | 0.0055 | 0.0080 | 0.0119 | 0.0159 | 33% |
| Lu–Ir | 3.156 | 2 | 0.0018 | 0.0033 | 0.0059 | 0.0087 | 0.0129 | 0.0171 | 18% |
| Lu–Ir | 3.173 | 2 | 0.0019 | 0.0034 | 0.0061 | 0.0089 | 0.0133 | 0.0177 | 17% |
| Lu–Ir | 3.197 | 2 | 0.0020 | 0.0037 | 0.0067 | 0.0099 | 0.0147 | 0.0195 | 13% |
| Lu–Ir | 3.217 | 2 | 0.0019 | 0.0035 | 0.0063 | 0.0093 | 0.0139 | 0.0184 | 14% |
| Lu–Pt | 2.821 | 2 | 0.0015 | 0.0023 | 0.0039 | 0.0057 | 0.0084 | 0.0112 | 56% |
| Lu–Pt | 2.832 | 2 | 0.0015 | 0.0023 | 0.0040 | 0.0058 | 0.0086 | 0.0115 | 52% |
| Lu–Pt | 2.839 | 2 | 0.0014 | 0.0021 | 0.0036 | 0.0052 | 0.0077 | 0.0102 | 46% |
| Lu–Pt | 2.845 | 2 | 0.0015 | 0.0024 | 0.0041 | 0.0060 | 0.0089 | 0.0119 | 52% |
| Lu–Pt | 2.845 | 2 | 0.0015 | 0.0021 | 0.0037 | 0.0053 | 0.0079 | 0.0104 | 46% |
| Lu–Pt | 2.846 | 2 | 0.0015 | 0.0024 | 0.0041 | 0.0060 | 0.0089 | 0.0118 | 53% |
| Lu–Pt | 2.853 | 2 | 0.0015 | 0.0022 | 0.0037 | 0.0054 | 0.0079 | 0.0105 | 45% |
| Lu–Pt | 2.870 | 2 | 0.0016 | 0.0025 | 0.0044 | 0.0064 | 0.0094 | 0.0125 | 49% |
| Lu–Pt | 2.884 | 2 | 0.0017 | 0.0027 | 0.0048 | 0.0070 | 0.0104 | 0.0138 | 50% |
| Lu–Pt | 2.909 | 2 | 0.0017 | 0.0027 | 0.0048 | 0.0071 | 0.0105 | 0.0140 | 45% |
| Lu–Pt | 2.924 | 2 | 0.0018 | 0.0030 | 0.0054 | 0.0080 | 0.0118 | 0.0157 | 45% |
| Lu–Pt | 2.943 | 2 | 0.0017 | 0.0028 | 0.0051 | 0.0074 | 0.0110 | 0.0146 | 42% |
| Lu–Pt | 2.948 | 2 | 0.0018 | 0.0032 | 0.0058 | 0.0086 | 0.0128 | 0.0170 | 41% |
| Lu–Pt | 2.967 | 2 | 0.0018 | 0.0030 | 0.0054 | 0.0079 | 0.0118 | 0.0157 | 39% |
| Lu–Pt | 2.986 | 2 | 0.0019 | 0.0034 | 0.0062 | 0.0092 | 0.0136 | 0.0181 | 38% |
| Lu–Pt | 3.015 | 2 | 0.0019 | 0.0036 | 0.0065 | 0.0096 | 0.0142 | 0.0189 | 36% |
| Lu–Pt | 3.106 | 2 | 0.0021 | 0.0041 | 0.0076 | 0.0112 | 0.0167 | 0.0222 | 25% |
| Lu–Pt | 3.119 | 2 | 0.0022 | 0.0043 | 0.0079 | 0.0117 | 0.0174 | 0.0232 | 23% |
| Ir–Ir | 2.681 | 2 | 0.0011 | 0.0014 | 0.0023 | 0.0033 | 0.0048 | 0.0064 | 64% |
| Ir–Ir | 3.299 | 2 | 0.0020 | 0.0037 | 0.0068 | 0.0100 | 0.0149 | 0.0198 | 14% |
| Ir–Ir | 3.423 | 2 | 0.0021 | 0.0043 | 0.0080 | 0.0118 | 0.0176 | 0.0234 | 5% |
| Ir–Pt | 2.688 | 2 | 0.0011 | 0.0015 | 0.0024 | 0.0035 | 0.0051 | 0.0067 | 65% |
| Ir–Pt | 2.698 | 2 | 0.0011 | 0.0015 | 0.0025 | 0.0035 | 0.0052 | 0.0068 | 63% |
| Ir–Pt | 2.703 | 2 | 0.0012 | 0.0015 | 0.0025 | 0.0036 | 0.0053 | 0.0070 | 62% |
| Ir–Pt | 3.167 | 2 | 0.0019 | 0.0037 | 0.0068 | 0.0100 | 0.0149 | 0.0198 | 20% |
| Ir–Pt | 3.168 | 2 | 0.0021 | 0.0042 | 0.0078 | 0.0115 | 0.0171 | 0.0227 | 18% |
| Ir–Pt | 3.178 | 2 | 0.0019 | 0.0036 | 0.0067 | 0.0098 | 0.0146 | 0.0195 | 18% |
| Ir–Pt | 3.269 | 2 | 0.0020 | 0.0039 | 0.0073 | 0.0107 | 0.0160 | 0.0213 | 10% |
| Ir–Pt | 3.404 | 2 | 0.0023 | 0.0050 | 0.0093 | 0.0138 | 0.0206 | 0.0274 | 0% |
| Pt–Pt | 3.132 | 2 | 0.0021 | 0.0045 | 0.0085 | 0.0125 | 0.0187 | 0.0248 | 13% |
| Pt–Pt | 3.263 | 2 | 0.0024 | 0.0054 | 0.0102 | 0.0151 | 0.0226 | 0.0300 | 3% |
| Pt–Pt | 3.312 | 2 | 0.0025 | 0.0057 | 0.0109 | 0.0161 | 0.0241 | 0.0320 | −1% |
| Pt–Pt | 3.508 | 2 | 0.0024 | 0.0053 | 0.0100 | 0.0149 | 0.0222 | 0.0296 | 2% |
| Pt–Pt | 3.563 | 2 | 0.0025 | 0.0057 | 0.0109 | 0.0161 | 0.0240 | 0.0320 | −3% |

Where a shell is narrow, a measurement sees its thermal σ² and the static variance of its lengths added together. By kind, and split at any gap of over 0.2 Å, these are:

| Pair | Contacts in the primitive cell | Mean length (Å) | Static variance (Å²) | Thermal σ² at 20 K (Å²) | At 300 K | Range of lengths (Å) | Range of σ² at 300 K |
| --- | --- | --- | --- | --- | --- | --- | --- |
| Ti–Ti | 4 | 2.692 | 0.0000 | 0.0025 | 0.0047 | 2.686 to 2.699 | 0.0047 to 0.0047 |
| Ti–Fe | 32 | 2.780 | 0.0052 | 0.0032 | 0.0080 | 2.671 to 2.908 | 0.0072 to 0.0089 |
| Lu–Ti | 24 | 3.198 | 0.0027 | 0.0025 | 0.0068 | 3.139 to 3.300 | 0.0060 to 0.0077 |
| Ti–Ir | 26 | 2.771 | 0.0074 | 0.0025 | 0.0079 | 2.623 to 2.945 | 0.0053 to 0.0129 |
| Ti–Pt | 22 | 2.900 | 0.0178 | 0.0028 | 0.0101 | 2.651 to 3.067 | 0.0054 to 0.0127 |
| Fe–Fe | 8 | 2.362 | 0.0000 | 0.0021 | 0.0039 | 2.357 to 2.367 | 0.0039 to 0.0040 |
| Lu–Fe | 16 | 3.225 | 0.0006 | 0.0027 | 0.0099 | 3.185 to 3.259 | 0.0093 to 0.0107 |
| Fe–Ir | 20 | 2.484 | 0.0024 | 0.0015 | 0.0033 | 2.439 to 2.580 | 0.0028 to 0.0045 |
| Fe–Pt | 12 | 2.613 | 0.0000 | 0.0019 | 0.0047 | 2.609 to 2.618 | 0.0046 to 0.0049 |
| Lu–Lu | 12 | 3.555 | 0.0046 | 0.0018 | 0.0082 | 3.451 to 3.668 | 0.0074 to 0.0094 |
| Lu–Ir | 28 | 3.019 | 0.0142 | 0.0017 | 0.0075 | 2.863 to 3.217 | 0.0052 to 0.0099 |
| Lu–Pt | 36 | 2.920 | 0.0078 | 0.0017 | 0.0074 | 2.821 to 3.119 | 0.0052 to 0.0117 |
| Ir–Ir from 2.68 Å | 2 | 2.681 | 0.0000 | 0.0011 | 0.0033 | 2.681 to 2.681 | 0.0033 to 0.0033 |
| Ir–Ir from 3.30 Å | 4 | 3.361 | 0.0038 | 0.0020 | 0.0109 | 3.299 to 3.423 | 0.0100 to 0.0118 |
| Ir–Pt from 2.69 Å | 6 | 2.696 | 0.0000 | 0.0011 | 0.0035 | 2.688 to 2.703 | 0.0035 to 0.0036 |
| Ir–Pt from 3.17 Å | 10 | 3.237 | 0.0084 | 0.0020 | 0.0112 | 3.167 to 3.404 | 0.0098 to 0.0138 |
| Pt–Pt | 10 | 3.356 | 0.0253 | 0.0024 | 0.0150 | 3.132 to 3.563 | 0.0125 to 0.0161 |

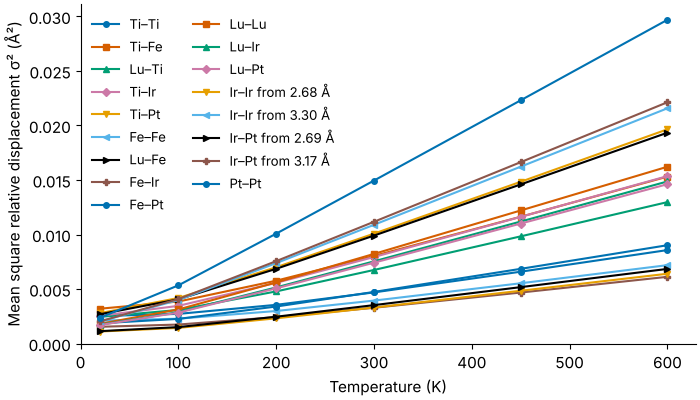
The mean σ² of each kind of near contact in ordering F2-1. A stiff bond has a small value that rises slowly.

#### Pair distribution

Every pair within 13.5 Å adds a Gaussian of variance σ² at its distance. With ρᵢⱼ(r) the pairs of two elements per Å and per atom, each counted from both of its atoms, ρ the atoms per Å³ and w an element's weight, G(r) = Σ wᵢ·wⱼ·ρᵢⱼ(r)/(⟨w⟩²·r) − 4πr·ρ. Here ρ = 1/16.234. For X-rays w is taken as the atomic number, and for neutrons it is the natural element's scattering length in pymatgen's table. That length is negative for Ti, whose pairs with the other elements give negative peaks. At 300 K, in 1/Å²:

| r (Å) | X-rays | neutrons |
| --- | --- | --- |
| 1.20 | −0.93 | −0.93 |
| 1.30 | −1.01 | −1.01 |
| 1.40 | −1.08 | −1.08 |
| 1.50 | −1.16 | −1.16 |
| 1.60 | −1.24 | −1.24 |
| 1.70 | −1.32 | −1.32 |
| 1.80 | −1.39 | −1.39 |
| 1.90 | −1.47 | −1.47 |
| 2.00 | −1.55 | −1.55 |
| 2.10 | −1.63 | −1.63 |
| 2.20 | −1.69 | −1.62 |
| 2.30 | −1.60 | −0.31 |
| 2.40 | −0.73 | 2.98 |
| 2.50 | −0.23 | 3.22 |
| 2.60 | 0.59 | 1.41 |
| 2.70 | 2.45 | −0.46 |
| 2.80 | 3.77 | −1.15 |
| 2.90 | 5.04 | 1.14 |
| 3.00 | 3.29 | 0.98 |
| 3.10 | 2.35 | 0.80 |
| 3.20 | 2.06 | 1.12 |
| 3.30 | 0.50 | 0.40 |
| 3.40 | −0.69 | −0.69 |
| 3.50 | −0.95 | −1.15 |
| 3.60 | −1.50 | −1.73 |
| 3.70 | −2.28 | −2.40 |
| 3.80 | −2.80 | −2.83 |
| 3.90 | −2.99 | −2.96 |
| 4.00 | −2.87 | −2.47 |
| 4.10 | −2.03 | −0.44 |
| 4.20 | −0.88 | 1.42 |
| 4.30 | −0.29 | 0.87 |
| 4.40 | −0.19 | −1.17 |
| 4.50 | 0.04 | −0.87 |
| 4.60 | 1.68 | 2.38 |
| 4.70 | 3.53 | 5.68 |
| 4.80 | 2.95 | 5.65 |
| 4.90 | 1.25 | 3.26 |
| 5.00 | −0.86 | −1.04 |
| 5.10 | −1.35 | −2.84 |
| 5.20 | −1.03 | −2.45 |
| 5.30 | −1.11 | −2.19 |
| 5.40 | −0.31 | −1.21 |
| 5.50 | 1.77 | 0.92 |
| 5.60 | 3.25 | 2.42 |
| 5.70 | 3.41 | 3.47 |
| 5.80 | 2.86 | 4.03 |
| 5.90 | 1.04 | 2.40 |
| 6.00 | −1.43 | −0.63 |
| 6.10 | −3.22 | −2.81 |
| 6.20 | −3.34 | −2.37 |
| 6.30 | −2.26 | 0.08 |
| 6.40 | −1.11 | 0.94 |
| 6.50 | −1.08 | −1.64 |
| 6.60 | −1.14 | −2.79 |
| 6.70 | −0.43 | −1.11 |
| 6.80 | −0.20 | 0.36 |
| 6.90 | −0.75 | −1.15 |
| 7.00 | −0.56 | −3.47 |
| 7.10 | −0.04 | −3.29 |
| 7.20 | −0.21 | −1.94 |
| 7.30 | 0.41 | −0.59 |
| 7.40 | 2.70 | 1.61 |
| 7.50 | 4.47 | 4.06 |
| 7.60 | 3.75 | 3.87 |
| 7.70 | 0.85 | 0.72 |
| 7.80 | −1.05 | −1.58 |
| 7.90 | −1.16 | −1.01 |
| 8.00 | −1.39 | −0.47 |

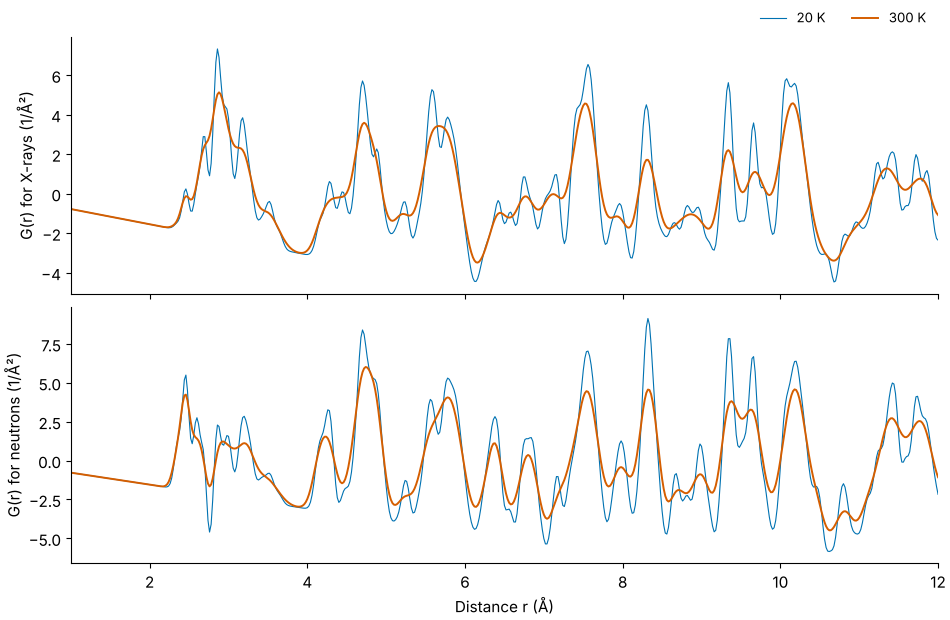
The reduced pair distribution function of ordering F2-1 at 20 and 300 K, weighted for X-rays and for neutrons. The peaks' widths come from harmonic vibration alone, with no instrument's blur.

#### Kinetic energies and isotopes

An atom's kinetic energy K is half of its share of every mode's energy, and its mean force constant is its mass times its mean square angular frequency. K exceeds the classical 3kT/2 by an amount that, when hot, goes as the force constant over the mass, so among one element's sites the stiffest draws the heavy isotopes most. Modes too soft to count elsewhere are given their classical energy here. For a nominal isotope one unit heavier than the element's mean mass m, whether or not it has one, ln β = (K/kT − 3/2)/(m + 1), to first order in the mass. For the first site below at 300 K that is (42.162/25.852 − 1.5)/(47.87 + 1) = 2.68×10⁻³. Between two phases at equilibrium the difference of their 1000 ln β is the vibrational part of the fractionation, per thousand. In the heaviest elements the nucleus's size matters more.

| Element | Atoms | Nearest neighbour (Å) | K at 20 K (meV) | K at 300 K | K at 600 K | Force constant (N/m) | 1000 ln β at 300 K | At 600 K |
| --- | --- | --- | --- | --- | --- | --- | --- | --- |
| Ti | 2 | 2.651 | 19.350 | 42.162 | 79.276 | 131 | 2.68 | 0.68 |
| Ti | 2 | 2.623 | 19.440 | 42.175 | 79.282 | 132 | 2.69 | 0.68 |
| Ti | 2 | 2.660 | 19.363 | 42.160 | 79.275 | 131 | 2.68 | 0.68 |
| Ti | 2 | 2.625 | 19.287 | 42.123 | 79.255 | 130 | 2.65 | 0.67 |
| Fe | 2 | 2.362 | 21.686 | 43.109 | 79.770 | 198 | 2.95 | 0.75 |
| Fe | 1 | 2.362 | 22.426 | 43.414 | 79.930 | 212 | 3.15 | 0.81 |
| Fe | 1 | 2.360 | 21.942 | 43.288 | 79.866 | 206 | 3.07 | 0.79 |
| Fe | 2 | 2.357 | 21.297 | 42.994 | 79.711 | 192 | 2.87 | 0.73 |
| Fe | 2 | 2.357 | 21.848 | 43.232 | 79.836 | 204 | 3.03 | 0.78 |
| Lu | 2 | 2.845 | 10.624 | 39.833 | 78.086 | 147 | 0.23 | 0.06 |
| Lu | 2 | 2.839 | 10.222 | 39.752 | 78.046 | 136 | 0.21 | 0.05 |
| Lu | 2 | 2.821 | 10.333 | 39.773 | 78.056 | 139 | 0.22 | 0.05 |
| Lu | 2 | 2.853 | 10.352 | 39.776 | 78.058 | 139 | 0.22 | 0.06 |
| Ir | 2 | 2.577 | 10.142 | 39.792 | 78.066 | 156 | 0.20 | 0.05 |
| Ir | 2 | 2.439 | 12.673 | 40.444 | 78.400 | 258 | 0.33 | 0.08 |
| Ir | 2 | 2.623 | 8.889 | 39.498 | 77.917 | 110 | 0.14 | 0.04 |
| Ir | 1 | 2.444 | 12.381 | 40.387 | 78.371 | 250 | 0.32 | 0.08 |
| Ir | 1 | 2.450 | 12.594 | 40.426 | 78.391 | 256 | 0.33 | 0.08 |
| Pt | 2 | 2.609 | 9.629 | 39.695 | 78.017 | 143 | 0.18 | 0.05 |
| Pt | 2 | 2.651 | 7.598 | 39.323 | 77.830 | 85 | 0.11 | 0.03 |
| Pt | 2 | 2.614 | 9.664 | 39.697 | 78.018 | 143 | 0.18 | 0.05 |
| Pt | 2 | 2.609 | 9.491 | 39.673 | 78.006 | 140 | 0.18 | 0.04 |

### Ordering F2-87

The phonons are the learned potential's, from a supercell of 2680 atoms and a mesh of 8×8×6 wave vectors. Distances are those of its static structure, with no thermal expansion.

#### Near contacts

Each row is a set of contacts that symmetry makes equal, in the first shell of its two elements. Two elements are listed if their shortest distance is within 1.25 times the larger of their nearest-neighbour distances. A shell ends at the widest gap in their distances that begins within 1.35 times the shortest. σ² is in Å². The last column is the share of the two atoms' separate motion at 300 K that their moving together removes.

| Pair | Length (Å) | In the primitive cell | σ² at 20 K | σ² at 100 K | σ² at 200 K | σ² at 300 K | σ² at 450 K | σ² at 600 K | Correlation |
| --- | --- | --- | --- | --- | --- | --- | --- | --- | --- |
| Ti–Ti | 2.669 | 2 | 0.0025 | 0.0027 | 0.0035 | 0.0047 | 0.0065 | 0.0085 | 49% |
| Ti–Ti | 2.706 | 1 | 0.0026 | 0.0027 | 0.0036 | 0.0047 | 0.0066 | 0.0086 | 49% |
| Ti–Ti | 2.721 | 1 | 0.0026 | 0.0028 | 0.0036 | 0.0048 | 0.0067 | 0.0088 | 48% |
| Ti–Fe | 2.679 | 2 | 0.0032 | 0.0037 | 0.0056 | 0.0077 | 0.0111 | 0.0147 | 36% |
| Ti–Fe | 2.702 | 2 | 0.0032 | 0.0039 | 0.0058 | 0.0081 | 0.0117 | 0.0155 | 33% |
| Ti–Fe | 2.703 | 2 | 0.0032 | 0.0039 | 0.0058 | 0.0081 | 0.0118 | 0.0155 | 32% |
| Ti–Fe | 2.711 | 2 | 0.0033 | 0.0040 | 0.0061 | 0.0085 | 0.0124 | 0.0163 | 32% |
| Ti–Fe | 2.743 | 2 | 0.0031 | 0.0037 | 0.0056 | 0.0077 | 0.0112 | 0.0147 | 33% |
| Ti–Fe | 2.746 | 2 | 0.0031 | 0.0036 | 0.0053 | 0.0074 | 0.0107 | 0.0140 | 35% |
| Ti–Fe | 2.760 | 2 | 0.0031 | 0.0036 | 0.0054 | 0.0075 | 0.0108 | 0.0141 | 35% |
| Ti–Fe | 2.762 | 2 | 0.0032 | 0.0039 | 0.0058 | 0.0081 | 0.0118 | 0.0155 | 31% |
| Ti–Fe | 2.763 | 2 | 0.0031 | 0.0038 | 0.0056 | 0.0078 | 0.0113 | 0.0149 | 31% |
| Ti–Fe | 2.774 | 2 | 0.0031 | 0.0038 | 0.0057 | 0.0079 | 0.0114 | 0.0150 | 31% |
| Ti–Fe | 2.781 | 2 | 0.0032 | 0.0039 | 0.0058 | 0.0081 | 0.0117 | 0.0155 | 31% |
| Ti–Fe | 2.807 | 2 | 0.0032 | 0.0038 | 0.0057 | 0.0080 | 0.0116 | 0.0152 | 31% |
| Ti–Fe | 2.850 | 2 | 0.0032 | 0.0039 | 0.0059 | 0.0082 | 0.0119 | 0.0156 | 33% |
| Ti–Fe | 2.888 | 2 | 0.0033 | 0.0040 | 0.0061 | 0.0085 | 0.0123 | 0.0163 | 29% |
| Ti–Fe | 2.895 | 2 | 0.0033 | 0.0040 | 0.0061 | 0.0086 | 0.0124 | 0.0164 | 29% |
| Ti–Fe | 2.905 | 2 | 0.0034 | 0.0042 | 0.0063 | 0.0089 | 0.0129 | 0.0170 | 28% |
| Lu–Ti | 3.143 | 2 | 0.0024 | 0.0029 | 0.0045 | 0.0063 | 0.0092 | 0.0122 | 46% |
| Lu–Ti | 3.150 | 2 | 0.0023 | 0.0029 | 0.0045 | 0.0063 | 0.0091 | 0.0120 | 44% |
| Lu–Ti | 3.164 | 2 | 0.0024 | 0.0030 | 0.0045 | 0.0064 | 0.0093 | 0.0123 | 43% |
| Lu–Ti | 3.164 | 2 | 0.0025 | 0.0031 | 0.0048 | 0.0067 | 0.0098 | 0.0129 | 45% |
| Lu–Ti | 3.171 | 2 | 0.0024 | 0.0029 | 0.0045 | 0.0063 | 0.0092 | 0.0121 | 42% |
| Lu–Ti | 3.172 | 2 | 0.0024 | 0.0030 | 0.0047 | 0.0066 | 0.0096 | 0.0126 | 44% |
| Lu–Ti | 3.183 | 2 | 0.0024 | 0.0030 | 0.0046 | 0.0064 | 0.0094 | 0.0123 | 41% |
| Lu–Ti | 3.197 | 2 | 0.0025 | 0.0031 | 0.0049 | 0.0069 | 0.0100 | 0.0132 | 42% |
| Lu–Ti | 3.226 | 2 | 0.0025 | 0.0032 | 0.0050 | 0.0071 | 0.0103 | 0.0136 | 42% |
| Lu–Ti | 3.246 | 2 | 0.0026 | 0.0033 | 0.0052 | 0.0074 | 0.0108 | 0.0143 | 40% |
| Lu–Ti | 3.256 | 2 | 0.0026 | 0.0033 | 0.0052 | 0.0073 | 0.0107 | 0.0141 | 39% |
| Lu–Ti | 3.298 | 2 | 0.0026 | 0.0035 | 0.0056 | 0.0079 | 0.0116 | 0.0153 | 37% |
| Ti–Ir | 2.627 | 2 | 0.0021 | 0.0026 | 0.0039 | 0.0054 | 0.0079 | 0.0103 | 41% |
| Ti–Ir | 2.628 | 2 | 0.0021 | 0.0026 | 0.0039 | 0.0055 | 0.0079 | 0.0104 | 41% |
| Ti–Ir | 2.741 | 2 | 0.0024 | 0.0030 | 0.0046 | 0.0066 | 0.0095 | 0.0126 | 38% |
| Ti–Ir | 2.745 | 2 | 0.0024 | 0.0031 | 0.0049 | 0.0070 | 0.0102 | 0.0134 | 35% |
| Ti–Ir | 2.746 | 2 | 0.0024 | 0.0031 | 0.0049 | 0.0070 | 0.0102 | 0.0135 | 34% |
| Ti–Ir | 2.753 | 2 | 0.0025 | 0.0031 | 0.0049 | 0.0070 | 0.0101 | 0.0134 | 38% |
| Ti–Ir | 2.766 | 2 | 0.0025 | 0.0032 | 0.0051 | 0.0072 | 0.0106 | 0.0140 | 33% |
| Ti–Ir | 2.778 | 2 | 0.0025 | 0.0033 | 0.0052 | 0.0074 | 0.0108 | 0.0142 | 34% |
| Ti–Ir | 2.783 | 2 | 0.0025 | 0.0033 | 0.0052 | 0.0074 | 0.0109 | 0.0143 | 35% |
| Ti–Ir | 2.793 | 2 | 0.0026 | 0.0034 | 0.0054 | 0.0077 | 0.0113 | 0.0149 | 32% |
| Ti–Ir | 2.819 | 2 | 0.0030 | 0.0047 | 0.0079 | 0.0115 | 0.0169 | 0.0224 | 17% |
| Ti–Ir | 2.870 | 2 | 0.0030 | 0.0045 | 0.0076 | 0.0110 | 0.0163 | 0.0216 | 14% |
| Ti–Ir | 2.980 | 2 | 0.0033 | 0.0054 | 0.0094 | 0.0136 | 0.0202 | 0.0267 | 7% |
| Ti–Pt | 2.641 | 2 | 0.0021 | 0.0025 | 0.0037 | 0.0052 | 0.0075 | 0.0099 | 46% |
| Ti–Pt | 2.663 | 2 | 0.0021 | 0.0026 | 0.0040 | 0.0055 | 0.0080 | 0.0106 | 44% |
| Ti–Pt | 2.860 | 2 | 0.0028 | 0.0042 | 0.0071 | 0.0102 | 0.0151 | 0.0200 | 25% |
| Ti–Pt | 2.879 | 2 | 0.0029 | 0.0044 | 0.0074 | 0.0107 | 0.0157 | 0.0208 | 23% |
| Ti–Pt | 2.895 | 2 | 0.0030 | 0.0046 | 0.0078 | 0.0113 | 0.0166 | 0.0220 | 21% |
| Ti–Pt | 2.907 | 2 | 0.0028 | 0.0042 | 0.0069 | 0.0100 | 0.0147 | 0.0195 | 21% |
| Ti–Pt | 2.979 | 2 | 0.0029 | 0.0045 | 0.0077 | 0.0111 | 0.0164 | 0.0217 | 16% |
| Ti–Pt | 2.980 | 2 | 0.0029 | 0.0045 | 0.0077 | 0.0111 | 0.0164 | 0.0217 | 16% |
| Ti–Pt | 3.007 | 2 | 0.0031 | 0.0050 | 0.0086 | 0.0124 | 0.0184 | 0.0244 | 15% |
| Ti–Pt | 3.023 | 2 | 0.0032 | 0.0052 | 0.0089 | 0.0130 | 0.0192 | 0.0254 | 13% |
| Ti–Pt | 3.057 | 2 | 0.0032 | 0.0051 | 0.0088 | 0.0127 | 0.0188 | 0.0250 | 12% |
| Fe–Fe | 2.361 | 2 | 0.0021 | 0.0023 | 0.0030 | 0.0039 | 0.0055 | 0.0071 | 51% |
| Fe–Fe | 2.362 | 2 | 0.0021 | 0.0023 | 0.0030 | 0.0039 | 0.0055 | 0.0072 | 51% |
| Fe–Fe | 2.362 | 2 | 0.0021 | 0.0023 | 0.0030 | 0.0040 | 0.0056 | 0.0073 | 50% |
| Fe–Fe | 2.363 | 2 | 0.0021 | 0.0023 | 0.0030 | 0.0040 | 0.0056 | 0.0073 | 50% |
| Lu–Fe | 3.197 | 2 | 0.0027 | 0.0040 | 0.0068 | 0.0099 | 0.0146 | 0.0193 | 17% |
| Lu–Fe | 3.202 | 2 | 0.0026 | 0.0039 | 0.0065 | 0.0093 | 0.0137 | 0.0182 | 20% |
| Lu–Fe | 3.215 | 2 | 0.0027 | 0.0042 | 0.0072 | 0.0105 | 0.0154 | 0.0205 | 15% |
| Lu–Fe | 3.218 | 2 | 0.0027 | 0.0041 | 0.0070 | 0.0101 | 0.0148 | 0.0196 | 16% |
| Lu–Fe | 3.226 | 2 | 0.0027 | 0.0042 | 0.0071 | 0.0103 | 0.0152 | 0.0201 | 15% |
| Lu–Fe | 3.237 | 2 | 0.0027 | 0.0041 | 0.0069 | 0.0100 | 0.0147 | 0.0195 | 15% |
| Lu–Fe | 3.238 | 2 | 0.0027 | 0.0040 | 0.0067 | 0.0097 | 0.0143 | 0.0189 | 17% |
| Lu–Fe | 3.254 | 2 | 0.0028 | 0.0043 | 0.0073 | 0.0106 | 0.0156 | 0.0207 | 13% |
| Fe–Ir | 2.443 | 2 | 0.0014 | 0.0016 | 0.0021 | 0.0028 | 0.0040 | 0.0052 | 60% |
| Fe–Ir | 2.444 | 2 | 0.0014 | 0.0016 | 0.0021 | 0.0028 | 0.0040 | 0.0052 | 60% |
| Fe–Ir | 2.447 | 2 | 0.0014 | 0.0016 | 0.0021 | 0.0028 | 0.0040 | 0.0052 | 59% |
| Fe–Ir | 2.449 | 2 | 0.0014 | 0.0016 | 0.0021 | 0.0028 | 0.0040 | 0.0052 | 60% |
| Fe–Ir | 2.467 | 2 | 0.0015 | 0.0017 | 0.0023 | 0.0031 | 0.0045 | 0.0058 | 57% |
| Fe–Ir | 2.473 | 2 | 0.0015 | 0.0017 | 0.0023 | 0.0032 | 0.0045 | 0.0059 | 57% |
| Fe–Ir | 2.473 | 2 | 0.0015 | 0.0017 | 0.0023 | 0.0032 | 0.0045 | 0.0059 | 57% |
| Fe–Ir | 2.480 | 2 | 0.0015 | 0.0017 | 0.0024 | 0.0032 | 0.0046 | 0.0060 | 56% |
| Fe–Ir | 2.575 | 2 | 0.0018 | 0.0022 | 0.0033 | 0.0045 | 0.0065 | 0.0086 | 59% |
| Fe–Ir | 2.589 | 2 | 0.0019 | 0.0023 | 0.0034 | 0.0047 | 0.0068 | 0.0090 | 53% |
| Fe–Pt | 2.601 | 2 | 0.0018 | 0.0022 | 0.0033 | 0.0045 | 0.0066 | 0.0086 | 60% |
| Fe–Pt | 2.607 | 2 | 0.0018 | 0.0022 | 0.0033 | 0.0046 | 0.0067 | 0.0088 | 57% |
| Fe–Pt | 2.611 | 2 | 0.0018 | 0.0023 | 0.0034 | 0.0047 | 0.0068 | 0.0090 | 59% |
| Fe–Pt | 2.616 | 2 | 0.0019 | 0.0023 | 0.0034 | 0.0048 | 0.0070 | 0.0092 | 54% |
| Fe–Pt | 2.618 | 2 | 0.0019 | 0.0023 | 0.0034 | 0.0048 | 0.0069 | 0.0091 | 57% |
| Fe–Pt | 2.620 | 2 | 0.0019 | 0.0023 | 0.0034 | 0.0048 | 0.0069 | 0.0091 | 59% |
| Lu–Lu | 3.480 | 2 | 0.0018 | 0.0031 | 0.0055 | 0.0081 | 0.0120 | 0.0160 | 29% |
| Lu–Lu | 3.508 | 2 | 0.0018 | 0.0031 | 0.0056 | 0.0082 | 0.0122 | 0.0162 | 28% |
| Lu–Lu | 3.523 | 1 | 0.0018 | 0.0032 | 0.0057 | 0.0083 | 0.0123 | 0.0164 | 23% |
| Lu–Lu | 3.530 | 2 | 0.0018 | 0.0031 | 0.0055 | 0.0081 | 0.0120 | 0.0159 | 25% |
| Lu–Lu | 3.552 | 1 | 0.0018 | 0.0031 | 0.0055 | 0.0081 | 0.0120 | 0.0160 | 24% |
| Lu–Lu | 3.634 | 2 | 0.0019 | 0.0034 | 0.0062 | 0.0091 | 0.0135 | 0.0180 | 20% |
| Lu–Lu | 3.648 | 2 | 0.0019 | 0.0034 | 0.0062 | 0.0091 | 0.0135 | 0.0179 | 20% |
| Lu–Ir | 2.848 | 2 | 0.0015 | 0.0023 | 0.0041 | 0.0059 | 0.0088 | 0.0117 | 55% |
| Lu–Ir | 2.877 | 2 | 0.0016 | 0.0024 | 0.0042 | 0.0061 | 0.0091 | 0.0121 | 50% |
| Lu–Ir | 2.891 | 2 | 0.0015 | 0.0022 | 0.0038 | 0.0056 | 0.0082 | 0.0109 | 43% |
| Lu–Ir | 2.931 | 2 | 0.0017 | 0.0027 | 0.0048 | 0.0071 | 0.0105 | 0.0140 | 45% |
| Lu–Ir | 2.982 | 2 | 0.0017 | 0.0028 | 0.0050 | 0.0073 | 0.0108 | 0.0143 | 38% |
| Lu–Ir | 2.987 | 2 | 0.0018 | 0.0029 | 0.0052 | 0.0076 | 0.0113 | 0.0149 | 38% |
| Lu–Ir | 2.999 | 2 | 0.0017 | 0.0029 | 0.0051 | 0.0075 | 0.0111 | 0.0147 | 36% |
| Lu–Ir | 3.001 | 2 | 0.0018 | 0.0030 | 0.0053 | 0.0078 | 0.0116 | 0.0154 | 37% |
| Lu–Ir | 3.027 | 2 | 0.0018 | 0.0031 | 0.0056 | 0.0082 | 0.0121 | 0.0161 | 35% |
| Lu–Ir | 3.050 | 2 | 0.0018 | 0.0032 | 0.0057 | 0.0084 | 0.0125 | 0.0166 | 33% |
| Lu–Ir | 3.149 | 2 | 0.0018 | 0.0033 | 0.0060 | 0.0088 | 0.0131 | 0.0174 | 19% |
| Lu–Ir | 3.187 | 2 | 0.0019 | 0.0035 | 0.0064 | 0.0095 | 0.0141 | 0.0187 | 15% |
| Lu–Ir | 3.189 | 2 | 0.0019 | 0.0036 | 0.0065 | 0.0096 | 0.0143 | 0.0190 | 15% |
| Lu–Ir | 3.214 | 2 | 0.0019 | 0.0035 | 0.0064 | 0.0094 | 0.0139 | 0.0185 | 15% |
| Lu–Pt | 2.824 | 2 | 0.0015 | 0.0023 | 0.0040 | 0.0058 | 0.0086 | 0.0114 | 56% |
| Lu–Pt | 2.829 | 2 | 0.0014 | 0.0021 | 0.0035 | 0.0051 | 0.0075 | 0.0099 | 48% |
| Lu–Pt | 2.834 | 2 | 0.0015 | 0.0023 | 0.0040 | 0.0059 | 0.0087 | 0.0116 | 54% |
| Lu–Pt | 2.837 | 2 | 0.0014 | 0.0021 | 0.0036 | 0.0052 | 0.0077 | 0.0102 | 48% |
| Lu–Pt | 2.841 | 2 | 0.0015 | 0.0024 | 0.0041 | 0.0060 | 0.0089 | 0.0119 | 55% |
| Lu–Pt | 2.854 | 2 | 0.0015 | 0.0022 | 0.0037 | 0.0054 | 0.0080 | 0.0106 | 45% |
| Lu–Pt | 2.864 | 2 | 0.0016 | 0.0026 | 0.0046 | 0.0067 | 0.0100 | 0.0132 | 52% |
| Lu–Pt | 2.868 | 2 | 0.0016 | 0.0026 | 0.0046 | 0.0068 | 0.0100 | 0.0133 | 53% |
| Lu–Pt | 2.876 | 2 | 0.0016 | 0.0025 | 0.0045 | 0.0065 | 0.0096 | 0.0128 | 48% |
| Lu–Pt | 2.925 | 2 | 0.0017 | 0.0028 | 0.0049 | 0.0072 | 0.0107 | 0.0142 | 46% |
| Lu–Pt | 2.926 | 2 | 0.0018 | 0.0031 | 0.0056 | 0.0083 | 0.0123 | 0.0163 | 44% |
| Lu–Pt | 2.927 | 2 | 0.0017 | 0.0028 | 0.0050 | 0.0073 | 0.0109 | 0.0145 | 45% |
| Lu–Pt | 2.930 | 2 | 0.0017 | 0.0029 | 0.0051 | 0.0075 | 0.0111 | 0.0147 | 45% |
| Lu–Pt | 2.979 | 2 | 0.0020 | 0.0037 | 0.0067 | 0.0099 | 0.0148 | 0.0197 | 39% |
| Lu–Pt | 2.992 | 2 | 0.0019 | 0.0035 | 0.0063 | 0.0093 | 0.0138 | 0.0183 | 39% |
| Lu–Pt | 2.996 | 2 | 0.0019 | 0.0034 | 0.0063 | 0.0092 | 0.0137 | 0.0182 | 38% |
| Lu–Pt | 3.055 | 2 | 0.0021 | 0.0042 | 0.0078 | 0.0115 | 0.0171 | 0.0228 | 32% |
| Lu–Pt | 3.115 | 2 | 0.0021 | 0.0042 | 0.0079 | 0.0116 | 0.0173 | 0.0230 | 25% |
| Ir–Ir | 2.678 | 2 | 0.0011 | 0.0014 | 0.0023 | 0.0033 | 0.0048 | 0.0064 | 64% |
| Ir–Ir | 3.297 | 2 | 0.0020 | 0.0038 | 0.0069 | 0.0102 | 0.0152 | 0.0202 | 14% |
| Ir–Pt | 2.692 | 2 | 0.0011 | 0.0015 | 0.0024 | 0.0034 | 0.0051 | 0.0067 | 64% |
| Ir–Pt | 2.697 | 2 | 0.0011 | 0.0015 | 0.0025 | 0.0036 | 0.0052 | 0.0069 | 65% |
| Ir–Pt | 2.698 | 2 | 0.0011 | 0.0015 | 0.0025 | 0.0036 | 0.0052 | 0.0069 | 65% |
| Ir–Pt | 3.152 | 2 | 0.0020 | 0.0042 | 0.0077 | 0.0114 | 0.0170 | 0.0226 | 20% |
| Ir–Pt | 3.158 | 2 | 0.0019 | 0.0037 | 0.0068 | 0.0100 | 0.0149 | 0.0198 | 20% |
| Ir–Pt | 3.184 | 2 | 0.0020 | 0.0039 | 0.0072 | 0.0107 | 0.0159 | 0.0211 | 18% |
| Ir–Pt | 3.266 | 2 | 0.0021 | 0.0041 | 0.0075 | 0.0111 | 0.0165 | 0.0220 | 10% |
| Ir–Pt | 3.423 | 2 | 0.0023 | 0.0050 | 0.0094 | 0.0140 | 0.0208 | 0.0277 | 1% |
| Ir–Pt | 3.424 | 2 | 0.0023 | 0.0051 | 0.0096 | 0.0142 | 0.0212 | 0.0283 | 0% |
| Ir–Pt | 3.496 | 2 | 0.0027 | 0.0065 | 0.0124 | 0.0184 | 0.0275 | 0.0366 | −7% |
| Pt–Pt | 3.164 | 2 | 0.0023 | 0.0052 | 0.0097 | 0.0144 | 0.0215 | 0.0286 | 11% |
| Pt–Pt | 3.294 | 2 | 0.0025 | 0.0057 | 0.0108 | 0.0160 | 0.0239 | 0.0319 | 0% |
| Pt–Pt | 3.296 | 2 | 0.0024 | 0.0056 | 0.0106 | 0.0157 | 0.0235 | 0.0312 | 0% |
| Pt–Pt | 3.524 | 2 | 0.0026 | 0.0060 | 0.0114 | 0.0170 | 0.0253 | 0.0337 | −5% |

Where a shell is narrow, a measurement sees its thermal σ² and the static variance of its lengths added together. By kind, and split at any gap of over 0.2 Å, these are:

| Pair | Contacts in the primitive cell | Mean length (Å) | Static variance (Å²) | Thermal σ² at 20 K (Å²) | At 300 K | Range of lengths (Å) | Range of σ² at 300 K |
| --- | --- | --- | --- | --- | --- | --- | --- |
| Ti–Ti | 4 | 2.691 | 0.0005 | 0.0025 | 0.0047 | 2.669 to 2.721 | 0.0047 to 0.0048 |
| Ti–Fe | 32 | 2.779 | 0.0048 | 0.0032 | 0.0081 | 2.679 to 2.905 | 0.0074 to 0.0089 |
| Lu–Ti | 24 | 3.197 | 0.0021 | 0.0025 | 0.0068 | 3.143 to 3.298 | 0.0063 to 0.0079 |
| Ti–Ir | 26 | 2.771 | 0.0077 | 0.0026 | 0.0080 | 2.627 to 2.980 | 0.0054 to 0.0136 |
| Ti–Pt | 22 | 2.899 | 0.0172 | 0.0028 | 0.0103 | 2.641 to 3.057 | 0.0052 to 0.0130 |
| Fe–Fe | 8 | 2.362 | 0.0000 | 0.0021 | 0.0040 | 2.361 to 2.363 | 0.0039 to 0.0040 |
| Lu–Fe | 16 | 3.223 | 0.0003 | 0.0027 | 0.0100 | 3.197 to 3.254 | 0.0093 to 0.0106 |
| Fe–Ir | 20 | 2.484 | 0.0026 | 0.0015 | 0.0033 | 2.443 to 2.589 | 0.0028 to 0.0047 |
| Fe–Pt | 12 | 2.612 | 0.0000 | 0.0019 | 0.0047 | 2.601 to 2.620 | 0.0045 to 0.0048 |
| Lu–Lu | 12 | 3.556 | 0.0040 | 0.0018 | 0.0085 | 3.480 to 3.648 | 0.0081 to 0.0091 |
| Lu–Ir | 28 | 3.024 | 0.0135 | 0.0018 | 0.0078 | 2.848 to 3.214 | 0.0056 to 0.0096 |
| Lu–Pt | 36 | 2.915 | 0.0067 | 0.0017 | 0.0075 | 2.824 to 3.115 | 0.0051 to 0.0116 |
| Ir–Ir from 2.68 Å | 2 | 2.678 | 0.0000 | 0.0011 | 0.0033 | 2.678 to 2.678 | 0.0033 to 0.0033 |
| Ir–Ir from 3.30 Å | 2 | 3.297 | 0.0000 | 0.0020 | 0.0102 | 3.297 to 3.297 | 0.0102 to 0.0102 |
| Ir–Pt from 2.69 Å | 6 | 2.696 | 0.0000 | 0.0011 | 0.0035 | 2.692 to 2.698 | 0.0034 to 0.0036 |
| Ir–Pt from 3.15 Å | 14 | 3.300 | 0.0179 | 0.0022 | 0.0128 | 3.152 to 3.496 | 0.0100 to 0.0184 |
| Pt–Pt from 3.16 Å | 6 | 3.251 | 0.0038 | 0.0024 | 0.0154 | 3.164 to 3.296 | 0.0144 to 0.0160 |
| Pt–Pt from 3.52 Å | 2 | 3.524 | 0.0000 | 0.0026 | 0.0170 | 3.524 to 3.524 | 0.0170 to 0.0170 |

#### Pair distribution

Every pair within 13.5 Å adds a Gaussian of variance σ² at its distance. With ρᵢⱼ(r) the pairs of two elements per Å and per atom, each counted from both of its atoms, ρ the atoms per Å³ and w an element's weight, G(r) = Σ wᵢ·wⱼ·ρᵢⱼ(r)/(⟨w⟩²·r) − 4πr·ρ. Here ρ = 1/16.231. For X-rays w is taken as the atomic number, and for neutrons it is the natural element's scattering length in pymatgen's table. That length is negative for Ti, whose pairs with the other elements give negative peaks. At 300 K, in 1/Å²:

| r (Å) | X-rays | neutrons |
| --- | --- | --- |
| 1.20 | −0.93 | −0.93 |
| 1.30 | −1.01 | −1.01 |
| 1.40 | −1.08 | −1.08 |
| 1.50 | −1.16 | −1.16 |
| 1.60 | −1.24 | −1.24 |
| 1.70 | −1.32 | −1.32 |
| 1.80 | −1.39 | −1.39 |
| 1.90 | −1.47 | −1.47 |
| 2.00 | −1.55 | −1.55 |
| 2.10 | −1.63 | −1.63 |
| 2.20 | −1.69 | −1.62 |
| 2.30 | −1.60 | −0.33 |
| 2.40 | −0.72 | 3.03 |
| 2.50 | −0.24 | 3.19 |
| 2.60 | 0.61 | 1.45 |
| 2.70 | 2.48 | −0.48 |
| 2.80 | 3.73 | −1.26 |
| 2.90 | 4.97 | 1.13 |
| 3.00 | 3.37 | 1.07 |
| 3.10 | 2.38 | 0.83 |
| 3.20 | 2.04 | 1.07 |
| 3.30 | 0.50 | 0.39 |
| 3.40 | −0.69 | −0.68 |
| 3.50 | −0.93 | −1.13 |
| 3.60 | −1.50 | −1.73 |
| 3.70 | −2.30 | −2.42 |
| 3.80 | −2.81 | −2.84 |
| 3.90 | −2.99 | −2.96 |
| 4.00 | −2.87 | −2.46 |
| 4.10 | −2.05 | −0.46 |
| 4.20 | −0.90 | 1.39 |
| 4.30 | −0.24 | 0.95 |
| 4.40 | −0.18 | −1.11 |
| 4.50 | −0.01 | −0.96 |
| 4.60 | 1.70 | 2.36 |
| 4.70 | 3.46 | 5.63 |
| 4.80 | 2.97 | 5.68 |
| 4.90 | 1.42 | 3.42 |
| 5.00 | −0.85 | −1.03 |
| 5.10 | −1.42 | −2.92 |
| 5.20 | −1.07 | −2.49 |
| 5.30 | −1.15 | −2.18 |
| 5.40 | −0.36 | −1.26 |
| 5.50 | 1.78 | 0.89 |
| 5.60 | 3.29 | 2.43 |
| 5.70 | 3.41 | 3.45 |
| 5.80 | 2.92 | 4.12 |
| 5.90 | 1.11 | 2.55 |
| 6.00 | −1.49 | −0.69 |
| 6.10 | −3.28 | −2.91 |
| 6.20 | −3.35 | −2.39 |
| 6.30 | −2.25 | 0.08 |
| 6.40 | −1.11 | 0.94 |
| 6.50 | −1.09 | −1.60 |
| 6.60 | −1.09 | −2.73 |
| 6.70 | −0.36 | −1.01 |
| 6.80 | −0.24 | 0.31 |
| 6.90 | −0.85 | −1.29 |
| 7.00 | −0.51 | −3.43 |
| 7.10 | −0.04 | −3.31 |
| 7.20 | −0.30 | −2.04 |
| 7.30 | 0.34 | −0.63 |
| 7.40 | 2.76 | 1.65 |
| 7.50 | 4.61 | 4.18 |
| 7.60 | 3.84 | 3.98 |
| 7.70 | 0.85 | 0.75 |
| 7.80 | −1.14 | −1.70 |
| 7.90 | −1.22 | −1.09 |
| 8.00 | −1.40 | −0.47 |

#### Kinetic energies and isotopes

An atom's kinetic energy K is half of its share of every mode's energy, and its mean force constant is its mass times its mean square angular frequency. K exceeds the classical 3kT/2 by an amount that, when hot, goes as the force constant over the mass, so among one element's sites the stiffest draws the heavy isotopes most. Modes too soft to count elsewhere are given their classical energy here. For a nominal isotope one unit heavier than the element's mean mass m, whether or not it has one, ln β = (K/kT − 3/2)/(m + 1), to first order in the mass. For the first site below at 300 K that is (42.172/25.852 − 1.5)/(47.87 + 1) = 2.69×10⁻³. Between two phases at equilibrium the difference of their 1000 ln β is the vibrational part of the fractionation, per thousand. In the heaviest elements the nucleus's size matters more.

| Element | Atoms | Nearest neighbour (Å) | K at 20 K (meV) | K at 300 K | K at 600 K | Force constant (N/m) | 1000 ln β at 300 K | At 600 K |
| --- | --- | --- | --- | --- | --- | --- | --- | --- |
| Ti | 2 | 2.641 | 19.363 | 42.172 | 79.281 | 132 | 2.69 | 0.68 |
| Ti | 2 | 2.627 | 19.332 | 42.134 | 79.261 | 130 | 2.66 | 0.67 |
| Ti | 2 | 2.663 | 19.225 | 42.127 | 79.258 | 130 | 2.65 | 0.67 |
| Ti | 2 | 2.628 | 19.400 | 42.148 | 79.268 | 131 | 2.67 | 0.68 |
| Fe | 1 | 2.362 | 21.482 | 43.053 | 79.741 | 195 | 2.91 | 0.74 |
| Fe | 2 | 2.362 | 22.115 | 43.321 | 79.882 | 208 | 3.09 | 0.79 |
| Fe | 2 | 2.361 | 21.922 | 43.271 | 79.857 | 205 | 3.06 | 0.78 |
| Fe | 1 | 2.361 | 21.440 | 43.043 | 79.737 | 195 | 2.90 | 0.74 |
| Fe | 2 | 2.362 | 21.476 | 43.038 | 79.733 | 194 | 2.90 | 0.74 |
| Lu | 2 | 2.854 | 10.201 | 39.743 | 78.041 | 135 | 0.21 | 0.05 |
| Lu | 2 | 2.829 | 10.477 | 39.805 | 78.072 | 143 | 0.23 | 0.06 |
| Lu | 2 | 2.824 | 10.452 | 39.801 | 78.070 | 143 | 0.22 | 0.06 |
| Lu | 2 | 2.868 | 10.332 | 39.773 | 78.056 | 139 | 0.22 | 0.05 |
| Ir | 2 | 2.444 | 12.506 | 40.411 | 78.383 | 253 | 0.33 | 0.08 |
| Ir | 2 | 2.443 | 12.645 | 40.441 | 78.398 | 258 | 0.33 | 0.08 |
| Ir | 2 | 2.627 | 8.726 | 39.471 | 77.904 | 106 | 0.14 | 0.03 |
| Ir | 2 | 2.575 | 9.966 | 39.757 | 78.049 | 151 | 0.20 | 0.05 |
| Pt | 2 | 2.611 | 9.622 | 39.699 | 78.019 | 144 | 0.18 | 0.05 |
| Pt | 2 | 2.616 | 9.523 | 39.673 | 78.006 | 140 | 0.18 | 0.04 |
| Pt | 2 | 2.601 | 9.627 | 39.699 | 78.019 | 144 | 0.18 | 0.05 |
| Pt | 1 | 2.641 | 7.683 | 39.342 | 77.839 | 88 | 0.11 | 0.03 |
| Pt | 1 | 2.663 | 7.353 | 39.291 | 77.814 | 80 | 0.10 | 0.03 |

### Limits

The motion is harmonic, so the peaks are symmetric. These values have no error bar of their own. The potential has no spins, so magnetic order, its heat capacity and its coupling to the lattice are left out. Neutrons are strongly absorbed by natural Ir, and that absorption is left out.

## Optical properties of LuTiFeIrPt in polymorph F2

Values are weighted means over 3 orderings of this polymorph, ordering F2-1 (P-1) (67%), ordering F2-87 (C2) (32%) and ordering F2-362 (P1) (1%), which together stand for 100% of its weight at 300 K. Each one's share includes the orderings that it stands for, which have no DFT of their own. Their spin orders differ, so the means and the spread mix the effect of that with the effect of the atoms' order.

### Ordering F2-1 (P-1)

#### Set-up

The cell has 40 atoms, and these vectors in Å, which fix the axes x, y and z and all fractional coordinates: a₁ = (9.3421, 0.0000, 0.0000); a₂ = (-4.2462, 8.3382, 0.0000); a₃ = (-2.6012, -4.1339, 8.3225). The ground state is that of r²SCAN+rVV10 in VASP, at 600 eV on a 5×5×4 mesh, with 704 valence electrons. No Hubbard U is added. The spins were started in the lowest collinear order that a search with its own U found for this cell, but didn't keep to that. In μB, within spheres, the atoms that began with a moment ended with these: Ti -0.53, -0.49, -0.64, -0.50, -0.50, -0.64, -0.49, -0.53; Fe +2.43, +2.33, +2.48, +2.51, +2.51, +2.49, +2.49, +2.43. No other start was run here, so this need not be the lowest state.

```
       N       E                     dE             d eps       ncg     rms          rms(c)
DAV:   1     0.300225040700E+05    0.30023E+05   -0.18831E+05127800   0.577E+03
DAV:   2     0.123628097694E+05   -0.17660E+05   -0.15906E+05100905   0.210E+03
DAV:   3     0.174921843586E+04   -0.10614E+05   -0.10166E+05125205   0.120E+03
DAV:   4    -0.956527568547E+03   -0.27057E+04   -0.25662E+04163620   0.783E+02
DAV:   5    -0.147232294364E+04   -0.51580E+03   -0.46851E+03162210   0.372E+02
DAV:   6    -0.161950109094E+04   -0.14718E+03   -0.13329E+03165240   0.191E+02    0.326E+02
DAV:   7    -0.129756923150E+04    0.32193E+03   -0.10754E+03165225   0.204E+02    0.233E+02
DAV:   8    -0.143281968691E+04   -0.13525E+03   -0.77949E+02158790   0.311E+02    0.189E+02
DAV:   9    -0.138308964043E+04    0.49730E+02   -0.61618E+02159120   0.161E+02    0.989E+01
DAV:  10    -0.139800954203E+04   -0.14920E+02   -0.23045E+02153390   0.176E+02    0.607E+01
DAV:  11    -0.139399473270E+04    0.40148E+01   -0.14149E+02157395   0.115E+02    0.492E+01
DAV:  12    -0.139271958336E+04    0.12751E+01   -0.86276E+01163080   0.738E+01    0.272E+01
DAV:  13    -0.139449142811E+04   -0.17718E+01   -0.40836E+01158535   0.491E+01    0.280E+01
DAV:  14    -0.139533311168E+04   -0.84168E+00   -0.26576E+01158550   0.456E+01    0.191E+01
DAV:  15    -0.139618265716E+04   -0.84955E+00   -0.11891E+01160620   0.273E+01    0.146E+01
DAV:  16    -0.139786794208E+04   -0.16853E+01   -0.72592E+00153240   0.294E+01    0.121E+01
DAV:  17    -0.139833942878E+04   -0.47149E+00   -0.56493E+00160635   0.209E+01    0.808E+00
DAV:  18    -0.139902566858E+04   -0.68624E+00   -0.34820E+00158805   0.149E+01    0.563E+00
DAV:  19    -0.139941910792E+04   -0.39344E+00   -0.28088E+00164940   0.135E+01    0.274E+00
DAV:  20    -0.139956587993E+04   -0.14677E+00   -0.15756E+00160545   0.895E+00    0.361E+00
DAV:  21    -0.139966492519E+04   -0.99045E-01   -0.87529E-01159705   0.577E+00    0.307E+00
DAV:  22    -0.139975582334E+04   -0.90898E-01   -0.59740E-01164460   0.461E+00    0.202E+00
DAV:  23    -0.139980996449E+04   -0.54141E-01   -0.43899E-01159390   0.471E+00    0.117E+00
DAV:  24    -0.139984261134E+04   -0.32647E-01   -0.29637E-01162705   0.270E+00    0.120E+00
DAV:  25    -0.139986053663E+04   -0.17925E-01   -0.18747E-01162405   0.273E+00    0.592E-01
DAV:  26    -0.139987324356E+04   -0.12707E-01   -0.12302E-01158565   0.176E+00    0.377E-01
DAV:  27    -0.139988065032E+04   -0.74068E-02   -0.76889E-02165210   0.134E+00    0.252E-01
DAV:  28    -0.139988601325E+04   -0.53629E-02   -0.55945E-02162225   0.103E+00    0.205E-01
DAV:  29    -0.139988900933E+04   -0.29961E-02   -0.29046E-02154710   0.794E-01    0.145E-01
DAV:  30    -0.139989102780E+04   -0.20185E-02   -0.19468E-02147060   0.543E-01    0.127E-01
DAV:  31    -0.139989227450E+04   -0.12467E-02   -0.13254E-02146805   0.529E-01    0.831E-02
DAV:  32    -0.139989304769E+04   -0.77319E-03   -0.81647E-03132150   0.370E-01    0.564E-02
DAV:  33    -0.139989358103E+04   -0.53334E-03   -0.54661E-03125040   0.293E-01    0.439E-02
DAV:  34    -0.139989380958E+04   -0.22856E-03   -0.37446E-03128010   0.284E-01    0.316E-02
DAV:  35    -0.139989411373E+04   -0.30414E-03   -0.23184E-03117705   0.217E-01    0.238E-02
DAV:  36    -0.139989422959E+04   -0.11586E-03   -0.14781E-03112995   0.146E-01    0.165E-02
DAV:  37    -0.139989431850E+04   -0.88906E-04   -0.96828E-04108510   0.114E-01    0.168E-02
DAV:  38    -0.139989436645E+04   -0.47947E-04   -0.63960E-04 98760   0.911E-02    0.121E-02
DAV:  39    -0.139989438802E+04   -0.21570E-04   -0.42694E-04 83760   0.784E-02    0.784E-03
DAV:  40    -0.139989440862E+04   -0.20607E-04   -0.28094E-04 75885   0.627E-02    0.577E-03
DAV:  41    -0.139989441977E+04   -0.11146E-04   -0.17777E-04 66840   0.570E-02    0.549E-03
DAV:  42    -0.139989442947E+04   -0.96963E-05   -0.12067E-04 65115   0.451E-02    0.273E-03
DAV:  43    -0.139989443635E+04   -0.68869E-05   -0.81938E-05 64485   0.445E-02
   1 F= -.13998944E+04 E0= -.13998246E+04  d E =-.139719E+00  mag=    13.9882
```

Its density was then held while many empty bands were found on other meshes. ε₂ is the sum of the squared dipoles of all the vertical transitions at each energy, broadened by Gaussians of 0.2 eV, and ε₁ follows from it by the Kramers–Kronig relation. This treats electrons and holes as independent, so it has no excitons, no local fields and no transitions that need a phonon. These are the optical run's main settings.

```
ENCUT = 600
NBANDS = 548
ISMEAR = 0
SIGMA = 0.2
ISPIN = 2
METAGGA = R2SCAN
LUSE_VDW = True
BPARAM = 11.95
CPARAM = 0.0093
ICHARG = 11
LOPTICS = True
OMEGAMAX = 120
NEDOS = 12001
CSHIFT = 0.01
```

#### Convergence

Bands cross the Fermi level, so there is no gap, and the free electrons screen light with a plasma energy ωp, which their velocities at the Fermi level set. A run is complete up to its top band's lowest level, measured from the Fermi level, and VASP rounds the number of bands up to suit its processors.

On the 2×2×2 mesh VASP gives this tensor of ωp², in eV²:

```
 plasma frequency squared (from intraband transitions)
       0.000       0.000      -0.000
       0.000       0.000      -0.000
      -0.000      -0.000       0.000
```

On the 3×3×2 mesh VASP gives this tensor of ωp², in eV²:

```
 plasma frequency squared (from intraband transitions)
       2.491       0.085       0.471
       0.085       3.203       0.229
       0.471       0.229       3.987
```

On the 3×3×3 mesh VASP gives this tensor of ωp², in eV²:

```
 plasma frequency squared (from intraband transitions)
       3.385       0.042       0.526
       0.042       3.193      -0.400
       0.526      -0.400       4.439
```

| Mesh | Distinct points | Bands | Complete to (eV) | ωp² along x (eV²) | Along y | Along z |
| --- | --- | --- | --- | --- | --- | --- |
| 2×2×2 | 8 | 600 | 22.02 | 0.00 | 0.00 | 0.00 |
| 3×3×2 | 10 | 600 | 22.04 | 2.49 | 3.20 | 3.99 |
| 3×3×3 | 14 | 600 | 21.96 | 3.38 | 3.19 | 4.44 |

A metal's sums are rough, so the meshes are averaged. Symmetry cancels the velocity at every point of the 2×2×2 mesh, so its ωp² is left out of the mean, and it takes the others'. The free electrons add −ωp² / (ω (ω + iγ)) to the tensor, with an assumed damping γ of 0.1 eV. VASP's mean ωp² is 3.450 eV², whose root is 1.86 eV.

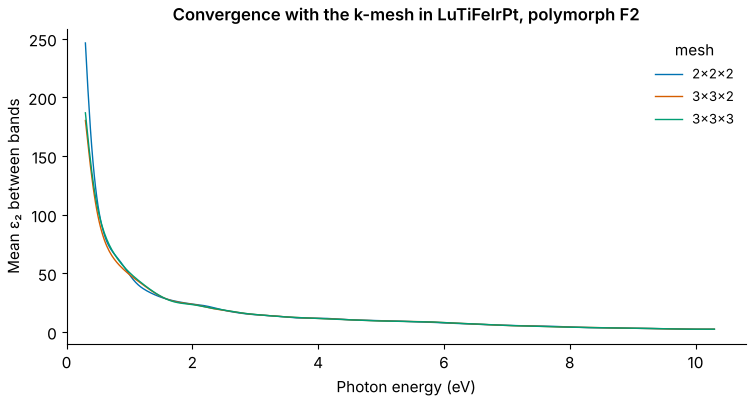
Ordering F2-1 (P-1). The mean ε₂ of transitions between bands on each k-mesh, as calculated, with no shift and no further smoothing.

#### The spectrum

These are rows of VASP's imaginary part, every 0.1 eV and then every 0.5, on the 3×3×3 mesh, which has only the transitions between bands.

```
  frequency dependent IMAGINARY DIELECTRIC FUNCTION (independent particle, no local field effects) density-density
     E(ev)      X         Y         Z        XY        YZ        ZX
    0.100000  148.833371  167.971034  190.034067   -2.599109  -10.516632   20.880906
    0.200000  201.936848  220.379931  245.966769   -3.331147  -12.240681   24.281850
    0.300000  177.618355  183.952294  199.254832   -2.516239   -8.429344   16.088577
    0.400000  137.232726  134.757320  140.538767   -1.598630   -5.909915    8.555016
    0.500000  107.274963  102.156132  103.514546   -1.458952   -5.760665    5.006802
    0.600000   88.024792   82.951377   83.012674   -1.666783   -5.305244    3.114107
    0.700000   75.162617   70.234011   71.071542   -1.503676   -3.368410    1.170280
    0.800000   65.839648   60.958466   63.083375   -0.989542   -1.246161   -0.298948
    0.900000   58.537768   54.448579   56.290811   -0.439802   -0.255495   -0.604640
    1.000000   52.528565   49.781572   50.018829   -0.086410   -0.350063   -0.079000
    1.100000   47.631390   45.487772   44.704659   -0.164950   -0.732595    0.470581
    1.200000   43.453643   41.067498   40.167438   -0.724234   -0.720143    0.540430
    1.300000   39.478276   37.034859   35.897433   -1.448253   -0.195891    0.225222
    1.400000   35.686431   33.590105   31.926718   -1.909650    0.395453   -0.167430
    1.500000   32.248942   30.515440   28.611802   -1.852402    0.660202   -0.545028
    1.600000   29.259380   27.931079   26.201161   -1.362637    0.662105   -0.824072
    1.700000   26.891093   26.125922   24.673102   -0.794168    0.646043   -0.828278
    1.800000   25.244987   25.093719   23.818996   -0.346390    0.692839   -0.614752
    1.900000   24.135538   24.554323   23.364978    0.042902    0.719093   -0.451369
    2.000000   23.160263   24.010487   22.981688    0.385104    0.679721   -0.470255
    2.100000   21.957458   23.076221   22.427239    0.624242    0.600195   -0.555153
    2.200000   20.599428   21.912793   21.691227    0.781234    0.489662   -0.562775
    2.300000   19.513573   20.906089   20.840879    0.848371    0.396044   -0.510800
    2.400000   18.840467   20.119206   19.860908    0.774845    0.401266   -0.494617
    2.500000   18.278116   19.349157   18.773428    0.607163    0.468255   -0.530288
    2.600000   17.545635   18.417980   17.718959    0.452607    0.463872   -0.545119
    2.700000   16.674733   17.380052   16.822300    0.362220    0.362498   -0.494519
    2.800000   15.895531   16.449701   16.076426    0.312231    0.263339   -0.415089
    2.900000   15.369043   15.700343   15.406102    0.239270    0.207856   -0.352532
    3.000000   15.024274   15.062878   14.766259    0.105996    0.161332   -0.307620
    3.100000   14.694384   14.495092   14.181117   -0.052036    0.125882   -0.271763
    3.200000   14.323210   13.961981   13.701019   -0.194581    0.104284   -0.257548
    3.300000   13.930446   13.435270   13.321321   -0.329987    0.078467   -0.258939
    3.400000   13.543277   12.956849   12.994038   -0.457945    0.072709   -0.247078
    3.500000   13.212059   12.575237   12.672821   -0.560157    0.114393   -0.215773
    3.600000   12.959627   12.285273   12.354904   -0.648150    0.180403   -0.188438
    3.700000   12.767706   12.054369   12.069893   -0.726909    0.227037   -0.177317
    3.800000   12.627945   11.825120   11.795650   -0.756212    0.221370   -0.156425
    3.900000   12.499630   11.547832   11.481787   -0.716065    0.164963   -0.120469
    4.000000   12.313662   11.254782   11.136780   -0.654514    0.096017   -0.092969
    4.100000   12.054355   11.016384   10.804043   -0.604884    0.048636   -0.065001
    4.200000   11.750445   10.847480   10.526773   -0.549922    0.030028   -0.023852
    4.300000   11.443549   10.707570   10.342777   -0.501690    0.035156    0.016428
    4.400000   11.162717   10.550843   10.214829   -0.478897    0.055684    0.042791
    4.500000   10.885070   10.371451   10.057182   -0.451023    0.079049    0.050750
    4.600000   10.572195   10.192509    9.878197   -0.397871    0.095274    0.045534
    4.700000   10.208676   10.005138    9.746273   -0.334891    0.101694    0.036191
    4.800000    9.814927    9.776219    9.664319   -0.268505    0.096135    0.018602
    4.900000    9.471169    9.539054    9.609377   -0.193305    0.072261   -0.011606
    5.000000    9.242136    9.374196    9.602547   -0.105923    0.038402   -0.041235
    5.100000    9.096011    9.288625    9.645743   -0.008041    0.014152   -0.059664
    5.200000    8.965473    9.230822    9.659462    0.088029   -0.003956   -0.074060
    5.300000    8.814738    9.161903    9.568640    0.178369   -0.031521   -0.085940
    5.400000    8.648561    9.070150    9.417272    0.277766   -0.062455   -0.085827
    5.500000    8.494008    8.995766    9.323121    0.394703   -0.074535   -0.079186
    5.600000    8.349572    8.960480    9.309133    0.521098   -0.057876   -0.076226
    5.700000    8.185379    8.871803    9.257636    0.621054   -0.033381   -0.062850
    5.800000    7.994428    8.641609    9.097722    0.646751   -0.037729   -0.013841
    5.900000    7.792447    8.322223    8.894436    0.595346   -0.069705    0.057964
    6.000000    7.580436    8.008486    8.684483    0.513309   -0.085084    0.089847
    6.100000    7.345250    7.710163    8.414065    0.446134   -0.069513    0.048772
    6.200000    7.097339    7.411689    8.082232    0.408274   -0.049999   -0.007722
    6.300000    6.874386    7.152165    7.780012    0.389945   -0.042702   -0.011941
    6.400000    6.678573    6.966880    7.554836    0.375395   -0.051555    0.023849
    6.500000    6.464250    6.811813    7.348833    0.355826   -0.073158    0.048859
    6.600000    6.214793    6.600115    7.074776    0.328080   -0.083949    0.040527
    6.700000    5.966686    6.309728    6.712552    0.285397   -0.069565    0.014083
    6.800000    5.757548    6.000929    6.334944    0.212206   -0.044664    0.007317
    6.900000    5.605341    5.734842    6.016153    0.106583   -0.022580    0.037027
    7.000000    5.502353    5.522878    5.752025   -0.000373   -0.008432    0.073275
    7.100000    5.411072    5.354967    5.510421   -0.068554   -0.012720    0.084165
    7.200000    5.307295    5.227490    5.293507   -0.089916   -0.036603    0.080087
    7.300000    5.201817    5.118907    5.109271   -0.099391   -0.061407    0.089496
    7.400000    5.104387    4.996056    4.930427   -0.124142   -0.068178    0.114495
    7.500000    4.996160    4.855185    4.730792   -0.151045   -0.054007    0.127710
    7.600000    4.843211    4.710363    4.538869   -0.158606   -0.029117    0.107420
    7.700000    4.637322    4.557506    4.399714   -0.137993   -0.007867    0.066241
    7.800000    4.414134    4.387557    4.305502   -0.094376    0.001481    0.033937
    7.900000    4.224156    4.222540    4.212191   -0.054483   -0.000845    0.028688
    8.000000    4.097542    4.097133    4.099518   -0.048603   -0.010006    0.046912
    8.100000    4.023828    4.004608    3.977553   -0.074489   -0.016043    0.066262
    8.200000    3.968535    3.911262    3.868464   -0.103570   -0.010116    0.072457
    8.300000    3.909380    3.814320    3.785781   -0.117091    0.005172    0.072621
    8.400000    3.839619    3.728379    3.712818   -0.119484    0.019891    0.066369
    8.500000    3.755811    3.647057    3.625184   -0.117809    0.025336    0.036856
    8.600000    3.648497    3.557567    3.522881   -0.096362    0.021988   -0.015256
    8.700000    3.516867    3.460907    3.420167   -0.044669    0.018739   -0.061251
    8.800000    3.386766    3.370320    3.329861    0.008212    0.017001   -0.078330
    8.900000    3.282923    3.299340    3.263139    0.029287    0.014262   -0.072152
    9.000000    3.212162    3.248023    3.226013    0.020268    0.015843   -0.061138
    9.100000    3.163781    3.196116    3.199847    0.005194    0.019442   -0.049507
    9.200000    3.104184    3.113573    3.137743   -0.001945    0.013639   -0.025417
    9.300000    3.016640    2.998291    3.015541   -0.009349   -0.001182    0.010957
    9.400000    2.923821    2.884759    2.868336   -0.027222   -0.017679    0.040965
    9.500000    2.834839    2.786428    2.739980   -0.051578   -0.035567    0.051602
    9.600000    2.720050    2.678153    2.629725   -0.069378   -0.049962    0.043138
    9.700000    2.570841    2.559154    2.522016   -0.067995   -0.045666    0.019043
    9.800000    2.441939    2.462270    2.424990   -0.055339   -0.022749   -0.011480
    9.900000    2.385217    2.400335    2.352462   -0.056064   -0.002160   -0.029109
   10.000000    2.386366    2.366067    2.305593   -0.072259    0.006405   -0.027861
   10.100000    2.402077    2.362496    2.281629   -0.076539    0.011267   -0.026375
   10.200000    2.408713    2.391496    2.279346   -0.048531    0.017364   -0.032865
   10.300000    2.401387    2.424972    2.291104   -0.001194    0.021635   -0.029911
   10.500000    2.339707    2.373068    2.294149    0.034666    0.006358    0.019575
   11.000000    2.266720    2.212588    2.222635   -0.073756   -0.010375    0.000960
   11.500000    2.212722    2.186454    2.102635   -0.045181   -0.005339   -0.008521
   12.000000    2.107428    2.001866    1.914846   -0.072706    0.011054   -0.045648
   12.500000    2.003130    1.904644    1.835229   -0.104516   -0.012722    0.019178
   13.000000    1.908632    1.814229    1.777855   -0.088125    0.022316   -0.004829
   13.500000    1.890525    1.830116    1.767424   -0.065449    0.005718    0.005846
   14.000000    1.851354    1.857024    1.841636    0.004170    0.005867   -0.016001
   14.500000    1.737439    1.814511    1.850694    0.072688    0.007357   -0.005252
   15.000000    1.711792    1.727070    1.813251    0.005677    0.000152   -0.012785
   15.500000    1.694673    1.696840    1.747055    0.034289   -0.018108    0.008493
   16.000000    1.547373    1.615447    1.632102    0.050222   -0.013979    0.036640
   16.500000    1.465653    1.579087    1.535493    0.094224   -0.002591    0.020622
   17.000000    1.418688    1.503038    1.522858    0.102927   -0.005564    0.031227
   17.500000    1.363743    1.493633    1.487099    0.116758   -0.011753    0.013301
   18.000000    1.388196    1.464280    1.465206    0.073130    0.001635    0.011152
   18.500000    1.396502    1.403880    1.380579   -0.014831    0.022422   -0.031023
   19.000000    1.342546    1.359685    1.341438   -0.001665    0.029790   -0.044835
   19.500000    1.386605    1.370480    1.340602   -0.019588    0.029768   -0.044646
   20.000000    1.363052    1.318445    1.275557   -0.052490    0.025542   -0.046615
   20.500000    1.292807    1.257310    1.229163   -0.007258    0.023826   -0.047981
   21.000000    1.205995    1.199414    1.232429   -0.016532   -0.003533   -0.002448
   21.500000    1.152036    1.137288    1.093404   -0.020482   -0.000176   -0.002611
```

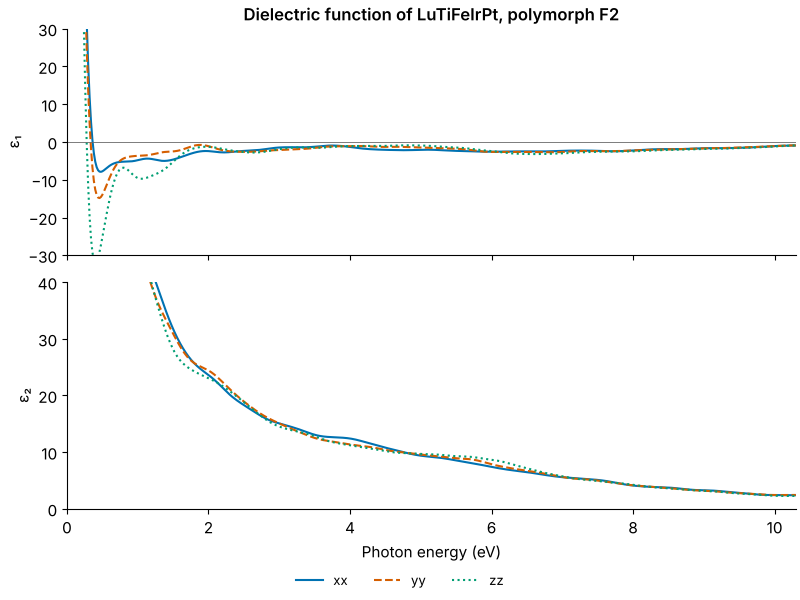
Ordering F2-1 (P-1). The real (top) and imaginary (bottom) diagonal parts of the dielectric tensor from independent transitions in r²SCAN+rVV10, with the free electrons' term. It is drawn from 0.1 eV, with the scales cut.

The table gives the tensor that results, in the axes above, each value as a mean over 0.02 eV. The complex index is n + ik = √ε, the absorption coefficient is α = 4πk/λ, and the reflectance face on is |(√ε − 1)/(√ε + 1)|². In the table n, k and α are those of the mean of the tensor's diagonal, and R is the mean over its three principal polarisations.

| Energy (eV) | ε₁ xx | ε₁ yy | ε₁ zz | ε₁ xy | ε₁ xz | ε₁ yz | ε₂ xx | ε₂ yy | ε₂ zz | ε₂ xy | ε₂ xz | ε₂ yz | n | k | α (1/µm) | R (%) |
| --- | --- | --- | --- | --- | --- | --- | --- | --- | --- | --- | --- | --- | --- | --- | --- | --- |
| 0.2 | 96.79 | 88.03 | 69.26 | -6.97 | 1.71 | -2.59 | 271.88 | 272.34 | 323.95 | -5.85 | 38.12 | -21.28 | 13.896 | 10.412 | 21.11 | 83.1 |
| 0.3 | 20.52 | 13.69 | -11.64 | -2.37 | -9.30 | 4.82 | 207.70 | 207.59 | 233.01 | -6.96 | 27.63 | -13.12 | 10.577 | 10.215 | 31.06 | 82.1 |
| 0.4 | -5.23 | -12.63 | -31.92 | 0.75 | -13.17 | 4.68 | 146.58 | 144.57 | 152.95 | -5.30 | 16.49 | -6.93 | 8.135 | 9.098 | 36.89 | 80.3 |
| 0.5 | -7.77 | -14.00 | -25.31 | 1.74 | -12.26 | 3.32 | 109.08 | 103.98 | 106.08 | -3.06 | 8.51 | -5.04 | 6.776 | 7.850 | 39.78 | 77.7 |
| 0.6 | -6.34 | -9.59 | -15.36 | 1.46 | -9.77 | 3.53 | 87.79 | 81.15 | 82.22 | -1.43 | 3.80 | -4.29 | 6.080 | 6.885 | 41.87 | 75.0 |
| 0.7 | -5.46 | -6.02 | -8.75 | 0.62 | -7.09 | 3.88 | 74.27 | 68.17 | 70.58 | -0.62 | 1.29 | -2.68 | 5.683 | 6.248 | 44.33 | 72.8 |
| 0.8 | -5.22 | -4.38 | -6.81 | -0.19 | -4.71 | 3.08 | 64.48 | 59.74 | 64.21 | -0.66 | 0.36 | -1.15 | 5.365 | 5.853 | 47.46 | 71.3 |
| 0.9 | -5.15 | -3.85 | -8.09 | -0.44 | -3.10 | 1.87 | 56.72 | 53.23 | 58.35 | -1.12 | 0.52 | -0.81 | 5.035 | 5.572 | 50.82 | 70.1 |
| 1.0 | -4.83 | -3.67 | -9.54 | -0.29 | -2.44 | 1.35 | 50.47 | 47.83 | 51.51 | -1.43 | 1.04 | -1.29 | 4.705 | 5.306 | 53.78 | 69.0 |
| 1.1 | -4.44 | -3.57 | -9.62 | -0.07 | -2.49 | 1.67 | 45.71 | 43.20 | 44.95 | -1.59 | 1.31 | -1.67 | 4.423 | 5.044 | 56.24 | 67.7 |
| 1.2 | -4.52 | -3.32 | -8.96 | 0.27 | -2.72 | 2.28 | 41.94 | 39.18 | 39.60 | -1.73 | 1.10 | -1.46 | 4.185 | 4.808 | 58.47 | 66.5 |
| 1.3 | -4.90 | -2.90 | -8.13 | 0.74 | -2.75 | 2.64 | 38.37 | 35.92 | 35.10 | -1.62 | 0.65 | -0.76 | 3.971 | 4.591 | 60.49 | 65.3 |
| 1.4 | -5.00 | -2.62 | -6.92 | 1.04 | -2.62 | 2.50 | 34.85 | 33.30 | 31.19 | -1.24 | 0.22 | 0.06 | 3.783 | 4.377 | 62.10 | 64.1 |
| 1.5 | -4.66 | -2.50 | -5.27 | 1.06 | -2.41 | 1.97 | 31.74 | 30.90 | 28.15 | -0.91 | -0.20 | 0.60 | 3.633 | 4.165 | 63.32 | 62.6 |
| 1.6 | -4.08 | -2.18 | -3.61 | 1.08 | -2.03 | 1.41 | 29.18 | 28.63 | 26.19 | -0.75 | -0.57 | 0.69 | 3.529 | 3.967 | 64.33 | 61.1 |
| 1.7 | -3.41 | -1.55 | -2.38 | 1.21 | -1.54 | 1.13 | 27.17 | 26.83 | 25.02 | -0.55 | -0.71 | 0.56 | 3.464 | 3.801 | 65.50 | 59.8 |
| 1.8 | -2.82 | -0.96 | -1.66 | 1.29 | -1.18 | 1.08 | 25.66 | 25.70 | 24.24 | -0.20 | -0.61 | 0.54 | 3.424 | 3.679 | 67.13 | 58.7 |
| 1.9 | -2.46 | -0.79 | -1.32 | 1.17 | -1.04 | 1.00 | 24.54 | 25.03 | 23.60 | 0.22 | -0.49 | 0.68 | 3.385 | 3.603 | 69.38 | 58.0 |
| 2.0 | -2.42 | -1.11 | -1.29 | 0.87 | -0.99 | 0.78 | 23.60 | 24.41 | 23.02 | 0.51 | -0.48 | 0.84 | 3.326 | 3.559 | 72.15 | 57.7 |
| 2.1 | -2.61 | -1.70 | -1.49 | 0.53 | -0.89 | 0.47 | 22.56 | 23.50 | 22.41 | 0.60 | -0.53 | 0.84 | 3.238 | 3.524 | 75.01 | 57.4 |
| 2.2 | -2.76 | -2.19 | -1.84 | 0.26 | -0.75 | 0.24 | 21.34 | 22.34 | 21.66 | 0.57 | -0.55 | 0.68 | 3.133 | 3.475 | 77.50 | 57.1 |
| 2.3 | -2.69 | -2.46 | -2.19 | 0.05 | -0.65 | 0.20 | 20.14 | 21.12 | 20.77 | 0.50 | -0.54 | 0.49 | 3.031 | 3.411 | 79.51 | 56.5 |
| 2.4 | -2.51 | -2.58 | -2.47 | -0.11 | -0.57 | 0.27 | 19.14 | 19.97 | 19.81 | 0.38 | -0.54 | 0.42 | 2.939 | 3.341 | 81.26 | 55.9 |
| 2.5 | -2.37 | -2.61 | -2.67 | -0.20 | -0.50 | 0.30 | 18.29 | 18.92 | 18.82 | 0.22 | -0.56 | 0.51 | 2.855 | 3.271 | 82.89 | 55.3 |
| 2.6 | -2.28 | -2.59 | -2.79 | -0.18 | -0.38 | 0.19 | 17.49 | 17.96 | 17.80 | 0.07 | -0.59 | 0.61 | 2.773 | 3.200 | 84.33 | 54.7 |
| 2.7 | -2.14 | -2.50 | -2.76 | -0.09 | -0.25 | -0.01 | 16.69 | 17.07 | 16.78 | 0.03 | -0.55 | 0.61 | 2.698 | 3.122 | 85.44 | 53.9 |
| 2.8 | -1.91 | -2.36 | -2.57 | -0.06 | -0.17 | -0.16 | 15.98 | 16.29 | 15.84 | 0.13 | -0.49 | 0.48 | 2.638 | 3.040 | 86.26 | 53.0 |
| 2.9 | -1.64 | -2.22 | -2.25 | -0.21 | -0.12 | -0.22 | 15.44 | 15.64 | 15.06 | 0.21 | -0.45 | 0.32 | 2.596 | 2.963 | 87.08 | 52.2 |
| 3.0 | -1.46 | -2.12 | -1.92 | -0.41 | -0.04 | -0.20 | 15.05 | 15.06 | 14.51 | 0.14 | -0.41 | 0.18 | 2.564 | 2.900 | 88.18 | 51.4 |
| 3.1 | -1.40 | -2.05 | -1.66 | -0.51 | 0.02 | -0.12 | 14.71 | 14.49 | 14.10 | -0.04 | -0.33 | 0.08 | 2.533 | 2.849 | 89.52 | 50.8 |
| 3.2 | -1.40 | -1.97 | -1.50 | -0.51 | 0.01 | -0.03 | 14.34 | 13.96 | 13.78 | -0.22 | -0.26 | 0.06 | 2.500 | 2.806 | 91.00 | 50.3 |
| 3.3 | -1.42 | -1.88 | -1.44 | -0.47 | -0.01 | 0.04 | 13.93 | 13.45 | 13.51 | -0.37 | -0.25 | 0.09 | 2.463 | 2.766 | 92.52 | 49.9 |
| 3.4 | -1.40 | -1.77 | -1.48 | -0.40 | 0.03 | 0.05 | 13.47 | 12.95 | 13.20 | -0.50 | -0.25 | 0.15 | 2.424 | 2.725 | 93.89 | 49.4 |
| 3.5 | -1.26 | -1.58 | -1.55 | -0.29 | 0.07 | 0.01 | 13.06 | 12.50 | 12.79 | -0.62 | -0.21 | 0.19 | 2.387 | 2.677 | 94.95 | 48.8 |
| 3.6 | -1.08 | -1.37 | -1.52 | -0.15 | 0.08 | -0.02 | 12.79 | 12.17 | 12.32 | -0.69 | -0.15 | 0.19 | 2.364 | 2.628 | 95.90 | 48.1 |
| 3.7 | -0.96 | -1.21 | -1.38 | 0.01 | 0.06 | -0.05 | 12.66 | 11.95 | 11.92 | -0.70 | -0.12 | 0.19 | 2.350 | 2.591 | 97.15 | 47.6 |
| 3.8 | -0.97 | -1.15 | -1.24 | 0.15 | 0.07 | -0.10 | 12.60 | 11.76 | 11.64 | -0.65 | -0.12 | 0.18 | 2.338 | 2.566 | 98.83 | 47.2 |
| 3.9 | -1.10 | -1.12 | -1.15 | 0.21 | 0.09 | -0.16 | 12.53 | 11.54 | 11.41 | -0.56 | -0.09 | 0.13 | 2.319 | 2.550 | 100.79 | 47.0 |
| 4.0 | -1.32 | -1.09 | -1.09 | 0.23 | 0.09 | -0.16 | 12.39 | 11.34 | 11.20 | -0.52 | -0.05 | 0.04 | 2.295 | 2.537 | 102.85 | 46.9 |
| 4.1 | -1.58 | -1.07 | -1.07 | 0.26 | 0.08 | -0.11 | 12.14 | 11.17 | 11.01 | -0.51 | -0.02 | -0.03 | 2.266 | 2.525 | 104.92 | 46.8 |
| 4.2 | -1.79 | -1.10 | -1.07 | 0.32 | 0.07 | -0.01 | 11.81 | 11.03 | 10.81 | -0.49 | 0.02 | -0.04 | 2.233 | 2.512 | 106.92 | 46.7 |
| 4.3 | -1.93 | -1.19 | -1.08 | 0.37 | 0.03 | 0.05 | 11.45 | 10.86 | 10.60 | -0.45 | 0.05 | 0.02 | 2.198 | 2.496 | 108.77 | 46.5 |
| 4.4 | -2.02 | -1.28 | -1.07 | 0.42 | -0.03 | 0.04 | 11.11 | 10.63 | 10.38 | -0.42 | 0.04 | 0.09 | 2.162 | 2.476 | 110.43 | 46.3 |
| 4.5 | -2.08 | -1.31 | -1.04 | 0.46 | -0.04 | 0.00 | 10.78 | 10.37 | 10.16 | -0.38 | -0.01 | 0.14 | 2.129 | 2.451 | 111.81 | 46.1 |
| 4.6 | -2.13 | -1.29 | -0.97 | 0.52 | 0.00 | -0.06 | 10.47 | 10.16 | 9.98 | -0.33 | -0.03 | 0.15 | 2.103 | 2.426 | 113.10 | 45.7 |
| 4.7 | -2.17 | -1.29 | -0.90 | 0.57 | 0.03 | -0.12 | 10.16 | 10.02 | 9.87 | -0.27 | 0.00 | 0.13 | 2.082 | 2.405 | 114.58 | 45.5 |
| 4.8 | -2.17 | -1.34 | -0.88 | 0.60 | 0.01 | -0.16 | 9.85 | 9.88 | 9.81 | -0.19 | 0.05 | 0.09 | 2.060 | 2.389 | 116.24 | 45.4 |
| 4.9 | -2.14 | -1.39 | -0.91 | 0.60 | -0.04 | -0.18 | 9.57 | 9.72 | 9.74 | -0.10 | 0.06 | 0.03 | 2.039 | 2.373 | 117.88 | 45.2 |
| 5.0 | -2.08 | -1.44 | -0.94 | 0.58 | -0.08 | -0.15 | 9.36 | 9.56 | 9.67 | -0.04 | 0.04 | -0.03 | 2.020 | 2.359 | 119.56 | 45.1 |
| 5.1 | -2.05 | -1.48 | -1.00 | 0.57 | -0.10 | -0.12 | 9.22 | 9.43 | 9.63 | 0.01 | 0.01 | -0.05 | 2.004 | 2.351 | 121.54 | 45.0 |
| 5.2 | -2.09 | -1.55 | -1.12 | 0.58 | -0.11 | -0.10 | 9.10 | 9.31 | 9.59 | 0.06 | -0.03 | -0.04 | 1.985 | 2.351 | 123.89 | 45.1 |
| 5.3 | -2.18 | -1.64 | -1.26 | 0.59 | -0.10 | -0.11 | 8.95 | 9.17 | 9.50 | 0.11 | -0.08 | -0.05 | 1.958 | 2.351 | 126.31 | 45.3 |
| 5.4 | -2.28 | -1.73 | -1.38 | 0.60 | -0.06 | -0.11 | 8.75 | 9.02 | 9.37 | 0.19 | -0.11 | -0.10 | 1.927 | 2.347 | 128.48 | 45.4 |
| 5.5 | -2.36 | -1.79 | -1.47 | 0.61 | -0.01 | -0.07 | 8.53 | 8.90 | 9.28 | 0.30 | -0.12 | -0.15 | 1.900 | 2.342 | 130.54 | 45.5 |
| 5.6 | -2.41 | -1.90 | -1.59 | 0.56 | 0.03 | 0.02 | 8.31 | 8.83 | 9.23 | 0.45 | -0.12 | -0.15 | 1.876 | 2.343 | 132.98 | 45.6 |
| 5.7 | -2.47 | -2.11 | -1.81 | 0.43 | 0.07 | 0.08 | 8.09 | 8.73 | 9.17 | 0.58 | -0.10 | -0.09 | 1.843 | 2.351 | 135.82 | 46.0 |
| 5.8 | -2.53 | -2.37 | -2.05 | 0.25 | 0.10 | 0.08 | 7.87 | 8.52 | 9.01 | 0.63 | -0.06 | -0.02 | 1.798 | 2.355 | 138.45 | 46.4 |
| 5.9 | -2.57 | -2.56 | -2.24 | 0.10 | 0.10 | 0.04 | 7.63 | 8.19 | 8.81 | 0.60 | -0.01 | 0.02 | 1.748 | 2.348 | 140.42 | 46.6 |
| 6.0 | -2.58 | -2.64 | -2.41 | 0.00 | 0.07 | 0.01 | 7.38 | 7.85 | 8.63 | 0.54 | 0.03 | 0.03 | 1.704 | 2.334 | 141.94 | 46.6 |
| 6.1 | -2.56 | -2.64 | -2.64 | -0.06 | 0.04 | -0.02 | 7.15 | 7.56 | 8.44 | 0.48 | 0.03 | 0.02 | 1.663 | 2.320 | 143.42 | 46.7 |
| 6.2 | -2.54 | -2.64 | -2.87 | -0.11 | 0.03 | -0.04 | 6.95 | 7.31 | 8.16 | 0.45 | 0.00 | 0.02 | 1.622 | 2.305 | 144.84 | 46.7 |
| 6.3 | -2.51 | -2.64 | -3.04 | -0.18 | 0.05 | -0.06 | 6.77 | 7.09 | 7.82 | 0.40 | -0.01 | 0.00 | 1.581 | 2.286 | 145.98 | 46.7 |
| 6.4 | -2.49 | -2.63 | -3.13 | -0.23 | 0.07 | -0.07 | 6.61 | 6.89 | 7.47 | 0.34 | 0.01 | -0.03 | 1.543 | 2.266 | 146.97 | 46.7 |
| 6.5 | -2.51 | -2.65 | -3.18 | -0.25 | 0.07 | -0.06 | 6.45 | 6.71 | 7.14 | 0.27 | 0.02 | -0.06 | 1.506 | 2.246 | 147.99 | 46.7 |
| 6.6 | -2.52 | -2.67 | -3.21 | -0.25 | 0.07 | -0.03 | 6.27 | 6.52 | 6.81 | 0.21 | 0.03 | -0.08 | 1.468 | 2.226 | 148.89 | 46.8 |
| 6.7 | -2.51 | -2.70 | -3.19 | -0.26 | 0.09 | 0.00 | 6.08 | 6.31 | 6.49 | 0.19 | 0.04 | -0.08 | 1.429 | 2.201 | 149.49 | 46.7 |
| 6.8 | -2.48 | -2.72 | -3.14 | -0.30 | 0.09 | 0.01 | 5.88 | 6.09 | 6.21 | 0.15 | 0.08 | -0.07 | 1.394 | 2.173 | 149.79 | 46.6 |
| 6.9 | -2.42 | -2.72 | -3.08 | -0.33 | 0.07 | 0.01 | 5.70 | 5.84 | 5.95 | 0.07 | 0.11 | -0.06 | 1.361 | 2.143 | 149.84 | 46.4 |
| 7.0 | -2.35 | -2.65 | -3.01 | -0.31 | 0.04 | 0.02 | 5.57 | 5.60 | 5.71 | -0.03 | 0.13 | -0.07 | 1.334 | 2.110 | 149.68 | 46.1 |
| 7.1 | -2.30 | -2.55 | -2.93 | -0.24 | 0.01 | 0.03 | 5.47 | 5.41 | 5.49 | -0.09 | 0.13 | -0.07 | 1.313 | 2.077 | 149.48 | 45.7 |
| 7.2 | -2.28 | -2.44 | -2.82 | -0.16 | 0.00 | 0.04 | 5.38 | 5.29 | 5.29 | -0.10 | 0.12 | -0.07 | 1.298 | 2.049 | 149.54 | 45.3 |
| 7.3 | -2.28 | -2.40 | -2.72 | -0.13 | -0.02 | 0.06 | 5.29 | 5.22 | 5.15 | -0.08 | 0.13 | -0.05 | 1.286 | 2.029 | 150.14 | 45.0 |
| 7.4 | -2.30 | -2.42 | -2.65 | -0.13 | -0.05 | 0.07 | 5.19 | 5.12 | 5.03 | -0.07 | 0.14 | -0.04 | 1.269 | 2.016 | 151.21 | 44.9 |
| 7.5 | -2.34 | -2.45 | -2.61 | -0.13 | -0.08 | 0.07 | 5.08 | 4.98 | 4.91 | -0.09 | 0.12 | -0.02 | 1.245 | 2.004 | 152.35 | 45.0 |
| 7.6 | -2.41 | -2.45 | -2.57 | -0.10 | -0.11 | 0.07 | 4.93 | 4.80 | 4.78 | -0.12 | 0.09 | 0.01 | 1.216 | 1.989 | 153.22 | 45.2 |
| 7.7 | -2.46 | -2.44 | -2.53 | -0.06 | -0.10 | 0.05 | 4.72 | 4.63 | 4.66 | -0.13 | 0.04 | 0.03 | 1.185 | 1.970 | 153.74 | 45.2 |
| 7.8 | -2.45 | -2.40 | -2.52 | -0.01 | -0.07 | 0.02 | 4.48 | 4.45 | 4.54 | -0.11 | 0.02 | 0.03 | 1.154 | 1.946 | 153.82 | 45.2 |
| 7.9 | -2.36 | -2.33 | -2.51 | 0.00 | -0.05 | 0.00 | 4.26 | 4.28 | 4.39 | -0.07 | 0.04 | 0.01 | 1.124 | 1.915 | 153.35 | 45.0 |
| 8.0 | -2.24 | -2.25 | -2.48 | -0.01 | -0.06 | 0.00 | 4.09 | 4.13 | 4.21 | -0.04 | 0.05 | -0.02 | 1.102 | 1.881 | 152.51 | 44.6 |
| 8.1 | -2.12 | -2.17 | -2.41 | -0.03 | -0.08 | 0.02 | 3.98 | 4.02 | 4.04 | -0.03 | 0.05 | -0.03 | 1.086 | 1.848 | 151.69 | 44.1 |
| 8.2 | -2.02 | -2.10 | -2.32 | -0.05 | -0.09 | 0.04 | 3.89 | 3.92 | 3.90 | -0.05 | 0.03 | -0.02 | 1.074 | 1.818 | 151.06 | 43.5 |
| 8.3 | -1.94 | -2.05 | -2.23 | -0.04 | -0.08 | 0.04 | 3.83 | 3.83 | 3.79 | -0.07 | 0.02 | 0.00 | 1.065 | 1.792 | 150.72 | 43.0 |
| 8.4 | -1.89 | -2.01 | -2.16 | -0.03 | -0.09 | 0.04 | 3.79 | 3.74 | 3.70 | -0.08 | 0.02 | 0.02 | 1.057 | 1.772 | 150.84 | 42.6 |
| 8.5 | -1.89 | -1.97 | -2.12 | 0.00 | -0.10 | 0.02 | 3.73 | 3.64 | 3.62 | -0.09 | 0.01 | 0.02 | 1.043 | 1.755 | 151.23 | 42.5 |
| 8.6 | -1.90 | -1.93 | -2.07 | 0.03 | -0.10 | 0.01 | 3.63 | 3.53 | 3.51 | -0.06 | -0.02 | 0.01 | 1.024 | 1.737 | 151.42 | 42.4 |
| 8.7 | -1.88 | -1.88 | -2.02 | 0.03 | -0.09 | 0.02 | 3.50 | 3.42 | 3.40 | -0.02 | -0.04 | 0.00 | 1.004 | 1.713 | 151.04 | 42.2 |
| 8.8 | -1.80 | -1.81 | -1.95 | 0.00 | -0.06 | 0.03 | 3.37 | 3.31 | 3.30 | 0.01 | -0.05 | 0.00 | 0.989 | 1.683 | 150.15 | 41.8 |
| 8.9 | -1.72 | -1.74 | -1.88 | -0.04 | -0.05 | 0.03 | 3.29 | 3.23 | 3.22 | 0.00 | -0.06 | 0.02 | 0.981 | 1.655 | 149.33 | 41.1 |
| 9.0 | -1.66 | -1.68 | -1.82 | -0.06 | -0.03 | 0.02 | 3.25 | 3.18 | 3.16 | -0.03 | -0.06 | 0.04 | 0.978 | 1.635 | 149.11 | 40.6 |
| 9.1 | -1.64 | -1.65 | -1.78 | -0.05 | 0.00 | -0.01 | 3.22 | 3.12 | 3.10 | -0.07 | -0.06 | 0.04 | 0.970 | 1.622 | 149.64 | 40.4 |
| 9.2 | -1.66 | -1.63 | -1.78 | -0.03 | 0.03 | -0.03 | 3.14 | 3.04 | 3.02 | -0.08 | -0.05 | 0.03 | 0.952 | 1.611 | 150.23 | 40.6 |
| 9.3 | -1.65 | -1.60 | -1.75 | -0.02 | 0.05 | -0.04 | 3.02 | 2.92 | 2.90 | -0.09 | -0.01 | 0.00 | 0.927 | 1.590 | 149.83 | 40.6 |
| 9.4 | -1.60 | -1.53 | -1.68 | -0.01 | 0.04 | -0.03 | 2.89 | 2.82 | 2.78 | -0.09 | 0.03 | -0.03 | 0.908 | 1.559 | 148.49 | 40.2 |
| 9.5 | -1.54 | -1.46 | -1.60 | 0.02 | 0.01 | 0.00 | 2.80 | 2.75 | 2.69 | -0.10 | 0.05 | -0.04 | 0.898 | 1.529 | 147.26 | 39.6 |
| 9.6 | -1.50 | -1.40 | -1.53 | 0.04 | -0.02 | 0.02 | 2.70 | 2.68 | 2.62 | -0.08 | 0.06 | -0.04 | 0.886 | 1.504 | 146.34 | 39.1 |
| 9.7 | -1.42 | -1.34 | -1.48 | 0.04 | -0.05 | 0.04 | 2.58 | 2.59 | 2.54 | -0.07 | 0.05 | -0.02 | 0.871 | 1.474 | 144.96 | 38.6 |
| 9.8 | -1.31 | -1.26 | -1.41 | 0.04 | -0.06 | 0.05 | 2.48 | 2.51 | 2.45 | -0.06 | 0.02 | 0.00 | 0.861 | 1.438 | 142.85 | 37.7 |
| 9.9 | -1.19 | -1.16 | -1.31 | 0.05 | -0.06 | 0.03 | 2.42 | 2.45 | 2.36 | -0.06 | 0.00 | 0.02 | 0.861 | 1.401 | 140.53 | 36.5 |
| 10.0 | -1.08 | -1.06 | -1.20 | 0.06 | -0.06 | 0.02 | 2.41 | 2.42 | 2.30 | -0.05 | -0.01 | 0.02 | 0.868 | 1.367 | 138.59 | 35.2 |
| 10.1 | -1.01 | -0.98 | -1.09 | 0.07 | -0.06 | 0.01 | 2.40 | 2.42 | 2.26 | -0.04 | -0.02 | 0.02 | 0.880 | 1.342 | 137.33 | 34.0 |
| 10.2 | -0.96 | -0.92 | -0.99 | 0.08 | -0.04 | 0.01 | 2.40 | 2.43 | 2.26 | -0.01 | -0.04 | 0.02 | 0.892 | 1.325 | 136.95 | 33.1 |
| 10.5 | -0.85 | -0.88 | -0.81 | 0.03 | 0.02 | -0.02 | 2.27 | 2.33 | 2.27 | 0.05 | 0.00 | 0.01 | 0.893 | 1.283 | 136.55 | 31.7 |
| 11.0 | -0.54 | -0.63 | -0.69 | -0.06 | -0.06 | 0.03 | 2.22 | 2.21 | 2.19 | 0.01 | 0.00 | -0.02 | 0.914 | 1.208 | 134.67 | 28.6 |
| 11.5 | -0.48 | -0.54 | -0.60 | -0.08 | -0.02 | 0.01 | 2.27 | 2.20 | 2.10 | -0.08 | -0.03 | 0.04 | 0.926 | 1.183 | 137.85 | 27.6 |
| 12.0 | -0.48 | -0.47 | -0.49 | 0.03 | 0.00 | 0.01 | 2.13 | 2.00 | 1.97 | -0.12 | -0.02 | -0.01 | 0.897 | 1.133 | 137.83 | 26.5 |
| 12.5 | -0.34 | -0.27 | -0.28 | 0.05 | 0.04 | 0.00 | 1.99 | 1.87 | 1.83 | -0.12 | 0.01 | 0.00 | 0.901 | 1.054 | 133.47 | 23.7 |
| 13.0 | -0.23 | -0.15 | -0.13 | 0.11 | -0.02 | 0.00 | 1.95 | 1.84 | 1.76 | -0.09 | 0.00 | 0.02 | 0.918 | 1.006 | 132.60 | 21.7 |
| 13.5 | -0.16 | -0.04 | 0.05 | 0.10 | -0.02 | 0.00 | 1.88 | 1.85 | 1.82 | -0.06 | 0.01 | 0.00 | 0.948 | 0.974 | 133.31 | 20.1 |
| 14.0 | -0.18 | -0.06 | -0.03 | 0.13 | -0.01 | 0.00 | 1.86 | 1.88 | 1.93 | 0.03 | 0.00 | 0.00 | 0.949 | 0.996 | 141.29 | 20.8 |
| 14.5 | -0.15 | -0.10 | -0.10 | 0.07 | -0.01 | 0.00 | 1.75 | 1.81 | 1.82 | 0.06 | -0.01 | 0.01 | 0.917 | 0.978 | 143.69 | 20.8 |
| 15.0 | -0.12 | -0.07 | -0.05 | 0.05 | 0.02 | -0.01 | 1.70 | 1.70 | 1.75 | 0.01 | -0.01 | 0.01 | 0.904 | 0.948 | 144.13 | 20.1 |
| 15.5 | -0.11 | -0.03 | -0.04 | 0.09 | 0.02 | -0.01 | 1.66 | 1.66 | 1.71 | 0.03 | 0.01 | -0.02 | 0.899 | 0.932 | 146.40 | 19.7 |
| 16.0 | -0.10 | -0.01 | -0.08 | 0.08 | -0.01 | 0.02 | 1.54 | 1.61 | 1.62 | 0.08 | 0.03 | -0.01 | 0.874 | 0.910 | 147.61 | 19.5 |
| 16.5 | -0.05 | 0.02 | -0.01 | 0.03 | 0.00 | 0.00 | 1.46 | 1.58 | 1.55 | 0.10 | 0.02 | -0.01 | 0.871 | 0.877 | 146.73 | 18.5 |
| 17.0 | 0.03 | 0.03 | 0.04 | 0.02 | -0.02 | 0.02 | 1.43 | 1.52 | 1.55 | 0.10 | 0.03 | 0.00 | 0.876 | 0.856 | 147.50 | 17.6 |
| 17.5 | 0.06 | 0.04 | 0.00 | -0.05 | -0.02 | 0.01 | 1.39 | 1.53 | 1.52 | 0.12 | 0.02 | 0.00 | 0.869 | 0.851 | 150.92 | 17.5 |
| 18.0 | 0.12 | 0.01 | -0.02 | -0.09 | -0.07 | 0.03 | 1.41 | 1.46 | 1.46 | 0.07 | 0.00 | 0.01 | 0.860 | 0.838 | 152.87 | 17.4 |
| 18.5 | 0.05 | 0.00 | -0.02 | -0.08 | -0.04 | 0.02 | 1.41 | 1.44 | 1.38 | 0.01 | -0.04 | 0.02 | 0.842 | 0.837 | 156.97 | 17.8 |
| 19.0 | 0.09 | 0.01 | 0.00 | -0.05 | -0.04 | 0.02 | 1.33 | 1.33 | 1.33 | -0.02 | -0.04 | 0.03 | 0.826 | 0.805 | 155.07 | 17.1 |
| 19.5 | 0.09 | 0.01 | 0.02 | -0.05 | 0.00 | -0.01 | 1.37 | 1.36 | 1.34 | -0.02 | -0.05 | 0.03 | 0.835 | 0.812 | 160.39 | 17.1 |
| 20.0 | 0.01 | -0.02 | -0.06 | -0.02 | 0.01 | -0.01 | 1.37 | 1.30 | 1.31 | -0.05 | -0.04 | 0.03 | 0.807 | 0.821 | 166.42 | 18.1 |
| 20.5 | -0.07 | -0.07 | -0.04 | 0.01 | 0.03 | -0.04 | 1.28 | 1.26 | 1.22 | 0.00 | -0.04 | 0.02 | 0.771 | 0.811 | 168.47 | 18.7 |
| 21.0 | -0.08 | -0.08 | -0.11 | -0.03 | 0.03 | -0.01 | 1.21 | 1.21 | 1.23 | -0.03 | -0.01 | 0.00 | 0.751 | 0.809 | 172.12 | 19.3 |
| 21.5 | -0.10 | -0.15 | -0.14 | 0.00 | 0.02 | -0.02 | 1.16 | 1.14 | 1.09 | -0.01 | -0.01 | 0.01 | 0.710 | 0.797 | 173.58 | 20.2 |

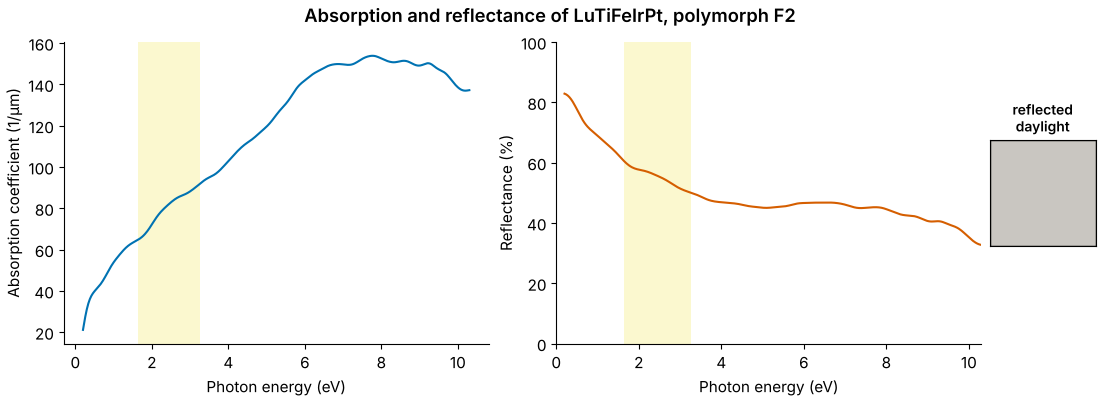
Ordering F2-1 (P-1). The absorption coefficient of the mean permittivity (left), and the reflectance face on as a mean over polarisations, smoothed by 0.05 eV (middle). Yellow marks the visible range. The square is the colour of reflected daylight.

Reflected daylight has the CIELAB coordinates L* 80, a* 0, b* 3, which is light grey.

#### Energy loss and films

A fast electron loses energy in proportion to −Im(1/ε), which peaks at a plasmon, where ε₁ passes through zero. A peak at which ε₁ stays far from zero comes from transitions between bands, and the main plasmon can lie above the range shown. Local fields, which are left out, move such peaks. The curve is highest near the end of its range, and isn't reliable there, since local fields can damp such a rise strongly and the calculated bands are running out.

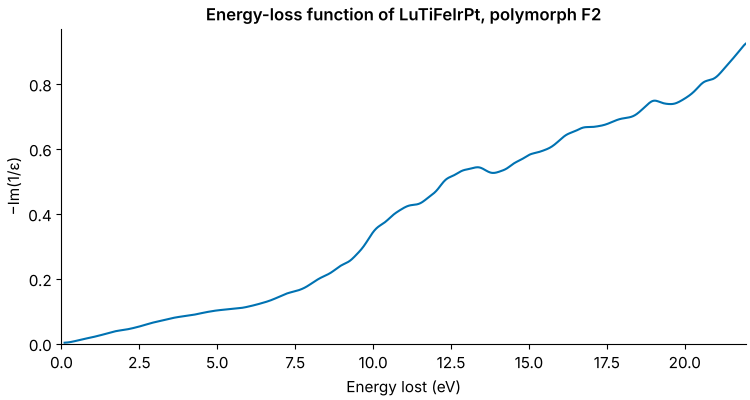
Ordering F2-1 (P-1). The loss function of the mean permittivity, as fast electrons would see it at small angles, smoothed by 0.1 eV.

A free-standing film of thickness d passes the share |(1 − r²) e^(iδ) / (1 − r² e^(2iδ))|² of the light, with r = (√ε − 1)/(√ε + 1) and δ = 2π √ε d/λ. The table gives it in %, for the mean permittivity.

| Wavelength (nm) | 5 nm | 20 nm | 50 nm |
| --- | --- | --- | --- |
| 193 | 38.5 | 4.5 | 0.1 |
| 248 | 38.1 | 6.0 | 0.2 |
| 355 | 40.4 | 7.9 | 0.5 |
| 405 | 40.4 | 8.1 | 0.6 |
| 486 | 39.3 | 7.8 | 0.7 |
| 589 | 38.5 | 7.9 | 0.9 |
| 656 | 39.7 | 8.5 | 1.2 |
| 1064 | 38.1 | 7.9 | 1.3 |
| 1550 | 37.3 | 7.8 | 1.5 |
| 2500 | 35.4 | 7.1 | 1.4 |

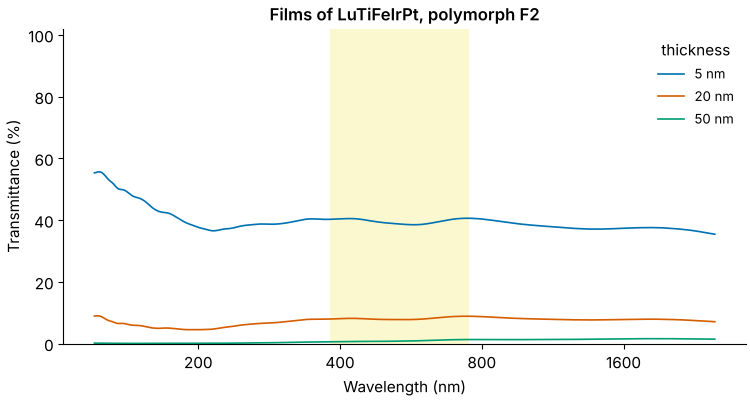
Ordering F2-1 (P-1). The transmittance of free-standing films of fine grains. Yellow marks the visible range.

#### Error bars

Each value was found again on each mesh alone. Its error bar is their standard deviation. The meshes are close to each other, so that covers only part of the sampling's error, and not the smearing, the functional or the assumed damping.

|  | Value | 2×2×2 | 3×3×2 | 3×3×3 | ± |
| --- | --- | --- | --- | --- | --- |
| Plasma energy of the free electrons, as a root mean square (eV) | 1.86 | left out | 1.80 | 1.92 | 0.08 |
| Least principal plasma energy (eV) | 1.66 | left out | 1.53 | 1.72 | 0.13 |
| Greatest principal plasma energy (eV) | 2.09 | left out | 2.05 | 2.18 | 0.09 |
| Reflectance at 193 nm (%) | 46.7 | 46.5 | 46.8 | 46.9 | 0.2 |
| Reflectance at 450 nm (%) | 53.4 | 53.9 | 53.0 | 53.5 | 0.5 |
| Reflectance at 589 nm (%) | 57.4 | 57.9 | 57.1 | 57.2 | 0.4 |
| Reflectance at 1550 nm (%) | 71.3 | 72.7 | 69.8 | 71.3 | 1.5 |

### Ordering F2-87 (C2)

#### Set-up

The cell has 40 atoms, and these vectors in Å, which fix the axes x, y and z and all fractional coordinates: a₁ = (7.9683, -4.8870, 0.0000); a₂ = (7.9683, 4.8870, 0.0000); a₃ = (0.0572, 4.8870, 8.3268). The ground state is that of r²SCAN+rVV10 in VASP, at 600 eV on a 3×3×3 mesh, with 704 valence electrons. No Hubbard U is added. The spins are collinear, with opposed sublattices, as in the relaxation, which need not be the lowest order.

```
       N       E                     dE             d eps       ncg     rms          rms(c)
DAV:   1     0.302072396937E+05    0.30207E+05   -0.18754E+05 25020   0.577E+03
DAV:   2     0.124741831185E+05   -0.17733E+05   -0.15978E+05 19770   0.211E+03
DAV:   3     0.179402433527E+04   -0.10680E+05   -0.10227E+05 24585   0.121E+03
DAV:   4    -0.948620953087E+03   -0.27426E+04   -0.26021E+04 32070   0.789E+02
DAV:   5    -0.147162263279E+04   -0.52300E+03   -0.47596E+03 31800   0.375E+02
DAV:   6    -0.161967971749E+04   -0.14806E+03   -0.13411E+03 32400   0.193E+02    0.326E+02
DAV:   7    -0.129762613466E+04    0.32205E+03   -0.10769E+03 32400   0.204E+02    0.233E+02
DAV:   8    -0.143019600142E+04   -0.13257E+03   -0.78843E+02 31260   0.300E+02    0.188E+02
DAV:   9    -0.138285771983E+04    0.47338E+02   -0.63361E+02 31140   0.166E+02    0.974E+01
DAV:  10    -0.138552510339E+04   -0.26674E+01   -0.16929E+02 29970   0.135E+02    0.415E+01
DAV:  11    -0.139550198391E+04   -0.99769E+01   -0.14137E+02 31995   0.103E+02    0.488E+01
DAV:  12    -0.139231091773E+04    0.31911E+01   -0.73581E+01 31830   0.603E+01    0.285E+01
DAV:  13    -0.139496383202E+04   -0.26529E+01   -0.38478E+01 31020   0.556E+01    0.250E+01
DAV:  14    -0.139530311948E+04   -0.33929E+00   -0.21404E+01 31605   0.380E+01    0.164E+01
DAV:  15    -0.139696961867E+04   -0.16665E+01   -0.96407E+00 30495   0.271E+01    0.122E+01
DAV:  16    -0.139783974581E+04   -0.87013E+00   -0.73844E+00 31695   0.203E+01    0.101E+01
DAV:  17    -0.139872446815E+04   -0.88472E+00   -0.48648E+00 31560   0.182E+01    0.626E+00
DAV:  18    -0.139919519797E+04   -0.47073E+00   -0.31930E+00 31350   0.157E+01    0.440E+00
DAV:  19    -0.139938525578E+04   -0.19006E+00   -0.22115E+00 31260   0.120E+01    0.412E+00
DAV:  20    -0.139953585492E+04   -0.15060E+00   -0.12328E+00 31935   0.686E+00    0.302E+00
DAV:  21    -0.139964435221E+04   -0.10850E+00   -0.76687E-01 31650   0.567E+00    0.187E+00
DAV:  22    -0.139970507959E+04   -0.60727E-01   -0.70861E-01 32130   0.561E+00    0.123E+00
DAV:  23    -0.139974313934E+04   -0.38060E-01   -0.35930E-01 30945   0.376E+00    0.105E+00
DAV:  24    -0.139976233396E+04   -0.19195E-01   -0.20445E-01 30960   0.236E+00    0.905E-01
DAV:  25    -0.139977685394E+04   -0.14520E-01   -0.13916E-01 32310   0.197E+00    0.451E-01
DAV:  26    -0.139978640114E+04   -0.95472E-02   -0.94864E-02 32085   0.137E+00    0.408E-01
DAV:  27    -0.139979127413E+04   -0.48730E-02   -0.53282E-02 30750   0.123E+00    0.207E-01
DAV:  28    -0.139979452810E+04   -0.32540E-02   -0.33726E-02 30720   0.871E-01    0.200E-01
DAV:  29    -0.139979694039E+04   -0.24123E-02   -0.23049E-02 29610   0.569E-01    0.162E-01
DAV:  30    -0.139979828431E+04   -0.13439E-02   -0.14350E-02 28500   0.520E-01    0.119E-01
DAV:  31    -0.139979915652E+04   -0.87221E-03   -0.92801E-03 27885   0.369E-01    0.786E-02
DAV:  32    -0.139979981795E+04   -0.66143E-03   -0.55581E-03 23130   0.294E-01    0.751E-02
DAV:  33    -0.139980003007E+04   -0.21212E-03   -0.38249E-03 26115   0.322E-01    0.354E-02
DAV:  34    -0.139980035828E+04   -0.32821E-03   -0.27576E-03 23640   0.191E-01    0.375E-02
DAV:  35    -0.139980050559E+04   -0.14731E-03   -0.16357E-03 21165   0.163E-01    0.235E-02
DAV:  36    -0.139980059711E+04   -0.91524E-04   -0.11156E-03 20040   0.115E-01    0.205E-02
DAV:  37    -0.139980067424E+04   -0.77130E-04   -0.71562E-04 18840   0.948E-02    0.140E-02
DAV:  38    -0.139980071221E+04   -0.37961E-04   -0.45310E-04 15135   0.755E-02    0.999E-03
DAV:  39    -0.139980073090E+04   -0.18690E-04   -0.29860E-04 13905   0.628E-02    0.698E-03
DAV:  40    -0.139980074600E+04   -0.15109E-04   -0.21154E-04 13920   0.531E-02    0.561E-03
DAV:  41    -0.139980075837E+04   -0.12363E-04   -0.13192E-04 12735   0.518E-02    0.534E-03
DAV:  42    -0.139980076127E+04   -0.29063E-05   -0.90746E-05 12600   0.435E-02
   1 F= -.13998008E+04 E0= -.13997338E+04  d E =-.133918E+00  mag=    13.9752
```

Its density was then held while many empty bands were found on other meshes. ε₂ is the sum of the squared dipoles of all the vertical transitions at each energy, broadened by Gaussians of 0.2 eV, and ε₁ follows from it by the Kramers–Kronig relation. This treats electrons and holes as independent, so it has no excitons, no local fields and no transitions that need a phonon. These are the optical run's main settings.

```
ENCUT = 600
NBANDS = 548
ISMEAR = 0
SIGMA = 0.2
ISPIN = 2
METAGGA = R2SCAN
LUSE_VDW = True
BPARAM = 11.95
CPARAM = 0.0093
ICHARG = 11
LOPTICS = True
OMEGAMAX = 120
NEDOS = 12001
CSHIFT = 0.01
```

#### Convergence

Bands cross the Fermi level, so there is no gap, and the free electrons screen light with a plasma energy ωp, which their velocities at the Fermi level set. A run is complete up to its top band's lowest level, measured from the Fermi level, and VASP rounds the number of bands up to suit its processors.

On the 2×2×2 mesh VASP gives this tensor of ωp², in eV²:

```
 plasma frequency squared (from intraband transitions)
       0.000       0.000      -0.000
       0.000       0.000      -0.000
      -0.000      -0.000       0.000
```

On the 3×3×2 mesh VASP gives this tensor of ωp², in eV²:

```
 plasma frequency squared (from intraband transitions)
       2.332      -0.000      -0.110
      -0.000       2.603      -0.000
      -0.110      -0.000       4.637
```

On the 3×3×3 mesh VASP gives this tensor of ωp², in eV²:

```
 plasma frequency squared (from intraband transitions)
       2.430      -0.000      -0.170
      -0.000       2.814      -0.000
      -0.170      -0.000       4.075
```

| Mesh | Distinct points | Bands | Complete to (eV) | ωp² along x (eV²) | Along y | Along z |
| --- | --- | --- | --- | --- | --- | --- |
| 2×2×2 | 6 | 570 | 19.4 | 0.00 | 0.00 | 0.00 |
| 3×3×2 | 10 | 600 | 21.97 | 2.33 | 2.60 | 4.64 |
| 3×3×3 | 10 | 600 | 22.01 | 2.43 | 2.81 | 4.08 |

A metal's sums are rough, so the meshes are averaged. Symmetry cancels the velocity at every point of the 2×2×2 mesh, so its ωp² is left out of the mean, and it takes the others'. The free electrons add −ωp² / (ω (ω + iγ)) to the tensor, with an assumed damping γ of 0.1 eV. VASP's mean ωp² is 3.148 eV², whose root is 1.77 eV.

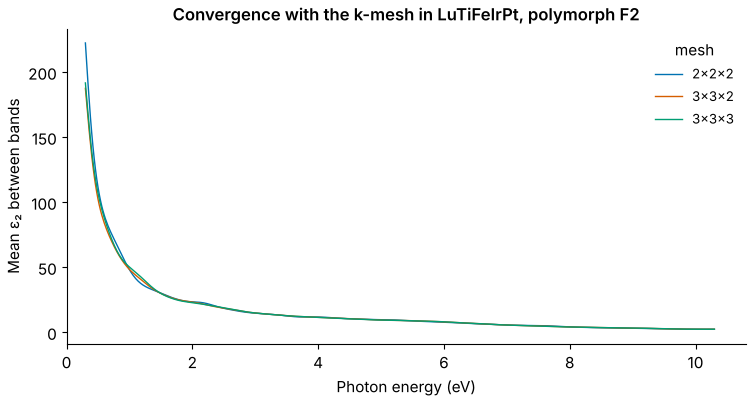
Ordering F2-87 (C2). The mean ε₂ of transitions between bands on each k-mesh, as calculated, with no shift and no further smoothing.

#### The spectrum

 These are rows of VASP's imaginary part, every 0.1 eV and then every 0.5, on the 3×3×3 mesh, which has only the transitions between bands.

```
  frequency dependent IMAGINARY DIELECTRIC FUNCTION (independent particle, no local field effects) density-density
     E(ev)      X         Y         Z
    0.100000  176.826180  176.848126  186.863931
    0.200000  227.977093  233.304016  239.433861
    0.300000  187.347428  196.023241  191.871804
    0.400000  138.961702  144.371934  135.548081
    0.500000  110.288367  109.167708  101.826220
    0.600000   93.508869   87.052694   83.123706
    0.700000   79.171851   71.680351   70.636098
    0.800000   65.629392   61.152992   61.435086
    0.900000   55.789646   54.748536   54.866723
    1.000000   50.176127   50.533031   49.949944
    1.100000   46.451785   46.363312   45.624886
    1.200000   42.872723   41.205314   41.269957
    1.300000   39.274623   35.743147   36.627259
    1.400000   35.909858   31.371675   32.068689
    1.500000   32.682552   28.522529   28.457738
    1.600000   29.608863   26.721143   26.130663
    1.700000   26.993543   25.484846   24.614043
    1.800000   24.949277   24.661075   23.496050
    1.900000   23.419702   24.170555   22.797220
    2.000000   22.307355   23.683999   22.462342
    2.100000   21.333536   22.893343   22.205243
    2.200000   20.304416   21.947648   21.815144
    2.300000   19.347343   21.144165   21.137754
    2.400000   18.619331   20.444313   20.082578
    2.500000   18.051472   19.621380   18.874154
    2.600000   17.433814   18.604092   17.834617
    2.700000   16.650966   17.534448   16.980076
    2.800000   15.828557   16.567416   16.173792
    2.900000   15.195030   15.746799   15.411360
    3.000000   14.801103   15.075504   14.755013
    3.100000   14.509505   14.512282   14.211144
    3.200000   14.231081   13.973138   13.734193
    3.300000   13.977512   13.413962   13.288294
    3.400000   13.760052   12.817892   12.892078
    3.500000   13.564273   12.220254   12.564499
    3.600000   13.366076   11.737213   12.288722
    3.700000   13.144510   11.427984   12.037244
    3.800000   12.908108   11.214147   11.760479
    3.900000   12.691018   10.978686   11.435679
    4.000000   12.493030   10.718400   11.115856
    4.100000   12.268570   10.553952   10.827825
    4.200000   11.998544   10.522823   10.550623
    4.300000   11.711655   10.482075   10.319854
    4.400000   11.434292   10.322565   10.173332
    4.500000   11.150553   10.101128   10.058471
    4.600000   10.827233    9.888085    9.926765
    4.700000   10.453224    9.684653    9.799720
    4.800000   10.050285    9.490265    9.700448
    4.900000    9.685265    9.326421    9.638124
    5.000000    9.398200    9.217126    9.632287
    5.100000    9.152998    9.170801    9.669198
    5.200000    8.929961    9.172451    9.660255
    5.300000    8.737873    9.179060    9.537143
    5.400000    8.540270    9.158141    9.368519
    5.500000    8.304638    9.146241    9.274517
    5.600000    8.059268    9.173653    9.253364
    5.700000    7.827453    9.151005    9.192005
    5.800000    7.608839    8.973991    9.046290
    5.900000    7.418356    8.681192    8.877656
    6.000000    7.245110    8.364870    8.693555
    6.100000    7.036835    8.039852    8.427141
    6.200000    6.782295    7.708232    8.083612
    6.300000    6.552709    7.425194    7.761329
    6.400000    6.397486    7.220922    7.519553
    6.500000    6.259571    7.036336    7.316004
    6.600000    6.069960    6.781644    7.069229
    6.700000    5.844448    6.440659    6.738936
    6.800000    5.656044    6.079839    6.371125
    6.900000    5.547120    5.764596    6.042260
    7.000000    5.486162    5.526407    5.765280
    7.100000    5.420204    5.378023    5.516256
    7.200000    5.339624    5.285621    5.294739
    7.300000    5.267378    5.169699    5.098852
    7.400000    5.204339    4.989967    4.897313
    7.500000    5.115870    4.775884    4.680859
    7.600000    4.955560    4.573936    4.500175
    7.700000    4.713732    4.414359    4.390422
    7.800000    4.450739    4.296587    4.311469
    7.900000    4.252637    4.189102    4.214573
    8.000000    4.155184    4.068397    4.104432
    8.100000    4.120937    3.936664    3.997433
    8.200000    4.088572    3.805394    3.890980
    8.300000    4.022983    3.695300    3.788261
    8.400000    3.924038    3.617176    3.693896
    8.500000    3.810110    3.547363    3.598508
    8.600000    3.680174    3.467479    3.495921
    8.700000    3.524650    3.398144    3.397997
    8.800000    3.367618    3.357370    3.315217
    8.900000    3.248095    3.325892    3.251647
    9.000000    3.186982    3.276358    3.222607
    9.100000    3.161210    3.199934    3.214180
    9.200000    3.111658    3.097585    3.161222
    9.300000    3.020410    2.981692    3.031424
    9.400000    2.928907    2.873601    2.871175
    9.500000    2.854203    2.770957    2.732124
    9.600000    2.758502    2.652143    2.611870
    9.700000    2.626666    2.524953    2.498243
    9.800000    2.514109    2.418826    2.411433
    9.900000    2.471052    2.339435    2.360606
   10.000000    2.478097    2.283819    2.326524
   10.100000    2.485825    2.274472    2.302511
   10.200000    2.465177    2.327278    2.291931
   10.300000    2.416345    2.406148    2.285201
   10.500000    2.324590    2.405714    2.287652
   11.000000    2.334090    2.167292    2.229877
   11.500000    2.243934    2.181124    2.121926
   12.000000    2.129448    1.981424    1.922549
   12.500000    2.086215    1.828095    1.824039
   13.000000    1.951318    1.766008    1.766654
   13.500000    1.941224    1.772559    1.775893
   14.000000    1.845848    1.864090    1.818890
   14.500000    1.679957    1.862883    1.855845
   15.000000    1.707724    1.725793    1.818259
   15.500000    1.662507    1.727386    1.749994
   16.000000    1.529194    1.648586    1.628069
   16.500000    1.403114    1.633936    1.537664
   17.000000    1.338710    1.564329    1.517745
   17.500000    1.298544    1.553986    1.480034
   18.000000    1.339935    1.488677    1.479735
   18.500000    1.402728    1.383156    1.370326
   19.000000    1.342732    1.351873    1.333054
```

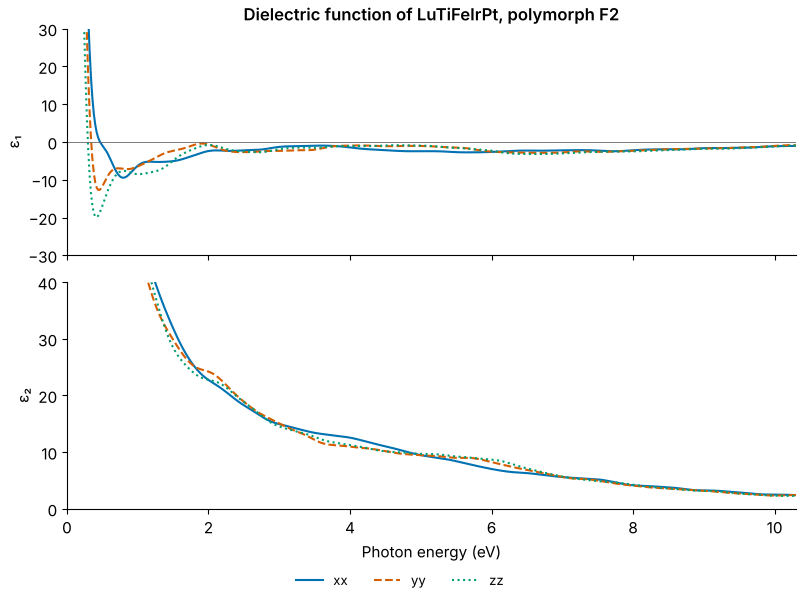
Ordering F2-87 (C2). The real (top) and imaginary (bottom) diagonal parts of the dielectric tensor from independent transitions in r²SCAN+rVV10, with the free electrons' term. It is drawn from 0.1 eV, with the scales cut.

The table gives the tensor that results, in the axes above, each value as a mean over 0.02 eV. The complex index is n + ik = √ε, the absorption coefficient is α = 4πk/λ, and the reflectance face on is |(√ε − 1)/(√ε + 1)|². In the table n, k and α are those of the mean of the tensor's diagonal, and R is the mean over its three principal polarisations.

| Energy (eV) | ε₁ xx | ε₁ yy | ε₁ zz | ε₂ xx | ε₂ yy | ε₂ zz | n | k | α (1/µm) | R (%) |
| --- | --- | --- | --- | --- | --- | --- | --- | --- | --- | --- |
| 0.2 | 113.82 | 100.78 | 64.05 | 261.93 | 275.52 | 296.09 | 13.890 | 10.002 | 20.27 | 82.8 |
| 0.3 | 33.55 | 17.57 | -1.78 | 206.16 | 211.55 | 215.54 | 10.681 | 9.881 | 30.05 | 81.8 |
| 0.4 | 4.56 | -10.70 | -19.78 | 149.35 | 146.57 | 147.19 | 8.346 | 8.849 | 35.87 | 79.9 |
| 0.5 | -0.91 | -11.75 | -16.91 | 115.10 | 106.23 | 107.30 | 7.076 | 7.741 | 39.23 | 77.4 |
| 0.6 | -3.99 | -8.33 | -11.86 | 95.83 | 84.87 | 85.51 | 6.366 | 6.970 | 42.39 | 75.3 |
| 0.7 | -7.92 | -7.00 | -8.62 | 80.79 | 72.17 | 72.74 | 5.822 | 6.461 | 45.84 | 73.6 |
| 0.8 | -9.47 | -7.12 | -7.65 | 67.13 | 62.47 | 64.24 | 5.340 | 6.050 | 49.05 | 72.2 |
| 0.9 | -8.18 | -7.12 | -8.11 | 56.68 | 54.20 | 57.10 | 4.936 | 5.672 | 51.74 | 70.7 |
| 1.0 | -6.31 | -6.49 | -8.52 | 49.92 | 47.39 | 50.40 | 4.617 | 5.332 | 54.04 | 69.2 |
| 1.1 | -5.34 | -5.60 | -8.35 | 45.41 | 42.08 | 44.57 | 4.362 | 5.046 | 56.25 | 67.8 |
| 1.2 | -5.23 | -4.69 | -7.99 | 41.63 | 37.80 | 39.69 | 4.134 | 4.802 | 58.41 | 66.5 |
| 1.3 | -5.30 | -3.68 | -7.47 | 38.05 | 34.42 | 35.30 | 3.928 | 4.573 | 60.25 | 65.2 |
| 1.4 | -5.24 | -2.84 | -6.43 | 34.81 | 31.92 | 31.39 | 3.757 | 4.353 | 61.77 | 63.9 |
| 1.5 | -5.08 | -2.36 | -4.93 | 31.87 | 29.85 | 28.44 | 3.620 | 4.151 | 63.11 | 62.5 |
| 1.6 | -4.72 | -1.96 | -3.56 | 29.21 | 27.91 | 26.48 | 3.512 | 3.968 | 64.34 | 61.1 |
| 1.7 | -4.14 | -1.39 | -2.58 | 26.95 | 26.26 | 25.05 | 3.430 | 3.803 | 65.53 | 59.8 |
| 1.8 | -3.50 | -0.76 | -1.78 | 25.14 | 25.14 | 23.90 | 3.376 | 3.662 | 66.81 | 58.5 |
| 1.9 | -2.88 | -0.42 | -1.11 | 23.74 | 24.57 | 23.14 | 3.346 | 3.559 | 68.53 | 57.6 |
| 2.0 | -2.40 | -0.67 | -0.80 | 22.73 | 24.21 | 22.76 | 3.315 | 3.504 | 71.04 | 57.1 |
| 2.1 | -2.24 | -1.37 | -1.01 | 21.92 | 23.54 | 22.44 | 3.252 | 3.481 | 74.08 | 56.9 |
| 2.2 | -2.29 | -2.07 | -1.56 | 21.07 | 22.46 | 21.84 | 3.155 | 3.453 | 77.00 | 56.8 |
| 2.3 | -2.37 | -2.49 | -2.08 | 20.09 | 21.19 | 20.89 | 3.045 | 3.403 | 79.34 | 56.4 |
| 2.4 | -2.32 | -2.66 | -2.37 | 19.12 | 19.98 | 19.82 | 2.945 | 3.335 | 81.11 | 55.8 |
| 2.5 | -2.21 | -2.70 | -2.50 | 18.26 | 18.89 | 18.84 | 2.860 | 3.263 | 82.68 | 55.2 |
| 2.6 | -2.15 | -2.66 | -2.63 | 17.49 | 17.90 | 17.92 | 2.781 | 3.195 | 84.21 | 54.6 |
| 2.7 | -2.08 | -2.54 | -2.72 | 16.70 | 17.03 | 16.93 | 2.703 | 3.123 | 85.47 | 53.9 |
| 2.8 | -1.88 | -2.42 | -2.60 | 15.92 | 16.33 | 15.91 | 2.638 | 3.043 | 86.35 | 53.1 |
| 2.9 | -1.56 | -2.37 | -2.27 | 15.32 | 15.70 | 15.08 | 2.592 | 2.964 | 87.13 | 52.2 |
| 3.0 | -1.31 | -2.36 | -1.91 | 14.93 | 15.06 | 14.52 | 2.559 | 2.899 | 88.16 | 51.4 |
| 3.1 | -1.17 | -2.30 | -1.68 | 14.62 | 14.43 | 14.12 | 2.527 | 2.847 | 89.45 | 50.8 |
| 3.2 | -1.12 | -2.21 | -1.54 | 14.30 | 13.88 | 13.78 | 2.495 | 2.802 | 90.89 | 50.3 |
| 3.3 | -1.09 | -2.18 | -1.48 | 13.98 | 13.38 | 13.46 | 2.461 | 2.764 | 92.45 | 49.9 |
| 3.4 | -1.05 | -2.18 | -1.51 | 13.66 | 12.80 | 13.12 | 2.420 | 2.726 | 93.95 | 49.4 |
| 3.5 | -0.99 | -2.05 | -1.54 | 13.40 | 12.15 | 12.69 | 2.378 | 2.680 | 95.05 | 48.9 |
| 3.6 | -0.96 | -1.71 | -1.46 | 13.20 | 11.61 | 12.22 | 2.350 | 2.626 | 95.83 | 48.2 |
| 3.7 | -0.99 | -1.33 | -1.28 | 13.04 | 11.32 | 11.86 | 2.338 | 2.582 | 96.83 | 47.5 |
| 3.8 | -1.08 | -1.09 | -1.15 | 12.89 | 11.20 | 11.64 | 2.330 | 2.556 | 98.45 | 47.1 |
| 3.9 | -1.23 | -0.99 | -1.09 | 12.74 | 11.10 | 11.44 | 2.314 | 2.542 | 100.47 | 46.9 |
| 4.0 | -1.44 | -0.96 | -1.07 | 12.54 | 10.96 | 11.24 | 2.289 | 2.529 | 102.54 | 46.8 |
| 4.1 | -1.67 | -0.92 | -1.08 | 12.27 | 10.81 | 11.03 | 2.260 | 2.516 | 104.55 | 46.6 |
| 4.2 | -1.85 | -0.92 | -1.11 | 11.94 | 10.71 | 10.80 | 2.228 | 2.502 | 106.49 | 46.5 |
| 4.3 | -1.97 | -1.00 | -1.09 | 11.61 | 10.58 | 10.53 | 2.195 | 2.484 | 108.27 | 46.4 |
| 4.4 | -2.07 | -1.08 | -1.02 | 11.30 | 10.37 | 10.29 | 2.163 | 2.464 | 109.87 | 46.1 |
| 4.5 | -2.18 | -1.12 | -0.93 | 11.01 | 10.14 | 10.13 | 2.135 | 2.442 | 111.40 | 45.9 |
| 4.6 | -2.29 | -1.11 | -0.87 | 10.71 | 9.92 | 10.03 | 2.109 | 2.423 | 112.97 | 45.7 |
| 4.7 | -2.39 | -1.08 | -0.86 | 10.39 | 9.74 | 9.96 | 2.085 | 2.406 | 114.60 | 45.5 |
| 4.8 | -2.45 | -1.04 | -0.90 | 10.05 | 9.61 | 9.87 | 2.061 | 2.389 | 116.25 | 45.4 |
| 4.9 | -2.45 | -1.04 | -0.94 | 9.73 | 9.52 | 9.76 | 2.038 | 2.373 | 117.85 | 45.2 |
| 5.0 | -2.43 | -1.06 | -0.96 | 9.47 | 9.44 | 9.68 | 2.020 | 2.359 | 119.55 | 45.0 |
| 5.1 | -2.43 | -1.11 | -1.01 | 9.24 | 9.37 | 9.66 | 2.004 | 2.352 | 121.57 | 45.0 |
| 5.2 | -2.45 | -1.20 | -1.15 | 9.04 | 9.32 | 9.63 | 1.983 | 2.352 | 123.96 | 45.1 |
| 5.3 | -2.50 | -1.32 | -1.33 | 8.86 | 9.22 | 9.53 | 1.955 | 2.354 | 126.43 | 45.3 |
| 5.4 | -2.60 | -1.42 | -1.47 | 8.66 | 9.08 | 9.36 | 1.922 | 2.350 | 128.62 | 45.4 |
| 5.5 | -2.70 | -1.47 | -1.56 | 8.39 | 8.99 | 9.22 | 1.892 | 2.343 | 130.60 | 45.5 |
| 5.6 | -2.74 | -1.57 | -1.67 | 8.09 | 8.98 | 9.12 | 1.866 | 2.340 | 132.80 | 45.6 |
| 5.7 | -2.75 | -1.81 | -1.82 | 7.80 | 8.96 | 9.02 | 1.834 | 2.343 | 135.34 | 45.9 |
| 5.8 | -2.73 | -2.12 | -1.97 | 7.53 | 8.82 | 8.89 | 1.794 | 2.344 | 137.78 | 46.2 |
| 5.9 | -2.70 | -2.38 | -2.12 | 7.26 | 8.54 | 8.77 | 1.752 | 2.339 | 139.84 | 46.4 |
| 6.0 | -2.64 | -2.55 | -2.32 | 7.01 | 8.23 | 8.67 | 1.711 | 2.330 | 141.71 | 46.5 |
| 6.1 | -2.56 | -2.66 | -2.60 | 6.79 | 7.93 | 8.51 | 1.668 | 2.322 | 143.54 | 46.7 |
| 6.2 | -2.46 | -2.74 | -2.89 | 6.60 | 7.64 | 8.22 | 1.622 | 2.308 | 145.06 | 46.8 |
| 6.3 | -2.36 | -2.79 | -3.08 | 6.46 | 7.36 | 7.83 | 1.577 | 2.288 | 146.08 | 46.8 |
| 6.4 | -2.29 | -2.82 | -3.16 | 6.37 | 7.09 | 7.45 | 1.539 | 2.265 | 146.89 | 46.7 |
| 6.5 | -2.29 | -2.84 | -3.19 | 6.29 | 6.85 | 7.12 | 1.505 | 2.244 | 147.84 | 46.7 |
| 6.6 | -2.31 | -2.87 | -3.20 | 6.16 | 6.61 | 6.81 | 1.467 | 2.225 | 148.81 | 46.8 |
| 6.7 | -2.32 | -2.88 | -3.21 | 6.01 | 6.35 | 6.50 | 1.429 | 2.201 | 149.45 | 46.7 |
| 6.8 | -2.29 | -2.87 | -3.17 | 5.85 | 6.11 | 6.20 | 1.393 | 2.172 | 149.72 | 46.6 |
| 6.9 | -2.25 | -2.85 | -3.11 | 5.71 | 5.86 | 5.93 | 1.361 | 2.142 | 149.82 | 46.4 |
| 7.0 | -2.22 | -2.78 | -3.03 | 5.59 | 5.60 | 5.68 | 1.333 | 2.110 | 149.70 | 46.1 |
| 7.1 | -2.18 | -2.65 | -2.93 | 5.49 | 5.40 | 5.46 | 1.313 | 2.076 | 149.40 | 45.6 |
| 7.2 | -2.16 | -2.53 | -2.81 | 5.40 | 5.30 | 5.28 | 1.301 | 2.048 | 149.48 | 45.2 |
| 7.3 | -2.17 | -2.50 | -2.73 | 5.33 | 5.25 | 5.15 | 1.290 | 2.032 | 150.35 | 45.0 |
| 7.4 | -2.20 | -2.55 | -2.67 | 5.26 | 5.15 | 5.02 | 1.271 | 2.022 | 151.68 | 45.0 |
| 7.5 | -2.28 | -2.60 | -2.61 | 5.18 | 4.97 | 4.87 | 1.244 | 2.012 | 152.92 | 45.2 |
| 7.6 | -2.39 | -2.61 | -2.54 | 5.02 | 4.75 | 4.75 | 1.213 | 1.996 | 153.74 | 45.4 |
| 7.7 | -2.46 | -2.55 | -2.50 | 4.78 | 4.54 | 4.67 | 1.180 | 1.974 | 154.07 | 45.4 |
| 7.8 | -2.43 | -2.47 | -2.51 | 4.51 | 4.37 | 4.56 | 1.150 | 1.948 | 153.99 | 45.4 |
| 7.9 | -2.32 | -2.40 | -2.53 | 4.28 | 4.22 | 4.41 | 1.122 | 1.917 | 153.50 | 45.1 |
| 8.0 | -2.18 | -2.33 | -2.50 | 4.13 | 4.08 | 4.22 | 1.100 | 1.884 | 152.75 | 44.7 |
| 8.1 | -2.07 | -2.26 | -2.44 | 4.06 | 3.94 | 4.05 | 1.084 | 1.852 | 152.07 | 44.2 |
| 8.2 | -2.00 | -2.18 | -2.36 | 4.00 | 3.81 | 3.91 | 1.071 | 1.824 | 151.56 | 43.8 |
| 8.3 | -1.97 | -2.08 | -2.27 | 3.93 | 3.71 | 3.79 | 1.059 | 1.797 | 151.19 | 43.3 |
| 8.4 | -1.95 | -1.99 | -2.20 | 3.85 | 3.63 | 3.69 | 1.049 | 1.774 | 151.06 | 42.9 |
| 8.5 | -1.93 | -1.93 | -2.15 | 3.77 | 3.57 | 3.59 | 1.038 | 1.755 | 151.24 | 42.6 |
| 8.6 | -1.94 | -1.89 | -2.10 | 3.67 | 3.50 | 3.48 | 1.022 | 1.738 | 151.48 | 42.5 |
| 8.7 | -1.93 | -1.86 | -2.03 | 3.52 | 3.42 | 3.36 | 1.001 | 1.716 | 151.27 | 42.4 |
| 8.8 | -1.86 | -1.82 | -1.94 | 3.36 | 3.34 | 3.26 | 0.984 | 1.686 | 150.40 | 41.9 |
| 8.9 | -1.74 | -1.78 | -1.85 | 3.25 | 3.26 | 3.20 | 0.977 | 1.656 | 149.40 | 41.3 |
| 9.0 | -1.63 | -1.75 | -1.78 | 3.22 | 3.18 | 3.16 | 0.975 | 1.635 | 149.11 | 40.7 |
| 9.1 | -1.60 | -1.72 | -1.77 | 3.22 | 3.09 | 3.13 | 0.969 | 1.624 | 149.77 | 40.5 |
| 9.2 | -1.62 | -1.70 | -1.79 | 3.16 | 2.98 | 3.06 | 0.950 | 1.614 | 150.48 | 40.7 |
| 9.3 | -1.61 | -1.64 | -1.79 | 3.05 | 2.86 | 2.93 | 0.925 | 1.593 | 150.11 | 40.7 |
| 9.4 | -1.57 | -1.56 | -1.73 | 2.95 | 2.76 | 2.79 | 0.907 | 1.562 | 148.85 | 40.3 |
| 9.5 | -1.53 | -1.48 | -1.64 | 2.87 | 2.70 | 2.67 | 0.895 | 1.534 | 147.68 | 39.8 |
| 9.6 | -1.50 | -1.43 | -1.56 | 2.77 | 2.63 | 2.59 | 0.883 | 1.508 | 146.73 | 39.3 |
| 9.7 | -1.43 | -1.38 | -1.48 | 2.64 | 2.54 | 2.51 | 0.868 | 1.477 | 145.25 | 38.8 |
| 9.8 | -1.32 | -1.29 | -1.40 | 2.55 | 2.44 | 2.44 | 0.859 | 1.440 | 143.07 | 37.9 |
| 9.9 | -1.21 | -1.17 | -1.31 | 2.51 | 2.36 | 2.37 | 0.859 | 1.403 | 140.78 | 36.7 |
| 10.0 | -1.13 | -1.03 | -1.21 | 2.49 | 2.33 | 2.31 | 0.867 | 1.370 | 138.87 | 35.3 |
| 10.1 | -1.08 | -0.92 | -1.10 | 2.48 | 2.35 | 2.27 | 0.880 | 1.346 | 137.75 | 34.2 |
| 10.2 | -1.06 | -0.86 | -1.01 | 2.46 | 2.40 | 2.27 | 0.892 | 1.332 | 137.65 | 33.4 |
| 10.5 | -0.90 | -0.87 | -0.82 | 2.23 | 2.37 | 2.27 | 0.890 | 1.287 | 136.95 | 31.9 |
| 11.0 | -0.54 | -0.67 | -0.72 | 2.23 | 2.25 | 2.21 | 0.916 | 1.217 | 135.73 | 28.9 |
| 11.5 | -0.46 | -0.62 | -0.64 | 2.33 | 2.16 | 2.12 | 0.923 | 1.194 | 139.15 | 28.0 |
| 12.0 | -0.53 | -0.50 | -0.51 | 2.20 | 1.93 | 1.96 | 0.890 | 1.141 | 138.83 | 27.0 |
| 12.5 | -0.39 | -0.28 | -0.31 | 2.08 | 1.82 | 1.82 | 0.897 | 1.064 | 134.78 | 24.1 |
| 13.0 | -0.35 | -0.12 | -0.18 | 1.98 | 1.78 | 1.76 | 0.904 | 1.018 | 134.08 | 22.4 |
| 13.5 | -0.26 | -0.01 | 0.02 | 1.93 | 1.79 | 1.81 | 0.938 | 0.982 | 134.40 | 20.5 |
| 14.0 | -0.29 | 0.01 | -0.07 | 1.85 | 1.91 | 1.92 | 0.943 | 1.003 | 142.32 | 21.2 |
| 14.5 | -0.25 | -0.09 | -0.12 | 1.71 | 1.85 | 1.82 | 0.907 | 0.988 | 145.27 | 21.4 |
| 15.0 | -0.19 | -0.10 | -0.09 | 1.70 | 1.69 | 1.75 | 0.892 | 0.959 | 145.82 | 20.7 |
| 15.5 | -0.21 | 0.00 | -0.05 | 1.62 | 1.69 | 1.72 | 0.891 | 0.940 | 147.67 | 20.1 |
| 16.0 | -0.20 | 0.00 | -0.14 | 1.50 | 1.66 | 1.62 | 0.862 | 0.925 | 150.02 | 20.3 |
| 16.5 | -0.12 | -0.03 | -0.05 | 1.39 | 1.63 | 1.54 | 0.854 | 0.892 | 149.11 | 19.4 |
| 17.0 | -0.03 | 0.00 | 0.00 | 1.35 | 1.59 | 1.55 | 0.861 | 0.868 | 149.54 | 18.4 |
| 17.5 | 0.04 | -0.06 | -0.05 | 1.33 | 1.59 | 1.50 | 0.851 | 0.866 | 153.56 | 18.5 |
| 18.0 | 0.09 | -0.11 | -0.09 | 1.36 | 1.49 | 1.47 | 0.837 | 0.859 | 156.68 | 18.6 |
| 18.5 | 0.05 | -0.12 | -0.09 | 1.41 | 1.42 | 1.37 | 0.821 | 0.853 | 160.03 | 18.9 |
| 19.0 | 0.02 | -0.10 | -0.08 | 1.34 | 1.30 | 1.30 | 0.794 | 0.826 | 159.13 | 18.6 |

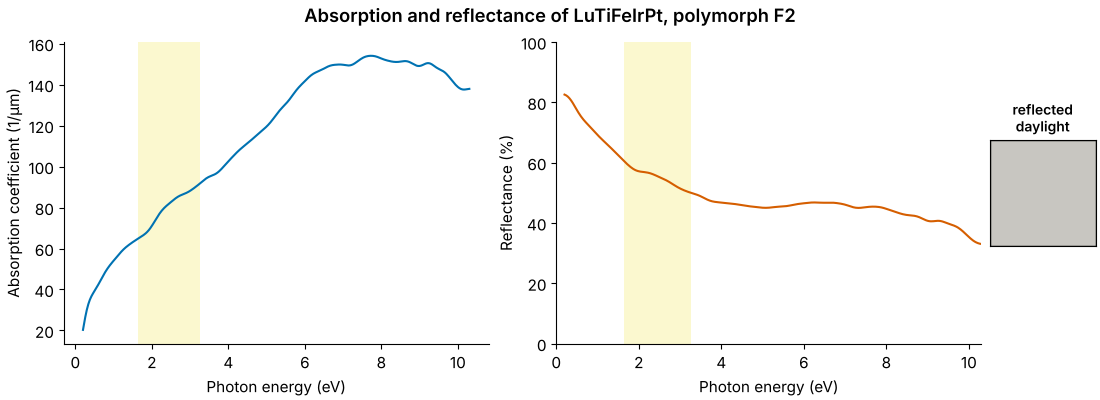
Ordering F2-87 (C2). The absorption coefficient of the mean permittivity (left), and the reflectance face on as a mean over polarisations, smoothed by 0.05 eV (middle). Yellow marks the visible range. The square is the colour of reflected daylight.

Reflected daylight has the CIELAB coordinates L* 80, a* 0, b* 3, which is light grey.

#### Energy loss and films

A fast electron loses energy in proportion to −Im(1/ε), which peaks at a plasmon, where ε₁ passes through zero. A peak at which ε₁ stays far from zero comes from transitions between bands, and the main plasmon can lie above the range shown. Local fields, which are left out, move such peaks. The curve is highest near the end of its range, and isn't reliable there, since local fields can damp such a rise strongly and the calculated bands are running out.

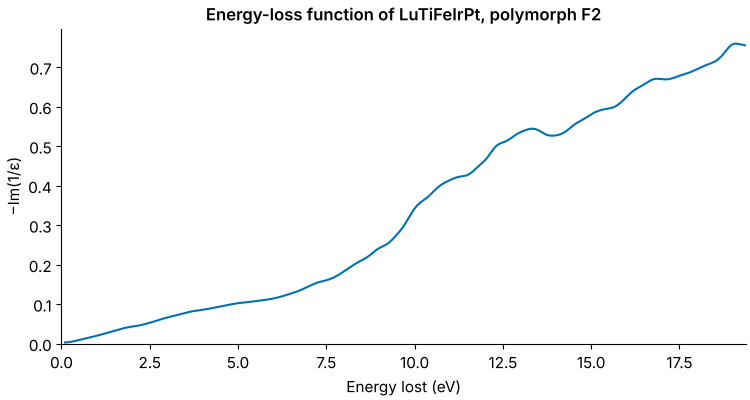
Ordering F2-87 (C2). The loss function of the mean permittivity, as fast electrons would see it at small angles, smoothed by 0.1 eV.

A free-standing film of thickness d passes the share |(1 − r²) e^(iδ) / (1 − r² e^(2iδ))|² of the light, with r = (√ε − 1)/(√ε + 1) and δ = 2π √ε d/λ. The table gives it in %, for the mean permittivity.

| Wavelength (nm) | 5 nm | 20 nm | 50 nm |
| --- | --- | --- | --- |
| 193 | 38.6 | 4.5 | 0.1 |
| 248 | 38.2 | 6.0 | 0.2 |
| 355 | 40.4 | 7.9 | 0.5 |
| 405 | 40.5 | 8.1 | 0.6 |
| 486 | 39.3 | 7.9 | 0.7 |
| 589 | 38.8 | 8.0 | 1.0 |
| 656 | 40.4 | 8.8 | 1.2 |
| 1064 | 38.5 | 8.1 | 1.3 |
| 1550 | 36.4 | 7.4 | 1.4 |
| 2500 | 34.7 | 6.9 | 1.4 |

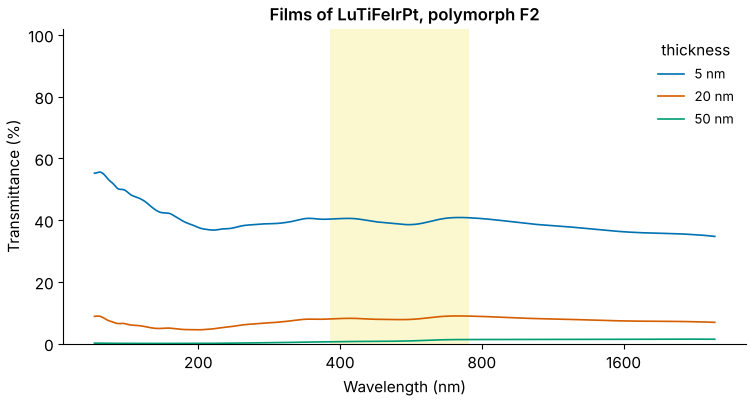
Ordering F2-87 (C2). The transmittance of free-standing films of fine grains. Yellow marks the visible range.

#### Error bars

Each value was found again on each mesh alone. Its error bar is their standard deviation. The meshes are close to each other, so that covers only part of the sampling's error, and not the smearing, the functional or the assumed damping.

|  | Value | 2×2×2 | 3×3×2 | 3×3×3 | ± |
| --- | --- | --- | --- | --- | --- |
| Plasma energy of the free electrons, as a root mean square (eV) | 1.77 | left out | 1.79 | 1.76 | 0.02 |
| Least principal plasma energy (eV) | 1.54 | left out | 1.53 | 1.55 | 0.02 |
| Greatest principal plasma energy (eV) | 2.09 | left out | 2.15 | 2.02 | 0.09 |
| Reflectance at 193 nm (%) | 46.7 | 46.7 | 46.8 | 46.7 | 0.1 |
| Reflectance at 450 nm (%) | 53.5 | 53.7 | 53.2 | 53.5 | 0.3 |
| Reflectance at 589 nm (%) | 56.9 | 57.4 | 56.8 | 56.6 | 0.4 |
| Reflectance at 1550 nm (%) | 72.2 | 73.6 | 71.3 | 71.6 | 1.2 |

### Ordering F2-362 (P1)

#### Set-up

The cell has 40 atoms, and these vectors in Å, which fix the axes x, y and z and all fractional coordinates: a₁ = (9.2932, 0.0000, 0.0000); a₂ = (-4.2334, 8.2785, 0.0000); a₃ = (-2.5260, -4.0380, 8.4312). The ground state is that of r²SCAN+rVV10 in VASP, at 600 eV on a 5×5×4 mesh, with 704 valence electrons. No Hubbard U is added. The spins are collinear, with opposed sublattices, as in the relaxation, which need not be the lowest order.

```
       N       E                     dE             d eps       ncg     rms          rms(c)
DAV:   1     0.300728758060E+05    0.30073E+05   -0.18779E+05127275   0.577E+03
DAV:   2     0.123699482382E+05   -0.17703E+05   -0.15951E+05101385   0.211E+03
DAV:   3     0.176904678225E+04   -0.10601E+05   -0.10151E+05124530   0.120E+03
DAV:   4    -0.952663056116E+03   -0.27217E+04   -0.25821E+04163590   0.786E+02
DAV:   5    -0.147163389929E+04   -0.51897E+03   -0.47206E+03162300   0.374E+02
DAV:   6    -0.161934139464E+04   -0.14771E+03   -0.13388E+03165240   0.192E+02    0.327E+02
DAV:   7    -0.129621976326E+04    0.32312E+03   -0.10787E+03165240   0.204E+02    0.233E+02
DAV:   8    -0.143805485127E+04   -0.14184E+03   -0.81807E+02159480   0.327E+02    0.188E+02
DAV:   9    -0.138446063316E+04    0.53594E+02   -0.57191E+02159360   0.150E+02    0.101E+02
DAV:  10    -0.140378439858E+04   -0.19324E+02   -0.24354E+02155520   0.195E+02    0.740E+01
DAV:  11    -0.138956805537E+04    0.14216E+02   -0.11610E+02158115   0.134E+02    0.401E+01
DAV:  12    -0.139487587264E+04   -0.53078E+01   -0.10660E+02161055   0.801E+01    0.343E+01
DAV:  13    -0.139321034468E+04    0.16655E+01   -0.45758E+01158910   0.609E+01    0.262E+01
DAV:  14    -0.139507948565E+04   -0.18691E+01   -0.32848E+01157545   0.469E+01    0.235E+01
DAV:  15    -0.139476350445E+04    0.31598E+00   -0.16353E+01164370   0.321E+01    0.146E+01
DAV:  16    -0.139626350520E+04   -0.15000E+01   -0.83569E+00158355   0.252E+01    0.141E+01
DAV:  17    -0.139677442956E+04   -0.51092E+00   -0.60174E+00158880   0.224E+01    0.105E+01
DAV:  18    -0.139748902842E+04   -0.71460E+00   -0.31916E+00163440   0.138E+01    0.924E+00
DAV:  19    -0.139812477253E+04   -0.63574E+00   -0.22227E+00162495   0.129E+01    0.798E+00
DAV:  20    -0.139878443099E+04   -0.65966E+00   -0.22003E+00159120   0.144E+01    0.585E+00
DAV:  21    -0.139912315526E+04   -0.33872E+00   -0.16738E+00160740   0.128E+01    0.459E+00
DAV:  22    -0.139925186150E+04   -0.12871E+00   -0.96955E-01163950   0.878E+00    0.400E+00
DAV:  23    -0.139943237378E+04   -0.18051E+00   -0.89463E-01164490   0.734E+00    0.254E+00
DAV:  24    -0.139949233395E+04   -0.59960E-01   -0.69066E-01156990   0.811E+00    0.171E+00
DAV:  25    -0.139954852562E+04   -0.56192E-01   -0.40571E-01162000   0.452E+00    0.152E+00
DAV:  26    -0.139957075673E+04   -0.22231E-01   -0.19522E-01162135   0.306E+00    0.151E+00
DAV:  27    -0.139959132033E+04   -0.20564E-01   -0.14928E-01162600   0.296E+00    0.884E-01
DAV:  28    -0.139960317084E+04   -0.11851E-01   -0.10348E-01163440   0.207E+00    0.659E-01
DAV:  29    -0.139960860499E+04   -0.54341E-02   -0.56526E-02156855   0.163E+00    0.458E-01
DAV:  30    -0.139961302750E+04   -0.44225E-02   -0.42840E-02163485   0.147E+00    0.300E-01
DAV:  31    -0.139961597964E+04   -0.29521E-02   -0.25789E-02157845   0.101E+00    0.281E-01
DAV:  32    -0.139961751092E+04   -0.15313E-02   -0.14291E-02146610   0.733E-01    0.148E-01
DAV:  33    -0.139961846050E+04   -0.94957E-03   -0.11354E-02148530   0.581E-01    0.967E-02
DAV:  34    -0.139961919022E+04   -0.72972E-03   -0.70779E-03140805   0.444E-01    0.700E-02
DAV:  35    -0.139961956415E+04   -0.37393E-03   -0.40339E-03128970   0.297E-01    0.495E-02
DAV:  36    -0.139961985751E+04   -0.29337E-03   -0.29048E-03124860   0.233E-01    0.395E-02
DAV:  37    -0.139962002671E+04   -0.16920E-03   -0.17602E-03118020   0.199E-01    0.245E-02
DAV:  38    -0.139962013753E+04   -0.11082E-03   -0.11847E-03117870   0.137E-01    0.200E-02
DAV:  39    -0.139962020824E+04   -0.70708E-04   -0.74684E-04112200   0.123E-01    0.145E-02
DAV:  40    -0.139962024308E+04   -0.34839E-04   -0.44235E-04 92850   0.904E-02    0.101E-02
DAV:  41    -0.139962027905E+04   -0.35977E-04   -0.27842E-04 80685   0.683E-02    0.118E-02
DAV:  42    -0.139962028105E+04   -0.19970E-05   -0.18324E-04 70005   0.719E-02    0.745E-03
DAV:  43    -0.139962029525E+04   -0.14197E-04   -0.12572E-04 68610   0.487E-02    0.481E-03
DAV:  44    -0.139962029767E+04   -0.24190E-05   -0.80348E-05 64605   0.513E-02
   1 F= -.13996203E+04 E0= -.13995580E+04  d E =-.124674E+00  mag=    14.0212
```

Its density was then held while many empty bands were found on other meshes. ε₂ is the sum of the squared dipoles of all the vertical transitions at each energy, broadened by Gaussians of 0.2 eV, and ε₁ follows from it by the Kramers–Kronig relation. This treats electrons and holes as independent, so it has no excitons, no local fields and no transitions that need a phonon. These are the optical run's main settings.

```
ENCUT = 600
NBANDS = 548
ISMEAR = 0
SIGMA = 0.2
ISPIN = 2
METAGGA = R2SCAN
LUSE_VDW = True
BPARAM = 11.95
CPARAM = 0.0093
ICHARG = 11
LOPTICS = True
OMEGAMAX = 120
NEDOS = 12001
CSHIFT = 0.01
```

#### Convergence

Bands cross the Fermi level, so there is no gap, and the free electrons screen light with a plasma energy ωp, which their velocities at the Fermi level set. A run is complete up to its top band's lowest level, measured from the Fermi level, and VASP rounds the number of bands up to suit its processors.

On the 2×2×2 mesh VASP gives this tensor of ωp², in eV²:

```
 plasma frequency squared (from intraband transitions)
       0.000      -0.000       0.000
      -0.000       0.000      -0.000
       0.000      -0.000       0.000
```

On the 3×3×2 mesh VASP gives this tensor of ωp², in eV²:

```
 plasma frequency squared (from intraband transitions)
       2.429       0.029       0.015
       0.029       2.712       0.084
       0.015       0.084       2.482
```

On the 3×3×3 mesh VASP gives this tensor of ωp², in eV²:

```
 plasma frequency squared (from intraband transitions)
       2.090      -0.363      -0.235
      -0.363       3.882      -0.596
      -0.235      -0.596       3.751
```

| Mesh | Distinct points | Bands | Complete to (eV) | ωp² along x (eV²) | Along y | Along z |
| --- | --- | --- | --- | --- | --- | --- |
| 2×2×2 | 8 | 600 | 22.03 | 0.00 | 0.00 | 0.00 |
| 3×3×2 | 10 | 600 | 22.01 | 2.43 | 2.71 | 2.48 |
| 3×3×3 | 14 | 600 | 21.9 | 2.09 | 3.88 | 3.75 |

A metal's sums are rough, so the meshes are averaged. Symmetry cancels the velocity at every point of the 2×2×2 mesh, so its ωp² is left out of the mean, and it takes the others'. The free electrons add −ωp² / (ω (ω + iγ)) to the tensor, with an assumed damping γ of 0.1 eV. VASP's mean ωp² is 2.891 eV², whose root is 1.70 eV.

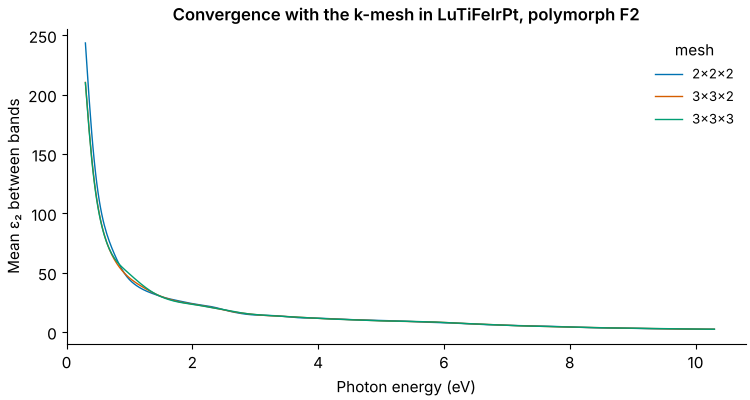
Ordering F2-362 (P1). The mean ε₂ of transitions between bands on each k-mesh, as calculated, with no shift and no further smoothing.

#### The spectrum

 These are rows of VASP's imaginary part, every 0.1 eV and then every 0.5, on the 3×3×3 mesh, which has only the transitions between bands.

```
  frequency dependent IMAGINARY DIELECTRIC FUNCTION (independent particle, no local field effects) density-density
     E(ev)      X         Y         Z
    0.100000  179.863029  232.927025  194.374710
    0.200000  231.573239  300.242789  251.904187
    0.300000  185.589779  240.406435  204.390583
    0.400000  129.027650  164.947285  143.716721
    0.500000   94.353532  116.051571  104.375360
    0.600000   75.971146   87.969260   81.110439
    0.700000   65.569686   71.407326   66.516632
    0.800000   59.060197   61.577213   57.674973
    0.900000   54.223240   55.052309   52.131674
    1.000000   49.850627   49.529091   47.535906
    1.100000   45.727683   44.272500   42.881233
    1.200000   41.981699   39.367476   38.269349
    1.300000   38.522483   35.000702   34.182870
    1.400000   35.356081   31.311617   30.932814
    1.500000   32.713553   28.422177   28.451126
    1.600000   30.552286   26.358966   26.533225
    1.700000   28.575360   25.017414   25.101816
    1.800000   26.741246   24.192141   24.211829
    1.900000   25.198360   23.602828   23.784482
    2.000000   23.911949   22.934612   23.464299
    2.100000   22.730118   22.000292   22.909907
    2.200000   21.618175   20.953266   22.104288
    2.300000   20.634774   20.056899   21.208313
    2.400000   19.784934   19.251215   20.277834
    2.500000   18.979343   18.309868   19.271843
    2.600000   18.144453   17.213637   18.204562
    2.700000   17.298021   16.099710   17.186564
    2.800000   16.494530   15.122889   16.316748
    2.900000   15.800596   14.422616   15.596892
    3.000000   15.273077   13.999282   14.983976
    3.100000   14.890877   13.697220   14.450890
    3.200000   14.591429   13.387058   13.968095
    3.300000   14.347925   13.055585   13.509807
    3.400000   14.135338   12.736958   13.084321
    3.500000   13.898154   12.452351   12.697548
    3.600000   13.606176   12.206705   12.319834
    3.700000   13.272588   11.984191   11.928534
    3.800000   12.919893   11.756631   11.535707
    3.900000   12.561633   11.510324   11.176663
    4.000000   12.222597   11.244079   10.890167
    4.100000   11.932151   10.978617   10.676502
    4.200000   11.678227   10.752012   10.495997
    4.300000   11.435950   10.570527   10.315337
    4.400000   11.203834   10.410529   10.129841
    4.500000   10.971049   10.253330    9.953431
    4.600000   10.721287   10.084291    9.798116
    4.700000   10.458789    9.889391    9.660137
    4.800000   10.184753    9.674846    9.536057
    4.900000    9.895577    9.472181    9.438794
    5.000000    9.612466    9.320335    9.380509
    5.100000    9.358664    9.242753    9.350788
    5.200000    9.140075    9.225410    9.316850
    5.300000    8.959128    9.219868    9.256750
    5.400000    8.792355    9.172186    9.190410
    5.500000    8.594894    9.062816    9.154392
    5.600000    8.369350    8.917026    9.145469
    5.700000    8.158384    8.766400    9.113281
    5.800000    7.957854    8.614200    9.010909
    5.900000    7.728434    8.430683    8.828112
    6.000000    7.467984    8.184572    8.581568
    6.100000    7.207326    7.886919    8.307564
    6.200000    6.974130    7.583292    8.047758
    6.300000    6.767066    7.313645    7.816610
    6.400000    6.565568    7.093235    7.596922
    6.500000    6.364912    6.903950    7.355592
    6.600000    6.167727    6.704565    7.066082
    6.700000    5.969176    6.467867    6.740317
    6.800000    5.784514    6.204226    6.406714
    6.900000    5.645946    5.944531    6.075390
    7.000000    5.546980    5.705466    5.754327
    7.100000    5.444586    5.480347    5.463517
    7.200000    5.320176    5.271852    5.227320
    7.300000    5.181064    5.109341    5.053325
    7.400000    5.029092    5.002189    4.917971
    7.500000    4.869230    4.908190    4.783733
    7.600000    4.712890    4.782062    4.633758
    7.700000    4.557068    4.626878    4.485657
    7.800000    4.390409    4.468979    4.359493
    7.900000    4.224812    4.317346    4.244642
    8.000000    4.090218    4.175080    4.117203
    8.100000    3.993214    4.048625    3.973994
    8.200000    3.908884    3.935420    3.830244
    8.300000    3.820404    3.826466    3.699146
    8.400000    3.736072    3.713503    3.591987
    8.500000    3.655817    3.597877    3.516150
    8.600000    3.565683    3.493336    3.465647
    8.700000    3.467390    3.409330    3.427400
    8.800000    3.375649    3.337176    3.384984
    8.900000    3.295598    3.257726    3.326286
    9.000000    3.222477    3.165739    3.255580
    9.100000    3.150137    3.075681    3.179898
    9.200000    3.070367    3.001021    3.096673
    9.300000    2.979995    2.945680    3.002303
    9.400000    2.890538    2.901559    2.896470
    9.500000    2.812065    2.843053    2.787600
    9.600000    2.733716    2.748303    2.689265
    9.700000    2.646241    2.628425    2.602319
    9.800000    2.563953    2.518606    2.524174
    9.900000    2.501328    2.445542    2.466246
   10.000000    2.451942    2.411866    2.437069
   10.100000    2.406497    2.401408    2.420443
   10.200000    2.369280    2.390080    2.389056
   10.300000    2.345020    2.361767    2.336571
   10.500000    2.314877    2.285084    2.239037
   11.000000    2.307808    2.238905    2.244739
   11.500000    2.212070    2.135334    2.043280
   12.000000    2.119759    1.952525    1.897210
   12.500000    2.026872    1.894823    1.852760
   13.000000    1.928144    1.838546    1.800528
   13.500000    1.921539    1.810130    1.755866
   14.000000    1.863346    1.827701    1.832765
   14.500000    1.785888    1.812288    1.901376
   15.000000    1.677547    1.732475    1.768823
   15.500000    1.641840    1.732672    1.697379
   16.000000    1.516406    1.619485    1.618874
   16.500000    1.440934    1.545605    1.584448
   17.000000    1.391000    1.551594    1.568548
   17.500000    1.352409    1.447731    1.512169
   18.000000    1.384754    1.402834    1.467918
   18.500000    1.407013    1.376990    1.405750
   19.000000    1.408550    1.303009    1.355754
   19.500000    1.414982    1.268821    1.328428
   20.000000    1.404579    1.271579    1.300331
   20.500000    1.341266    1.259108    1.250310
   21.000000    1.221321    1.202142    1.205024
   21.500000    1.170047    1.106434    1.098439
```

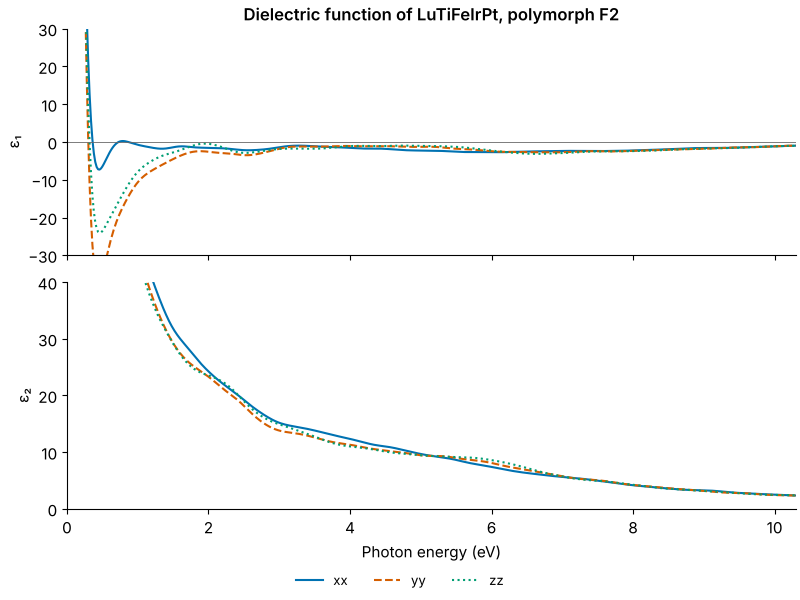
Ordering F2-362 (P1). The real (top) and imaginary (bottom) diagonal parts of the dielectric tensor from independent transitions in r²SCAN+rVV10, with the free electrons' term. It is drawn from 0.1 eV, with the scales cut.

The table gives the tensor that results, in the axes above, each value as a mean over 0.02 eV. The complex index is n + ik = √ε, the absorption coefficient is α = 4πk/λ, and the reflectance face on is |(√ε − 1)/(√ε + 1)|². In the table n, k and α are those of the mean of the tensor's diagonal, and R is the mean over its three principal polarisations.

| Energy (eV) | ε₁ xx | ε₁ yy | ε₁ zz | ε₂ xx | ε₂ yy | ε₂ zz | n | k | α (1/µm) | R (%) |
| --- | --- | --- | --- | --- | --- | --- | --- | --- | --- | --- |
| 0.2 | 103.13 | 108.32 | 101.73 | 257.47 | 344.05 | 305.37 | 14.564 | 10.378 | 21.04 | 83.3 |
| 0.3 | 21.78 | 1.07 | 10.32 | 198.01 | 261.29 | 233.69 | 11.007 | 10.493 | 31.91 | 82.6 |
| 0.4 | -5.29 | -34.92 | -21.22 | 137.02 | 175.73 | 161.23 | 8.332 | 9.481 | 38.44 | 81.0 |
| 0.5 | -6.52 | -34.87 | -23.61 | 99.23 | 120.92 | 115.32 | 6.791 | 8.233 | 41.72 | 78.7 |
| 0.6 | -2.89 | -27.32 | -20.34 | 78.84 | 90.51 | 88.50 | 5.947 | 7.226 | 43.94 | 76.2 |
| 0.7 | -0.37 | -21.11 | -16.83 | 67.43 | 72.81 | 71.10 | 5.423 | 6.495 | 46.08 | 74.0 |
| 0.8 | 0.24 | -16.83 | -13.41 | 60.02 | 60.90 | 59.03 | 5.040 | 5.950 | 48.25 | 72.1 |
| 0.9 | -0.20 | -13.40 | -10.33 | 54.06 | 52.27 | 50.61 | 4.740 | 5.518 | 50.34 | 70.2 |
| 1.0 | -0.74 | -10.69 | -7.91 | 48.88 | 46.10 | 44.68 | 4.503 | 5.170 | 52.40 | 68.5 |
| 1.1 | -1.15 | -8.84 | -6.23 | 44.48 | 41.48 | 40.24 | 4.301 | 4.890 | 54.51 | 67.0 |
| 1.2 | -1.51 | -7.56 | -4.99 | 40.70 | 37.63 | 36.66 | 4.119 | 4.653 | 56.59 | 65.6 |
| 1.3 | -1.76 | -6.50 | -4.02 | 37.30 | 34.33 | 33.75 | 3.954 | 4.442 | 58.52 | 64.3 |
| 1.4 | -1.72 | -5.50 | -3.33 | 34.26 | 31.53 | 31.34 | 3.811 | 4.248 | 60.27 | 63.0 |
| 1.5 | -1.40 | -4.54 | -2.80 | 31.80 | 29.24 | 29.16 | 3.694 | 4.070 | 61.87 | 61.8 |
| 1.6 | -1.16 | -3.67 | -2.18 | 30.00 | 27.44 | 27.23 | 3.604 | 3.915 | 63.49 | 60.6 |
| 1.7 | -1.23 | -2.97 | -1.49 | 28.48 | 26.09 | 25.71 | 3.531 | 3.790 | 65.30 | 59.5 |
| 1.8 | -1.42 | -2.55 | -0.87 | 26.97 | 25.07 | 24.65 | 3.464 | 3.690 | 67.31 | 58.7 |
| 1.9 | -1.51 | -2.45 | -0.49 | 25.52 | 24.20 | 23.98 | 3.400 | 3.612 | 69.56 | 58.0 |
| 2.0 | -1.55 | -2.59 | -0.49 | 24.24 | 23.30 | 23.53 | 3.331 | 3.555 | 72.07 | 57.6 |
| 2.1 | -1.60 | -2.80 | -0.84 | 23.10 | 22.28 | 23.05 | 3.250 | 3.509 | 74.69 | 57.2 |
| 2.2 | -1.68 | -2.94 | -1.42 | 22.09 | 21.23 | 22.40 | 3.161 | 3.465 | 77.26 | 56.9 |
| 2.3 | -1.82 | -3.07 | -2.09 | 21.16 | 20.28 | 21.50 | 3.065 | 3.423 | 79.79 | 56.6 |
| 2.4 | -2.01 | -3.29 | -2.64 | 20.22 | 19.31 | 20.31 | 2.955 | 3.374 | 82.08 | 56.3 |
| 2.5 | -2.17 | -3.49 | -2.89 | 19.21 | 18.17 | 18.98 | 2.842 | 3.305 | 83.75 | 55.8 |
| 2.6 | -2.19 | -3.45 | -2.82 | 18.20 | 16.95 | 17.77 | 2.743 | 3.216 | 84.74 | 55.0 |
| 2.7 | -2.10 | -3.17 | -2.59 | 17.28 | 15.84 | 16.77 | 2.666 | 3.119 | 85.35 | 54.0 |
| 2.8 | -1.94 | -2.74 | -2.31 | 16.45 | 14.94 | 15.97 | 2.610 | 3.024 | 85.82 | 52.9 |
| 2.9 | -1.70 | -2.25 | -2.04 | 15.73 | 14.25 | 15.36 | 2.574 | 2.936 | 86.30 | 51.9 |
| 3.0 | -1.40 | -1.78 | -1.85 | 15.17 | 13.79 | 14.90 | 2.554 | 2.863 | 87.05 | 51.0 |
| 3.1 | -1.14 | -1.43 | -1.77 | 14.80 | 13.53 | 14.49 | 2.540 | 2.810 | 88.29 | 50.3 |
| 3.2 | -1.00 | -1.25 | -1.76 | 14.55 | 13.36 | 14.07 | 2.522 | 2.774 | 89.97 | 49.8 |
| 3.3 | -0.98 | -1.21 | -1.76 | 14.32 | 13.16 | 13.63 | 2.495 | 2.746 | 91.86 | 49.5 |
| 3.4 | -1.04 | -1.24 | -1.77 | 14.08 | 12.90 | 13.20 | 2.461 | 2.721 | 93.78 | 49.2 |
| 3.5 | -1.14 | -1.27 | -1.78 | 13.81 | 12.56 | 12.73 | 2.420 | 2.693 | 95.53 | 48.9 |
| 3.6 | -1.24 | -1.24 | -1.72 | 13.49 | 12.22 | 12.24 | 2.380 | 2.657 | 96.96 | 48.5 |
| 3.7 | -1.31 | -1.17 | -1.59 | 13.17 | 11.91 | 11.79 | 2.347 | 2.619 | 98.22 | 48.0 |
| 3.8 | -1.37 | -1.09 | -1.41 | 12.89 | 11.67 | 11.44 | 2.321 | 2.584 | 99.54 | 47.6 |
| 3.9 | -1.46 | -1.05 | -1.23 | 12.61 | 11.48 | 11.17 | 2.299 | 2.556 | 101.04 | 47.2 |
| 4.0 | -1.57 | -1.08 | -1.09 | 12.32 | 11.29 | 11.00 | 2.276 | 2.535 | 102.77 | 46.9 |
| 4.1 | -1.67 | -1.13 | -1.04 | 12.02 | 11.07 | 10.86 | 2.248 | 2.516 | 104.57 | 46.7 |
| 4.2 | -1.74 | -1.14 | -1.04 | 11.69 | 10.82 | 10.70 | 2.218 | 2.496 | 106.24 | 46.5 |
| 4.3 | -1.76 | -1.12 | -1.07 | 11.39 | 10.60 | 10.52 | 2.191 | 2.473 | 107.78 | 46.2 |
| 4.4 | -1.76 | -1.11 | -1.09 | 11.16 | 10.42 | 10.31 | 2.167 | 2.453 | 109.38 | 45.9 |
| 4.5 | -1.83 | -1.12 | -1.07 | 10.99 | 10.27 | 10.09 | 2.144 | 2.436 | 111.12 | 45.8 |
| 4.6 | -1.96 | -1.15 | -1.02 | 10.79 | 10.12 | 9.90 | 2.119 | 2.422 | 112.94 | 45.6 |
| 4.7 | -2.10 | -1.20 | -0.97 | 10.52 | 9.97 | 9.77 | 2.093 | 2.409 | 114.78 | 45.5 |
| 4.8 | -2.19 | -1.26 | -0.98 | 10.22 | 9.80 | 9.67 | 2.065 | 2.396 | 116.59 | 45.4 |
| 4.9 | -2.25 | -1.31 | -1.00 | 9.93 | 9.60 | 9.56 | 2.037 | 2.381 | 118.23 | 45.3 |
| 5.0 | -2.27 | -1.29 | -1.02 | 9.66 | 9.43 | 9.44 | 2.013 | 2.362 | 119.70 | 45.1 |
| 5.1 | -2.28 | -1.26 | -1.04 | 9.44 | 9.34 | 9.35 | 1.996 | 2.347 | 121.33 | 44.9 |
| 5.2 | -2.31 | -1.30 | -1.07 | 9.25 | 9.32 | 9.28 | 1.981 | 2.342 | 123.43 | 44.9 |
| 5.3 | -2.38 | -1.45 | -1.13 | 9.07 | 9.28 | 9.22 | 1.960 | 2.344 | 125.92 | 45.1 |
| 5.4 | -2.49 | -1.64 | -1.21 | 8.87 | 9.16 | 9.15 | 1.930 | 2.346 | 128.42 | 45.3 |
| 5.5 | -2.60 | -1.80 | -1.30 | 8.61 | 8.96 | 9.11 | 1.897 | 2.344 | 130.67 | 45.4 |
| 5.6 | -2.66 | -1.89 | -1.43 | 8.32 | 8.77 | 9.07 | 1.864 | 2.339 | 132.74 | 45.6 |
| 5.7 | -2.66 | -1.98 | -1.61 | 8.04 | 8.63 | 9.02 | 1.834 | 2.335 | 134.87 | 45.7 |
| 5.8 | -2.66 | -2.11 | -1.84 | 7.82 | 8.49 | 8.93 | 1.802 | 2.334 | 137.23 | 45.9 |
| 5.9 | -2.68 | -2.29 | -2.07 | 7.61 | 8.31 | 8.77 | 1.763 | 2.335 | 139.63 | 46.2 |
| 6.0 | -2.71 | -2.45 | -2.28 | 7.38 | 8.08 | 8.58 | 1.718 | 2.331 | 141.77 | 46.5 |
| 6.1 | -2.72 | -2.57 | -2.49 | 7.12 | 7.79 | 8.36 | 1.672 | 2.321 | 143.48 | 46.7 |
| 6.2 | -2.69 | -2.62 | -2.68 | 6.88 | 7.51 | 8.11 | 1.627 | 2.304 | 144.79 | 46.7 |
| 6.3 | -2.64 | -2.63 | -2.85 | 6.67 | 7.27 | 7.83 | 1.587 | 2.286 | 145.96 | 46.7 |
| 6.4 | -2.58 | -2.66 | -2.99 | 6.47 | 7.06 | 7.52 | 1.548 | 2.267 | 147.07 | 46.8 |
| 6.5 | -2.53 | -2.70 | -3.10 | 6.31 | 6.84 | 7.19 | 1.508 | 2.247 | 148.05 | 46.8 |
| 6.6 | -2.49 | -2.72 | -3.15 | 6.16 | 6.62 | 6.84 | 1.470 | 2.224 | 148.79 | 46.7 |
| 6.7 | -2.46 | -2.74 | -3.14 | 6.01 | 6.40 | 6.49 | 1.433 | 2.198 | 149.26 | 46.6 |
| 6.8 | -2.42 | -2.74 | -3.08 | 5.86 | 6.19 | 6.19 | 1.401 | 2.170 | 149.58 | 46.5 |
| 6.9 | -2.38 | -2.75 | -3.01 | 5.73 | 5.96 | 5.93 | 1.371 | 2.143 | 149.85 | 46.3 |
| 7.0 | -2.35 | -2.72 | -2.94 | 5.63 | 5.73 | 5.69 | 1.343 | 2.115 | 150.08 | 46.1 |
| 7.1 | -2.36 | -2.65 | -2.85 | 5.52 | 5.51 | 5.47 | 1.318 | 2.087 | 150.22 | 45.8 |
| 7.2 | -2.37 | -2.57 | -2.74 | 5.40 | 5.34 | 5.28 | 1.296 | 2.059 | 150.29 | 45.5 |
| 7.3 | -2.39 | -2.48 | -2.64 | 5.26 | 5.21 | 5.13 | 1.279 | 2.034 | 150.52 | 45.2 |
| 7.4 | -2.41 | -2.44 | -2.55 | 5.11 | 5.12 | 5.03 | 1.263 | 2.015 | 151.14 | 45.0 |
| 7.5 | -2.41 | -2.45 | -2.51 | 4.95 | 5.03 | 4.94 | 1.243 | 2.001 | 152.08 | 45.0 |
| 7.6 | -2.40 | -2.48 | -2.51 | 4.78 | 4.89 | 4.83 | 1.217 | 1.986 | 153.01 | 45.1 |
| 7.7 | -2.38 | -2.50 | -2.52 | 4.63 | 4.71 | 4.69 | 1.188 | 1.969 | 153.63 | 45.1 |
| 7.8 | -2.35 | -2.48 | -2.50 | 4.46 | 4.51 | 4.52 | 1.157 | 1.945 | 153.73 | 45.1 |
| 7.9 | -2.31 | -2.41 | -2.45 | 4.29 | 4.33 | 4.36 | 1.130 | 1.915 | 153.36 | 44.9 |
| 8.0 | -2.24 | -2.33 | -2.41 | 4.14 | 4.19 | 4.22 | 1.110 | 1.886 | 152.92 | 44.6 |
| 8.1 | -2.17 | -2.27 | -2.37 | 4.02 | 4.07 | 4.09 | 1.092 | 1.860 | 152.73 | 44.3 |
| 8.2 | -2.12 | -2.22 | -2.33 | 3.91 | 3.96 | 3.93 | 1.071 | 1.836 | 152.56 | 44.1 |
| 8.3 | -2.06 | -2.17 | -2.26 | 3.79 | 3.84 | 3.76 | 1.050 | 1.807 | 152.04 | 43.8 |
| 8.4 | -2.00 | -2.11 | -2.16 | 3.67 | 3.72 | 3.63 | 1.034 | 1.777 | 151.26 | 43.3 |
| 8.5 | -1.93 | -2.05 | -2.06 | 3.56 | 3.61 | 3.53 | 1.021 | 1.748 | 150.59 | 42.8 |
| 8.6 | -1.86 | -1.99 | -1.98 | 3.46 | 3.51 | 3.45 | 1.009 | 1.721 | 150.00 | 42.3 |
| 8.7 | -1.77 | -1.93 | -1.92 | 3.37 | 3.42 | 3.37 | 1.000 | 1.694 | 149.38 | 41.8 |
| 8.8 | -1.68 | -1.88 | -1.85 | 3.32 | 3.33 | 3.30 | 0.993 | 1.670 | 148.94 | 41.3 |
| 8.9 | -1.62 | -1.84 | -1.80 | 3.29 | 3.24 | 3.23 | 0.986 | 1.650 | 148.88 | 40.9 |
| 9.0 | -1.60 | -1.79 | -1.76 | 3.25 | 3.14 | 3.16 | 0.975 | 1.633 | 148.99 | 40.6 |
| 9.1 | -1.60 | -1.74 | -1.72 | 3.20 | 3.03 | 3.09 | 0.961 | 1.615 | 149.00 | 40.5 |
| 9.2 | -1.61 | -1.66 | -1.68 | 3.10 | 2.93 | 3.00 | 0.945 | 1.594 | 148.64 | 40.3 |
| 9.3 | -1.58 | -1.56 | -1.64 | 2.98 | 2.85 | 2.92 | 0.930 | 1.568 | 147.82 | 39.9 |
| 9.4 | -1.52 | -1.48 | -1.59 | 2.87 | 2.81 | 2.82 | 0.919 | 1.541 | 146.80 | 39.3 |
| 9.5 | -1.44 | -1.43 | -1.53 | 2.78 | 2.78 | 2.73 | 0.912 | 1.516 | 145.93 | 38.7 |
| 9.6 | -1.37 | -1.41 | -1.45 | 2.72 | 2.72 | 2.65 | 0.904 | 1.493 | 145.23 | 38.2 |
| 9.7 | -1.32 | -1.38 | -1.38 | 2.67 | 2.64 | 2.58 | 0.895 | 1.469 | 144.43 | 37.8 |
| 9.8 | -1.26 | -1.32 | -1.30 | 2.60 | 2.54 | 2.52 | 0.885 | 1.442 | 143.24 | 37.2 |
| 9.9 | -1.20 | -1.24 | -1.22 | 2.54 | 2.46 | 2.47 | 0.881 | 1.412 | 141.73 | 36.3 |
| 10.0 | -1.13 | -1.14 | -1.14 | 2.48 | 2.41 | 2.44 | 0.883 | 1.385 | 140.36 | 35.4 |
| 10.1 | -1.08 | -1.06 | -1.08 | 2.44 | 2.38 | 2.43 | 0.886 | 1.364 | 139.59 | 34.6 |
| 10.2 | -1.03 | -1.00 | -1.05 | 2.40 | 2.37 | 2.40 | 0.886 | 1.347 | 139.21 | 34.0 |
| 10.5 | -0.81 | -0.83 | -0.89 | 2.23 | 2.28 | 2.26 | 0.885 | 1.275 | 135.71 | 31.6 |
| 11.0 | -0.54 | -0.66 | -0.70 | 2.25 | 2.24 | 2.22 | 0.919 | 1.217 | 135.68 | 28.8 |
| 11.5 | -0.45 | -0.56 | -0.63 | 2.24 | 2.14 | 2.07 | 0.913 | 1.176 | 137.04 | 27.6 |
| 12.0 | -0.38 | -0.47 | -0.43 | 2.14 | 1.97 | 1.89 | 0.900 | 1.112 | 135.29 | 25.8 |
| 12.5 | -0.37 | -0.28 | -0.26 | 2.06 | 1.88 | 1.83 | 0.906 | 1.060 | 134.32 | 23.8 |
| 13.0 | -0.25 | -0.17 | -0.10 | 1.96 | 1.84 | 1.80 | 0.922 | 1.013 | 133.41 | 21.8 |
| 13.5 | -0.20 | -0.08 | 0.00 | 1.91 | 1.82 | 1.82 | 0.937 | 0.986 | 134.92 | 20.7 |
| 14.0 | -0.19 | -0.05 | -0.01 | 1.88 | 1.88 | 1.89 | 0.949 | 0.991 | 140.69 | 20.6 |
| 14.5 | -0.22 | -0.10 | -0.07 | 1.78 | 1.82 | 1.86 | 0.921 | 0.987 | 145.13 | 21.1 |
| 15.0 | -0.18 | -0.05 | -0.07 | 1.66 | 1.70 | 1.72 | 0.894 | 0.947 | 144.05 | 20.3 |
| 15.5 | -0.14 | -0.05 | -0.02 | 1.60 | 1.70 | 1.68 | 0.893 | 0.931 | 146.21 | 19.8 |
| 16.0 | -0.08 | -0.05 | -0.01 | 1.50 | 1.62 | 1.62 | 0.876 | 0.902 | 146.28 | 19.2 |
| 16.5 | -0.01 | -0.02 | 0.04 | 1.44 | 1.53 | 1.57 | 0.871 | 0.869 | 145.40 | 18.2 |
| 17.0 | 0.05 | 0.02 | 0.05 | 1.40 | 1.54 | 1.57 | 0.878 | 0.856 | 147.42 | 17.5 |
| 17.5 | 0.08 | 0.00 | 0.00 | 1.41 | 1.48 | 1.56 | 0.868 | 0.854 | 151.40 | 17.7 |
| 18.0 | 0.13 | -0.01 | -0.03 | 1.40 | 1.44 | 1.47 | 0.856 | 0.839 | 153.08 | 17.5 |
| 18.5 | 0.11 | -0.03 | -0.04 | 1.40 | 1.37 | 1.40 | 0.839 | 0.830 | 155.56 | 17.6 |
| 19.0 | 0.11 | 0.00 | 0.00 | 1.38 | 1.29 | 1.33 | 0.828 | 0.805 | 155.03 | 17.0 |
| 19.5 | 0.09 | 0.02 | 0.01 | 1.41 | 1.27 | 1.33 | 0.830 | 0.805 | 159.18 | 17.0 |
| 20.0 | 0.00 | 0.03 | -0.02 | 1.39 | 1.27 | 1.31 | 0.814 | 0.813 | 164.83 | 17.6 |
| 20.5 | -0.07 | -0.01 | -0.08 | 1.34 | 1.26 | 1.27 | 0.786 | 0.820 | 170.33 | 18.6 |
| 21.0 | -0.12 | -0.07 | -0.12 | 1.25 | 1.20 | 1.19 | 0.746 | 0.813 | 172.99 | 19.6 |
| 21.5 | -0.16 | -0.11 | -0.17 | 1.17 | 1.11 | 1.09 | 0.703 | 0.800 | 174.22 | 20.6 |

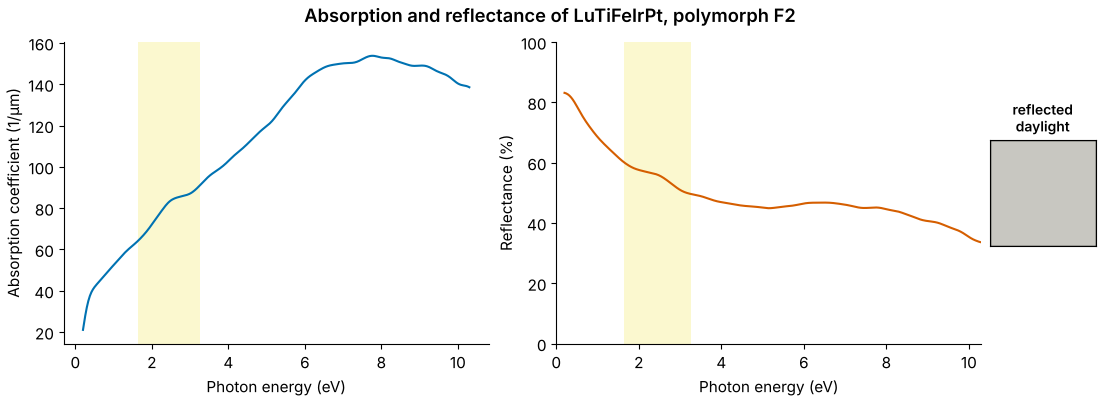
Ordering F2-362 (P1). The absorption coefficient of the mean permittivity (left), and the reflectance face on as a mean over polarisations, smoothed by 0.05 eV (middle). Yellow marks the visible range. The square is the colour of reflected daylight.

Reflected daylight has the CIELAB coordinates L* 80, a* -1, b* 3, which is light grey.

#### Energy loss and films

A fast electron loses energy in proportion to −Im(1/ε), which peaks at a plasmon, where ε₁ passes through zero. A peak at which ε₁ stays far from zero comes from transitions between bands, and the main plasmon can lie above the range shown. Local fields, which are left out, move such peaks. The curve is highest near the end of its range, and isn't reliable there, since local fields can damp such a rise strongly and the calculated bands are running out.

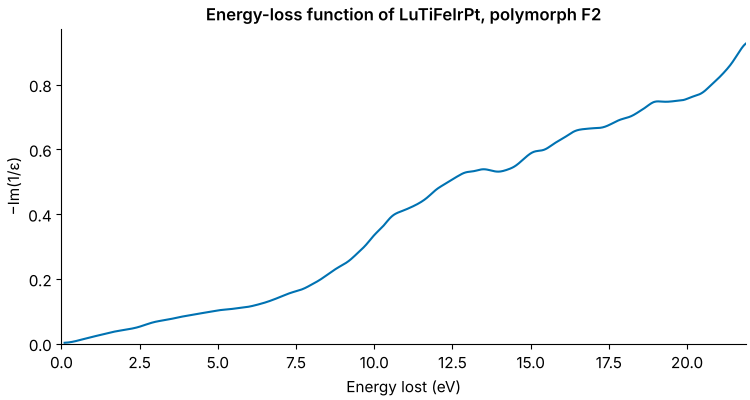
Ordering F2-362 (P1). The loss function of the mean permittivity, as fast electrons would see it at small angles, smoothed by 0.1 eV.

A free-standing film of thickness d passes the share |(1 − r²) e^(iδ) / (1 − r² e^(2iδ))|² of the light, with r = (√ε − 1)/(√ε + 1) and δ = 2π √ε d/λ. The table gives it in %, for the mean permittivity.

| Wavelength (nm) | 5 nm | 20 nm | 50 nm |
| --- | --- | --- | --- |
| 193 | 38.4 | 4.5 | 0.1 |
| 248 | 38.2 | 6.0 | 0.2 |
| 355 | 39.8 | 7.7 | 0.5 |
| 405 | 40.9 | 8.4 | 0.7 |
| 486 | 39.3 | 7.8 | 0.7 |
| 589 | 38.6 | 7.9 | 0.9 |
| 656 | 39.4 | 8.4 | 1.1 |
| 1064 | 39.7 | 8.6 | 1.5 |
| 1550 | 38.5 | 8.1 | 1.5 |
| 2500 | 33.9 | 6.5 | 1.2 |

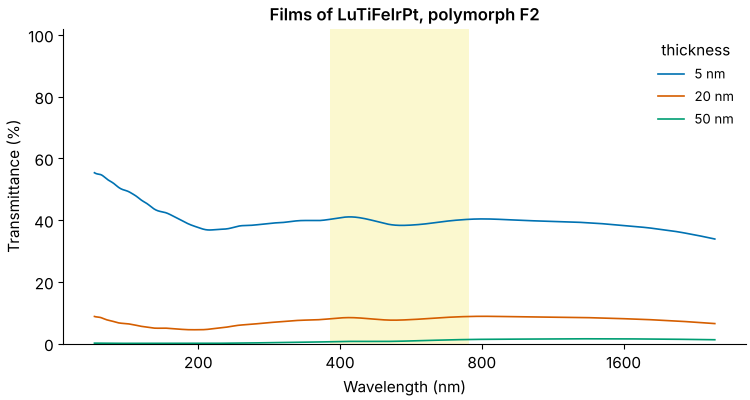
Ordering F2-362 (P1). The transmittance of free-standing films of fine grains. Yellow marks the visible range.

#### Error bars

Each value was found again on each mesh alone. Its error bar is their standard deviation. The meshes are close to each other, so that covers only part of the sampling's error, and not the smearing, the functional or the assumed damping.

|  | Value | 2×2×2 | 3×3×2 | 3×3×3 | ± |
| --- | --- | --- | --- | --- | --- |
| Plasma energy of the free electrons, as a root mean square (eV) | 1.70 | left out | 1.59 | 1.80 | 0.15 |
| Least principal plasma energy (eV) | 1.49 | left out | 1.56 | 1.40 | 0.11 |
| Greatest principal plasma energy (eV) | 1.87 | left out | 1.66 | 2.10 | 0.32 |
| Reflectance at 193 nm (%) | 46.8 | 46.8 | 46.7 | 46.8 | 0.1 |
| Reflectance at 450 nm (%) | 53.4 | 53.8 | 53.0 | 53.5 | 0.4 |
| Reflectance at 589 nm (%) | 57.2 | 57.7 | 56.9 | 57.1 | 0.4 |
| Reflectance at 1550 nm (%) | 72.1 | 74.1 | 71.1 | 71.0 | 1.8 |

### Means over the orderings

The weights are scaled to add to one: 0.669, 0.325 and 0.006. The spread is the weighted standard deviation, and the error bar is the weighted mean of the orderings' own.

|  | F2-1 (P-1) | F2-87 (C2) | F2-362 (P1) | Weighted mean | Spread |
| --- | --- | --- | --- | --- | --- |
| Plasma energy of the free electrons, as a root mean square (eV) | 1.86 | 1.77 | 1.70 | 1.83 ± 0.06 | 0.04 |
| Least principal plasma energy (eV) | 1.66 | 1.54 | 1.49 | 1.62 ± 0.09 | 0.06 |
| Greatest principal plasma energy (eV) | 2.09 | 2.09 | 1.87 | 2.09 ± 0.09 | 0.02 |
| Reflectance at 193 nm (%) | 46.7 | 46.7 | 46.8 | 46.7 ± 0.1 | 0.0 |
| Reflectance at 450 nm (%) | 53.4 | 53.5 | 53.4 | 53.5 ± 0.4 | 0.0 |
| Reflectance at 589 nm (%) | 57.4 | 56.9 | 57.2 | 57.2 ± 0.4 | 0.2 |
| Reflectance at 1550 nm (%) | 71.3 | 72.2 | 72.1 | 71.6 ± 1.4 | 0.4 |

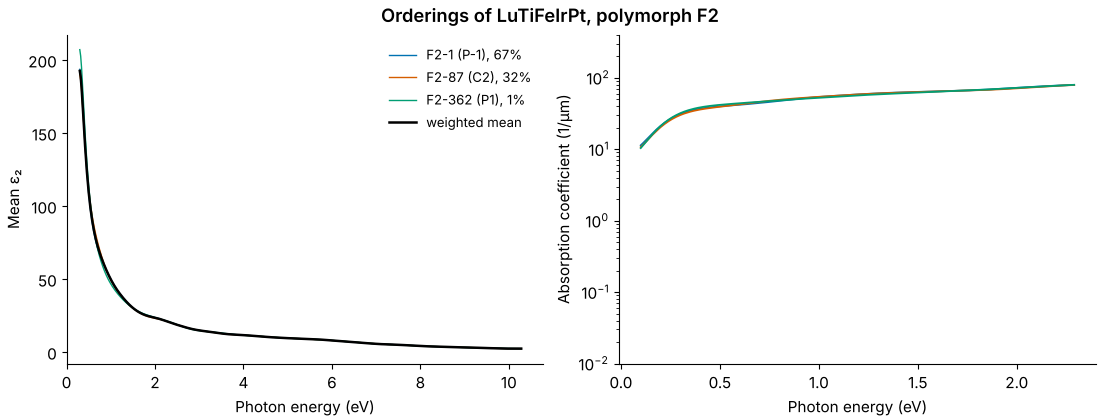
The mean ε₂ of each ordering, with the weight that it stands for at 300 K, and their weighted mean, smoothed by 0.05 eV (left), and each one's absorption near its edge (right). Any shift is each ordering's own.

### Limits

The filling is smeared by 0.2 eV, which lowers the plasma energy of a band not much wider than that. The error bars don't cover it.

Along an axis with only two k-points symmetry can cancel the velocity, so VASP's plasma energy along it is probably too low, and a value near zero isn't a result.

n, k, α, the loss function and the films use the plain mean of ε, which is rough wherever ε₁ has unlike signs along the axes.

## Molecular dynamics of LuTiFeIrPt, polymorph F2

Classical molecular dynamics in a learned interatomic potential, by velocity Verlet with stochastic rescaling of the velocities and of the cell, which sample the constant-temperature, constant-pressure ensemble. It asks whether the structure survives heat, where it melts, and how its atoms move. The nuclei are classical, which overstates the heat capacity and the expansion of light or stiffly bound atoms near room temperature, and understates their motion. The potential has no explicit electrons or spins. The runs last tens of picoseconds in small boxes, so surviving them shows that nothing happens quickly, and says nothing of slow decomposition.

Polymorph F2 has several orderings. Those run were F2-1 (67%) and F2-87 (32%), with the shares that they stand for at 300 K, by which the averages are weighted. No run is long enough for the orderings to come to equilibrium, so each keeps the one that it began with unless atoms are seen to move.

### Ordering F2-1

#### The box

Relaxed again in the learned potential, the cell has 40 atoms, with a = 9.334, b = 9.364 and c = 9.656 Å, α = 105.0°, β = 105.7° and γ = 116.9°. Its volume is 16.233 Å³ per atom, 0.2% more than in r²SCAN+rVV10. This is the smallest cell with its shortest edges, and all directions below refer to it.

| Atom | Element | x | y | z |
| --- | --- | --- | --- | --- |
| 1 | Ti | 0.3385 | 0.1704 | 0.7521 |
| 2 | Ti | 0.1684 | 0.3392 | 0.2496 |
| 3 | Ti | 0.3334 | 0.1671 | 0.2484 |
| 4 | Ti | 0.1666 | 0.3373 | 0.7544 |
| 5 | Ti | 0.8334 | 0.6627 | 0.2456 |
| 6 | Ti | 0.6666 | 0.8329 | 0.7516 |
| 7 | Ti | 0.8316 | 0.6608 | 0.7504 |
| 8 | Ti | 0.6615 | 0.8296 | 0.2479 |
| 9 | Fe | 0.5117 | 0.5110 | 0.2502 |
| 10 | Fe | 0.5000 | 0.5000 | 0.0000 |
| 11 | Fe | 0.0000 | 0.0000 | 0.0000 |
| 12 | Fe | 0.0108 | 0.0121 | 0.2501 |
| 13 | Fe | 0.9892 | 0.9879 | 0.7499 |
| 14 | Fe | 0.7487 | 0.7524 | 0.5004 |
| 15 | Fe | 0.2513 | 0.2476 | 0.4996 |
| 16 | Fe | 0.4883 | 0.4890 | 0.7498 |
| 17 | Lu | 0.9090 | 0.2738 | 0.9185 |
| 18 | Lu | 0.5939 | 0.2324 | 0.0832 |
| 19 | Lu | 0.8953 | 0.2589 | 0.4162 |
| 20 | Lu | 0.6021 | 0.2414 | 0.5821 |
| 21 | Lu | 0.3979 | 0.7586 | 0.4179 |
| 22 | Lu | 0.1047 | 0.7411 | 0.5838 |
| 23 | Lu | 0.4061 | 0.7676 | 0.9168 |
| 24 | Lu | 0.0910 | 0.7262 | 0.0815 |
| 25 | Ir | 0.7129 | 0.4380 | 0.9149 |
| 26 | Ir | 0.2511 | 0.2469 | 0.9995 |
| 27 | Ir | 0.2871 | 0.5620 | 0.0851 |
| 28 | Ir | 0.7489 | 0.7531 | 0.0005 |
| 29 | Ir | 0.9934 | 0.4933 | 0.2493 |
| 30 | Ir | 0.0000 | 0.0000 | 0.5000 |
| 31 | Ir | 0.5000 | 0.5000 | 0.5000 |
| 32 | Ir | 0.0066 | 0.5067 | 0.7507 |
| 33 | Pt | 0.7896 | 0.0721 | 0.0865 |
| 34 | Pt | 0.2104 | 0.9279 | 0.9135 |
| 35 | Pt | 0.4815 | 0.9821 | 0.2477 |
| 36 | Pt | 0.2624 | 0.5426 | 0.5826 |
| 37 | Pt | 0.2286 | 0.9470 | 0.4125 |
| 38 | Pt | 0.7714 | 0.0530 | 0.5875 |
| 39 | Pt | 0.5185 | 0.0179 | 0.7523 |
| 40 | Pt | 0.7376 | 0.4574 | 0.4174 |

It was repeated 2×2×2 times, which gives 320 atoms and a box 14.9 Å wide at its narrowest. The time step was 3 fs, set by the lightest atom.

#### Heating until it flows

Three independent runs began at 100 K and were heated at 20 K/ps at zero pressure, with the cell free to change size and shape. The first run's table has every element. Each row is a mean over 2 ps. An element's order is the projection of its 20 strongest Bragg amplitudes on those of the crystal at rest, Re Σ F(hkl) F₀(hkl)* / Σ |F₀(hkl)|². Vibration lowers it gently, and melting takes it to 0. Its move is the mean squared shift, in Å², of its atoms' mean positions since two rows before. The order counts as lost from where its mean over the atoms stays under 0.25, which sliding layers or turning groups can bring about too. The box flows from where every element's move stays over 1.5 Å².

| T (K) | Enthalpy (meV/atom) | V (Å³/atom) | Ti order | Fe order | Lu order | Ir order | Pt order | Mean order | Ti move | Fe move | Lu move | Ir move | Pt move |
| --- | --- | --- | --- | --- | --- | --- | --- | --- | --- | --- | --- | --- | --- |
| 120 | 0.0 | 16.288 | 0.99 | 0.99 | 0.99 | 0.99 | 0.99 | 0.99 | 0.00 | 0.00 | 0.00 | 0.00 | 0.00 |
| 160 | 10.4 | 16.313 | 0.99 | 0.99 | 0.99 | 0.99 | 0.99 | 0.99 | 0.00 | 0.00 | 0.00 | 0.00 | 0.00 |
| 199 | 21.1 | 16.326 | 0.99 | 0.99 | 0.99 | 0.99 | 0.99 | 0.99 | 0.00 | 0.00 | 0.00 | 0.00 | 0.00 |
| 239 | 28.7 | 16.337 | 0.98 | 0.99 | 0.99 | 0.99 | 0.98 | 0.99 | 0.00 | 0.00 | 0.00 | 0.00 | 0.00 |
| 279 | 42.3 | 16.356 | 0.98 | 0.98 | 0.99 | 0.98 | 0.98 | 0.98 | 0.00 | 0.00 | 0.00 | 0.00 | 0.00 |
| 319 | 51.3 | 16.393 | 0.98 | 0.98 | 0.99 | 0.98 | 0.98 | 0.98 | 0.00 | 0.00 | 0.00 | 0.00 | 0.00 |
| 358 | 64.2 | 16.407 | 0.98 | 0.98 | 0.98 | 0.98 | 0.97 | 0.98 | 0.00 | 0.00 | 0.00 | 0.00 | 0.00 |
| 398 | 75.3 | 16.432 | 0.97 | 0.98 | 0.98 | 0.98 | 0.97 | 0.98 | 0.00 | 0.00 | 0.00 | 0.00 | 0.00 |
| 438 | 85.6 | 16.455 | 0.97 | 0.97 | 0.98 | 0.97 | 0.97 | 0.97 | 0.00 | 0.00 | 0.00 | 0.00 | 0.00 |
| 478 | 95.1 | 16.461 | 0.97 | 0.97 | 0.97 | 0.97 | 0.96 | 0.97 | 0.00 | 0.00 | 0.00 | 0.00 | 0.00 |
| 518 | 100.7 | 16.439 | 0.97 | 0.97 | 0.97 | 0.97 | 0.96 | 0.97 | 0.00 | 0.00 | 0.00 | 0.00 | 0.00 |
| 557 | 115.4 | 16.501 | 0.96 | 0.97 | 0.98 | 0.97 | 0.96 | 0.97 | 0.00 | 0.00 | 0.00 | 0.00 | 0.00 |
| 597 | 124.6 | 16.531 | 0.96 | 0.97 | 0.97 | 0.97 | 0.96 | 0.97 | 0.00 | 0.00 | 0.00 | 0.00 | 0.00 |
| 637 | 135.0 | 16.554 | 0.96 | 0.96 | 0.97 | 0.96 | 0.96 | 0.96 | 0.00 | 0.00 | 0.00 | 0.00 | 0.00 |
| 677 | 147.9 | 16.575 | 0.96 | 0.96 | 0.97 | 0.96 | 0.95 | 0.96 | 0.00 | 0.00 | 0.00 | 0.00 | 0.00 |
| 716 | 158.5 | 16.579 | 0.95 | 0.96 | 0.96 | 0.96 | 0.94 | 0.96 | 0.00 | 0.00 | 0.00 | 0.00 | 0.00 |
| 756 | 178.6 | 16.623 | 0.95 | 0.96 | 0.96 | 0.96 | 0.94 | 0.95 | 0.00 | 0.00 | 0.00 | 0.00 | 0.00 |
| 796 | 183.6 | 16.633 | 0.94 | 0.95 | 0.96 | 0.95 | 0.94 | 0.95 | 0.00 | 0.00 | 0.00 | 0.00 | 0.00 |
| 836 | 187.8 | 16.646 | 0.94 | 0.95 | 0.96 | 0.95 | 0.94 | 0.95 | 0.00 | 0.00 | 0.00 | 0.00 | 0.00 |
| 876 | 203.5 | 16.693 | 0.94 | 0.94 | 0.96 | 0.95 | 0.93 | 0.94 | 0.00 | 0.00 | 0.00 | 0.00 | 0.00 |
| 915 | 213.1 | 16.667 | 0.94 | 0.94 | 0.96 | 0.94 | 0.93 | 0.94 | 0.00 | 0.00 | 0.00 | 0.00 | 0.00 |
| 955 | 225.2 | 16.715 | 0.94 | 0.94 | 0.95 | 0.94 | 0.93 | 0.94 | 0.00 | 0.00 | 0.00 | 0.00 | 0.00 |
| 995 | 240.3 | 16.688 | 0.93 | 0.94 | 0.95 | 0.94 | 0.92 | 0.93 | 0.00 | 0.00 | 0.00 | 0.00 | 0.00 |
| 1035 | 254.4 | 16.791 | 0.93 | 0.93 | 0.95 | 0.93 | 0.91 | 0.93 | 0.00 | 0.00 | 0.00 | 0.00 | 0.00 |
| 1074 | 250.7 | 16.755 | 0.93 | 0.93 | 0.95 | 0.94 | 0.92 | 0.93 | 0.00 | 0.00 | 0.00 | 0.00 | 0.00 |
| 1114 | 268.5 | 16.821 | 0.92 | 0.92 | 0.94 | 0.93 | 0.91 | 0.93 | 0.00 | 0.00 | 0.00 | 0.00 | 0.00 |
| 1154 | 270.7 | 16.824 | 0.92 | 0.92 | 0.94 | 0.93 | 0.91 | 0.92 | 0.00 | 0.00 | 0.00 | 0.00 | 0.00 |
| 1194 | 292.7 | 16.829 | 0.92 | 0.92 | 0.94 | 0.93 | 0.91 | 0.92 | 0.00 | 0.00 | 0.00 | 0.00 | 0.00 |
| 1234 | 303.1 | 16.859 | 0.91 | 0.92 | 0.93 | 0.93 | 0.90 | 0.92 | 0.00 | 0.00 | 0.00 | 0.00 | 0.01 |
| 1273 | 310.5 | 16.914 | 0.91 | 0.92 | 0.94 | 0.92 | 0.90 | 0.92 | 0.00 | 0.00 | 0.00 | 0.00 | 0.00 |
| 1313 | 329.1 | 16.999 | 0.90 | 0.91 | 0.93 | 0.92 | 0.89 | 0.91 | 0.00 | 0.00 | 0.00 | 0.00 | 0.00 |
| 1353 | 338.2 | 16.942 | 0.90 | 0.91 | 0.92 | 0.92 | 0.89 | 0.91 | 0.00 | 0.00 | 0.00 | 0.00 | 0.00 |
| 1393 | 358.3 | 16.990 | 0.89 | 0.90 | 0.92 | 0.92 | 0.88 | 0.90 | 0.00 | 0.00 | 0.00 | 0.00 | 0.01 |
| 1433 | 358.2 | 17.047 | 0.89 | 0.91 | 0.92 | 0.91 | 0.89 | 0.90 | 0.00 | 0.00 | 0.00 | 0.00 | 0.01 |
| 1472 | 373.7 | 17.058 | 0.89 | 0.90 | 0.92 | 0.90 | 0.87 | 0.89 | 0.00 | 0.00 | 0.00 | 0.00 | 0.01 |
| 1512 | 369.3 | 16.978 | 0.89 | 0.89 | 0.92 | 0.90 | 0.88 | 0.90 | 0.00 | 0.00 | 0.00 | 0.00 | 0.01 |
| 1552 | 393.3 | 17.038 | 0.87 | 0.88 | 0.91 | 0.89 | 0.86 | 0.88 | 0.00 | 0.00 | 0.00 | 0.00 | 0.00 |
| 1592 | 396.9 | 17.086 | 0.87 | 0.88 | 0.91 | 0.90 | 0.86 | 0.88 | 0.00 | 0.00 | 0.00 | 0.00 | 0.01 |
| 1631 | 407.2 | 17.090 | 0.87 | 0.89 | 0.91 | 0.90 | 0.86 | 0.89 | 0.00 | 0.00 | 0.01 | 0.00 | 0.01 |
| 1671 | 430.9 | 17.215 | 0.87 | 0.88 | 0.90 | 0.88 | 0.85 | 0.88 | 0.00 | 0.00 | 0.00 | 0.01 | 0.01 |
| 1711 | 442.1 | 17.223 | 0.87 | 0.88 | 0.90 | 0.88 | 0.85 | 0.88 | 0.00 | 0.00 | 0.01 | 0.01 | 0.01 |
| 1751 | 444.3 | 17.176 | 0.87 | 0.87 | 0.90 | 0.89 | 0.85 | 0.88 | 0.00 | 0.00 | 0.00 | 0.01 | 0.01 |
| 1791 | 456.1 | 17.231 | 0.86 | 0.87 | 0.89 | 0.88 | 0.85 | 0.87 | 0.00 | 0.00 | 0.00 | 0.01 | 0.01 |
| 1830 | 456.5 | 17.183 | 0.87 | 0.87 | 0.89 | 0.88 | 0.85 | 0.87 | 0.00 | 0.00 | 0.01 | 0.01 | 0.01 |
| 1870 | 492.1 | 17.374 | 0.85 | 0.86 | 0.88 | 0.86 | 0.83 | 0.86 | 0.01 | 0.01 | 0.01 | 0.01 | 0.01 |
| 1910 | 505.8 | 17.329 | 0.84 | 0.85 | 0.88 | 0.88 | 0.84 | 0.86 | 0.00 | 0.00 | 0.01 | 0.01 | 0.01 |
| 1950 | 517.2 | 17.384 | 0.85 | 0.85 | 0.88 | 0.86 | 0.82 | 0.85 | 0.01 | 0.00 | 0.01 | 0.01 | 0.01 |
| 1989 | 527.0 | 17.369 | 0.84 | 0.84 | 0.89 | 0.85 | 0.82 | 0.85 | 0.01 | 0.00 | 0.01 | 0.01 | 0.01 |
| 2029 | 535.7 | 17.430 | 0.84 | 0.84 | 0.87 | 0.85 | 0.82 | 0.85 | 0.01 | 0.00 | 0.01 | 0.01 | 0.01 |
| 2069 | 555.3 | 17.414 | 0.83 | 0.84 | 0.87 | 0.84 | 0.81 | 0.84 | 0.01 | 0.01 | 0.01 | 0.01 | 0.02 |
| 2109 | 544.0 | 17.434 | 0.84 | 0.85 | 0.87 | 0.85 | 0.83 | 0.85 | 0.01 | 0.01 | 0.01 | 0.01 | 0.01 |
| 2149 | 600.3 | 17.526 | 0.80 | 0.83 | 0.86 | 0.82 | 0.80 | 0.82 | 0.01 | 0.01 | 0.01 | 0.01 | 0.02 |
| 2188 | 603.2 | 17.640 | 0.81 | 0.83 | 0.86 | 0.84 | 0.80 | 0.83 | 0.01 | 0.01 | 0.01 | 0.01 | 0.01 |
| 2228 | 632.9 | 17.592 | 0.81 | 0.79 | 0.85 | 0.83 | 0.78 | 0.81 | 0.01 | 0.01 | 0.01 | 0.01 | 0.02 |
| 2268 | 608.5 | 17.577 | 0.81 | 0.81 | 0.86 | 0.83 | 0.80 | 0.82 | 0.01 | 0.01 | 0.01 | 0.01 | 0.02 |
| 2308 | 643.1 | 17.697 | 0.80 | 0.79 | 0.85 | 0.81 | 0.78 | 0.80 | 0.01 | 0.01 | 0.02 | 0.02 | 0.02 |
| 2347 | 635.9 | 17.681 | 0.80 | 0.79 | 0.85 | 0.81 | 0.78 | 0.81 | 0.01 | 0.01 | 0.01 | 0.01 | 0.02 |
| 2387 | 650.6 | 17.659 | 0.78 | 0.78 | 0.85 | 0.81 | 0.76 | 0.80 | 0.01 | 0.01 | 0.02 | 0.02 | 0.02 |
| 2427 | 675.6 | 17.775 | 0.79 | 0.78 | 0.84 | 0.79 | 0.75 | 0.79 | 0.01 | 0.01 | 0.02 | 0.02 | 0.02 |
| 2467 | 722.5 | 17.965 | 0.76 | 0.74 | 0.81 | 0.76 | 0.72 | 0.76 | 0.02 | 0.02 | 0.03 | 0.02 | 0.03 |
| 2507 | 709.2 | 17.775 | 0.77 | 0.76 | 0.81 | 0.78 | 0.75 | 0.78 | 0.02 | 0.01 | 0.02 | 0.01 | 0.03 |
| 2546 | 726.7 | 17.845 | 0.75 | 0.73 | 0.81 | 0.77 | 0.73 | 0.76 | 0.02 | 0.03 | 0.03 | 0.03 | 0.04 |
| 2586 | 752.8 | 17.970 | 0.74 | 0.71 | 0.81 | 0.76 | 0.74 | 0.75 | 0.02 | 0.02 | 0.02 | 0.03 | 0.03 |
| 2626 | 745.6 | 17.890 | 0.74 | 0.73 | 0.81 | 0.78 | 0.73 | 0.76 | 0.02 | 0.03 | 0.02 | 0.03 | 0.04 |
| 2666 | 795.8 | 18.088 | 0.68 | 0.62 | 0.76 | 0.69 | 0.66 | 0.68 | 0.05 | 0.12 | 0.04 | 0.08 | 0.07 |
| 2705 | 867.8 | 18.386 | 0.55 | 0.46 | 0.64 | 0.56 | 0.59 | 0.56 | 0.38 | 0.91 | 0.28 | 0.45 | 0.24 |
| 2745 | 980.2 | 18.932 | 0.16 | 0.14 | 0.30 | 0.21 | 0.22 | 0.21 | 2.49 | 4.09 | 1.90 | 2.42 | 1.97 |
| 2785 | 1034.1 | 18.930 | 0.01 | 0.05 | 0.05 | 0.04 | 0.03 | 0.04 | 8.15 | 9.56 | 5.09 | 6.13 | 6.17 |
| 2825 | 1081.5 | 19.359 | 0.01 | 0.02 | 0.03 | 0.03 | 0.01 | 0.02 | 10.86 | 10.35 | 6.83 | 7.83 | 9.79 |
| 2865 | 1048.7 | 19.165 | 0.00 | 0.01 | 0.03 | 0.01 | -0.01 | 0.01 | 10.24 | 13.58 | 7.75 | 9.13 | 12.62 |
| 2904 | 1109.8 | 19.312 | -0.01 | 0.02 | -0.01 | 0.00 | -0.01 | 0.00 | 10.54 | 14.67 | 6.98 | 9.09 | 10.29 |
| 2944 | 1116.8 | 19.342 | -0.01 | 0.01 | 0.01 | -0.01 | -0.02 | 0.00 | 12.15 | 16.07 | 7.73 | 9.40 | 10.16 |

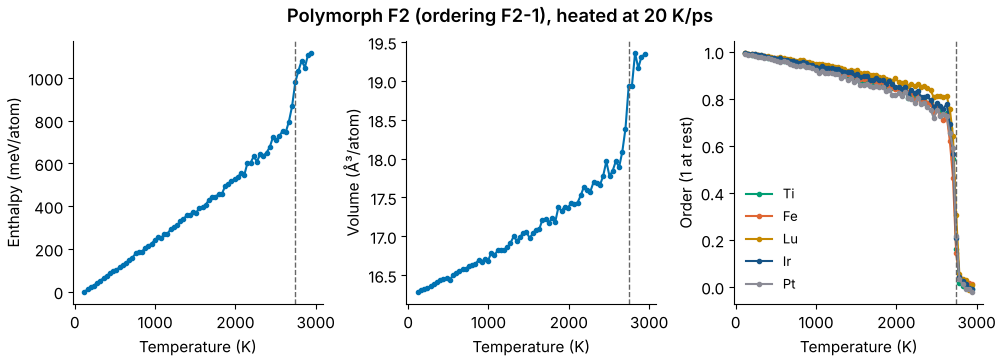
The enthalpy (from the first point), volume and each element's order as polymorph F2 (ordering F2-1) is heated at 20 K/ps in the learned potential. The dashed line, at 2745 K, is where the order's mean over the atoms falls under 0.25 for good.

Heated at 20 K/ps, the crystal lost its order at about 2745 K and flowed from there. A perfect crystal with no surface superheats at this rate, so it would melt below where it flowed.

Another run, with the order's mean over the atoms, and the least move among the elements:

| T (K) | Enthalpy (meV/atom) | V (Å³/atom) | Mean order | Move |
| --- | --- | --- | --- | --- |
| 120 | 0.0 | 16.281 | 0.99 | 0.00 |
| 160 | 10.6 | 16.305 | 0.99 | 0.00 |
| 199 | 19.2 | 16.332 | 0.99 | 0.00 |
| 239 | 30.9 | 16.322 | 0.99 | 0.00 |
| 279 | 42.4 | 16.366 | 0.98 | 0.00 |
| 319 | 50.5 | 16.383 | 0.98 | 0.00 |
| 358 | 63.9 | 16.408 | 0.98 | 0.00 |
| 398 | 74.7 | 16.426 | 0.97 | 0.00 |
| 438 | 85.9 | 16.435 | 0.97 | 0.00 |
| 478 | 94.2 | 16.498 | 0.97 | 0.00 |
| 518 | 103.5 | 16.511 | 0.97 | 0.00 |
| 557 | 116.1 | 16.504 | 0.97 | 0.00 |
| 597 | 123.4 | 16.529 | 0.96 | 0.00 |
| 637 | 139.5 | 16.563 | 0.96 | 0.00 |
| 677 | 142.1 | 16.544 | 0.96 | 0.00 |
| 716 | 164.0 | 16.573 | 0.95 | 0.00 |
| 756 | 177.0 | 16.655 | 0.95 | 0.00 |
| 796 | 180.5 | 16.659 | 0.95 | 0.00 |
| 836 | 196.4 | 16.659 | 0.95 | 0.00 |
| 876 | 198.0 | 16.654 | 0.95 | 0.00 |
| 915 | 214.9 | 16.706 | 0.94 | 0.00 |
| 955 | 233.2 | 16.751 | 0.94 | 0.00 |
| 995 | 241.4 | 16.723 | 0.93 | 0.00 |
| 1035 | 256.8 | 16.802 | 0.93 | 0.00 |
| 1074 | 254.0 | 16.785 | 0.93 | 0.00 |
| 1114 | 272.9 | 16.815 | 0.93 | 0.00 |
| 1154 | 277.4 | 16.827 | 0.93 | 0.00 |
| 1194 | 292.7 | 16.909 | 0.92 | 0.00 |
| 1234 | 305.2 | 16.876 | 0.92 | 0.00 |
| 1273 | 314.6 | 16.914 | 0.91 | 0.00 |
| 1313 | 323.3 | 16.889 | 0.91 | 0.00 |
| 1353 | 333.2 | 16.963 | 0.91 | 0.00 |
| 1393 | 359.7 | 17.007 | 0.90 | 0.00 |
| 1433 | 359.1 | 16.997 | 0.90 | 0.00 |
| 1472 | 368.8 | 17.002 | 0.90 | 0.00 |
| 1512 | 386.2 | 17.064 | 0.89 | 0.00 |
| 1552 | 390.3 | 17.101 | 0.89 | 0.00 |
| 1592 | 412.2 | 17.146 | 0.89 | 0.00 |
| 1631 | 439.6 | 17.149 | 0.88 | 0.00 |
| 1671 | 421.3 | 17.132 | 0.89 | 0.00 |
| 1711 | 436.0 | 17.118 | 0.88 | 0.00 |
| 1751 | 461.8 | 17.207 | 0.87 | 0.00 |
| 1791 | 461.4 | 17.197 | 0.87 | 0.00 |
| 1830 | 473.9 | 17.334 | 0.87 | 0.00 |
| 1870 | 497.5 | 17.344 | 0.86 | 0.00 |
| 1910 | 500.0 | 17.321 | 0.86 | 0.00 |
| 1950 | 517.5 | 17.360 | 0.85 | 0.01 |
| 1989 | 538.7 | 17.375 | 0.84 | 0.01 |
| 2029 | 551.5 | 17.443 | 0.84 | 0.01 |
| 2069 | 537.0 | 17.452 | 0.85 | 0.01 |
| 2109 | 563.7 | 17.406 | 0.83 | 0.01 |
| 2149 | 573.2 | 17.495 | 0.84 | 0.01 |
| 2188 | 579.2 | 17.497 | 0.84 | 0.01 |
| 2228 | 609.0 | 17.532 | 0.82 | 0.01 |
| 2268 | 620.4 | 17.654 | 0.82 | 0.01 |
| 2308 | 629.9 | 17.653 | 0.81 | 0.01 |
| 2347 | 634.2 | 17.592 | 0.81 | 0.01 |
| 2387 | 663.4 | 17.727 | 0.79 | 0.01 |
| 2427 | 688.4 | 17.871 | 0.78 | 0.01 |
| 2467 | 693.2 | 17.829 | 0.79 | 0.01 |
| 2507 | 731.3 | 17.837 | 0.76 | 0.02 |
| 2546 | 738.4 | 17.908 | 0.75 | 0.02 |
| 2586 | 790.5 | 18.104 | 0.71 | 0.03 |
| 2626 | 760.0 | 17.981 | 0.73 | 0.02 |
| 2666 | 793.5 | 18.072 | 0.69 | 0.04 |
| 2705 | 838.7 | 18.250 | 0.61 | 0.13 |
| 2745 | 948.6 | 18.646 | 0.29 | 0.97 |
| 2785 | 1035.3 | 19.098 | 0.05 | 3.14 |
| 2825 | 1105.8 | 19.468 | 0.01 | 7.62 |
| 2865 | 1113.0 | 19.413 | 0.00 | 9.84 |
| 2904 | 1124.2 | 19.364 | 0.00 | 8.66 |
| 2944 | 1109.1 | 19.226 | 0.01 | 9.45 |

Another run, with the order's mean over the atoms, and the least move among the elements:

| T (K) | Enthalpy (meV/atom) | V (Å³/atom) | Mean order | Move |
| --- | --- | --- | --- | --- |
| 120 | 0.0 | 16.286 | 0.99 | 0.00 |
| 160 | 9.3 | 16.312 | 0.99 | 0.00 |
| 199 | 19.7 | 16.332 | 0.99 | 0.00 |
| 239 | 32.1 | 16.372 | 0.99 | 0.00 |
| 279 | 40.6 | 16.348 | 0.99 | 0.00 |
| 319 | 53.2 | 16.357 | 0.98 | 0.00 |
| 358 | 64.5 | 16.433 | 0.98 | 0.00 |
| 398 | 72.6 | 16.401 | 0.98 | 0.00 |
| 438 | 82.6 | 16.449 | 0.97 | 0.00 |
| 478 | 93.7 | 16.453 | 0.97 | 0.00 |
| 518 | 104.5 | 16.468 | 0.97 | 0.00 |
| 557 | 114.2 | 16.486 | 0.96 | 0.00 |
| 597 | 125.8 | 16.517 | 0.96 | 0.00 |
| 637 | 132.5 | 16.528 | 0.96 | 0.00 |
| 677 | 141.3 | 16.554 | 0.96 | 0.00 |
| 716 | 165.6 | 16.614 | 0.95 | 0.00 |
| 756 | 174.1 | 16.643 | 0.95 | 0.00 |
| 796 | 174.7 | 16.630 | 0.95 | 0.00 |
| 836 | 197.5 | 16.666 | 0.94 | 0.00 |
| 876 | 197.9 | 16.662 | 0.95 | 0.00 |
| 915 | 209.6 | 16.690 | 0.95 | 0.00 |
| 955 | 229.9 | 16.702 | 0.94 | 0.00 |
| 995 | 242.8 | 16.814 | 0.93 | 0.00 |
| 1035 | 244.3 | 16.784 | 0.93 | 0.00 |
| 1074 | 257.5 | 16.770 | 0.93 | 0.00 |
| 1114 | 264.0 | 16.823 | 0.93 | 0.00 |
| 1154 | 281.0 | 16.806 | 0.93 | 0.00 |
| 1194 | 297.5 | 16.845 | 0.92 | 0.00 |
| 1234 | 299.0 | 16.884 | 0.92 | 0.00 |
| 1273 | 312.3 | 16.912 | 0.91 | 0.00 |
| 1313 | 323.2 | 16.938 | 0.91 | 0.00 |
| 1353 | 336.2 | 16.950 | 0.90 | 0.00 |
| 1393 | 356.8 | 17.005 | 0.90 | 0.00 |
| 1433 | 351.6 | 17.013 | 0.90 | 0.00 |
| 1472 | 373.4 | 17.068 | 0.89 | 0.00 |
| 1512 | 388.6 | 17.029 | 0.89 | 0.00 |
| 1552 | 396.1 | 17.089 | 0.89 | 0.00 |
| 1592 | 397.1 | 17.098 | 0.89 | 0.00 |
| 1631 | 424.0 | 17.176 | 0.88 | 0.00 |
| 1671 | 432.1 | 17.166 | 0.88 | 0.00 |
| 1711 | 450.4 | 17.160 | 0.88 | 0.00 |
| 1751 | 453.1 | 17.274 | 0.86 | 0.00 |
| 1791 | 468.8 | 17.248 | 0.86 | 0.00 |
| 1830 | 492.1 | 17.282 | 0.86 | 0.00 |
| 1870 | 487.8 | 17.310 | 0.86 | 0.00 |
| 1910 | 505.8 | 17.366 | 0.85 | 0.00 |
| 1950 | 515.1 | 17.374 | 0.85 | 0.00 |
| 1989 | 518.6 | 17.330 | 0.85 | 0.00 |
| 2029 | 538.5 | 17.473 | 0.84 | 0.01 |
| 2069 | 549.8 | 17.436 | 0.84 | 0.00 |
| 2109 | 579.8 | 17.515 | 0.83 | 0.01 |
| 2149 | 566.1 | 17.419 | 0.83 | 0.00 |
| 2188 | 566.8 | 17.527 | 0.83 | 0.01 |
| 2228 | 587.6 | 17.594 | 0.83 | 0.00 |
| 2268 | 648.4 | 17.687 | 0.80 | 0.01 |
| 2308 | 619.5 | 17.595 | 0.81 | 0.01 |
| 2347 | 656.4 | 17.737 | 0.80 | 0.01 |
| 2387 | 681.2 | 17.747 | 0.79 | 0.01 |
| 2427 | 653.7 | 17.714 | 0.79 | 0.01 |
| 2467 | 688.4 | 17.762 | 0.78 | 0.01 |
| 2507 | 687.6 | 17.758 | 0.78 | 0.02 |
| 2546 | 719.1 | 17.877 | 0.78 | 0.01 |
| 2586 | 708.1 | 17.787 | 0.78 | 0.01 |
| 2626 | 763.4 | 17.964 | 0.76 | 0.02 |
| 2666 | 758.3 | 17.958 | 0.76 | 0.01 |
| 2705 | 761.4 | 18.029 | 0.75 | 0.02 |
| 2745 | 765.8 | 18.031 | 0.74 | 0.02 |
| 2785 | 820.8 | 18.120 | 0.67 | 0.05 |
| 2825 | 883.6 | 18.379 | 0.59 | 0.12 |
| 2865 | 985.7 | 18.903 | 0.33 | 0.79 |
| 2904 | 1094.7 | 19.246 | 0.04 | 4.17 |
| 2944 | 1142.0 | 19.440 | 0.01 | 6.88 |
| 2984 | 1117.1 | 19.417 | 0.00 | 7.95 |
| 3024 | 1139.8 | 19.425 | 0.01 | 8.81 |
| 3064 | 1170.1 | 19.429 | 0.01 | 9.78 |

Read in the same way, the runs give:

| Run | Order lost (K) | Flows (K) |
| --- | --- | --- |
| 1 | 2745 | 2745 |
| 2 | 2785 | 2785 |
| 3 | 2904 | 2904 |

Over 3 independent heating runs the order was lost at 2812 ± 48 K. That error is the runs' scatter, and leaves out the potential's own. It is the standard error of the mean, or half the step between rows if that is larger.

#### The crystal beside its own melt

A second copy of the box was melted, and cooled to 1950 K. That melt and the crystal were each followed there for 8 ps at zero pressure. The enthalpy is from the crystal at rest. Errors are from five blocks, and are doubled, since blocks so short are correlated.

|  | Enthalpy (meV/atom) | V (Å³/atom) |
| --- | --- | --- |
| Crystal | 550.7 ± 10.3 | 17.373 ± 0.055 |
| Melt | 791.8 ± 12.4 | 18.339 ± 0.081 |

So the heat of melting at that temperature is 791.8 − 550.7 = 241 ± 16 meV per atom, and the volume changes by 18.339/17.373 − 1 = 6%. A melt that is thick at that temperature may not have had time to settle, which those errors leave out.

A surface takes away the barrier to melting, so such a melt was stacked on a slab of the crystal 34.0 Å thick, cut across the c axis where that leaves the least dipole. That gave 960 atoms, 53.3 Å long, with two interfaces of 327 Å². Copies settled for 4 ps at each temperature and then ran for 40 ps at zero pressure. Melting takes up heat and freezing gives it out, so the enthalpy shows which side grows. The table has it in meV per atom, from the mean of each run's first three values.

| Time (ps) | 1560 K | 1750 K | 1950 K | 2140 K | 2340 K | 2530 K |
| --- | --- | --- | --- | --- | --- | --- |
| 1 | 2.7 | 8.0 | -2.8 | -5.9 | 0.2 | -10.5 |
| 3 | 2.5 | -1.3 | -6.2 | -12.0 | -0.7 | 6.9 |
| 5 | -5.2 | -6.7 | 9.0 | 17.9 | 0.5 | 3.7 |
| 7 | 6.5 | 3.1 | 3.7 | 0.0 | 29.7 | 20.6 |
| 9 | -4.5 | -3.9 | -12.3 | -5.1 | 45.9 | 28.5 |
| 11 | -0.8 | 3.4 | -10.9 | 0.9 | 30.1 | 55.8 |
| 13 | -2.0 | -6.7 | -3.7 | -3.8 | 42.1 | 66.5 |
| 15 | -11.3 | -6.1 | 0.2 | 6.3 | 48.2 | 88.9 |
| 17 | -2.4 | 2.8 | -13.9 | 22.5 | 73.3 | 102.7 |
| 19 | -10.1 | -3.7 | -7.4 | 12.9 | 77.5 | 96.7 |
| 21 | -19.1 | 0.3 | -0.2 | 18.7 | 70.8 | 82.6 |
| 23 | -18.7 | 1.9 | -11.1 | 40.9 | 81.0 | 83.7 |
| 25 | -15.1 | 5.9 | -1.7 | 34.3 | 101.4 | 84.1 |
| 27 | -17.0 | -4.0 | 5.4 | 36.3 | 90.5 | 78.7 |
| 29 | -15.4 | 8.6 | -5.4 | 32.9 | 110.8 | 74.6 |
| 31 | -10.3 | 4.7 | -3.7 | 34.6 | 119.0 | 82.6 |
| 33 | -19.8 | 0.8 | -0.2 | 45.2 | 137.6 | 81.9 |
| 35 | -15.5 | 0.9 | -6.1 | 40.0 | 137.9 | 101.1 |
| 37 | -16.4 | 14.7 | -1.4 | 41.5 | 118.6 | 99.4 |
| 39 | -1.7 | -9.2 | -0.9 | 47.6 | 118.5 | 77.1 |

The mean of the last three values, over the heat of melting of 241 meV per atom, is the run's rise, which is about the share of the box that melted between those times. It misses what melted sooner, so it can be small in a hot run whose slab has gone. Its error is from the scatter between successive values, taken 1.6 times since they are correlated. The table also gives the share of each element's atoms in the slab that ended within 1.5 Å of where they began, and the share of the melt's atoms within 0.7 Å of the crystal's lattice, carried on beyond its faces, at the start and at the end. A run melts if its rise is over 6% and over twice its error. If instead no element kept 30% of its places, its slab counts as gone, by melting while it settled, provided that a colder run melted. Otherwise it has only left its places, as sliding would do too. It grows if half the melt ends on the lattice, or if the enthalpy fell by 6% and the share on the lattice rose by 10 points, since a cold melt also gives out heat by relaxing.

| T (K) | Rise (%) | Ti kept (%) | Fe kept (%) | Lu kept (%) | Ir kept (%) | Pt kept (%) | Melt on the lattice (%) | Verdict |
| --- | --- | --- | --- | --- | --- | --- | --- | --- |
| 1560 | -5 ± 3 | 99 | 99 | 100 | 100 | 100 | 10 to 12 | steady |
| 1750 | 1 ± 4 | 98 | 95 | 100 | 99 | 99 | 7 to 10 | steady |
| 1950 | -1 ± 3 | 89 | 88 | 93 | 93 | 91 | 6 to 5 | steady |
| 2140 | 18 ± 4 | 68 | 59 | 76 | 66 | 69 | 3 to 3 | melts |
| 2340 | 52 ± 5 | 5 | 1 | 6 | 7 | 4 | 3 to 1 | melts |
| 2530 | 38 ± 5 | 1 | 1 | 0 | 0 | 1 | 2 to 2 | melts |

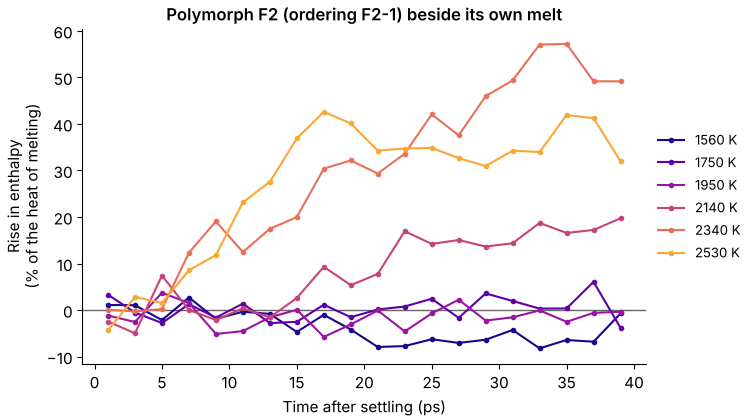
The enthalpy of a box of polymorph F2 (ordering F2-1) and its melt against time, at 6 temperatures, from each run's start and as a share of the heat of melting. A rising line is melting, and a falling one is growth or a relaxing melt. A level line is a slab that neither melts nor grows, or one that has already gone.

Beside its own melt it melted from 2140 K, and at 1950 K did not clearly melt in 40 ps. It was never seen to grow, so the melting point may be well below 2140 K, and below runs in which the slab stood. A complex crystal grows far more slowly than it melts, and a slab this thin can melt a little below the bulk. This is melting to a liquid of the same composition, and a real sample may first split into other compounds, which takes longer than any of these runs.

#### Runs at fixed temperatures

Independent runs began from the crystal at rest. Each settled for 10 ps and was measured for 20 ps at zero pressure, and then ran for 20 ps in its mean cell with a weak thermostat, so that the vibrations are undisturbed. The temperatures were chosen from the runs above. The enthalpy is measured from the crystal at rest, and errors are from five blocks.

| T set (K) | T found (K) | Enthalpy (meV/atom) | V (Å³/atom) | a (Å) | b (Å) | c (Å) | α (°) | β (°) | γ (°) |
| --- | --- | --- | --- | --- | --- | --- | --- | --- | --- |
| 300 | 296 | 77.4 ± 0.6 | 16.375 ± 0.004 | 9.363 ± 0.003 | 9.391 ± 0.002 | 9.687 ± 0.003 | 105.06 ± 0.03 | 105.69 ± 0.06 | 116.88 ± 0.03 |
| 725 | 734 | 195.0 ± 2.6 | 16.605 ± 0.008 | 9.416 ± 0.015 | 9.422 ± 0.010 | 9.738 ± 0.008 | 104.97 ± 0.08 | 105.73 ± 0.09 | 116.93 ± 0.02 |
| 1150 | 1145 | 309.1 ± 2.0 | 16.835 ± 0.010 | 9.422 ± 0.004 | 9.495 ± 0.013 | 9.786 ± 0.011 | 105.14 ± 0.08 | 105.56 ± 0.11 | 116.89 ± 0.07 |
| 1550 | 1548 | 425.8 ± 3.2 | 17.085 ± 0.009 | 9.493 ± 0.012 | 9.514 ± 0.014 | 9.840 ± 0.016 | 104.91 ± 0.06 | 105.63 ± 0.18 | 117.04 ± 0.07 |
| 1975 | 1950 | 546.5 ± 2.7 | 17.338 ± 0.011 | 9.565 ± 0.034 | 9.553 ± 0.025 | 9.886 ± 0.013 | 104.92 ± 0.05 | 105.88 ± 0.17 | 116.94 ± 0.08 |

A run that is still changing shows a drift. These are successive tenths of each measured stretch, as the enthalpy in meV per atom and V in Å³ per atom.

| Tenth | 300 K | 725 K | 1150 K | 1550 K | 1975 K |
| --- | --- | --- | --- | --- | --- |
| 1 | 78.5, 16.394 | 189.5, 16.604 | 299.8, 16.787 | 425.0, 17.045 | 543.7, 17.326 |
| 2 | 76.4, 16.370 | 185.6, 16.576 | 315.3, 16.818 | 432.2, 17.071 | 564.0, 17.348 |
| 3 | 80.4, 16.383 | 197.6, 16.613 | 306.9, 16.857 | 430.8, 17.113 | 537.9, 17.317 |
| 4 | 76.8, 16.360 | 198.9, 16.623 | 311.9, 16.852 | 432.5, 17.114 | 544.3, 17.282 |
| 5 | 77.1, 16.370 | 200.6, 16.614 | 320.3, 16.901 | 437.3, 17.092 | 549.0, 17.361 |
| 6 | 80.5, 16.375 | 204.0, 16.647 | 312.2, 16.803 | 427.7, 17.067 | 549.7, 17.358 |
| 7 | 75.3, 16.362 | 200.3, 16.580 | 305.5, 16.850 | 421.0, 17.100 | 552.2, 17.371 |
| 8 | 77.1, 16.363 | 191.5, 16.594 | 303.7, 16.844 | 414.2, 17.058 | 544.8, 17.353 |
| 9 | 76.3, 16.396 | 190.6, 16.582 | 301.9, 16.806 | 421.2, 17.112 | 540.2, 17.341 |
| 10 | 75.9, 16.378 | 191.6, 16.621 | 313.4, 16.831 | 415.7, 17.078 | 538.8, 17.324 |

Straight lines were put through the runs at 300, 725, 1150, 1550 and 1975 K. They take the two coldest runs, and further ones for as long as the framework stands, no element diffuses and the relaxed frame stays within 3 meV per atom of the coldest's (below). A line's slope is Σ (T − T̄) y / Σ (T − T̄)², where T is the temperature found and Σ (T − T̄)² = 1699615 K². With y = ln V, the volume's expansion is 58.835/1699615 = 35 ± 1 × 10⁻⁶/K. The same for a, b and c gives 12 ± 2, 11 ± 1 and 12 ± 1 × 10⁻⁶/K. With y the enthalpy in meV, the heat capacity is 481770/1699615 = 0.2835 meV/K per atom, or 3.29 ± 0.04 k. The errors are from the blocks' errors, or from the points' scatter about the line where that is larger. These are means over that range with classical nuclei, and a classical harmonic crystal has exactly 3 k.

#### Whether it survives

The last frame of each run was relaxed at 0 K, cell and all. A crystal that only vibrated returns to its starting energy, one that gathered defects ends above it, and an end below it is a lower structure or distortion that this box can hold. The framework counts as standing if the order's mean over the atoms is over 0.2 and some element's is over 0.3.

| T (K) | Ti order | Fe order | Lu order | Ir order | Pt order | Mean order | Relaxed energy (meV/atom) | Relaxed V (Å³/atom) | Atoms off their sites |
| --- | --- | --- | --- | --- | --- | --- | --- | --- | --- |
| 300 | 0.98 | 0.98 | 0.99 | 0.98 | 0.98 | 0.98 | 0.0 | 16.233 | 0 |
| 725 | 0.95 | 0.95 | 0.96 | 0.96 | 0.94 | 0.95 | 0.0 | 16.234 | 0 |
| 1150 | 0.92 | 0.92 | 0.94 | 0.93 | 0.91 | 0.92 | 0.0 | 16.233 | 0 |
| 1550 | 0.88 | 0.88 | 0.91 | 0.89 | 0.87 | 0.89 | 0.0 | 16.233 | 0 |
| 1975 | 0.85 | 0.86 | 0.89 | 0.87 | 0.83 | 0.86 | 0.0 | 16.233 | 0 |

The framework stood for 50 ps at 300, 725, 1150, 1550 and 1975 K. Relaxed at 0 K, the last frame from 300, 725, 1150, 1550 and 1975 K returned to the starting structure. No element's own diffusion was resolved while the framework stood.

#### Thermal motion

The atoms' paths were followed over the last 40 ps of each run.

The mean squared displacement of Ti, in Å²:

| Time (ps) | 300 K | 725 K | 1150 K | 1550 K | 1975 K |
| --- | --- | --- | --- | --- | --- |
| 0.05 | 0.029 | 0.071 | 0.113 | 0.152 | 0.192 |
| 0.10 | 0.042 | 0.107 | 0.178 | 0.250 | 0.330 |
| 0.15 | 0.027 | 0.071 | 0.124 | 0.184 | 0.257 |
| 0.26 | 0.039 | 0.102 | 0.167 | 0.231 | 0.305 |
| 0.46 | 0.035 | 0.090 | 0.152 | 0.221 | 0.303 |
| 0.77 | 0.028 | 0.076 | 0.131 | 0.194 | 0.270 |
| 1.33 | 0.030 | 0.086 | 0.145 | 0.204 | 0.274 |
| 2.29 | 0.031 | 0.080 | 0.136 | 0.195 | 0.271 |
| 3.98 | 0.031 | 0.080 | 0.136 | 0.197 | 0.272 |
| 6.02 | 0.031 | 0.081 | 0.138 | 0.191 | 0.278 |
| 8.01 | 0.031 | 0.082 | 0.135 | 0.193 | 0.278 |
| 10.00 | 0.032 | 0.081 | 0.138 | 0.198 | 0.268 |
| 11.98 | 0.030 | 0.084 | 0.140 | 0.199 | 0.266 |
| 13.97 | 0.032 | 0.084 | 0.140 | 0.198 | 0.269 |
| 16.01 | 0.030 | 0.078 | 0.139 | 0.191 | 0.261 |

The mean squared displacement of Fe, in Å²:

| Time (ps) | 300 K | 725 K | 1150 K | 1550 K | 1975 K |
| --- | --- | --- | --- | --- | --- |
| 0.05 | 0.022 | 0.056 | 0.093 | 0.128 | 0.160 |
| 0.10 | 0.031 | 0.083 | 0.146 | 0.214 | 0.288 |
| 0.15 | 0.028 | 0.075 | 0.136 | 0.207 | 0.292 |
| 0.26 | 0.032 | 0.089 | 0.149 | 0.216 | 0.295 |
| 0.46 | 0.027 | 0.075 | 0.130 | 0.191 | 0.268 |
| 0.77 | 0.027 | 0.072 | 0.121 | 0.185 | 0.269 |
| 1.33 | 0.027 | 0.073 | 0.132 | 0.195 | 0.268 |
| 2.29 | 0.027 | 0.072 | 0.126 | 0.187 | 0.268 |
| 3.98 | 0.027 | 0.072 | 0.128 | 0.188 | 0.271 |
| 6.02 | 0.027 | 0.072 | 0.128 | 0.185 | 0.273 |
| 8.01 | 0.027 | 0.074 | 0.131 | 0.192 | 0.263 |
| 10.00 | 0.028 | 0.075 | 0.127 | 0.193 | 0.259 |
| 11.98 | 0.027 | 0.073 | 0.130 | 0.197 | 0.274 |
| 13.97 | 0.026 | 0.072 | 0.130 | 0.191 | 0.277 |
| 16.01 | 0.026 | 0.072 | 0.130 | 0.196 | 0.267 |

The mean squared displacement of Lu, in Å²:

| Time (ps) | 300 K | 725 K | 1150 K | 1550 K | 1975 K |
| --- | --- | --- | --- | --- | --- |
| 0.05 | 0.010 | 0.025 | 0.039 | 0.053 | 0.064 |
| 0.10 | 0.030 | 0.074 | 0.118 | 0.160 | 0.197 |
| 0.15 | 0.041 | 0.106 | 0.173 | 0.239 | 0.299 |
| 0.26 | 0.033 | 0.092 | 0.161 | 0.236 | 0.318 |
| 0.46 | 0.033 | 0.090 | 0.155 | 0.226 | 0.306 |
| 0.77 | 0.028 | 0.077 | 0.135 | 0.193 | 0.258 |
| 1.33 | 0.029 | 0.081 | 0.143 | 0.207 | 0.270 |
| 2.29 | 0.030 | 0.078 | 0.132 | 0.192 | 0.265 |
| 3.98 | 0.029 | 0.075 | 0.131 | 0.198 | 0.266 |
| 6.02 | 0.029 | 0.077 | 0.132 | 0.190 | 0.265 |
| 8.01 | 0.030 | 0.077 | 0.132 | 0.199 | 0.259 |
| 10.00 | 0.029 | 0.079 | 0.136 | 0.188 | 0.257 |
| 11.98 | 0.030 | 0.079 | 0.138 | 0.189 | 0.264 |
| 13.97 | 0.031 | 0.077 | 0.138 | 0.196 | 0.266 |
| 16.01 | 0.029 | 0.076 | 0.136 | 0.197 | 0.257 |

The mean squared displacement of Ir, in Å²:

| Time (ps) | 300 K | 725 K | 1150 K | 1550 K | 1975 K |
| --- | --- | --- | --- | --- | --- |
| 0.05 | 0.009 | 0.022 | 0.036 | 0.047 | 0.060 |
| 0.10 | 0.026 | 0.065 | 0.107 | 0.143 | 0.184 |
| 0.15 | 0.038 | 0.098 | 0.164 | 0.225 | 0.296 |
| 0.26 | 0.038 | 0.104 | 0.182 | 0.264 | 0.371 |
| 0.46 | 0.030 | 0.078 | 0.133 | 0.192 | 0.279 |
| 0.77 | 0.026 | 0.072 | 0.125 | 0.184 | 0.264 |
| 1.33 | 0.030 | 0.079 | 0.138 | 0.199 | 0.278 |
| 2.29 | 0.028 | 0.076 | 0.132 | 0.192 | 0.278 |
| 3.98 | 0.027 | 0.074 | 0.131 | 0.192 | 0.279 |
| 6.02 | 0.029 | 0.075 | 0.129 | 0.190 | 0.276 |
| 8.01 | 0.028 | 0.077 | 0.133 | 0.193 | 0.267 |
| 10.00 | 0.029 | 0.076 | 0.138 | 0.191 | 0.263 |
| 11.98 | 0.029 | 0.074 | 0.138 | 0.197 | 0.281 |
| 13.97 | 0.029 | 0.079 | 0.131 | 0.187 | 0.264 |
| 16.01 | 0.027 | 0.079 | 0.134 | 0.200 | 0.278 |

The mean squared displacement of Pt, in Å²:

| Time (ps) | 300 K | 725 K | 1150 K | 1550 K | 1975 K |
| --- | --- | --- | --- | --- | --- |
| 0.05 | 0.009 | 0.023 | 0.036 | 0.048 | 0.059 |
| 0.10 | 0.029 | 0.072 | 0.116 | 0.155 | 0.190 |
| 0.15 | 0.046 | 0.118 | 0.191 | 0.258 | 0.321 |
| 0.26 | 0.055 | 0.149 | 0.245 | 0.343 | 0.441 |
| 0.46 | 0.038 | 0.103 | 0.176 | 0.256 | 0.352 |
| 0.77 | 0.035 | 0.100 | 0.169 | 0.241 | 0.318 |
| 1.33 | 0.040 | 0.108 | 0.179 | 0.251 | 0.329 |
| 2.29 | 0.038 | 0.101 | 0.169 | 0.241 | 0.326 |
| 3.98 | 0.037 | 0.097 | 0.164 | 0.250 | 0.327 |
| 6.02 | 0.037 | 0.102 | 0.172 | 0.240 | 0.332 |
| 8.01 | 0.039 | 0.099 | 0.171 | 0.241 | 0.326 |
| 10.00 | 0.039 | 0.105 | 0.172 | 0.241 | 0.319 |
| 11.98 | 0.039 | 0.101 | 0.171 | 0.247 | 0.326 |
| 13.97 | 0.038 | 0.101 | 0.178 | 0.245 | 0.331 |
| 16.01 | 0.039 | 0.098 | 0.167 | 0.241 | 0.320 |

U is the variance of an atom's position along one direction, for the atoms that kept to one site, with their mean position over each picosecond within 1 Å of it, and B = 8π²U is the thermal factor that diffraction would measure. Their errors are from the scatter among copies of one site, and from how far the run was off its temperature, and are doubled, since the copies don't move independently. The counts and the furthest move compare an atom's mean position in the last picosecond with that in the first, so they leave out vibration and fast turning. D is a sixth of the slope of the mean squared displacement, between a tenth and four tenths of the run. It is resolved if it's over three times its error, from resampling the atoms, and ten atoms went beyond 2 Å, or if it's over twice its error and five went beyond 6 Å. The element then diffuses if two went beyond 6 Å, and otherwise D is an upper limit. Short of that, it changes place if any atom went beyond 2 Å, and strays if over a quarter of its atoms didn't keep to one site. Otherwise it vibrates, off its site if half its atoms ended over 0.5 Å from any.

| T (K) | Element | Atoms | Kept one site | Median from a site (Å) | U (Å²) | B (Å²) | Over 2 Å | Over 6 Å | Furthest (Å) | D (cm²/s) | Verdict |
| --- | --- | --- | --- | --- | --- | --- | --- | --- | --- | --- | --- |
| 300 | Ti | 64 | 64 | 0.01 | 0.0052 ± 0.0001 | 0.41 ± 0.01 | 0 | 0 | 0.0 | not resolved | vibrates |
| 300 | Fe | 64 | 64 | 0.01 | 0.0045 ± 0.0001 | 0.35 ± 0.01 | 0 | 0 | 0.0 | not resolved | vibrates |
| 300 | Lu | 64 | 64 | 0.01 | 0.0049 ± 0.0001 | 0.39 ± 0.01 | 0 | 0 | 0.1 | not resolved | vibrates |
| 300 | Ir | 64 | 64 | 0.01 | 0.0047 ± 0.0001 | 0.37 ± 0.01 | 0 | 0 | 0.1 | not resolved | vibrates |
| 300 | Pt | 64 | 64 | 0.02 | 0.0063 ± 0.0002 | 0.50 ± 0.01 | 0 | 0 | 0.1 | not resolved | vibrates |
| 725 | Ti | 64 | 64 | 0.02 | 0.0136 ± 0.0004 | 1.07 ± 0.03 | 0 | 0 | 0.1 | not resolved | vibrates |
| 725 | Fe | 64 | 64 | 0.02 | 0.0122 ± 0.0003 | 0.96 ± 0.03 | 0 | 0 | 0.0 | not resolved | vibrates |
| 725 | Lu | 64 | 64 | 0.03 | 0.0130 ± 0.0004 | 1.03 ± 0.03 | 0 | 0 | 0.1 | not resolved | vibrates |
| 725 | Ir | 64 | 64 | 0.03 | 0.0127 ± 0.0004 | 1.00 ± 0.03 | 0 | 0 | 0.1 | not resolved | vibrates |
| 725 | Pt | 64 | 64 | 0.04 | 0.0171 ± 0.0005 | 1.35 ± 0.04 | 0 | 0 | 0.1 | not resolved | vibrates |
| 1150 | Ti | 64 | 64 | 0.04 | 0.0228 ± 0.0003 | 1.80 ± 0.02 | 0 | 0 | 0.1 | not resolved | vibrates |
| 1150 | Fe | 64 | 64 | 0.03 | 0.0212 ± 0.0003 | 1.68 ± 0.03 | 0 | 0 | 0.1 | not resolved | vibrates |
| 1150 | Lu | 64 | 64 | 0.04 | 0.0223 ± 0.0003 | 1.76 ± 0.03 | 0 | 0 | 0.1 | not resolved | vibrates |
| 1150 | Ir | 64 | 64 | 0.04 | 0.0221 ± 0.0004 | 1.74 ± 0.03 | 0 | 0 | 0.1 | not resolved | vibrates |
| 1150 | Pt | 64 | 64 | 0.05 | 0.0287 ± 0.0005 | 2.27 ± 0.04 | 0 | 0 | 0.2 | not resolved | vibrates |
| 1550 | Ti | 64 | 64 | 0.05 | 0.0328 ± 0.0004 | 2.59 ± 0.03 | 0 | 0 | 0.1 | not resolved | vibrates |
| 1550 | Fe | 64 | 64 | 0.04 | 0.0316 ± 0.0005 | 2.50 ± 0.04 | 0 | 0 | 0.1 | not resolved | vibrates |
| 1550 | Lu | 64 | 64 | 0.06 | 0.0324 ± 0.0006 | 2.56 ± 0.05 | 0 | 0 | 0.2 | not resolved | vibrates |
| 1550 | Ir | 64 | 64 | 0.06 | 0.0320 ± 0.0006 | 2.53 ± 0.04 | 0 | 0 | 0.2 | not resolved | vibrates |
| 1550 | Pt | 64 | 64 | 0.08 | 0.0408 ± 0.0007 | 3.22 ± 0.06 | 0 | 0 | 0.2 | not resolved | vibrates |
| 1975 | Ti | 64 | 64 | 0.06 | 0.0451 ± 0.0013 | 3.56 ± 0.10 | 0 | 0 | 0.1 | not resolved | vibrates |
| 1975 | Fe | 64 | 64 | 0.05 | 0.0444 ± 0.0013 | 3.50 ± 0.10 | 0 | 0 | 0.2 | not resolved | vibrates |
| 1975 | Lu | 64 | 64 | 0.08 | 0.0437 ± 0.0013 | 3.45 ± 0.10 | 0 | 0 | 0.2 | not resolved | vibrates |
| 1975 | Ir | 64 | 64 | 0.07 | 0.0456 ± 0.0014 | 3.60 ± 0.11 | 0 | 0 | 0.3 | not resolved | vibrates |
| 1975 | Pt | 64 | 64 | 0.10 | 0.0544 ± 0.0017 | 4.29 ± 0.13 | 0 | 0 | 0.3 | not resolved | vibrates |

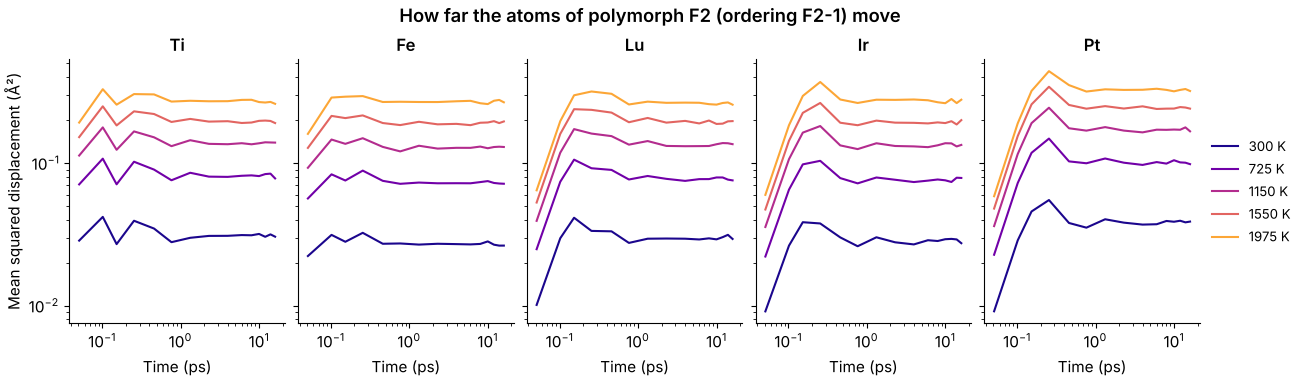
Each element's mean squared displacement against time in polymorph F2 (ordering F2-1), with no defects put in. A level line is bounded motion, such as vibration or a group's turning, and one that keeps rising is hopping, diffusion or the sliding of layers or chains.

#### Radial distributions

g(r) is the density of one element's atoms at a distance r from another's, over their mean density. It was gathered in the mean cell in steps of 0.05 Å, and is printed in steps of 0.1 Å from the first that isn't empty.

At 300 K:

| r (Å) | Ti–Ti | Ti–Fe | Ti–Lu | Ti–Ir | Ti–Pt | Fe–Fe | Fe–Lu | Fe–Ir | Fe–Pt | Lu–Lu | Lu–Ir | Lu–Pt | Ir–Ir | Ir–Pt | Pt–Pt |
| --- | --- | --- | --- | --- | --- | --- | --- | --- | --- | --- | --- | --- | --- | --- | --- |
| 2.15 | 0 | 0 | 0 | 0 | 0 | 0.03 | 0 | 0 | 0 | 0 | 0 | 0 | 0 | 0 | 0 |
| 2.25 | 0 | 0 | 0 | 0 | 0 | 2.97 | 0 | 0.01 | 0 | 0 | 0 | 0 | 0 | 0 | 0 |
| 2.35 | 0 | 0 | 0 | 0 | 0 | 13.21 | 0 | 2.41 | 0 | 0 | 0 | 0 | 0 | 0 | 0 |
| 2.45 | 0 | 0.09 | 0 | 0.17 | 0.06 | 6.57 | 0 | 13.57 | 0.46 | 0 | 0 | 0 | 0.01 | 0 | 0 |
| 2.55 | 0.44 | 1.31 | 0 | 1.80 | 0.83 | 0.41 | 0 | 7.97 | 5.11 | 0 | 0 | 0 | 0.25 | 0.27 | 0 |
| 2.65 | 3.60 | 6.38 | 0 | 5.93 | 2.62 | 0.01 | 0 | 2.06 | 6.83 | 0 | 0.05 | 0.38 | 2.43 | 3.15 | 0 |
| 2.75 | 4.04 | 11.39 | 0 | 9.25 | 2.63 | 0 | 0 | 0.23 | 1.72 | 0 | 1.21 | 4.35 | 1.72 | 2.91 | 0 |
| 2.85 | 0.78 | 9.33 | 0 | 6.54 | 4.15 | 0 | 0 | 0 | 0.09 | 0 | 4.65 | 11.75 | 0.09 | 0.35 | 0.02 |
| 2.95 | 0.02 | 3.98 | 0.18 | 2.74 | 5.16 | 0 | 0.12 | 0 | 0 | 0 | 6.66 | 9.82 | 0 | 0.16 | 0.29 |
| 3.05 | 0 | 0.97 | 2.42 | 0.86 | 3.85 | 0 | 1.09 | 0 | 0 | 0 | 5.41 | 5.12 | 0.09 | 0.89 | 1.10 |
| 3.15 | 0 | 0.12 | 6.89 | 0.21 | 1.59 | 0 | 3.59 | 0 | 0 | 0 | 3.84 | 2.06 | 0.48 | 2.05 | 2.30 |
| 3.25 | 0 | 0.01 | 6.54 | 0.03 | 0.39 | 0 | 4.54 | 0 | 0 | 0.09 | 2.25 | 0.66 | 1.28 | 2.22 | 2.70 |
| 3.35 | 0 | 0 | 2.52 | 0 | 0.05 | 0 | 2.42 | 0 | 0 | 1.08 | 0.81 | 0.14 | 1.80 | 1.38 | 2.56 |
| 3.45 | 0 | 0 | 0.44 | 0 | 0 | 0 | 0.63 | 0 | 0 | 3.57 | 0.13 | 0.02 | 1.38 | 0.72 | 2.15 |
| 3.55 | 0 | 0 | 0.03 | 0 | 0 | 0 | 0.06 | 0 | 0 | 5.34 | 0.01 | 0 | 0.59 | 0.25 | 1.85 |
| 3.65 | 0 | 0 | 0 | 0 | 0 | 0 | 0.01 | 0 | 0 | 3.77 | 0 | 0 | 0.12 | 0.06 | 1.09 |
| 3.75 | 0 | 0 | 0 | 0 | 0 | 0 | 0 | 0 | 0 | 1.31 | 0 | 0 | 0.03 | 0 | 0.40 |
| 3.85 | 0 | 0 | 0 | 0 | 0 | 0 | 0 | 0.01 | 0 | 0.25 | 0 | 0 | 0 | 0 | 0.05 |
| 3.95 | 0 | 0 | 0 | 0 | 0 | 0.08 | 0 | 0.19 | 0.03 | 0.02 | 0 | 0 | 0.07 | 0 | 0.01 |
| 4.05 | 0 | 0 | 0 | 0 | 0 | 0.65 | 0 | 1.18 | 0.30 | 0 | 0 | 0 | 0.67 | 0.09 | 0 |
| 4.15 | 0 | 0.13 | 0 | 0.02 | 0 | 2.11 | 0 | 2.29 | 1.19 | 0 | 0 | 0 | 2.27 | 0.62 | 0.05 |
| 4.25 | 0 | 1.41 | 0 | 0.30 | 0.05 | 3.25 | 0 | 1.56 | 2.31 | 0 | 0 | 0 | 2.60 | 1.87 | 0.33 |
| 4.35 | 0 | 4.51 | 0.04 | 1.91 | 0.34 | 3.26 | 0 | 1.03 | 2.50 | 0 | 0 | 0 | 1.34 | 2.19 | 0.93 |
| 4.45 | 0.01 | 4.95 | 0.39 | 3.58 | 1.36 | 1.22 | 0.16 | 1.03 | 2.87 | 0 | 0.02 | 0 | 0.45 | 1.49 | 1.62 |
| 4.55 | 0.18 | 2.04 | 1.69 | 2.50 | 2.49 | 0.18 | 1.52 | 1.53 | 3.04 | 0.11 | 0.41 | 0 | 1.06 | 1.18 | 1.84 |
| 4.65 | 1.15 | 0.33 | 3.31 | 0.61 | 2.01 | 0.82 | 4.25 | 2.22 | 2.00 | 0.98 | 1.62 | 0 | 2.62 | 1.93 | 2.18 |
| 4.75 | 3.67 | 0.02 | 2.58 | 0.06 | 0.68 | 2.01 | 4.15 | 2.95 | 1.07 | 3.43 | 2.32 | 0 | 2.62 | 2.39 | 2.21 |
| 4.85 | 5.49 | 0 | 1.02 | 0 | 0.09 | 3.00 | 1.51 | 3.39 | 0.65 | 5.94 | 1.21 | 0.01 | 2.38 | 2.08 | 2.07 |
| 4.95 | 4.07 | 0 | 1.24 | 0 | 0.09 | 3.71 | 0.19 | 1.27 | 0.27 | 4.43 | 0.30 | 0.08 | 1.67 | 1.58 | 2.09 |
| 5.05 | 1.62 | 0 | 2.65 | 0.10 | 0.68 | 1.26 | 0.15 | 0.15 | 0.07 | 1.44 | 0.34 | 0.47 | 0.40 | 0.96 | 1.53 |
| 5.15 | 0.69 | 0 | 2.41 | 0.50 | 1.85 | 0.10 | 0.79 | 0.01 | 0.01 | 0.18 | 0.64 | 0.75 | 0.31 | 0.54 | 1.29 |
| 5.25 | 1.12 | 0 | 0.95 | 1.22 | 2.36 | 0 | 1.77 | 0.02 | 0.04 | 0 | 0.98 | 0.49 | 0.25 | 0.48 | 1.49 |
| 5.35 | 1.52 | 0 | 0.18 | 1.57 | 2.37 | 0 | 1.44 | 0.18 | 0.42 | 0 | 0.77 | 0.61 | 0.40 | 0.83 | 1.08 |
| 5.45 | 3.03 | 0 | 0.03 | 2.04 | 2.34 | 0 | 0.49 | 0.57 | 1.45 | 0 | 0.63 | 2.13 | 0.72 | 1.23 | 0.54 |
| 5.55 | 4.28 | 0 | 0.10 | 2.45 | 2.53 | 0 | 0.23 | 0.87 | 2.38 | 0 | 1.59 | 4.20 | 0.80 | 1.25 | 0.11 |
| 5.65 | 3.20 | 0 | 0.65 | 1.77 | 2.36 | 0 | 0.99 | 0.93 | 2.04 | 0 | 2.77 | 4.35 | 0.97 | 1.32 | 0.14 |
| 5.75 | 1.21 | 0 | 1.65 | 0.81 | 1.61 | 0 | 2.16 | 1.35 | 1.72 | 0.06 | 2.97 | 2.71 | 1.62 | 1.76 | 0.55 |
| 5.85 | 0.23 | 0 | 1.96 | 0.29 | 0.89 | 0 | 2.08 | 1.57 | 2.13 | 0.46 | 2.22 | 1.61 | 1.28 | 2.20 | 0.88 |
| 5.95 | 0.02 | 0 | 1.03 | 0.06 | 0.31 | 0 | 1.23 | 0.98 | 1.82 | 1.56 | 1.08 | 0.85 | 0.64 | 1.71 | 0.79 |

At 725 K:

| r (Å) | Ti–Ti | Ti–Fe | Ti–Lu | Ti–Ir | Ti–Pt | Fe–Fe | Fe–Lu | Fe–Ir | Fe–Pt | Lu–Lu | Lu–Ir | Lu–Pt | Ir–Ir | Ir–Pt | Pt–Pt |
| --- | --- | --- | --- | --- | --- | --- | --- | --- | --- | --- | --- | --- | --- | --- | --- |
| 2.05 | 0 | 0 | 0 | 0 | 0 | 0.02 | 0 | 0 | 0 | 0 | 0 | 0 | 0 | 0 | 0 |
| 2.15 | 0 | 0 | 0 | 0 | 0 | 0.45 | 0 | 0 | 0 | 0 | 0 | 0 | 0 | 0 | 0 |
| 2.25 | 0 | 0 | 0 | 0 | 0 | 4.01 | 0 | 0.32 | 0 | 0 | 0 | 0 | 0 | 0 | 0 |
| 2.35 | 0 | 0.12 | 0 | 0.07 | 0.02 | 8.83 | 0 | 3.59 | 0.11 | 0 | 0 | 0 | 0 | 0 | 0 |
| 2.45 | 0.06 | 0.59 | 0 | 0.75 | 0.32 | 7.09 | 0 | 10.14 | 1.39 | 0 | 0 | 0.02 | 0.06 | 0.03 | 0 |
| 2.55 | 0.68 | 2.70 | 0 | 2.79 | 1.21 | 2.39 | 0 | 8.17 | 4.04 | 0 | 0.06 | 0.16 | 0.56 | 0.69 | 0 |
| 2.65 | 2.55 | 5.99 | 0 | 5.64 | 2.39 | 0.41 | 0 | 3.20 | 4.94 | 0 | 0.40 | 1.48 | 1.79 | 2.41 | 0.01 |
| 2.75 | 3.34 | 8.34 | 0 | 6.64 | 3.29 | 0.01 | 0.02 | 0.80 | 2.73 | 0 | 1.90 | 5.47 | 1.60 | 2.34 | 0.04 |
| 2.85 | 1.61 | 7.66 | 0.12 | 5.74 | 3.86 | 0 | 0.14 | 0.13 | 0.87 | 0 | 4.15 | 8.49 | 0.48 | 1.13 | 0.27 |
| 2.95 | 0.50 | 4.94 | 0.83 | 3.47 | 3.79 | 0 | 0.50 | 0.02 | 0.14 | 0 | 5.48 | 8.53 | 0.13 | 0.76 | 0.61 |
| 3.05 | 0.07 | 2.30 | 2.83 | 1.59 | 3.03 | 0 | 1.60 | 0 | 0.03 | 0.01 | 5.04 | 5.39 | 0.33 | 0.99 | 1.24 |
| 3.15 | 0 | 0.82 | 5.17 | 0.66 | 1.98 | 0 | 2.68 | 0 | 0 | 0.12 | 3.59 | 2.88 | 0.58 | 1.48 | 1.92 |
| 3.25 | 0 | 0.19 | 5.15 | 0.25 | 1.05 | 0 | 3.01 | 0 | 0 | 0.58 | 2.37 | 1.35 | 1.03 | 1.54 | 2.09 |
| 3.35 | 0 | 0.05 | 3.20 | 0.09 | 0.39 | 0 | 2.57 | 0 | 0 | 1.51 | 1.25 | 0.52 | 1.29 | 1.35 | 2.50 |
| 3.45 | 0 | 0.01 | 1.31 | 0.01 | 0.16 | 0 | 1.28 | 0 | 0 | 3.16 | 0.61 | 0.14 | 1.08 | 0.89 | 2.11 |
| 3.55 | 0 | 0 | 0.41 | 0 | 0.03 | 0 | 0.53 | 0 | 0 | 3.87 | 0.20 | 0.04 | 0.77 | 0.49 | 1.68 |
| 3.65 | 0 | 0 | 0.08 | 0 | 0 | 0 | 0.15 | 0 | 0 | 3.28 | 0.06 | 0.01 | 0.41 | 0.23 | 1.05 |
| 3.75 | 0 | 0 | 0.01 | 0 | 0 | 0.01 | 0.02 | 0.02 | 0.01 | 1.92 | 0.01 | 0.01 | 0.14 | 0.10 | 0.72 |
| 3.85 | 0 | 0 | 0 | 0 | 0 | 0.05 | 0.01 | 0.10 | 0.04 | 0.75 | 0 | 0 | 0.09 | 0.04 | 0.31 |
| 3.95 | 0 | 0.01 | 0 | 0 | 0 | 0.33 | 0 | 0.43 | 0.19 | 0.28 | 0 | 0 | 0.28 | 0.08 | 0.10 |
| 4.05 | 0 | 0.10 | 0 | 0.02 | 0.01 | 0.92 | 0 | 1.04 | 0.52 | 0.05 | 0 | 0 | 0.85 | 0.30 | 0.05 |
| 4.15 | 0 | 0.48 | 0.01 | 0.16 | 0.04 | 1.68 | 0 | 1.60 | 1.18 | 0.02 | 0 | 0 | 1.74 | 0.83 | 0.17 |
| 4.25 | 0 | 1.71 | 0.06 | 0.67 | 0.16 | 2.63 | 0.03 | 1.63 | 1.85 | 0.01 | 0 | 0 | 1.99 | 1.38 | 0.45 |
| 4.35 | 0.04 | 3.29 | 0.24 | 1.67 | 0.53 | 2.58 | 0.13 | 1.36 | 2.35 | 0.01 | 0.04 | 0 | 1.52 | 1.70 | 0.88 |
| 4.45 | 0.19 | 3.61 | 0.80 | 2.47 | 1.17 | 1.71 | 0.59 | 1.23 | 2.58 | 0.13 | 0.17 | 0 | 1.17 | 1.67 | 1.40 |
| 4.55 | 0.65 | 2.56 | 1.61 | 2.12 | 1.70 | 0.90 | 1.65 | 1.53 | 2.51 | 0.48 | 0.56 | 0 | 1.34 | 1.72 | 1.79 |
| 4.65 | 1.62 | 1.20 | 2.14 | 1.26 | 1.65 | 0.95 | 2.80 | 1.97 | 2.06 | 1.44 | 1.24 | 0 | 1.86 | 1.73 | 1.96 |
| 4.75 | 2.85 | 0.38 | 2.22 | 0.49 | 1.13 | 1.71 | 3.10 | 2.51 | 1.46 | 2.96 | 1.61 | 0.01 | 2.13 | 1.96 | 2.15 |
| 4.85 | 3.78 | 0.07 | 1.64 | 0.14 | 0.57 | 2.83 | 2.21 | 2.66 | 0.87 | 3.91 | 1.32 | 0.06 | 2.27 | 1.90 | 1.99 |
| 4.95 | 3.50 | 0.01 | 1.64 | 0.08 | 0.44 | 2.88 | 1.05 | 1.83 | 0.48 | 3.87 | 0.83 | 0.15 | 1.86 | 1.55 | 1.87 |
| 5.05 | 2.40 | 0 | 1.88 | 0.23 | 0.81 | 1.80 | 0.65 | 0.76 | 0.22 | 2.43 | 0.57 | 0.37 | 0.97 | 1.12 | 1.54 |
| 5.15 | 1.68 | 0 | 1.98 | 0.54 | 1.47 | 0.63 | 0.82 | 0.23 | 0.12 | 1.02 | 0.62 | 0.55 | 0.48 | 0.85 | 1.46 |
| 5.25 | 1.47 | 0 | 1.35 | 1.02 | 2.05 | 0.14 | 1.16 | 0.14 | 0.26 | 0.29 | 0.80 | 0.85 | 0.36 | 0.77 | 1.44 |
| 5.35 | 1.75 | 0 | 0.65 | 1.51 | 2.28 | 0.03 | 1.16 | 0.26 | 0.67 | 0.05 | 0.86 | 1.21 | 0.43 | 0.83 | 1.12 |
| 5.45 | 2.58 | 0 | 0.33 | 1.90 | 2.39 | 0 | 0.85 | 0.48 | 1.23 | 0.01 | 1.07 | 2.04 | 0.60 | 1.00 | 0.75 |
| 5.55 | 3.00 | 0 | 0.36 | 1.90 | 2.33 | 0 | 0.70 | 0.68 | 1.69 | 0 | 1.48 | 2.92 | 0.81 | 1.21 | 0.43 |
| 5.65 | 2.82 | 0 | 0.70 | 1.60 | 2.12 | 0 | 1.02 | 1.00 | 1.93 | 0.05 | 2.07 | 3.30 | 1.02 | 1.36 | 0.32 |
| 5.75 | 1.91 | 0 | 1.21 | 1.14 | 1.63 | 0 | 1.48 | 1.12 | 1.98 | 0.26 | 2.37 | 2.89 | 1.21 | 1.67 | 0.47 |
| 5.85 | 0.91 | 0 | 1.35 | 0.58 | 1.10 | 0 | 1.72 | 1.21 | 1.82 | 0.61 | 2.11 | 2.09 | 1.13 | 1.72 | 0.60 |
| 5.95 | 0.35 | 0 | 1.11 | 0.26 | 0.61 | 0.01 | 1.59 | 1.03 | 1.56 | 1.13 | 1.52 | 1.30 | 0.82 | 1.56 | 0.55 |

At 1150 K:

| r (Å) | Ti–Ti | Ti–Fe | Ti–Lu | Ti–Ir | Ti–Pt | Fe–Fe | Fe–Lu | Fe–Ir | Fe–Pt | Lu–Lu | Lu–Ir | Lu–Pt | Ir–Ir | Ir–Pt | Pt–Pt |
| --- | --- | --- | --- | --- | --- | --- | --- | --- | --- | --- | --- | --- | --- | --- | --- |
| 1.95 | 0 | 0 | 0 | 0 | 0 | 0.01 | 0 | 0 | 0 | 0 | 0 | 0 | 0 | 0 | 0 |
| 2.05 | 0 | 0 | 0 | 0 | 0 | 0.07 | 0 | 0 | 0 | 0 | 0 | 0 | 0 | 0 | 0 |
| 2.15 | 0 | 0 | 0 | 0.01 | 0 | 1.07 | 0 | 0.05 | 0 | 0 | 0 | 0 | 0 | 0 | 0 |
| 2.25 | 0 | 0.10 | 0 | 0.05 | 0.01 | 3.84 | 0 | 0.69 | 0.03 | 0 | 0 | 0 | 0 | 0 | 0 |
| 2.35 | 0.02 | 0.46 | 0 | 0.29 | 0.10 | 7.15 | 0 | 3.88 | 0.46 | 0 | 0 | 0 | 0.02 | 0.01 | 0 |
| 2.45 | 0.29 | 1.38 | 0 | 1.27 | 0.51 | 6.24 | 0 | 8.14 | 1.71 | 0 | 0.02 | 0.06 | 0.13 | 0.19 | 0 |
| 2.55 | 0.89 | 3.23 | 0 | 3.30 | 1.41 | 3.42 | 0 | 7.51 | 3.38 | 0 | 0.17 | 0.57 | 0.80 | 0.92 | 0.01 |
| 2.65 | 2.02 | 5.27 | 0.01 | 4.95 | 2.42 | 1.08 | 0.03 | 4.03 | 3.82 | 0 | 0.85 | 2.37 | 1.43 | 1.83 | 0.05 |
| 2.75 | 2.52 | 6.61 | 0.07 | 5.63 | 3.21 | 0.31 | 0.13 | 1.45 | 2.68 | 0 | 2.20 | 5.39 | 1.33 | 2.03 | 0.18 |
| 2.85 | 1.84 | 6.41 | 0.38 | 4.95 | 3.45 | 0.03 | 0.35 | 0.50 | 1.37 | 0 | 3.97 | 7.10 | 0.70 | 1.47 | 0.45 |
| 2.95 | 0.87 | 4.87 | 1.22 | 3.48 | 3.28 | 0 | 0.84 | 0.12 | 0.52 | 0.01 | 4.62 | 7.07 | 0.43 | 1.07 | 0.97 |
| 3.05 | 0.33 | 2.99 | 2.79 | 2.05 | 2.70 | 0 | 1.69 | 0.03 | 0.21 | 0.06 | 4.34 | 5.42 | 0.44 | 0.98 | 1.23 |
| 3.15 | 0.06 | 1.56 | 4.18 | 1.07 | 2.03 | 0 | 2.17 | 0 | 0.07 | 0.28 | 3.46 | 3.20 | 0.78 | 1.16 | 1.84 |
| 3.25 | 0 | 0.63 | 4.19 | 0.46 | 1.30 | 0 | 2.43 | 0 | 0.01 | 0.88 | 2.47 | 1.78 | 0.94 | 1.33 | 2.10 |
| 3.35 | 0 | 0.27 | 3.23 | 0.25 | 0.68 | 0 | 2.02 | 0 | 0 | 1.82 | 1.53 | 0.97 | 0.98 | 1.16 | 1.86 |
| 3.45 | 0 | 0.09 | 1.87 | 0.08 | 0.33 | 0 | 1.45 | 0 | 0 | 2.70 | 0.87 | 0.42 | 0.87 | 0.90 | 1.84 |
| 3.55 | 0 | 0.02 | 0.84 | 0.04 | 0.16 | 0 | 0.86 | 0.01 | 0 | 3.04 | 0.44 | 0.19 | 0.71 | 0.59 | 1.48 |
| 3.65 | 0 | 0.01 | 0.32 | 0.01 | 0.06 | 0.02 | 0.42 | 0.02 | 0.01 | 2.71 | 0.22 | 0.08 | 0.45 | 0.48 | 1.13 |
| 3.75 | 0 | 0 | 0.09 | 0.01 | 0.02 | 0.06 | 0.16 | 0.09 | 0.03 | 2.06 | 0.07 | 0.02 | 0.31 | 0.21 | 0.83 |
| 3.85 | 0 | 0.02 | 0.03 | 0.01 | 0.01 | 0.17 | 0.06 | 0.26 | 0.12 | 1.09 | 0.02 | 0.01 | 0.31 | 0.15 | 0.47 |
| 3.95 | 0 | 0.07 | 0.01 | 0.02 | 0.01 | 0.43 | 0.02 | 0.49 | 0.31 | 0.61 | 0.01 | 0.01 | 0.48 | 0.18 | 0.30 |
| 4.05 | 0.01 | 0.32 | 0.02 | 0.10 | 0.03 | 1.02 | 0.01 | 0.93 | 0.71 | 0.29 | 0 | 0 | 0.91 | 0.45 | 0.21 |
| 4.15 | 0.01 | 0.71 | 0.06 | 0.30 | 0.09 | 1.53 | 0.02 | 1.28 | 1.08 | 0.09 | 0.01 | 0 | 1.36 | 0.76 | 0.34 |
| 4.25 | 0.04 | 1.60 | 0.17 | 0.75 | 0.25 | 2.01 | 0.08 | 1.45 | 1.59 | 0.07 | 0.02 | 0 | 1.61 | 1.19 | 0.60 |
| 4.35 | 0.14 | 2.48 | 0.37 | 1.45 | 0.60 | 2.05 | 0.28 | 1.43 | 2.13 | 0.11 | 0.10 | 0 | 1.50 | 1.43 | 0.90 |
| 4.45 | 0.38 | 2.96 | 0.87 | 1.84 | 1.02 | 1.82 | 0.84 | 1.47 | 2.28 | 0.28 | 0.25 | 0 | 1.47 | 1.64 | 1.31 |
| 4.55 | 0.86 | 2.50 | 1.39 | 1.93 | 1.30 | 1.41 | 1.52 | 1.59 | 2.30 | 0.76 | 0.63 | 0 | 1.60 | 1.77 | 1.61 |
| 4.65 | 1.60 | 1.57 | 1.82 | 1.36 | 1.41 | 1.28 | 2.16 | 1.76 | 2.01 | 1.60 | 0.99 | 0 | 1.66 | 1.87 | 1.89 |
| 4.75 | 2.52 | 0.78 | 1.92 | 0.79 | 1.20 | 1.76 | 2.41 | 2.15 | 1.55 | 2.35 | 1.25 | 0.03 | 1.93 | 1.78 | 1.86 |
| 4.85 | 2.86 | 0.35 | 1.86 | 0.38 | 0.90 | 2.32 | 2.23 | 2.18 | 1.09 | 3.08 | 1.21 | 0.08 | 1.95 | 1.70 | 1.86 |
| 4.95 | 2.98 | 0.10 | 1.76 | 0.25 | 0.74 | 2.42 | 1.51 | 1.89 | 0.66 | 3.07 | 1.04 | 0.19 | 1.76 | 1.45 | 1.65 |
| 5.05 | 2.58 | 0.03 | 1.72 | 0.35 | 0.97 | 1.84 | 1.09 | 1.18 | 0.39 | 2.43 | 0.82 | 0.36 | 1.30 | 1.21 | 1.71 |
| 5.15 | 2.18 | 0.01 | 1.64 | 0.60 | 1.39 | 1.03 | 0.96 | 0.62 | 0.33 | 1.68 | 0.67 | 0.63 | 0.77 | 1.06 | 1.46 |
| 5.25 | 1.85 | 0 | 1.33 | 1.02 | 1.80 | 0.45 | 0.98 | 0.36 | 0.41 | 0.82 | 0.76 | 0.89 | 0.53 | 0.89 | 1.37 |
| 5.35 | 1.99 | 0 | 0.93 | 1.37 | 2.10 | 0.18 | 1.03 | 0.33 | 0.71 | 0.29 | 0.90 | 1.41 | 0.48 | 0.93 | 1.19 |
| 5.45 | 2.38 | 0 | 0.68 | 1.56 | 2.20 | 0.05 | 0.94 | 0.47 | 1.11 | 0.12 | 1.11 | 1.95 | 0.58 | 1.05 | 0.93 |
| 5.55 | 2.50 | 0 | 0.57 | 1.66 | 2.15 | 0.01 | 0.98 | 0.67 | 1.44 | 0.08 | 1.42 | 2.48 | 0.78 | 1.18 | 0.67 |
| 5.65 | 2.40 | 0 | 0.74 | 1.46 | 1.96 | 0 | 1.08 | 0.85 | 1.73 | 0.13 | 1.79 | 2.69 | 0.84 | 1.43 | 0.46 |
| 5.75 | 1.98 | 0 | 0.99 | 1.16 | 1.67 | 0 | 1.23 | 0.98 | 1.80 | 0.36 | 2.01 | 2.58 | 1.07 | 1.49 | 0.49 |
| 5.85 | 1.27 | 0 | 1.08 | 0.80 | 1.23 | 0.01 | 1.48 | 0.98 | 1.70 | 0.61 | 1.91 | 2.16 | 1.04 | 1.51 | 0.48 |
| 5.95 | 0.72 | 0.01 | 0.97 | 0.45 | 0.81 | 0.05 | 1.49 | 0.98 | 1.51 | 0.85 | 1.61 | 1.48 | 0.89 | 1.34 | 0.51 |

At 1550 K:

| r (Å) | Ti–Ti | Ti–Fe | Ti–Lu | Ti–Ir | Ti–Pt | Fe–Fe | Fe–Lu | Fe–Ir | Fe–Pt | Lu–Lu | Lu–Ir | Lu–Pt | Ir–Ir | Ir–Pt | Pt–Pt |
| --- | --- | --- | --- | --- | --- | --- | --- | --- | --- | --- | --- | --- | --- | --- | --- |
| 1.95 | 0 | 0 | 0 | 0 | 0 | 0.02 | 0 | 0 | 0 | 0 | 0 | 0 | 0 | 0 | 0 |
| 2.05 | 0 | 0.01 | 0 | 0 | 0 | 0.19 | 0 | 0 | 0 | 0 | 0 | 0 | 0 | 0 | 0 |
| 2.15 | 0.01 | 0.05 | 0 | 0.01 | 0 | 1.42 | 0 | 0.10 | 0 | 0 | 0 | 0 | 0 | 0 | 0 |
| 2.25 | 0.01 | 0.19 | 0 | 0.10 | 0.03 | 4.00 | 0 | 1.12 | 0.10 | 0 | 0 | 0 | 0 | 0 | 0 |
| 2.35 | 0.05 | 0.85 | 0 | 0.55 | 0.23 | 5.74 | 0 | 3.79 | 0.62 | 0 | 0 | 0.01 | 0.05 | 0.01 | 0.01 |
| 2.45 | 0.32 | 1.73 | 0 | 1.67 | 0.73 | 5.34 | 0 | 7.15 | 1.85 | 0 | 0.06 | 0.18 | 0.19 | 0.19 | 0 |
| 2.55 | 0.80 | 3.17 | 0 | 3.36 | 1.59 | 3.75 | 0.02 | 6.82 | 2.92 | 0 | 0.35 | 0.78 | 0.83 | 0.90 | 0.02 |
| 2.65 | 1.59 | 4.67 | 0.03 | 4.57 | 2.50 | 1.82 | 0.10 | 4.40 | 3.33 | 0 | 1.05 | 2.88 | 1.16 | 1.73 | 0.09 |
| 2.75 | 2.05 | 5.71 | 0.13 | 5.02 | 3.18 | 0.64 | 0.20 | 1.88 | 2.63 | 0 | 2.39 | 5.06 | 1.30 | 1.90 | 0.26 |
| 2.85 | 1.79 | 5.54 | 0.58 | 4.34 | 2.99 | 0.21 | 0.50 | 0.86 | 1.52 | 0.01 | 3.69 | 6.42 | 0.85 | 1.52 | 0.58 |
| 2.95 | 1.22 | 4.79 | 1.54 | 3.37 | 2.92 | 0.07 | 0.99 | 0.31 | 0.79 | 0.03 | 4.17 | 6.14 | 0.53 | 1.30 | 0.95 |
| 3.05 | 0.62 | 3.41 | 2.53 | 2.21 | 2.35 | 0.02 | 1.57 | 0.07 | 0.35 | 0.20 | 3.87 | 5.13 | 0.55 | 1.16 | 1.32 |
| 3.15 | 0.20 | 1.98 | 3.57 | 1.36 | 1.99 | 0.01 | 1.73 | 0.02 | 0.15 | 0.45 | 3.24 | 3.39 | 0.74 | 1.21 | 1.69 |
| 3.25 | 0.05 | 1.08 | 3.64 | 0.80 | 1.40 | 0 | 1.90 | 0 | 0.04 | 0.93 | 2.46 | 2.23 | 0.69 | 1.02 | 1.74 |
| 3.35 | 0.02 | 0.48 | 2.99 | 0.38 | 0.88 | 0.01 | 1.85 | 0 | 0.01 | 1.82 | 1.78 | 1.25 | 0.78 | 0.97 | 1.84 |
| 3.45 | 0 | 0.19 | 2.15 | 0.18 | 0.49 | 0 | 1.44 | 0.01 | 0.01 | 2.53 | 1.05 | 0.71 | 0.75 | 0.83 | 1.61 |
| 3.55 | 0 | 0.09 | 1.17 | 0.11 | 0.29 | 0.01 | 0.97 | 0.01 | 0.01 | 2.91 | 0.61 | 0.35 | 0.74 | 0.76 | 1.38 |
| 3.65 | 0 | 0.04 | 0.56 | 0.03 | 0.15 | 0.04 | 0.69 | 0.04 | 0.03 | 2.47 | 0.35 | 0.18 | 0.54 | 0.45 | 1.16 |
| 3.75 | 0 | 0.02 | 0.26 | 0.02 | 0.09 | 0.10 | 0.35 | 0.14 | 0.08 | 1.89 | 0.16 | 0.05 | 0.48 | 0.35 | 0.89 |
| 3.85 | 0 | 0.04 | 0.11 | 0.02 | 0.02 | 0.24 | 0.20 | 0.30 | 0.19 | 1.22 | 0.08 | 0.03 | 0.46 | 0.26 | 0.62 |
| 3.95 | 0 | 0.14 | 0.04 | 0.05 | 0.03 | 0.50 | 0.07 | 0.54 | 0.42 | 0.72 | 0.03 | 0.01 | 0.61 | 0.35 | 0.50 |
| 4.05 | 0.01 | 0.41 | 0.07 | 0.17 | 0.04 | 0.92 | 0.07 | 0.85 | 0.68 | 0.38 | 0.02 | 0 | 0.83 | 0.53 | 0.33 |
| 4.15 | 0.03 | 0.86 | 0.12 | 0.33 | 0.14 | 1.39 | 0.06 | 1.17 | 1.03 | 0.20 | 0.03 | 0 | 1.11 | 0.78 | 0.40 |
| 4.25 | 0.07 | 1.54 | 0.26 | 0.78 | 0.31 | 1.81 | 0.18 | 1.35 | 1.52 | 0.16 | 0.05 | 0 | 1.39 | 1.05 | 0.62 |
| 4.35 | 0.23 | 2.14 | 0.50 | 1.21 | 0.57 | 1.90 | 0.38 | 1.36 | 1.90 | 0.20 | 0.13 | 0 | 1.59 | 1.42 | 0.92 |
| 4.45 | 0.56 | 2.34 | 0.83 | 1.59 | 0.88 | 1.80 | 0.80 | 1.49 | 2.10 | 0.45 | 0.30 | 0 | 1.54 | 1.54 | 1.28 |
| 4.55 | 1.03 | 2.25 | 1.28 | 1.62 | 1.12 | 1.48 | 1.36 | 1.60 | 2.08 | 0.85 | 0.53 | 0 | 1.63 | 1.69 | 1.60 |
| 4.65 | 1.62 | 1.73 | 1.64 | 1.33 | 1.24 | 1.47 | 1.83 | 1.79 | 1.90 | 1.47 | 0.82 | 0.01 | 1.74 | 1.76 | 1.58 |
| 4.75 | 2.10 | 1.11 | 1.72 | 1.02 | 1.14 | 1.77 | 2.09 | 1.90 | 1.57 | 2.04 | 1.07 | 0.05 | 1.63 | 1.70 | 1.70 |
| 4.85 | 2.47 | 0.58 | 1.74 | 0.62 | 1.07 | 2.17 | 1.95 | 2.03 | 1.24 | 2.69 | 1.17 | 0.10 | 1.87 | 1.58 | 1.80 |
| 4.95 | 2.53 | 0.26 | 1.68 | 0.44 | 0.94 | 2.18 | 1.72 | 1.74 | 0.84 | 2.71 | 1.06 | 0.22 | 1.69 | 1.39 | 1.66 |
| 5.05 | 2.50 | 0.10 | 1.61 | 0.44 | 1.09 | 1.77 | 1.47 | 1.32 | 0.56 | 2.44 | 0.92 | 0.38 | 1.42 | 1.30 | 1.63 |
| 5.15 | 2.30 | 0.03 | 1.52 | 0.63 | 1.38 | 1.24 | 1.11 | 0.91 | 0.51 | 1.73 | 0.82 | 0.62 | 0.97 | 1.15 | 1.47 |
| 5.25 | 2.07 | 0.01 | 1.36 | 0.94 | 1.67 | 0.73 | 1.04 | 0.60 | 0.55 | 1.12 | 0.81 | 0.98 | 0.71 | 1.03 | 1.42 |
| 5.35 | 2.21 | 0 | 1.07 | 1.29 | 1.97 | 0.31 | 1.02 | 0.45 | 0.77 | 0.60 | 0.98 | 1.44 | 0.62 | 1.01 | 1.25 |
| 5.45 | 2.30 | 0 | 0.87 | 1.44 | 2.11 | 0.12 | 0.96 | 0.48 | 1.05 | 0.28 | 1.20 | 1.77 | 0.59 | 1.08 | 0.99 |
| 5.55 | 2.29 | 0 | 0.77 | 1.49 | 2.11 | 0.04 | 0.98 | 0.63 | 1.31 | 0.19 | 1.39 | 2.17 | 0.70 | 1.20 | 0.82 |
| 5.65 | 2.17 | 0 | 0.83 | 1.39 | 1.82 | 0.02 | 1.04 | 0.78 | 1.55 | 0.21 | 1.62 | 2.35 | 0.81 | 1.26 | 0.63 |
| 5.75 | 1.88 | 0 | 0.93 | 1.16 | 1.61 | 0.02 | 1.24 | 0.88 | 1.63 | 0.36 | 1.73 | 2.35 | 0.93 | 1.37 | 0.54 |
| 5.85 | 1.46 | 0.01 | 0.91 | 0.86 | 1.27 | 0.02 | 1.34 | 0.95 | 1.63 | 0.59 | 1.72 | 2.09 | 0.92 | 1.41 | 0.48 |
| 5.95 | 0.95 | 0.03 | 0.90 | 0.59 | 0.93 | 0.11 | 1.54 | 0.88 | 1.45 | 0.81 | 1.61 | 1.68 | 0.85 | 1.28 | 0.42 |

At 1975 K:

| r (Å) | Ti–Ti | Ti–Fe | Ti–Lu | Ti–Ir | Ti–Pt | Fe–Fe | Fe–Lu | Fe–Ir | Fe–Pt | Lu–Lu | Lu–Ir | Lu–Pt | Ir–Ir | Ir–Pt | Pt–Pt |
| --- | --- | --- | --- | --- | --- | --- | --- | --- | --- | --- | --- | --- | --- | --- | --- |
| 1.95 | 0 | 0.01 | 0 | 0 | 0 | 0.02 | 0 | 0 | 0 | 0 | 0 | 0 | 0 | 0 | 0 |
| 2.05 | 0 | 0.04 | 0 | 0 | 0 | 0.34 | 0 | 0.01 | 0 | 0 | 0 | 0 | 0 | 0 | 0 |
| 2.15 | 0 | 0.09 | 0 | 0.01 | 0 | 1.71 | 0 | 0.20 | 0.03 | 0 | 0 | 0 | 0 | 0 | 0 |
| 2.25 | 0.04 | 0.45 | 0 | 0.22 | 0.10 | 3.67 | 0 | 1.34 | 0.12 | 0 | 0 | 0 | 0.02 | 0 | 0 |
| 2.35 | 0.09 | 1.03 | 0 | 0.89 | 0.26 | 5.03 | 0 | 3.63 | 0.85 | 0 | 0.01 | 0.02 | 0.04 | 0.04 | 0 |
| 2.45 | 0.28 | 1.94 | 0 | 2.04 | 0.87 | 4.99 | 0.01 | 6.25 | 1.82 | 0 | 0.09 | 0.23 | 0.27 | 0.24 | 0.01 |
| 2.55 | 0.79 | 3.32 | 0.01 | 3.31 | 1.75 | 3.71 | 0.04 | 6.10 | 2.79 | 0 | 0.38 | 1.21 | 0.86 | 0.87 | 0.01 |
| 2.65 | 1.38 | 4.21 | 0.06 | 4.18 | 2.61 | 2.13 | 0.10 | 4.39 | 2.84 | 0 | 1.27 | 2.88 | 1.01 | 1.51 | 0.08 |
| 2.75 | 1.80 | 5.07 | 0.23 | 4.32 | 2.90 | 0.99 | 0.31 | 2.60 | 2.36 | 0 | 2.43 | 4.69 | 1.20 | 1.77 | 0.39 |
| 2.85 | 1.71 | 5.11 | 0.72 | 3.97 | 2.92 | 0.44 | 0.57 | 1.24 | 1.63 | 0 | 3.55 | 6.16 | 0.91 | 1.71 | 0.78 |
| 2.95 | 1.29 | 4.26 | 1.45 | 3.26 | 2.65 | 0.16 | 1.02 | 0.51 | 0.95 | 0.09 | 3.92 | 5.84 | 0.72 | 1.33 | 1.05 |
| 3.05 | 0.72 | 3.21 | 2.44 | 2.30 | 2.28 | 0.06 | 1.37 | 0.15 | 0.52 | 0.22 | 3.64 | 4.78 | 0.62 | 1.20 | 1.29 |
| 3.15 | 0.38 | 2.20 | 3.19 | 1.59 | 1.77 | 0.02 | 1.68 | 0.07 | 0.24 | 0.57 | 3.01 | 3.47 | 0.64 | 1.10 | 1.51 |
| 3.25 | 0.15 | 1.56 | 3.29 | 0.95 | 1.40 | 0.01 | 1.72 | 0.03 | 0.14 | 1.16 | 2.39 | 2.38 | 0.71 | 1.03 | 1.55 |
| 3.35 | 0.05 | 0.78 | 2.87 | 0.56 | 0.97 | 0 | 1.64 | 0.01 | 0.07 | 1.81 | 1.77 | 1.48 | 0.75 | 0.92 | 1.66 |
| 3.45 | 0.02 | 0.50 | 2.19 | 0.31 | 0.65 | 0.01 | 1.38 | 0.01 | 0.04 | 2.34 | 1.14 | 0.83 | 0.71 | 0.80 | 1.43 |
| 3.55 | 0.01 | 0.21 | 1.38 | 0.19 | 0.37 | 0.04 | 1.01 | 0.04 | 0.04 | 2.52 | 0.75 | 0.51 | 0.61 | 0.69 | 1.45 |
| 3.65 | 0 | 0.10 | 0.77 | 0.09 | 0.23 | 0.08 | 0.72 | 0.09 | 0.08 | 2.26 | 0.51 | 0.24 | 0.53 | 0.54 | 1.23 |
| 3.75 | 0 | 0.06 | 0.44 | 0.05 | 0.17 | 0.14 | 0.52 | 0.16 | 0.17 | 1.84 | 0.34 | 0.15 | 0.45 | 0.40 | 0.97 |
| 3.85 | 0.01 | 0.11 | 0.24 | 0.05 | 0.08 | 0.35 | 0.32 | 0.33 | 0.23 | 1.26 | 0.18 | 0.07 | 0.57 | 0.39 | 0.66 |
| 3.95 | 0.01 | 0.25 | 0.11 | 0.08 | 0.06 | 0.59 | 0.18 | 0.59 | 0.41 | 0.89 | 0.07 | 0.04 | 0.72 | 0.41 | 0.58 |
| 4.05 | 0.04 | 0.52 | 0.11 | 0.20 | 0.09 | 0.91 | 0.12 | 0.83 | 0.76 | 0.52 | 0.06 | 0.01 | 0.90 | 0.57 | 0.46 |
| 4.15 | 0.08 | 0.83 | 0.19 | 0.40 | 0.18 | 1.26 | 0.10 | 1.01 | 0.97 | 0.34 | 0.05 | 0.01 | 1.16 | 0.82 | 0.48 |
| 4.25 | 0.19 | 1.41 | 0.32 | 0.69 | 0.34 | 1.51 | 0.22 | 1.18 | 1.37 | 0.28 | 0.06 | 0 | 1.39 | 0.99 | 0.65 |
| 4.35 | 0.34 | 1.88 | 0.56 | 1.09 | 0.54 | 1.61 | 0.44 | 1.43 | 1.63 | 0.34 | 0.17 | 0 | 1.40 | 1.37 | 0.89 |
| 4.45 | 0.67 | 2.09 | 0.80 | 1.32 | 0.76 | 1.68 | 0.78 | 1.45 | 1.87 | 0.51 | 0.30 | 0 | 1.53 | 1.50 | 1.23 |
| 4.55 | 0.99 | 1.98 | 1.17 | 1.49 | 1.05 | 1.67 | 1.24 | 1.62 | 1.97 | 0.87 | 0.52 | 0.01 | 1.54 | 1.70 | 1.44 |
| 4.65 | 1.41 | 1.74 | 1.45 | 1.29 | 1.16 | 1.61 | 1.63 | 1.74 | 1.84 | 1.38 | 0.73 | 0.03 | 1.64 | 1.68 | 1.58 |
| 4.75 | 1.88 | 1.20 | 1.60 | 1.09 | 1.09 | 1.77 | 1.85 | 1.75 | 1.59 | 1.89 | 0.94 | 0.06 | 1.61 | 1.60 | 1.68 |
| 4.85 | 2.20 | 0.81 | 1.66 | 0.83 | 1.01 | 1.98 | 1.83 | 1.81 | 1.28 | 2.20 | 1.04 | 0.12 | 1.66 | 1.52 | 1.75 |
| 4.95 | 2.36 | 0.45 | 1.57 | 0.60 | 1.11 | 2.01 | 1.72 | 1.71 | 0.97 | 2.45 | 1.05 | 0.23 | 1.64 | 1.45 | 1.57 |
| 5.05 | 2.35 | 0.22 | 1.59 | 0.57 | 1.19 | 1.75 | 1.47 | 1.44 | 0.77 | 2.31 | 0.98 | 0.42 | 1.43 | 1.30 | 1.51 |
| 5.15 | 2.37 | 0.08 | 1.46 | 0.71 | 1.38 | 1.34 | 1.35 | 1.03 | 0.67 | 1.81 | 0.93 | 0.64 | 1.21 | 1.17 | 1.48 |
| 5.25 | 2.32 | 0.05 | 1.34 | 0.88 | 1.59 | 0.84 | 1.15 | 0.77 | 0.67 | 1.34 | 0.93 | 1.02 | 0.88 | 1.06 | 1.41 |
| 5.35 | 2.29 | 0.01 | 1.17 | 1.16 | 1.85 | 0.48 | 1.07 | 0.58 | 0.79 | 0.85 | 1.03 | 1.35 | 0.70 | 1.12 | 1.22 |
| 5.45 | 2.15 | 0.01 | 1.05 | 1.29 | 2.01 | 0.28 | 0.97 | 0.58 | 1.03 | 0.52 | 1.15 | 1.73 | 0.64 | 1.12 | 1.19 |
| 5.55 | 2.10 | 0 | 0.94 | 1.33 | 1.91 | 0.13 | 1.03 | 0.68 | 1.21 | 0.33 | 1.34 | 2.00 | 0.71 | 1.15 | 0.85 |
| 5.65 | 2.12 | 0 | 0.89 | 1.33 | 1.90 | 0.06 | 1.07 | 0.76 | 1.39 | 0.32 | 1.51 | 2.16 | 0.75 | 1.22 | 0.69 |
| 5.75 | 1.88 | 0.02 | 0.83 | 1.16 | 1.61 | 0.05 | 1.16 | 0.82 | 1.48 | 0.38 | 1.56 | 2.11 | 0.85 | 1.31 | 0.63 |
| 5.85 | 1.51 | 0.02 | 0.91 | 0.92 | 1.29 | 0.06 | 1.29 | 0.84 | 1.53 | 0.52 | 1.65 | 2.01 | 0.85 | 1.35 | 0.51 |
| 5.95 | 1.12 | 0.07 | 0.81 | 0.67 | 1.04 | 0.15 | 1.41 | 0.85 | 1.46 | 0.78 | 1.47 | 1.63 | 0.76 | 1.25 | 0.48 |

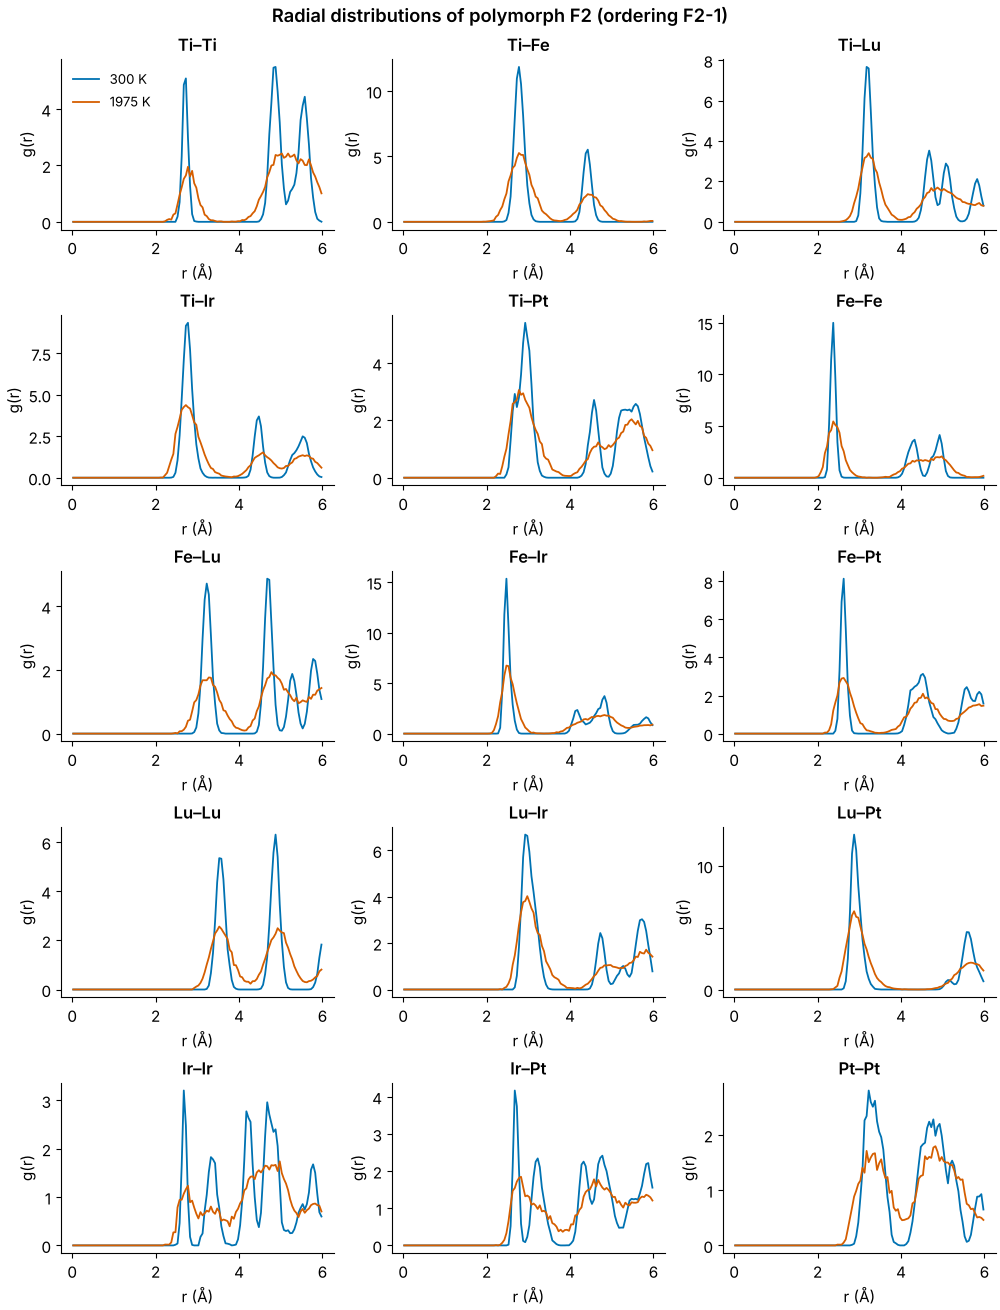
The radial distribution of each pair of elements in polymorph F2 (ordering F2-1), at 300 and 1975 K.

The number of neighbours is the integral of 4πr²ρ g(r) out to the minimum after the first peak, on the finer steps. A peak under 0.8 doesn't count, and a pair is left out unless g(r), smoothed, then falls to under 1 and under 0.6 of the peak within the range gathered.

| T (K) | Pair | Peak (Å) | Height | Minimum (Å) | Of the second round the first | Of the first round the second |
| --- | --- | --- | --- | --- | --- | --- |
| 300 | Ti–Ti | 2.73 | 5.1 | 3.15 | 1.00 | 1.00 |
| 725 | Ti–Ti | 2.73 | 3.7 | 3.30 | 1.00 | 1.00 |
| 1150 | Ti–Ti | 2.78 | 2.7 | 3.40 | 1.00 | 1.00 |
| 1550 | Ti–Ti | 2.78 | 2.0 | 3.60 | 1.00 | 1.00 |
| 1975 | Ti–Ti | 2.78 | 2.0 | 3.75 | 1.00 | 1.00 |
| 300 | Ti–Fe | 2.78 | 11.8 | 3.40 | 4.00 | 4.00 |
| 725 | Ti–Fe | 2.78 | 8.7 | 3.65 | 4.00 | 4.00 |
| 1150 | Ti–Fe | 2.78 | 6.7 | 3.75 | 4.00 | 4.00 |
| 1550 | Ti–Fe | 2.78 | 6.0 | 3.75 | 4.00 | 4.00 |
| 1975 | Ti–Fe | 2.78 | 5.3 | 3.75 | 3.99 | 3.99 |
| 300 | Ti–Lu | 3.18 | 7.7 | 3.80 | 3.00 | 3.00 |
| 725 | Ti–Lu | 3.18 | 5.9 | 4.00 | 3.00 | 3.00 |
| 1150 | Ti–Lu | 3.18 | 4.6 | 4.00 | 3.00 | 3.00 |
| 1550 | Ti–Lu | 3.23 | 3.8 | 4.00 | 3.00 | 3.00 |
| 1975 | Ti–Lu | 3.23 | 3.4 | 4.05 | 3.01 | 3.01 |
| 300 | Ti–Ir | 2.78 | 9.3 | 3.60 | 3.25 | 3.25 |
| 725 | Ti–Ir | 2.78 | 6.7 | 3.75 | 3.25 | 3.25 |
| 1150 | Ti–Ir | 2.73 | 5.7 | 3.80 | 3.25 | 3.25 |
| 1550 | Ti–Ir | 2.73 | 5.1 | 3.80 | 3.25 | 3.25 |
| 1975 | Ti–Ir | 2.73 | 4.4 | 3.85 | 3.25 | 3.25 |
| 300 | Ti–Pt | 2.93 | 5.4 | 3.60 | 2.75 | 2.75 |
| 725 | Ti–Pt | 2.88 | 3.9 | 3.90 | 2.75 | 2.75 |
| 1150 | Ti–Pt | 2.88 | 3.5 | 3.90 | 2.75 | 2.75 |
| 1550 | Ti–Pt | 2.78 | 3.3 | 3.95 | 2.75 | 2.75 |
| 1975 | Ti–Pt | 2.78 | 3.1 | 3.95 | 2.75 | 2.75 |
| 300 | Fe–Fe | 2.38 | 15.0 | 2.80 | 2.00 | 2.00 |
| 725 | Fe–Fe | 2.33 | 8.9 | 2.90 | 2.00 | 2.00 |
| 1150 | Fe–Fe | 2.38 | 7.5 | 3.05 | 2.00 | 2.00 |
| 1550 | Fe–Fe | 2.38 | 6.2 | 3.45 | 2.00 | 2.00 |
| 1975 | Fe–Fe | 2.38 | 5.4 | 3.40 | 2.00 | 2.00 |
| 300 | Fe–Lu | 3.23 | 4.7 | 3.80 | 2.00 | 2.00 |
| 725 | Fe–Lu | 3.28 | 3.1 | 4.10 | 2.00 | 2.00 |
| 1150 | Fe–Lu | 3.23 | 2.6 | 4.05 | 2.00 | 2.00 |
| 1550 | Fe–Lu | 3.33 | 2.0 | 4.10 | 2.00 | 2.00 |
| 1975 | Fe–Lu | 3.28 | 1.8 | 4.15 | 2.02 | 2.02 |
| 300 | Fe–Ir | 2.48 | 15.3 | 3.00 | 2.50 | 2.50 |
| 725 | Fe–Ir | 2.48 | 10.6 | 3.25 | 2.50 | 2.50 |
| 1150 | Fe–Ir | 2.48 | 8.8 | 3.45 | 2.50 | 2.50 |
| 1550 | Fe–Ir | 2.48 | 7.4 | 3.35 | 2.50 | 2.50 |
| 1975 | Fe–Ir | 2.48 | 6.7 | 3.40 | 2.50 | 2.50 |
| 300 | Fe–Pt | 2.62 | 8.1 | 3.10 | 1.50 | 1.50 |
| 725 | Fe–Pt | 2.62 | 5.4 | 3.30 | 1.50 | 1.50 |
| 1150 | Fe–Pt | 2.62 | 4.0 | 3.45 | 1.50 | 1.50 |
| 1550 | Fe–Pt | 2.62 | 3.5 | 3.50 | 1.50 | 1.50 |
| 1975 | Fe–Pt | 2.62 | 2.9 | 3.50 | 1.50 | 1.50 |
| 300 | Lu–Lu | 3.53 | 5.4 | 4.15 | 3.00 | 3.00 |
| 725 | Lu–Lu | 3.58 | 4.0 | 4.30 | 3.00 | 3.00 |
| 1150 | Lu–Lu | 3.58 | 3.1 | 4.25 | 3.00 | 3.00 |
| 1550 | Lu–Lu | 3.58 | 3.0 | 4.25 | 2.99 | 2.99 |
| 1975 | Lu–Lu | 3.53 | 2.6 | 4.30 | 3.02 | 3.02 |
| 300 | Lu–Ir | 2.93 | 6.7 | 3.75 | 3.50 | 3.50 |
| 725 | Lu–Ir | 2.98 | 5.7 | 3.95 | 3.50 | 3.50 |
| 1150 | Lu–Ir | 2.93 | 4.7 | 4.05 | 3.50 | 3.50 |
| 1550 | Lu–Ir | 2.98 | 4.2 | 4.10 | 3.50 | 3.50 |
| 1975 | Lu–Ir | 2.98 | 4.0 | 4.15 | 3.50 | 3.50 |
| 300 | Lu–Pt | 2.88 | 12.5 | 3.65 | 4.50 | 4.50 |
| 725 | Lu–Pt | 2.93 | 9.2 | 3.95 | 4.50 | 4.50 |
| 1150 | Lu–Pt | 2.88 | 7.3 | 4.15 | 4.50 | 4.50 |
| 1550 | Lu–Pt | 2.88 | 6.7 | 4.20 | 4.50 | 4.50 |
| 1975 | Lu–Pt | 2.88 | 6.3 | 4.40 | 4.50 | 4.50 |
| 300 | Ir–Ir | 2.68 | 3.2 | 3.00 | 0.50 | 0.50 |
| 725 | Ir–Ir | 2.73 | 1.9 | 3.00 | 0.51 | 0.51 |
| 1150 | Ir–Ir | 2.73 | 1.6 | 3.00 | 0.53 | 0.53 |
| 1550 | Ir–Ir | 2.78 | 1.4 | 3.80 | 1.43 | 1.43 |
| 1975 | Ir–Ir | 2.78 | 1.2 | 3.80 | 1.37 | 1.37 |
| 300 | Ir–Pt | 2.68 | 4.2 | 2.95 | 0.75 | 0.75 |
| 725 | Ir–Pt | 2.68 | 2.8 | 3.00 | 0.83 | 0.83 |
| 1150 | Ir–Pt | 2.73 | 2.1 | 3.90 | 2.00 | 2.00 |
| 1550 | Ir–Pt | 2.73 | 1.9 | 3.85 | 1.97 | 1.97 |
| 1975 | Ir–Pt | 2.83 | 1.8 | 3.85 | 1.94 | 1.94 |
| 300 | Pt–Pt | 3.23 | 2.8 | 4.05 | 2.50 | 2.50 |
| 725 | Pt–Pt | 3.33 | 2.5 | 4.05 | 2.50 | 2.50 |
| 1150 | Pt–Pt | 3.28 | 2.1 | 4.05 | 2.49 | 2.49 |
| 1550 | Pt–Pt | 3.33 | 1.9 | 4.10 | 2.52 | 2.52 |
| 1975 | Pt–Pt | 3.18 | 1.7 | 4.10 | 2.51 | 2.51 |

#### Vibrational spectra

Each element's spectrum is the power of the Fourier transform of its velocities, in overlapping windows of 4 ps, with the frequencies corrected for the time step. For comparison the 960 harmonic modes of the same box were found at 0 K by finite displacements, up to 11.1 THz, and none is imaginary beyond 0.3i THz. The difference between the two is from expansion and anharmonic motion.

The spectrum of Ti in 1/THz, smoothed by a Gaussian of σ = 0.15 THz, up to 12.6 THz and without the empty rows:

| THz | Harmonic | 300 K | 725 K | 1150 K | 1550 K | 1975 K |
| --- | --- | --- | --- | --- | --- | --- |
| 0.12 | 0.002 | 0.000 | 0.000 | 0.000 | 0.000 | 0.000 |
| 0.38 | 0.000 | 0.000 | 0.000 | 0.000 | 0.001 | 0.001 |
| 0.62 | 0.000 | 0.001 | 0.001 | 0.002 | 0.002 | 0.004 |
| 0.88 | 0.003 | 0.004 | 0.005 | 0.006 | 0.007 | 0.009 |
| 1.12 | 0.009 | 0.008 | 0.010 | 0.011 | 0.012 | 0.014 |
| 1.38 | 0.012 | 0.009 | 0.011 | 0.013 | 0.015 | 0.016 |
| 1.62 | 0.009 | 0.011 | 0.014 | 0.015 | 0.017 | 0.020 |
| 1.88 | 0.014 | 0.014 | 0.017 | 0.019 | 0.020 | 0.024 |
| 2.12 | 0.016 | 0.016 | 0.020 | 0.022 | 0.025 | 0.031 |
| 2.38 | 0.017 | 0.019 | 0.024 | 0.031 | 0.035 | 0.042 |
| 2.62 | 0.027 | 0.029 | 0.036 | 0.042 | 0.047 | 0.051 |
| 2.88 | 0.040 | 0.040 | 0.046 | 0.050 | 0.056 | 0.059 |
| 3.12 | 0.046 | 0.047 | 0.050 | 0.057 | 0.064 | 0.065 |
| 3.38 | 0.050 | 0.051 | 0.057 | 0.063 | 0.068 | 0.072 |
| 3.62 | 0.058 | 0.055 | 0.060 | 0.063 | 0.066 | 0.077 |
| 3.88 | 0.055 | 0.051 | 0.053 | 0.061 | 0.068 | 0.085 |
| 4.12 | 0.037 | 0.040 | 0.050 | 0.069 | 0.083 | 0.102 |
| 4.38 | 0.028 | 0.054 | 0.069 | 0.093 | 0.118 | 0.140 |
| 4.62 | 0.072 | 0.094 | 0.110 | 0.140 | 0.173 | 0.191 |
| 4.88 | 0.129 | 0.170 | 0.191 | 0.210 | 0.226 | 0.234 |
| 5.12 | 0.277 | 0.288 | 0.276 | 0.261 | 0.262 | 0.269 |
| 5.38 | 0.349 | 0.320 | 0.307 | 0.283 | 0.293 | 0.305 |
| 5.62 | 0.246 | 0.300 | 0.322 | 0.306 | 0.323 | 0.327 |
| 5.88 | 0.323 | 0.315 | 0.319 | 0.321 | 0.334 | 0.309 |
| 6.12 | 0.303 | 0.292 | 0.312 | 0.321 | 0.298 | 0.257 |
| 6.38 | 0.269 | 0.273 | 0.324 | 0.288 | 0.225 | 0.191 |
| 6.62 | 0.301 | 0.285 | 0.283 | 0.213 | 0.156 | 0.141 |
| 6.88 | 0.277 | 0.257 | 0.183 | 0.137 | 0.110 | 0.113 |
| 7.12 | 0.221 | 0.171 | 0.098 | 0.090 | 0.086 | 0.100 |
| 7.38 | 0.113 | 0.084 | 0.059 | 0.070 | 0.084 | 0.106 |
| 7.62 | 0.051 | 0.041 | 0.042 | 0.071 | 0.096 | 0.119 |
| 7.88 | 0.028 | 0.025 | 0.048 | 0.093 | 0.119 | 0.114 |
| 8.12 | 0.011 | 0.030 | 0.079 | 0.117 | 0.128 | 0.092 |
| 8.38 | 0.025 | 0.064 | 0.115 | 0.128 | 0.108 | 0.072 |
| 8.62 | 0.084 | 0.117 | 0.128 | 0.107 | 0.078 | 0.055 |
| 8.88 | 0.124 | 0.155 | 0.108 | 0.069 | 0.051 | 0.041 |
| 9.12 | 0.169 | 0.133 | 0.068 | 0.044 | 0.033 | 0.029 |
| 9.38 | 0.134 | 0.072 | 0.034 | 0.028 | 0.022 | 0.021 |
| 9.62 | 0.056 | 0.027 | 0.019 | 0.018 | 0.016 | 0.016 |
| 9.88 | 0.004 | 0.011 | 0.012 | 0.012 | 0.012 | 0.013 |
| 10.12 | 0.003 | 0.007 | 0.007 | 0.008 | 0.009 | 0.010 |
| 10.38 | 0.003 | 0.004 | 0.005 | 0.007 | 0.008 | 0.009 |
| 10.62 | 0.001 | 0.002 | 0.003 | 0.005 | 0.007 | 0.008 |
| 10.88 | 0.001 | 0.002 | 0.003 | 0.005 | 0.005 | 0.006 |
| 11.12 | 0.001 | 0.001 | 0.002 | 0.004 | 0.005 | 0.005 |
| 11.38 | 0.000 | 0.001 | 0.002 | 0.003 | 0.004 | 0.004 |
| 11.62 | 0.000 | 0.001 | 0.002 | 0.003 | 0.003 | 0.003 |
| 11.88 | 0.000 | 0.001 | 0.002 | 0.002 | 0.003 | 0.003 |
| 12.12 | 0.000 | 0.001 | 0.001 | 0.002 | 0.002 | 0.002 |
| 12.38 | 0.000 | 0.001 | 0.001 | 0.001 | 0.002 | 0.002 |
| 12.62 | 0.000 | 0.000 | 0.001 | 0.001 | 0.001 | 0.002 |

The spectrum of Fe in 1/THz, smoothed by a Gaussian of σ = 0.15 THz, up to 12.6 THz and without the empty rows:

| THz | Harmonic | 300 K | 725 K | 1150 K | 1550 K | 1975 K |
| --- | --- | --- | --- | --- | --- | --- |
| 0.12 | 0.003 | 0.000 | 0.000 | 0.000 | 0.000 | 0.000 |
| 0.38 | 0.000 | 0.000 | 0.000 | 0.000 | 0.001 | 0.001 |
| 0.62 | 0.000 | 0.001 | 0.002 | 0.002 | 0.003 | 0.004 |
| 0.88 | 0.004 | 0.005 | 0.007 | 0.008 | 0.008 | 0.011 |
| 1.12 | 0.011 | 0.010 | 0.012 | 0.013 | 0.014 | 0.017 |
| 1.38 | 0.015 | 0.012 | 0.015 | 0.017 | 0.020 | 0.023 |
| 1.62 | 0.014 | 0.015 | 0.020 | 0.022 | 0.028 | 0.035 |
| 1.88 | 0.022 | 0.023 | 0.028 | 0.032 | 0.040 | 0.050 |
| 2.12 | 0.027 | 0.028 | 0.036 | 0.044 | 0.052 | 0.063 |
| 2.38 | 0.035 | 0.035 | 0.044 | 0.055 | 0.060 | 0.069 |
| 2.62 | 0.049 | 0.046 | 0.048 | 0.059 | 0.062 | 0.067 |
| 2.88 | 0.049 | 0.051 | 0.049 | 0.059 | 0.059 | 0.066 |
| 3.12 | 0.047 | 0.051 | 0.049 | 0.057 | 0.061 | 0.073 |
| 3.38 | 0.044 | 0.048 | 0.052 | 0.060 | 0.069 | 0.092 |
| 3.62 | 0.049 | 0.049 | 0.055 | 0.064 | 0.079 | 0.117 |
| 3.88 | 0.047 | 0.045 | 0.053 | 0.082 | 0.109 | 0.142 |
| 4.12 | 0.031 | 0.050 | 0.074 | 0.126 | 0.144 | 0.158 |
| 4.38 | 0.051 | 0.107 | 0.117 | 0.153 | 0.154 | 0.170 |
| 4.62 | 0.156 | 0.149 | 0.127 | 0.149 | 0.166 | 0.187 |
| 4.88 | 0.131 | 0.130 | 0.130 | 0.167 | 0.196 | 0.194 |
| 5.12 | 0.102 | 0.126 | 0.163 | 0.198 | 0.208 | 0.185 |
| 5.38 | 0.120 | 0.147 | 0.195 | 0.202 | 0.189 | 0.173 |
| 5.62 | 0.153 | 0.181 | 0.208 | 0.180 | 0.167 | 0.165 |
| 5.88 | 0.206 | 0.202 | 0.192 | 0.166 | 0.163 | 0.162 |
| 6.12 | 0.196 | 0.176 | 0.180 | 0.178 | 0.166 | 0.154 |
| 6.38 | 0.151 | 0.165 | 0.203 | 0.179 | 0.153 | 0.140 |
| 6.62 | 0.199 | 0.196 | 0.210 | 0.154 | 0.131 | 0.124 |
| 6.88 | 0.241 | 0.220 | 0.163 | 0.126 | 0.115 | 0.110 |
| 7.12 | 0.233 | 0.181 | 0.111 | 0.106 | 0.105 | 0.103 |
| 7.38 | 0.141 | 0.111 | 0.085 | 0.091 | 0.106 | 0.102 |
| 7.62 | 0.088 | 0.069 | 0.065 | 0.094 | 0.105 | 0.101 |
| 7.88 | 0.066 | 0.044 | 0.072 | 0.107 | 0.101 | 0.097 |
| 8.12 | 0.024 | 0.047 | 0.113 | 0.109 | 0.099 | 0.091 |
| 8.38 | 0.025 | 0.093 | 0.130 | 0.103 | 0.092 | 0.085 |
| 8.62 | 0.135 | 0.123 | 0.116 | 0.094 | 0.087 | 0.082 |
| 8.88 | 0.164 | 0.121 | 0.108 | 0.079 | 0.084 | 0.086 |
| 9.12 | 0.114 | 0.114 | 0.091 | 0.074 | 0.086 | 0.085 |
| 9.38 | 0.123 | 0.097 | 0.073 | 0.085 | 0.093 | 0.079 |
| 9.62 | 0.107 | 0.071 | 0.083 | 0.099 | 0.092 | 0.073 |
| 9.88 | 0.039 | 0.079 | 0.105 | 0.098 | 0.082 | 0.060 |
| 10.12 | 0.063 | 0.115 | 0.112 | 0.087 | 0.065 | 0.042 |
| 10.38 | 0.129 | 0.122 | 0.104 | 0.066 | 0.045 | 0.029 |
| 10.62 | 0.105 | 0.132 | 0.077 | 0.041 | 0.030 | 0.022 |
| 10.88 | 0.163 | 0.116 | 0.042 | 0.024 | 0.020 | 0.016 |
| 11.12 | 0.112 | 0.053 | 0.021 | 0.016 | 0.014 | 0.013 |
| 11.38 | 0.012 | 0.014 | 0.011 | 0.012 | 0.011 | 0.011 |
| 11.62 | 0.000 | 0.005 | 0.007 | 0.009 | 0.009 | 0.009 |
| 11.88 | 0.000 | 0.003 | 0.005 | 0.007 | 0.008 | 0.008 |
| 12.12 | 0.000 | 0.002 | 0.004 | 0.006 | 0.006 | 0.006 |
| 12.38 | 0.000 | 0.002 | 0.003 | 0.005 | 0.005 | 0.005 |
| 12.62 | 0.000 | 0.001 | 0.003 | 0.004 | 0.005 | 0.005 |

The spectrum of Lu in 1/THz, smoothed by a Gaussian of σ = 0.15 THz, up to 12.6 THz and without the empty rows:

| THz | Harmonic | 300 K | 725 K | 1150 K | 1550 K | 1975 K |
| --- | --- | --- | --- | --- | --- | --- |
| 0.12 | 0.008 | 0.000 | 0.000 | 0.001 | 0.001 | 0.001 |
| 0.38 | 0.001 | 0.001 | 0.001 | 0.002 | 0.003 | 0.005 |
| 0.62 | 0.001 | 0.004 | 0.006 | 0.010 | 0.013 | 0.020 |
| 0.88 | 0.019 | 0.020 | 0.026 | 0.035 | 0.044 | 0.056 |
| 1.12 | 0.054 | 0.051 | 0.060 | 0.071 | 0.088 | 0.100 |
| 1.38 | 0.101 | 0.079 | 0.095 | 0.109 | 0.129 | 0.150 |
| 1.62 | 0.103 | 0.108 | 0.142 | 0.158 | 0.177 | 0.207 |
| 1.88 | 0.156 | 0.162 | 0.195 | 0.207 | 0.210 | 0.227 |
| 2.12 | 0.206 | 0.199 | 0.209 | 0.214 | 0.212 | 0.226 |
| 2.38 | 0.190 | 0.200 | 0.204 | 0.219 | 0.238 | 0.259 |
| 2.62 | 0.192 | 0.231 | 0.256 | 0.280 | 0.305 | 0.324 |
| 2.88 | 0.301 | 0.312 | 0.336 | 0.354 | 0.375 | 0.382 |
| 3.12 | 0.376 | 0.390 | 0.399 | 0.422 | 0.443 | 0.412 |
| 3.38 | 0.428 | 0.460 | 0.483 | 0.487 | 0.463 | 0.400 |
| 3.62 | 0.539 | 0.532 | 0.510 | 0.457 | 0.383 | 0.326 |
| 3.88 | 0.535 | 0.481 | 0.384 | 0.309 | 0.250 | 0.220 |
| 4.12 | 0.326 | 0.280 | 0.207 | 0.167 | 0.144 | 0.141 |
| 4.38 | 0.122 | 0.114 | 0.101 | 0.094 | 0.092 | 0.097 |
| 4.62 | 0.046 | 0.059 | 0.061 | 0.067 | 0.070 | 0.077 |
| 4.88 | 0.044 | 0.050 | 0.051 | 0.057 | 0.062 | 0.067 |
| 5.12 | 0.050 | 0.051 | 0.050 | 0.051 | 0.057 | 0.059 |
| 5.38 | 0.047 | 0.046 | 0.044 | 0.045 | 0.050 | 0.051 |
| 5.62 | 0.029 | 0.036 | 0.039 | 0.039 | 0.043 | 0.043 |
| 5.88 | 0.030 | 0.031 | 0.033 | 0.033 | 0.036 | 0.034 |
| 6.12 | 0.023 | 0.024 | 0.027 | 0.028 | 0.028 | 0.027 |
| 6.38 | 0.015 | 0.019 | 0.023 | 0.022 | 0.020 | 0.019 |
| 6.62 | 0.017 | 0.017 | 0.017 | 0.015 | 0.014 | 0.013 |
| 6.88 | 0.014 | 0.013 | 0.010 | 0.010 | 0.009 | 0.010 |
| 7.12 | 0.008 | 0.007 | 0.006 | 0.007 | 0.007 | 0.008 |
| 7.38 | 0.003 | 0.003 | 0.004 | 0.005 | 0.005 | 0.006 |
| 7.62 | 0.001 | 0.002 | 0.003 | 0.004 | 0.004 | 0.005 |
| 7.88 | 0.000 | 0.001 | 0.002 | 0.003 | 0.004 | 0.004 |
| 8.12 | 0.000 | 0.001 | 0.002 | 0.003 | 0.003 | 0.003 |
| 8.38 | 0.000 | 0.001 | 0.002 | 0.002 | 0.002 | 0.003 |
| 8.62 | 0.001 | 0.001 | 0.002 | 0.002 | 0.002 | 0.002 |
| 8.88 | 0.001 | 0.001 | 0.001 | 0.001 | 0.001 | 0.002 |
| 9.12 | 0.001 | 0.001 | 0.001 | 0.001 | 0.001 | 0.001 |
| 9.38 | 0.001 | 0.001 | 0.001 | 0.001 | 0.001 | 0.001 |
| 9.62 | 0.000 | 0.000 | 0.000 | 0.001 | 0.001 | 0.001 |
| 9.88 | 0.000 | 0.000 | 0.000 | 0.000 | 0.001 | 0.001 |
| 10.12 | 0.000 | 0.000 | 0.000 | 0.000 | 0.001 | 0.001 |
| 10.38 | 0.000 | 0.000 | 0.000 | 0.000 | 0.000 | 0.001 |

The spectrum of Ir in 1/THz, smoothed by a Gaussian of σ = 0.15 THz, up to 12.6 THz and without the empty rows:

| THz | Harmonic | 300 K | 725 K | 1150 K | 1550 K | 1975 K |
| --- | --- | --- | --- | --- | --- | --- |
| 0.12 | 0.009 | 0.000 | 0.000 | 0.001 | 0.001 | 0.001 |
| 0.38 | 0.001 | 0.001 | 0.001 | 0.002 | 0.003 | 0.006 |
| 0.62 | 0.001 | 0.005 | 0.008 | 0.012 | 0.015 | 0.024 |
| 0.88 | 0.020 | 0.024 | 0.033 | 0.039 | 0.048 | 0.065 |
| 1.12 | 0.060 | 0.058 | 0.069 | 0.079 | 0.095 | 0.113 |
| 1.38 | 0.099 | 0.086 | 0.106 | 0.118 | 0.140 | 0.168 |
| 1.62 | 0.104 | 0.119 | 0.166 | 0.172 | 0.202 | 0.247 |
| 1.88 | 0.181 | 0.178 | 0.234 | 0.242 | 0.275 | 0.316 |
| 2.12 | 0.227 | 0.235 | 0.285 | 0.319 | 0.351 | 0.372 |
| 2.38 | 0.285 | 0.312 | 0.335 | 0.390 | 0.411 | 0.408 |
| 2.62 | 0.396 | 0.398 | 0.376 | 0.408 | 0.410 | 0.388 |
| 2.88 | 0.399 | 0.431 | 0.386 | 0.381 | 0.351 | 0.311 |
| 3.12 | 0.407 | 0.393 | 0.332 | 0.314 | 0.276 | 0.230 |
| 3.38 | 0.317 | 0.286 | 0.248 | 0.230 | 0.213 | 0.183 |
| 3.62 | 0.220 | 0.202 | 0.195 | 0.174 | 0.163 | 0.156 |
| 3.88 | 0.168 | 0.156 | 0.161 | 0.140 | 0.132 | 0.136 |
| 4.12 | 0.118 | 0.117 | 0.137 | 0.120 | 0.117 | 0.116 |
| 4.38 | 0.104 | 0.105 | 0.122 | 0.111 | 0.100 | 0.103 |
| 4.62 | 0.103 | 0.113 | 0.104 | 0.100 | 0.089 | 0.096 |
| 4.88 | 0.113 | 0.098 | 0.085 | 0.092 | 0.090 | 0.084 |
| 5.12 | 0.065 | 0.084 | 0.091 | 0.088 | 0.084 | 0.067 |
| 5.38 | 0.090 | 0.091 | 0.094 | 0.074 | 0.067 | 0.055 |
| 5.62 | 0.085 | 0.087 | 0.077 | 0.059 | 0.052 | 0.048 |
| 5.88 | 0.090 | 0.075 | 0.055 | 0.046 | 0.043 | 0.042 |
| 6.12 | 0.060 | 0.051 | 0.040 | 0.039 | 0.037 | 0.036 |
| 6.38 | 0.029 | 0.037 | 0.037 | 0.035 | 0.031 | 0.031 |
| 6.62 | 0.038 | 0.039 | 0.034 | 0.029 | 0.027 | 0.026 |
| 6.88 | 0.031 | 0.039 | 0.026 | 0.024 | 0.023 | 0.021 |
| 7.12 | 0.027 | 0.030 | 0.020 | 0.021 | 0.018 | 0.016 |
| 7.38 | 0.019 | 0.020 | 0.017 | 0.016 | 0.015 | 0.014 |
| 7.62 | 0.020 | 0.014 | 0.012 | 0.013 | 0.013 | 0.014 |
| 7.88 | 0.014 | 0.009 | 0.009 | 0.011 | 0.012 | 0.012 |
| 8.12 | 0.005 | 0.005 | 0.010 | 0.010 | 0.011 | 0.011 |
| 8.38 | 0.002 | 0.007 | 0.011 | 0.010 | 0.010 | 0.010 |
| 8.62 | 0.007 | 0.008 | 0.010 | 0.009 | 0.009 | 0.009 |
| 8.88 | 0.009 | 0.009 | 0.009 | 0.008 | 0.008 | 0.008 |
| 9.12 | 0.008 | 0.009 | 0.008 | 0.007 | 0.008 | 0.007 |
| 9.38 | 0.010 | 0.008 | 0.006 | 0.007 | 0.008 | 0.006 |
| 9.62 | 0.008 | 0.006 | 0.007 | 0.007 | 0.007 | 0.006 |
| 9.88 | 0.002 | 0.007 | 0.008 | 0.007 | 0.007 | 0.005 |
| 10.12 | 0.005 | 0.009 | 0.007 | 0.006 | 0.005 | 0.004 |
| 10.38 | 0.010 | 0.008 | 0.007 | 0.005 | 0.004 | 0.003 |
| 10.62 | 0.006 | 0.009 | 0.006 | 0.003 | 0.003 | 0.002 |
| 10.88 | 0.011 | 0.008 | 0.003 | 0.002 | 0.002 | 0.002 |
| 11.12 | 0.008 | 0.004 | 0.002 | 0.001 | 0.002 | 0.002 |
| 11.38 | 0.001 | 0.001 | 0.001 | 0.001 | 0.001 | 0.001 |
| 11.62 | 0.000 | 0.000 | 0.001 | 0.001 | 0.001 | 0.001 |
| 11.88 | 0.000 | 0.000 | 0.001 | 0.001 | 0.001 | 0.001 |
| 12.12 | 0.000 | 0.000 | 0.000 | 0.001 | 0.001 | 0.001 |
| 12.38 | 0.000 | 0.000 | 0.000 | 0.001 | 0.001 | 0.001 |
| 12.62 | 0.000 | 0.000 | 0.000 | 0.000 | 0.001 | 0.001 |

The spectrum of Pt in 1/THz, smoothed by a Gaussian of σ = 0.15 THz, up to 12.6 THz and without the empty rows:

| THz | Harmonic | 300 K | 725 K | 1150 K | 1550 K | 1975 K |
| --- | --- | --- | --- | --- | --- | --- |
| 0.12 | 0.009 | 0.000 | 0.001 | 0.001 | 0.001 | 0.002 |
| 0.38 | 0.001 | 0.001 | 0.002 | 0.004 | 0.005 | 0.009 |
| 0.62 | 0.002 | 0.008 | 0.012 | 0.018 | 0.023 | 0.033 |
| 0.88 | 0.034 | 0.041 | 0.049 | 0.062 | 0.072 | 0.089 |
| 1.12 | 0.099 | 0.105 | 0.116 | 0.128 | 0.151 | 0.167 |
| 1.38 | 0.209 | 0.179 | 0.208 | 0.214 | 0.246 | 0.268 |
| 1.62 | 0.258 | 0.261 | 0.324 | 0.324 | 0.348 | 0.373 |
| 1.88 | 0.367 | 0.356 | 0.405 | 0.404 | 0.407 | 0.417 |
| 2.12 | 0.408 | 0.397 | 0.398 | 0.415 | 0.400 | 0.402 |
| 2.38 | 0.359 | 0.375 | 0.358 | 0.388 | 0.370 | 0.373 |
| 2.62 | 0.349 | 0.345 | 0.327 | 0.332 | 0.325 | 0.327 |
| 2.88 | 0.305 | 0.300 | 0.282 | 0.277 | 0.277 | 0.268 |
| 3.12 | 0.220 | 0.254 | 0.243 | 0.247 | 0.251 | 0.223 |
| 3.38 | 0.215 | 0.234 | 0.235 | 0.224 | 0.226 | 0.201 |
| 3.62 | 0.226 | 0.231 | 0.219 | 0.204 | 0.193 | 0.178 |
| 3.88 | 0.211 | 0.223 | 0.200 | 0.180 | 0.156 | 0.137 |
| 4.12 | 0.224 | 0.182 | 0.159 | 0.134 | 0.111 | 0.099 |
| 4.38 | 0.147 | 0.118 | 0.102 | 0.089 | 0.075 | 0.075 |
| 4.62 | 0.068 | 0.080 | 0.069 | 0.064 | 0.056 | 0.061 |
| 4.88 | 0.064 | 0.061 | 0.052 | 0.050 | 0.051 | 0.049 |
| 5.12 | 0.040 | 0.042 | 0.042 | 0.042 | 0.045 | 0.039 |
| 5.38 | 0.028 | 0.034 | 0.035 | 0.034 | 0.036 | 0.033 |
| 5.62 | 0.024 | 0.031 | 0.030 | 0.028 | 0.029 | 0.028 |
| 5.88 | 0.028 | 0.030 | 0.025 | 0.023 | 0.024 | 0.023 |
| 6.12 | 0.025 | 0.023 | 0.020 | 0.020 | 0.021 | 0.019 |
| 6.38 | 0.015 | 0.017 | 0.018 | 0.017 | 0.017 | 0.016 |
| 6.62 | 0.015 | 0.015 | 0.015 | 0.013 | 0.013 | 0.012 |
| 6.88 | 0.015 | 0.014 | 0.010 | 0.009 | 0.010 | 0.010 |
| 7.12 | 0.011 | 0.009 | 0.006 | 0.007 | 0.008 | 0.008 |
| 7.38 | 0.004 | 0.004 | 0.004 | 0.005 | 0.006 | 0.007 |
| 7.62 | 0.001 | 0.002 | 0.003 | 0.004 | 0.005 | 0.006 |
| 7.88 | 0.001 | 0.001 | 0.003 | 0.004 | 0.005 | 0.005 |
| 8.12 | 0.000 | 0.001 | 0.003 | 0.004 | 0.004 | 0.005 |
| 8.38 | 0.000 | 0.002 | 0.003 | 0.003 | 0.004 | 0.004 |
| 8.62 | 0.002 | 0.002 | 0.002 | 0.003 | 0.003 | 0.004 |
| 8.88 | 0.002 | 0.002 | 0.002 | 0.002 | 0.003 | 0.003 |
| 9.12 | 0.001 | 0.002 | 0.002 | 0.002 | 0.002 | 0.003 |
| 9.38 | 0.001 | 0.001 | 0.001 | 0.002 | 0.002 | 0.002 |
| 9.62 | 0.001 | 0.001 | 0.001 | 0.002 | 0.002 | 0.002 |
| 9.88 | 0.000 | 0.001 | 0.001 | 0.002 | 0.002 | 0.002 |
| 10.12 | 0.000 | 0.001 | 0.001 | 0.001 | 0.001 | 0.001 |
| 10.38 | 0.001 | 0.001 | 0.001 | 0.001 | 0.001 | 0.001 |
| 10.62 | 0.001 | 0.001 | 0.001 | 0.001 | 0.001 | 0.001 |
| 10.88 | 0.001 | 0.001 | 0.001 | 0.001 | 0.001 | 0.001 |
| 11.12 | 0.001 | 0.001 | 0.000 | 0.000 | 0.001 | 0.001 |
| 11.38 | 0.000 | 0.000 | 0.000 | 0.000 | 0.000 | 0.001 |
| 11.62 | 0.000 | 0.000 | 0.000 | 0.000 | 0.000 | 0.001 |

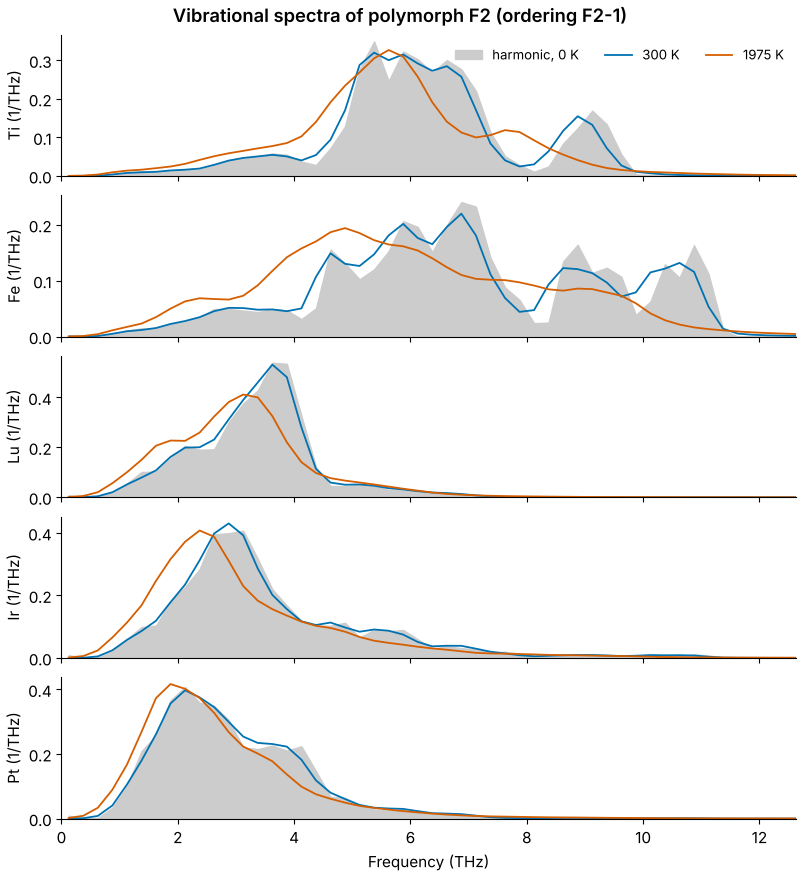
Each element's vibrational spectrum in polymorph F2 (ordering F2-1), from its velocities at 300 and 1975 K, over the harmonic spectrum of the same box at 0 K (grey). Each curve has an area of 1.

Each element's mean frequency is the first moment of its spectrum before smoothing, from 0.2 THz to a quarter above the highest harmonic mode. Broad tails count in it, so it can rise while the peaks fall. The table has it in THz, with the error from the scatter between parts of the run, and its change from the harmonic one.

| Element | Harmonic | 300 K | 725 K | 1150 K | 1550 K | 1975 K |
| --- | --- | --- | --- | --- | --- | --- |
| Ti | 6.24 | 6.17 ± 0.04 (−1.1%) | 6.03 ± 0.02 (−3.3%) | 5.95 ± 0.01 (−4.6%) | 5.84 ± 0.03 (−6.4%) | 5.71 ± 0.03 (−8.4%) |
| Fe | 7.01 | 6.90 ± 0.06 (−1.6%) | 6.64 ± 0.04 (−5.2%) | 6.34 ± 0.04 (−9.5%) | 6.17 ± 0.03 (−11.9%) | 5.91 ± 0.02 (−15.7%) |
| Lu | 3.33 | 3.34 ± 0.01 (+0.3%) | 3.26 ± 0.02 (−2.2%) | 3.20 ± 0.02 (−3.8%) | 3.15 ± 0.02 (−5.5%) | 3.09 ± 0.01 (−7.3%) |
| Ir | 3.54 | 3.55 ± 0.03 (+0.1%) | 3.41 ± 0.03 (−3.7%) | 3.31 ± 0.01 (−6.6%) | 3.21 ± 0.01 (−9.3%) | 3.11 ± 0.01 (−12.2%) |
| Pt | 2.91 | 2.93 ± 0.03 (+0.8%) | 2.84 ± 0.02 (−2.2%) | 2.80 ± 0.01 (−3.6%) | 2.76 ± 0.02 (−5.1%) | 2.70 ± 0.02 (−7.1%) |

### Ordering F2-87

#### The box

Relaxed again in the learned potential, the cell has 40 atoms, with a = 9.347, b = 9.347 and c = 9.662 Å, α = 74.3°, β = 105.0° and γ = 63.1°. Its volume is 16.230 Å³ per atom, 0.1% more than in r²SCAN+rVV10. This is the smallest cell with its shortest edges, and all directions below refer to it.

| Atom | Element | x | y | z |
| --- | --- | --- | --- | --- |
| 1 | Lu | 0.4814 | 0.1574 | 0.3321 |
| 2 | Lu | 0.0206 | 0.3416 | 0.1675 |
| 3 | Fe | 0.7396 | 0.2604 | 0.0000 |
| 4 | Ir | 0.0013 | 0.9985 | 0.2493 |
| 5 | Pt | 0.1811 | 0.5357 | 0.1618 |
| 6 | Ti | 0.0824 | 0.0865 | 0.4987 |
| 7 | Ti | 0.4129 | 0.4164 | 0.9949 |
| 8 | Pt | 0.3190 | 0.9621 | 0.3325 |
| 9 | Fe | 0.7504 | 0.2472 | 0.2504 |
| 10 | Pt | 0.6833 | 0.0358 | 0.1627 |
| 11 | Lu | 0.9923 | 0.6444 | 0.8328 |
| 12 | Lu | 0.5104 | 0.8507 | 0.6679 |
| 13 | Fe | 0.2500 | 0.7471 | 0.2498 |
| 14 | Ir | 0.4992 | 0.4971 | 0.2495 |
| 15 | Ir | 0.2589 | 0.2408 | 0.9992 |
| 16 | Ti | 0.5888 | 0.5819 | 0.0051 |
| 17 | Ti | 0.9230 | 0.9108 | 0.5016 |
| 18 | Ir | 0.8156 | 0.4586 | 0.3340 |
| 19 | Fe | 0.2405 | 0.7595 | 0.0000 |
| 20 | Ir | 0.7601 | 0.7403 | 0.0008 |
| 21 | Lu | 0.4909 | 0.1469 | 0.8325 |
| 22 | Lu | 0.0109 | 0.3524 | 0.6673 |
| 23 | Fe | 0.7619 | 0.2364 | 0.5004 |
| 24 | Fe | 0.0031 | 0.9998 | 0.7502 |
| 25 | Ir | 0.2074 | 0.5184 | 0.6660 |
| 26 | Ti | 0.0869 | 0.0830 | 0.0013 |
| 27 | Ti | 0.4149 | 0.4163 | 0.5013 |
| 28 | Pt | 0.3025 | 0.9807 | 0.8382 |
| 29 | Ir | 0.7522 | 0.2480 | 0.7507 |
| 30 | Pt | 0.7054 | 0.0134 | 0.6675 |
| 31 | Lu | 0.9802 | 0.6564 | 0.3327 |
| 32 | Lu | 0.5228 | 0.8405 | 0.1672 |
| 33 | Ir | 0.2534 | 0.7503 | 0.7505 |
| 34 | Fe | 0.5025 | 0.5000 | 0.7496 |
| 35 | Pt | 0.2343 | 0.2657 | 0.5000 |
| 36 | Ti | 0.5875 | 0.5786 | 0.4984 |
| 37 | Ti | 0.9156 | 0.9145 | 0.9987 |
| 38 | Pt | 0.8015 | 0.4794 | 0.8373 |
| 39 | Fe | 0.2632 | 0.7385 | 0.4996 |
| 40 | Pt | 0.7405 | 0.7595 | 0.5000 |

It was repeated 2×2×2 times, which gives 320 atoms and a box 14.9 Å wide at its narrowest. The time step was 3 fs, set by the lightest atom.

#### Heating until it flows

Three independent runs began at 100 K and were heated at 20 K/ps at zero pressure, with the cell free to change size and shape. The first run's table has every element. Each row is a mean over 2 ps. An element's order is the projection of its 20 strongest Bragg amplitudes on those of the crystal at rest, Re Σ F(hkl) F₀(hkl)* / Σ |F₀(hkl)|². Vibration lowers it gently, and melting takes it to 0. Its move is the mean squared shift, in Å², of its atoms' mean positions since two rows before. The order counts as lost from where its mean over the atoms stays under 0.25, which sliding layers or turning groups can bring about too. The box flows from where every element's move stays over 1.5 Å².

| T (K) | Enthalpy (meV/atom) | V (Å³/atom) | Lu order | Fe order | Ir order | Pt order | Ti order | Mean order | Lu move | Fe move | Ir move | Pt move | Ti move |
| --- | --- | --- | --- | --- | --- | --- | --- | --- | --- | --- | --- | --- | --- |
| 120 | 0.0 | 16.286 | 0.99 | 0.99 | 0.99 | 0.99 | 0.99 | 0.99 | 0.00 | 0.00 | 0.00 | 0.00 | 0.00 |
| 160 | 8.5 | 16.307 | 0.99 | 0.99 | 0.99 | 0.99 | 0.99 | 0.99 | 0.00 | 0.00 | 0.00 | 0.00 | 0.00 |
| 199 | 19.1 | 16.319 | 0.99 | 0.99 | 0.99 | 0.98 | 0.99 | 0.99 | 0.00 | 0.00 | 0.00 | 0.00 | 0.00 |
| 239 | 29.8 | 16.325 | 0.99 | 0.99 | 0.99 | 0.98 | 0.99 | 0.99 | 0.00 | 0.00 | 0.00 | 0.00 | 0.00 |
| 279 | 40.7 | 16.338 | 0.99 | 0.98 | 0.99 | 0.98 | 0.98 | 0.98 | 0.00 | 0.00 | 0.00 | 0.00 | 0.00 |
| 319 | 54.4 | 16.402 | 0.98 | 0.98 | 0.98 | 0.97 | 0.98 | 0.98 | 0.00 | 0.00 | 0.00 | 0.00 | 0.00 |
| 358 | 62.3 | 16.408 | 0.98 | 0.98 | 0.98 | 0.97 | 0.98 | 0.98 | 0.00 | 0.00 | 0.00 | 0.00 | 0.00 |
| 398 | 72.2 | 16.431 | 0.98 | 0.98 | 0.98 | 0.97 | 0.97 | 0.98 | 0.00 | 0.00 | 0.00 | 0.00 | 0.00 |
| 438 | 81.5 | 16.444 | 0.98 | 0.98 | 0.98 | 0.96 | 0.97 | 0.97 | 0.00 | 0.00 | 0.00 | 0.00 | 0.00 |
| 478 | 91.6 | 16.452 | 0.98 | 0.98 | 0.98 | 0.96 | 0.97 | 0.97 | 0.00 | 0.00 | 0.00 | 0.00 | 0.00 |
| 518 | 100.4 | 16.464 | 0.97 | 0.97 | 0.97 | 0.96 | 0.97 | 0.97 | 0.00 | 0.00 | 0.00 | 0.00 | 0.00 |
| 557 | 112.2 | 16.492 | 0.97 | 0.97 | 0.97 | 0.95 | 0.96 | 0.97 | 0.00 | 0.00 | 0.00 | 0.00 | 0.00 |
| 597 | 123.8 | 16.549 | 0.97 | 0.97 | 0.97 | 0.95 | 0.96 | 0.96 | 0.00 | 0.00 | 0.00 | 0.00 | 0.00 |
| 637 | 134.4 | 16.531 | 0.97 | 0.96 | 0.96 | 0.95 | 0.96 | 0.96 | 0.00 | 0.00 | 0.00 | 0.00 | 0.00 |
| 677 | 142.1 | 16.562 | 0.97 | 0.96 | 0.96 | 0.94 | 0.95 | 0.96 | 0.00 | 0.00 | 0.00 | 0.00 | 0.00 |
| 716 | 162.5 | 16.565 | 0.96 | 0.95 | 0.96 | 0.94 | 0.95 | 0.95 | 0.00 | 0.00 | 0.00 | 0.00 | 0.00 |
| 756 | 169.3 | 16.579 | 0.96 | 0.96 | 0.96 | 0.94 | 0.96 | 0.95 | 0.00 | 0.00 | 0.00 | 0.00 | 0.00 |
| 796 | 180.9 | 16.623 | 0.96 | 0.95 | 0.95 | 0.94 | 0.95 | 0.95 | 0.00 | 0.00 | 0.00 | 0.00 | 0.00 |
| 836 | 188.5 | 16.646 | 0.96 | 0.95 | 0.95 | 0.94 | 0.95 | 0.95 | 0.00 | 0.00 | 0.00 | 0.00 | 0.00 |
| 876 | 198.0 | 16.695 | 0.96 | 0.95 | 0.95 | 0.93 | 0.94 | 0.95 | 0.00 | 0.00 | 0.00 | 0.00 | 0.00 |
| 915 | 218.0 | 16.675 | 0.95 | 0.94 | 0.94 | 0.92 | 0.94 | 0.94 | 0.00 | 0.00 | 0.00 | 0.00 | 0.00 |
| 955 | 233.2 | 16.749 | 0.95 | 0.94 | 0.95 | 0.92 | 0.93 | 0.94 | 0.00 | 0.00 | 0.00 | 0.00 | 0.00 |
| 995 | 236.0 | 16.765 | 0.94 | 0.94 | 0.94 | 0.91 | 0.93 | 0.93 | 0.00 | 0.00 | 0.00 | 0.00 | 0.00 |
| 1035 | 257.1 | 16.801 | 0.95 | 0.93 | 0.94 | 0.91 | 0.93 | 0.93 | 0.00 | 0.00 | 0.00 | 0.00 | 0.00 |
| 1074 | 254.2 | 16.768 | 0.94 | 0.94 | 0.94 | 0.91 | 0.92 | 0.93 | 0.00 | 0.00 | 0.00 | 0.00 | 0.00 |
| 1114 | 261.1 | 16.788 | 0.94 | 0.93 | 0.93 | 0.90 | 0.92 | 0.93 | 0.00 | 0.00 | 0.00 | 0.00 | 0.00 |
| 1154 | 275.8 | 16.817 | 0.94 | 0.92 | 0.93 | 0.91 | 0.92 | 0.92 | 0.00 | 0.00 | 0.00 | 0.00 | 0.00 |
| 1194 | 292.7 | 16.874 | 0.94 | 0.92 | 0.93 | 0.90 | 0.91 | 0.92 | 0.00 | 0.00 | 0.00 | 0.00 | 0.00 |
| 1234 | 298.0 | 16.859 | 0.94 | 0.91 | 0.92 | 0.89 | 0.91 | 0.92 | 0.00 | 0.00 | 0.00 | 0.00 | 0.00 |
| 1273 | 318.8 | 16.925 | 0.93 | 0.92 | 0.92 | 0.90 | 0.91 | 0.92 | 0.00 | 0.00 | 0.00 | 0.00 | 0.00 |
| 1313 | 327.2 | 16.970 | 0.93 | 0.91 | 0.92 | 0.89 | 0.90 | 0.91 | 0.00 | 0.00 | 0.00 | 0.01 | 0.00 |
| 1353 | 342.9 | 16.949 | 0.93 | 0.91 | 0.91 | 0.89 | 0.90 | 0.91 | 0.00 | 0.00 | 0.00 | 0.01 | 0.00 |
| 1393 | 343.4 | 16.977 | 0.93 | 0.91 | 0.91 | 0.88 | 0.90 | 0.91 | 0.00 | 0.00 | 0.00 | 0.01 | 0.00 |
| 1433 | 359.5 | 17.011 | 0.92 | 0.90 | 0.90 | 0.89 | 0.90 | 0.90 | 0.00 | 0.00 | 0.00 | 0.01 | 0.00 |
| 1472 | 358.7 | 17.012 | 0.92 | 0.90 | 0.91 | 0.88 | 0.90 | 0.90 | 0.00 | 0.00 | 0.00 | 0.01 | 0.00 |
| 1512 | 373.3 | 16.981 | 0.92 | 0.90 | 0.91 | 0.87 | 0.89 | 0.90 | 0.00 | 0.00 | 0.00 | 0.01 | 0.00 |
| 1552 | 405.3 | 17.115 | 0.90 | 0.89 | 0.90 | 0.86 | 0.88 | 0.89 | 0.00 | 0.00 | 0.00 | 0.01 | 0.00 |
| 1592 | 410.9 | 17.159 | 0.91 | 0.89 | 0.89 | 0.86 | 0.88 | 0.89 | 0.00 | 0.00 | 0.00 | 0.01 | 0.00 |
| 1631 | 425.1 | 17.161 | 0.90 | 0.88 | 0.90 | 0.86 | 0.87 | 0.88 | 0.00 | 0.00 | 0.01 | 0.01 | 0.00 |
| 1671 | 425.2 | 17.112 | 0.91 | 0.87 | 0.89 | 0.86 | 0.88 | 0.88 | 0.01 | 0.00 | 0.01 | 0.01 | 0.00 |
| 1711 | 449.5 | 17.220 | 0.90 | 0.87 | 0.88 | 0.84 | 0.87 | 0.87 | 0.01 | 0.00 | 0.01 | 0.01 | 0.00 |
| 1751 | 456.3 | 17.212 | 0.90 | 0.87 | 0.88 | 0.85 | 0.87 | 0.88 | 0.00 | 0.00 | 0.00 | 0.01 | 0.00 |
| 1791 | 464.1 | 17.169 | 0.90 | 0.86 | 0.88 | 0.84 | 0.86 | 0.87 | 0.01 | 0.00 | 0.01 | 0.01 | 0.00 |
| 1830 | 472.4 | 17.254 | 0.89 | 0.87 | 0.88 | 0.83 | 0.86 | 0.86 | 0.00 | 0.00 | 0.01 | 0.01 | 0.00 |
| 1870 | 483.4 | 17.282 | 0.89 | 0.87 | 0.88 | 0.83 | 0.85 | 0.87 | 0.01 | 0.00 | 0.01 | 0.01 | 0.00 |
| 1910 | 513.1 | 17.356 | 0.89 | 0.85 | 0.87 | 0.83 | 0.85 | 0.86 | 0.01 | 0.00 | 0.01 | 0.01 | 0.00 |
| 1950 | 497.0 | 17.309 | 0.88 | 0.85 | 0.87 | 0.82 | 0.86 | 0.86 | 0.01 | 0.00 | 0.01 | 0.01 | 0.00 |
| 1989 | 536.1 | 17.425 | 0.88 | 0.84 | 0.87 | 0.81 | 0.84 | 0.85 | 0.01 | 0.01 | 0.01 | 0.02 | 0.01 |
| 2029 | 524.0 | 17.348 | 0.88 | 0.86 | 0.87 | 0.83 | 0.84 | 0.86 | 0.01 | 0.00 | 0.01 | 0.01 | 0.00 |
| 2069 | 559.7 | 17.435 | 0.87 | 0.84 | 0.85 | 0.81 | 0.83 | 0.84 | 0.01 | 0.00 | 0.01 | 0.01 | 0.01 |
| 2109 | 572.5 | 17.515 | 0.86 | 0.83 | 0.85 | 0.81 | 0.83 | 0.83 | 0.01 | 0.01 | 0.01 | 0.01 | 0.01 |
| 2149 | 564.6 | 17.482 | 0.87 | 0.83 | 0.84 | 0.80 | 0.83 | 0.83 | 0.01 | 0.00 | 0.01 | 0.01 | 0.01 |
| 2188 | 591.9 | 17.593 | 0.86 | 0.83 | 0.83 | 0.79 | 0.81 | 0.82 | 0.01 | 0.01 | 0.01 | 0.01 | 0.01 |
| 2228 | 604.5 | 17.553 | 0.85 | 0.82 | 0.83 | 0.78 | 0.81 | 0.82 | 0.01 | 0.01 | 0.01 | 0.02 | 0.01 |
| 2268 | 616.8 | 17.615 | 0.86 | 0.80 | 0.83 | 0.79 | 0.81 | 0.82 | 0.01 | 0.01 | 0.01 | 0.02 | 0.01 |
| 2308 | 617.9 | 17.589 | 0.86 | 0.81 | 0.84 | 0.78 | 0.81 | 0.82 | 0.01 | 0.01 | 0.01 | 0.02 | 0.01 |
| 2347 | 665.4 | 17.781 | 0.84 | 0.78 | 0.80 | 0.76 | 0.78 | 0.79 | 0.01 | 0.01 | 0.02 | 0.02 | 0.01 |
| 2387 | 665.2 | 17.796 | 0.82 | 0.76 | 0.81 | 0.75 | 0.78 | 0.78 | 0.02 | 0.01 | 0.01 | 0.02 | 0.01 |
| 2427 | 658.7 | 17.706 | 0.84 | 0.80 | 0.80 | 0.77 | 0.80 | 0.80 | 0.02 | 0.01 | 0.02 | 0.03 | 0.01 |
| 2467 | 690.0 | 17.850 | 0.84 | 0.77 | 0.79 | 0.76 | 0.77 | 0.79 | 0.02 | 0.01 | 0.02 | 0.02 | 0.01 |
| 2507 | 699.0 | 17.773 | 0.82 | 0.76 | 0.79 | 0.77 | 0.77 | 0.78 | 0.02 | 0.01 | 0.02 | 0.02 | 0.01 |
| 2546 | 702.0 | 17.845 | 0.83 | 0.74 | 0.78 | 0.76 | 0.78 | 0.78 | 0.02 | 0.02 | 0.02 | 0.02 | 0.01 |
| 2586 | 725.0 | 17.790 | 0.81 | 0.74 | 0.77 | 0.72 | 0.75 | 0.76 | 0.02 | 0.02 | 0.02 | 0.03 | 0.02 |
| 2626 | 710.7 | 17.775 | 0.83 | 0.75 | 0.80 | 0.74 | 0.77 | 0.78 | 0.02 | 0.03 | 0.03 | 0.03 | 0.02 |
| 2666 | 776.3 | 18.090 | 0.79 | 0.72 | 0.75 | 0.71 | 0.73 | 0.74 | 0.04 | 0.02 | 0.03 | 0.05 | 0.03 |
| 2705 | 820.1 | 18.198 | 0.72 | 0.60 | 0.68 | 0.64 | 0.62 | 0.65 | 0.10 | 0.43 | 0.15 | 0.11 | 0.29 |
| 2745 | 988.2 | 18.830 | 0.41 | 0.24 | 0.30 | 0.33 | 0.24 | 0.30 | 1.01 | 2.19 | 1.41 | 1.24 | 1.70 |
| 2785 | 1051.0 | 19.200 | 0.07 | 0.07 | 0.04 | 0.05 | 0.06 | 0.06 | 4.77 | 7.14 | 5.46 | 4.75 | 5.34 |
| 2825 | 1053.9 | 19.146 | 0.02 | 0.03 | 0.02 | 0.02 | 0.02 | 0.02 | 7.07 | 11.27 | 8.36 | 6.12 | 7.89 |
| 2865 | 1086.0 | 19.254 | 0.01 | 0.02 | -0.02 | -0.01 | 0.00 | 0.00 | 7.64 | 10.28 | 8.46 | 7.11 | 7.83 |
| 2904 | 1102.5 | 19.382 | 0.02 | 0.01 | -0.02 | -0.02 | 0.00 | 0.00 | 8.15 | 12.06 | 8.85 | 9.01 | 9.45 |
| 2944 | 1089.1 | 19.276 | 0.00 | 0.00 | -0.01 | -0.01 | 0.01 | 0.00 | 7.91 | 14.64 | 8.15 | 10.14 | 8.49 |

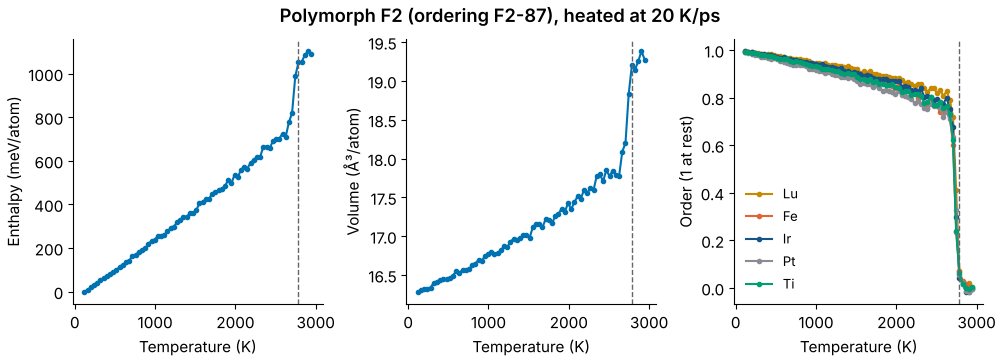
The enthalpy (from the first point), volume and each element's order as polymorph F2 (ordering F2-87) is heated at 20 K/ps in the learned potential. The dashed line, at 2785 K, is where the order's mean over the atoms falls under 0.25 for good.

Heated at 20 K/ps, the crystal lost its order at about 2785 K and flowed from there. A perfect crystal with no surface superheats at this rate, so it would melt below where it flowed.

Another run, with the order's mean over the atoms, and the least move among the elements:

| T (K) | Enthalpy (meV/atom) | V (Å³/atom) | Mean order | Move |
| --- | --- | --- | --- | --- |
| 120 | 0.0 | 16.292 | 0.99 | 0.00 |
| 160 | 11.4 | 16.310 | 0.99 | 0.00 |
| 199 | 20.2 | 16.317 | 0.99 | 0.00 |
| 239 | 31.1 | 16.352 | 0.99 | 0.00 |
| 279 | 42.2 | 16.370 | 0.98 | 0.00 |
| 319 | 51.6 | 16.393 | 0.98 | 0.00 |
| 358 | 60.5 | 16.397 | 0.98 | 0.00 |
| 398 | 71.4 | 16.416 | 0.98 | 0.00 |
| 438 | 84.9 | 16.442 | 0.97 | 0.00 |
| 478 | 98.1 | 16.493 | 0.97 | 0.00 |
| 518 | 103.7 | 16.489 | 0.97 | 0.00 |
| 557 | 117.0 | 16.520 | 0.96 | 0.00 |
| 597 | 129.4 | 16.548 | 0.96 | 0.00 |
| 637 | 140.5 | 16.522 | 0.96 | 0.00 |
| 677 | 145.3 | 16.568 | 0.96 | 0.00 |
| 716 | 161.8 | 16.616 | 0.95 | 0.00 |
| 756 | 173.8 | 16.650 | 0.95 | 0.00 |
| 796 | 179.7 | 16.589 | 0.95 | 0.00 |
| 836 | 183.6 | 16.636 | 0.95 | 0.00 |
| 876 | 205.7 | 16.708 | 0.94 | 0.00 |
| 915 | 220.3 | 16.701 | 0.94 | 0.00 |
| 955 | 230.6 | 16.733 | 0.94 | 0.00 |
| 995 | 236.5 | 16.749 | 0.93 | 0.00 |
| 1035 | 257.4 | 16.792 | 0.93 | 0.00 |
| 1074 | 257.2 | 16.807 | 0.93 | 0.00 |
| 1114 | 275.6 | 16.851 | 0.92 | 0.00 |
| 1154 | 286.3 | 16.847 | 0.92 | 0.00 |
| 1194 | 294.9 | 16.852 | 0.92 | 0.00 |
| 1234 | 297.9 | 16.877 | 0.92 | 0.00 |
| 1273 | 310.1 | 16.947 | 0.91 | 0.00 |
| 1313 | 320.7 | 16.903 | 0.91 | 0.00 |
| 1353 | 347.8 | 16.985 | 0.91 | 0.00 |
| 1393 | 352.6 | 17.020 | 0.90 | 0.00 |
| 1433 | 365.9 | 17.039 | 0.90 | 0.00 |
| 1472 | 380.8 | 17.027 | 0.90 | 0.00 |
| 1512 | 389.0 | 17.044 | 0.89 | 0.00 |
| 1552 | 399.6 | 17.155 | 0.88 | 0.00 |
| 1592 | 406.1 | 17.091 | 0.89 | 0.00 |
| 1631 | 420.5 | 17.124 | 0.88 | 0.00 |
| 1671 | 431.3 | 17.151 | 0.88 | 0.00 |
| 1711 | 450.3 | 17.242 | 0.87 | 0.00 |
| 1751 | 449.9 | 17.180 | 0.88 | 0.00 |
| 1791 | 446.7 | 17.180 | 0.87 | 0.00 |
| 1830 | 480.6 | 17.232 | 0.87 | 0.00 |
| 1870 | 495.6 | 17.307 | 0.85 | 0.00 |
| 1910 | 512.8 | 17.323 | 0.85 | 0.01 |
| 1950 | 539.2 | 17.457 | 0.84 | 0.01 |
| 1989 | 533.0 | 17.424 | 0.84 | 0.00 |
| 2029 | 541.6 | 17.388 | 0.84 | 0.01 |
| 2069 | 560.2 | 17.494 | 0.84 | 0.00 |
| 2109 | 555.7 | 17.440 | 0.83 | 0.00 |
| 2149 | 578.8 | 17.505 | 0.83 | 0.01 |
| 2188 | 585.0 | 17.503 | 0.83 | 0.01 |
| 2228 | 605.4 | 17.598 | 0.81 | 0.01 |
| 2268 | 647.0 | 17.640 | 0.80 | 0.01 |
| 2308 | 629.7 | 17.653 | 0.81 | 0.01 |
| 2347 | 651.9 | 17.716 | 0.81 | 0.01 |
| 2387 | 662.5 | 17.776 | 0.80 | 0.01 |
| 2427 | 671.4 | 17.795 | 0.78 | 0.01 |
| 2467 | 680.3 | 17.832 | 0.79 | 0.01 |
| 2507 | 685.2 | 17.719 | 0.78 | 0.01 |
| 2546 | 724.0 | 17.904 | 0.76 | 0.02 |
| 2586 | 735.7 | 17.908 | 0.74 | 0.03 |
| 2626 | 783.2 | 18.131 | 0.70 | 0.06 |
| 2666 | 809.7 | 18.139 | 0.69 | 0.08 |
| 2705 | 919.6 | 18.402 | 0.50 | 0.33 |
| 2745 | 978.9 | 18.897 | 0.23 | 1.62 |
| 2785 | 1049.7 | 19.164 | 0.03 | 5.04 |
| 2825 | 1057.0 | 19.079 | 0.01 | 5.81 |
| 2865 | 1092.4 | 19.358 | 0.00 | 6.26 |
| 2904 | 1085.2 | 19.240 | 0.00 | 6.53 |
| 2944 | 1143.7 | 19.362 | 0.00 | 8.29 |

Another run, with the order's mean over the atoms, and the least move among the elements:

| T (K) | Enthalpy (meV/atom) | V (Å³/atom) | Mean order | Move |
| --- | --- | --- | --- | --- |
| 120 | 0.0 | 16.284 | 0.99 | 0.00 |
| 160 | 10.4 | 16.304 | 0.99 | 0.00 |
| 199 | 19.3 | 16.328 | 0.99 | 0.00 |
| 239 | 29.3 | 16.356 | 0.99 | 0.00 |
| 279 | 41.6 | 16.378 | 0.98 | 0.00 |
| 319 | 51.2 | 16.407 | 0.98 | 0.00 |
| 358 | 59.9 | 16.402 | 0.98 | 0.00 |
| 398 | 68.9 | 16.407 | 0.98 | 0.00 |
| 438 | 84.5 | 16.446 | 0.97 | 0.00 |
| 478 | 93.1 | 16.459 | 0.97 | 0.00 |
| 518 | 103.0 | 16.462 | 0.97 | 0.00 |
| 557 | 116.8 | 16.518 | 0.97 | 0.00 |
| 597 | 118.8 | 16.493 | 0.96 | 0.00 |
| 637 | 139.0 | 16.551 | 0.96 | 0.00 |
| 677 | 145.3 | 16.552 | 0.96 | 0.00 |
| 716 | 155.0 | 16.560 | 0.95 | 0.00 |
| 756 | 167.5 | 16.624 | 0.95 | 0.00 |
| 796 | 176.5 | 16.632 | 0.95 | 0.00 |
| 836 | 190.3 | 16.643 | 0.95 | 0.00 |
| 876 | 201.9 | 16.661 | 0.94 | 0.00 |
| 915 | 214.5 | 16.713 | 0.94 | 0.00 |
| 955 | 226.3 | 16.714 | 0.94 | 0.00 |
| 995 | 231.6 | 16.752 | 0.94 | 0.00 |
| 1035 | 256.8 | 16.792 | 0.93 | 0.00 |
| 1074 | 249.0 | 16.776 | 0.93 | 0.00 |
| 1114 | 271.8 | 16.810 | 0.93 | 0.00 |
| 1154 | 272.9 | 16.801 | 0.93 | 0.00 |
| 1194 | 284.1 | 16.820 | 0.92 | 0.00 |
| 1234 | 286.1 | 16.841 | 0.92 | 0.00 |
| 1273 | 302.4 | 16.927 | 0.91 | 0.00 |
| 1313 | 317.5 | 16.938 | 0.91 | 0.00 |
| 1353 | 339.8 | 17.034 | 0.91 | 0.00 |
| 1393 | 355.6 | 17.000 | 0.90 | 0.00 |
| 1433 | 363.8 | 17.052 | 0.90 | 0.00 |
| 1472 | 365.2 | 17.018 | 0.90 | 0.00 |
| 1512 | 374.6 | 17.078 | 0.89 | 0.00 |
| 1552 | 387.7 | 17.028 | 0.89 | 0.00 |
| 1592 | 406.5 | 17.147 | 0.88 | 0.00 |
| 1631 | 414.3 | 17.152 | 0.89 | 0.00 |
| 1671 | 421.2 | 17.183 | 0.88 | 0.00 |
| 1711 | 449.4 | 17.220 | 0.88 | 0.00 |
| 1751 | 450.3 | 17.194 | 0.87 | 0.00 |
| 1791 | 476.4 | 17.269 | 0.87 | 0.00 |
| 1830 | 478.1 | 17.292 | 0.86 | 0.00 |
| 1870 | 499.9 | 17.339 | 0.86 | 0.00 |
| 1910 | 490.4 | 17.291 | 0.86 | 0.00 |
| 1950 | 494.5 | 17.321 | 0.86 | 0.00 |
| 1989 | 516.8 | 17.364 | 0.84 | 0.00 |
| 2029 | 565.3 | 17.457 | 0.83 | 0.00 |
| 2069 | 541.6 | 17.380 | 0.84 | 0.01 |
| 2109 | 576.4 | 17.488 | 0.83 | 0.01 |
| 2149 | 590.4 | 17.531 | 0.82 | 0.01 |
| 2188 | 596.0 | 17.642 | 0.82 | 0.01 |
| 2228 | 585.4 | 17.526 | 0.83 | 0.01 |
| 2268 | 624.0 | 17.574 | 0.80 | 0.01 |
| 2308 | 621.9 | 17.580 | 0.81 | 0.01 |
| 2347 | 660.5 | 17.804 | 0.79 | 0.01 |
| 2387 | 660.7 | 17.720 | 0.79 | 0.01 |
| 2427 | 679.4 | 17.858 | 0.80 | 0.01 |
| 2467 | 679.8 | 17.795 | 0.79 | 0.01 |
| 2507 | 660.8 | 17.728 | 0.79 | 0.01 |
| 2546 | 685.1 | 17.719 | 0.79 | 0.01 |
| 2586 | 723.3 | 17.899 | 0.76 | 0.02 |
| 2626 | 757.7 | 18.000 | 0.72 | 0.05 |
| 2666 | 785.2 | 18.091 | 0.68 | 0.07 |
| 2705 | 826.2 | 18.198 | 0.63 | 0.13 |
| 2745 | 913.4 | 18.568 | 0.50 | 0.33 |
| 2785 | 962.9 | 18.805 | 0.20 | 1.42 |
| 2825 | 1074.5 | 19.266 | 0.03 | 4.74 |
| 2865 | 1064.5 | 19.188 | 0.01 | 6.75 |
| 2904 | 1081.9 | 19.196 | 0.00 | 8.32 |
| 2944 | 1103.6 | 19.239 | 0.00 | 8.69 |
| 2984 | 1138.6 | 19.546 | 0.00 | 10.35 |

Read in the same way, the runs give:

| Run | Order lost (K) | Flows (K) |
| --- | --- | --- |
| 1 | 2785 | 2785 |
| 2 | 2745 | 2745 |
| 3 | 2785 | 2825 |

Over 3 independent heating runs the order was lost at 2772 ± 20 K. That error is the runs' scatter, and leaves out the potential's own. It is the standard error of the mean, or half the step between rows if that is larger.

#### The crystal beside its own melt

A second copy of the box was melted, and cooled to 1950 K. That melt and the crystal were each followed there for 8 ps at zero pressure. The enthalpy is from the crystal at rest. Errors are from five blocks, and are doubled, since blocks so short are correlated.

|  | Enthalpy (meV/atom) | V (Å³/atom) |
| --- | --- | --- |
| Crystal | 542.6 ± 12.0 | 17.383 ± 0.053 |
| Melt | 778.5 ± 6.2 | 18.284 ± 0.025 |

So the heat of melting at that temperature is 778.5 − 542.6 = 236 ± 14 meV per atom, and the volume changes by 18.284/17.383 − 1 = 5%. A melt that is thick at that temperature may not have had time to settle, which those errors leave out.

A surface takes away the barrier to melting, so such a melt was stacked on a slab of the crystal 34.2 Å thick, cut across the c axis where that leaves the least dipole. That gave 960 atoms, 53.7 Å long, with two interfaces of 324 Å². Copies settled for 4 ps at each temperature and then ran for 40 ps at zero pressure. Melting takes up heat and freezing gives it out, so the enthalpy shows which side grows. The table has it in meV per atom, from the mean of each run's first three values.

| Time (ps) | 1560 K | 1750 K | 1950 K | 2140 K | 2340 K | 2530 K |
| --- | --- | --- | --- | --- | --- | --- |
| 1 | 6.9 | -1.6 | 3.8 | 0.9 | 4.7 | -10.5 |
| 3 | -1.8 | 9.5 | 8.7 | 5.6 | 2.1 | -7.9 |
| 5 | -5.1 | -7.9 | -12.4 | -6.6 | -6.8 | 18.3 |
| 7 | -1.8 | -21.7 | 4.3 | 1.6 | 1.6 | 53.4 |
| 9 | -5.1 | -12.2 | 2.1 | -15.0 | 17.1 | 86.6 |
| 11 | -11.3 | -7.1 | -9.4 | -8.6 | 21.1 | 100.1 |
| 13 | -14.9 | -13.7 | 0.0 | 4.8 | 14.6 | 79.0 |
| 15 | -1.8 | -13.2 | -2.9 | 0.6 | 35.2 | 76.7 |
| 17 | -5.5 | -17.5 | -2.9 | 16.0 | 34.1 | 89.6 |
| 19 | -1.9 | -21.1 | -1.8 | 12.1 | 48.1 | 87.7 |
| 21 | -9.2 | -16.7 | 3.0 | 11.0 | 78.6 | 97.3 |
| 23 | -7.1 | -11.7 | 14.9 | 11.9 | 98.2 | 97.2 |
| 25 | 3.1 | -9.7 | 13.3 | 20.6 | 96.0 | 106.6 |
| 27 | -10.5 | -14.4 | 14.7 | 20.8 | 115.7 | 107.7 |
| 29 | -15.1 | -14.4 | 4.6 | 32.2 | 116.1 | 80.6 |
| 31 | -20.5 | -8.3 | 18.0 | 28.9 | 125.1 | 103.1 |
| 33 | -25.7 | -18.3 | 18.4 | 42.4 | 116.0 | 99.2 |
| 35 | -11.3 | -12.2 | 19.7 | 40.3 | 118.1 | 102.9 |
| 37 | -17.0 | -13.3 | 19.5 | 44.5 | 132.3 | 85.6 |
| 39 | -20.7 | -3.5 | 17.1 | 27.2 | 120.5 | 80.1 |

The mean of the last three values, over the heat of melting of 236 meV per atom, is the run's rise, which is about the share of the box that melted between those times. It misses what melted sooner, so it can be small in a hot run whose slab has gone. Its error is from the scatter between successive values, taken 1.6 times since they are correlated. The table also gives the share of each element's atoms in the slab that ended within 1.5 Å of where they began, and the share of the melt's atoms within 0.7 Å of the crystal's lattice, carried on beyond its faces, at the start and at the end. A run melts if its rise is over 6% and over twice its error. If instead no element kept 30% of its places, its slab counts as gone, by melting while it settled, provided that a colder run melted. Otherwise it has only left its places, as sliding would do too. It grows if half the melt ends on the lattice, or if the enthalpy fell by 6% and the share on the lattice rose by 10 points, since a cold melt also gives out heat by relaxing.

| T (K) | Rise (%) | Lu kept (%) | Fe kept (%) | Ir kept (%) | Pt kept (%) | Ti kept (%) | Melt on the lattice (%) | Verdict |
| --- | --- | --- | --- | --- | --- | --- | --- | --- |
| 1560 | -7 ± 3 | 100 | 98 | 100 | 98 | 98 | 6 to 8 | steady |
| 1750 | -4 ± 3 | 99 | 97 | 99 | 95 | 98 | 5 to 6 | steady |
| 1950 | 8 ± 3 | 94 | 79 | 88 | 85 | 89 | 4 to 3 | melts |
| 2140 | 16 ± 4 | 73 | 59 | 67 | 66 | 66 | 2 to 2 | melts |
| 2340 | 52 ± 5 | 3 | 2 | 3 | 1 | 2 | 3 to 3 | melts |
| 2530 | 38 ± 6 | 2 | 0 | 1 | 1 | 1 | 2 to 2 | melts |

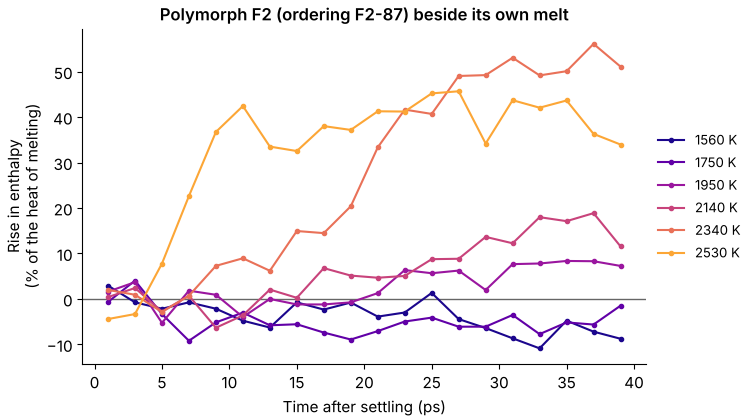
The enthalpy of a box of polymorph F2 (ordering F2-87) and its melt against time, at 6 temperatures, from each run's start and as a share of the heat of melting. A rising line is melting, and a falling one is growth or a relaxing melt. A level line is a slab that neither melts nor grows, or one that has already gone.

Beside its own melt it melted from 1950 K, and at 1750 K did not clearly melt in 40 ps. It was never seen to grow, so the melting point may be well below 1950 K, and below runs in which the slab stood. A complex crystal grows far more slowly than it melts, and a slab this thin can melt a little below the bulk. This is melting to a liquid of the same composition, and a real sample may first split into other compounds, which takes longer than any of these runs.

#### Runs at fixed temperatures

Independent runs began from the crystal at rest. Each settled for 10 ps and was measured for 20 ps at zero pressure, and then ran for 20 ps in its mean cell with a weak thermostat, so that the vibrations are undisturbed. The temperatures were chosen from the runs above. The enthalpy is measured from the crystal at rest, and errors are from five blocks.

| T set (K) | T found (K) | Enthalpy (meV/atom) | V (Å³/atom) | a (Å) | b (Å) | c (Å) | α (°) | β (°) | γ (°) |
| --- | --- | --- | --- | --- | --- | --- | --- | --- | --- |
| 300 | 302 | 78.8 ± 0.7 | 16.376 ± 0.003 | 9.377 ± 0.005 | 9.372 ± 0.003 | 9.696 ± 0.006 | 74.25 ± 0.05 | 105.00 ± 0.02 | 63.10 ± 0.03 |
| 675 | 690 | 182.6 ± 1.7 | 16.585 ± 0.008 | 9.411 ± 0.007 | 9.429 ± 0.004 | 9.729 ± 0.006 | 74.25 ± 0.08 | 104.93 ± 0.11 | 63.02 ± 0.07 |
| 1050 | 1069 | 286.8 ± 1.5 | 16.778 ± 0.006 | 9.429 ± 0.005 | 9.479 ± 0.009 | 9.778 ± 0.008 | 74.04 ± 0.12 | 105.03 ± 0.14 | 63.22 ± 0.06 |
| 1425 | 1440 | 393.3 ± 4.3 | 17.018 ± 0.017 | 9.507 ± 0.019 | 9.484 ± 0.013 | 9.811 ± 0.010 | 74.23 ± 0.09 | 104.82 ± 0.18 | 63.05 ± 0.02 |
| 1800 | 1789 | 500.1 ± 4.3 | 17.292 ± 0.021 | 9.533 ± 0.007 | 9.561 ± 0.010 | 9.877 ± 0.011 | 74.05 ± 0.19 | 104.77 ± 0.12 | 63.05 ± 0.07 |

A run that is still changing shows a drift. These are successive tenths of each measured stretch, as the enthalpy in meV per atom and V in Å³ per atom.

| Tenth | 300 K | 675 K | 1050 K | 1425 K | 1800 K |
| --- | --- | --- | --- | --- | --- |
| 1 | 78.2, 16.382 | 179.7, 16.593 | 289.3, 16.827 | 389.8, 17.010 | 516.5, 17.303 |
| 2 | 77.3, 16.378 | 173.1, 16.559 | 285.5, 16.769 | 390.4, 17.017 | 504.7, 17.321 |
| 3 | 77.7, 16.366 | 178.3, 16.553 | 278.2, 16.770 | 402.1, 17.056 | 491.6, 17.207 |
| 4 | 77.5, 16.367 | 186.4, 16.584 | 290.9, 16.794 | 377.9, 16.979 | 492.2, 17.260 |
| 5 | 79.0, 16.349 | 187.2, 16.588 | 292.6, 16.786 | 373.6, 16.946 | 493.7, 17.306 |
| 6 | 79.6, 16.403 | 183.2, 16.578 | 285.6, 16.753 | 394.0, 17.010 | 504.6, 17.364 |
| 7 | 77.8, 16.384 | 182.9, 16.619 | 279.0, 16.751 | 405.9, 17.092 | 505.0, 17.345 |
| 8 | 78.6, 16.380 | 189.6, 16.608 | 285.6, 16.777 | 412.9, 17.067 | 513.9, 17.318 |
| 9 | 81.4, 16.377 | 182.7, 16.567 | 289.8, 16.786 | 401.6, 17.008 | 495.0, 17.234 |
| 10 | 80.9, 16.376 | 183.1, 16.600 | 291.7, 16.767 | 384.6, 16.994 | 484.1, 17.264 |

Straight lines were put through the runs at 300, 675, 1050, 1425 and 1800 K. They take the two coldest runs, and further ones for as long as the framework stands, no element diffuses and the relaxed frame stays within 3 meV per atom of the coldest's (below). A line's slope is Σ (T − T̄) y / Σ (T − T̄)², where T is the temperature found and Σ (T − T̄)² = 1387366 K². With y = ln V, the volume's expansion is 50.069/1387366 = 36 ± 2 × 10⁻⁶/K. The same for a, b and c gives 12 ± 1, 12 ± 2 and 12 ± 1 × 10⁻⁶/K. With y the enthalpy in meV, the heat capacity is 392207/1387366 = 0.2827 meV/K per atom, or 3.28 ± 0.05 k. The errors are from the blocks' errors, or from the points' scatter about the line where that is larger. These are means over that range with classical nuclei, and a classical harmonic crystal has exactly 3 k.

#### Whether it survives

The last frame of each run was relaxed at 0 K, cell and all. A crystal that only vibrated returns to its starting energy, one that gathered defects ends above it, and an end below it is a lower structure or distortion that this box can hold. The framework counts as standing if the order's mean over the atoms is over 0.2 and some element's is over 0.3.

| T (K) | Lu order | Fe order | Ir order | Pt order | Ti order | Mean order | Relaxed energy (meV/atom) | Relaxed V (Å³/atom) | Atoms off their sites |
| --- | --- | --- | --- | --- | --- | --- | --- | --- | --- |
| 300 | 0.98 | 0.98 | 0.98 | 0.97 | 0.98 | 0.98 | 0.0 | 16.231 | 0 |
| 675 | 0.96 | 0.96 | 0.96 | 0.94 | 0.95 | 0.95 | 0.0 | 16.231 | 0 |
| 1050 | 0.95 | 0.93 | 0.94 | 0.91 | 0.93 | 0.93 | 0.0 | 16.230 | 0 |
| 1425 | 0.92 | 0.90 | 0.91 | 0.88 | 0.89 | 0.90 | 0.0 | 16.230 | 0 |
| 1800 | 0.90 | 0.87 | 0.88 | 0.84 | 0.86 | 0.87 | 0.0 | 16.231 | 0 |

The framework stood for 50 ps at 300, 675, 1050, 1425 and 1800 K. Relaxed at 0 K, the last frame from 300, 675, 1050, 1425 and 1800 K returned to the starting structure. No element's own diffusion was resolved while the framework stood.

#### Thermal motion

The atoms' paths were followed over the last 40 ps of each run.

The mean squared displacement of Lu, in Å²:

| Time (ps) | 300 K | 675 K | 1050 K | 1425 K | 1800 K |
| --- | --- | --- | --- | --- | --- |
| 0.05 | 0.011 | 0.024 | 0.036 | 0.048 | 0.062 |
| 0.10 | 0.031 | 0.071 | 0.108 | 0.145 | 0.189 |
| 0.15 | 0.044 | 0.102 | 0.157 | 0.215 | 0.287 |
| 0.26 | 0.037 | 0.092 | 0.145 | 0.211 | 0.300 |
| 0.46 | 0.036 | 0.091 | 0.143 | 0.207 | 0.288 |
| 0.77 | 0.029 | 0.072 | 0.120 | 0.174 | 0.243 |
| 1.33 | 0.031 | 0.080 | 0.131 | 0.188 | 0.256 |
| 2.29 | 0.031 | 0.075 | 0.122 | 0.175 | 0.245 |
| 3.98 | 0.032 | 0.074 | 0.118 | 0.176 | 0.259 |
| 6.02 | 0.031 | 0.076 | 0.121 | 0.174 | 0.256 |
| 8.01 | 0.030 | 0.076 | 0.126 | 0.183 | 0.250 |
| 10.00 | 0.033 | 0.082 | 0.129 | 0.181 | 0.248 |
| 11.98 | 0.032 | 0.078 | 0.124 | 0.172 | 0.239 |
| 13.97 | 0.031 | 0.077 | 0.124 | 0.180 | 0.235 |
| 16.01 | 0.030 | 0.072 | 0.123 | 0.177 | 0.244 |

The mean squared displacement of Fe, in Å²:

| Time (ps) | 300 K | 675 K | 1050 K | 1425 K | 1800 K |
| --- | --- | --- | --- | --- | --- |
| 0.05 | 0.023 | 0.053 | 0.083 | 0.115 | 0.147 |
| 0.10 | 0.032 | 0.078 | 0.129 | 0.190 | 0.261 |
| 0.15 | 0.029 | 0.071 | 0.119 | 0.180 | 0.261 |
| 0.26 | 0.035 | 0.084 | 0.134 | 0.193 | 0.266 |
| 0.46 | 0.029 | 0.073 | 0.117 | 0.174 | 0.242 |
| 0.77 | 0.028 | 0.066 | 0.108 | 0.163 | 0.238 |
| 1.33 | 0.028 | 0.068 | 0.119 | 0.176 | 0.241 |
| 2.29 | 0.028 | 0.067 | 0.112 | 0.172 | 0.237 |
| 3.98 | 0.029 | 0.070 | 0.114 | 0.166 | 0.241 |
| 6.02 | 0.028 | 0.073 | 0.115 | 0.168 | 0.242 |
| 8.01 | 0.028 | 0.072 | 0.118 | 0.165 | 0.236 |
| 10.00 | 0.028 | 0.071 | 0.116 | 0.170 | 0.236 |
| 11.98 | 0.029 | 0.069 | 0.122 | 0.174 | 0.241 |
| 13.97 | 0.027 | 0.069 | 0.113 | 0.170 | 0.231 |
| 16.01 | 0.028 | 0.068 | 0.114 | 0.167 | 0.234 |

The mean squared displacement of Ir, in Å²:

| Time (ps) | 300 K | 675 K | 1050 K | 1425 K | 1800 K |
| --- | --- | --- | --- | --- | --- |
| 0.05 | 0.009 | 0.021 | 0.033 | 0.043 | 0.055 |
| 0.10 | 0.027 | 0.062 | 0.097 | 0.131 | 0.170 |
| 0.15 | 0.040 | 0.094 | 0.150 | 0.205 | 0.271 |
| 0.26 | 0.041 | 0.103 | 0.166 | 0.238 | 0.335 |
| 0.46 | 0.031 | 0.082 | 0.125 | 0.178 | 0.253 |
| 0.77 | 0.027 | 0.067 | 0.111 | 0.163 | 0.235 |
| 1.33 | 0.031 | 0.078 | 0.128 | 0.182 | 0.254 |
| 2.29 | 0.029 | 0.069 | 0.119 | 0.179 | 0.246 |
| 3.98 | 0.030 | 0.073 | 0.119 | 0.174 | 0.258 |
| 6.02 | 0.029 | 0.073 | 0.119 | 0.173 | 0.248 |
| 8.01 | 0.029 | 0.075 | 0.128 | 0.174 | 0.250 |
| 10.00 | 0.031 | 0.078 | 0.125 | 0.182 | 0.245 |
| 11.98 | 0.030 | 0.077 | 0.123 | 0.175 | 0.245 |
| 13.97 | 0.030 | 0.075 | 0.121 | 0.172 | 0.241 |
| 16.01 | 0.029 | 0.074 | 0.118 | 0.180 | 0.260 |

The mean squared displacement of Pt, in Å²:

| Time (ps) | 300 K | 675 K | 1050 K | 1425 K | 1800 K |
| --- | --- | --- | --- | --- | --- |
| 0.05 | 0.010 | 0.022 | 0.033 | 0.044 | 0.056 |
| 0.10 | 0.030 | 0.069 | 0.105 | 0.141 | 0.182 |
| 0.15 | 0.049 | 0.113 | 0.173 | 0.235 | 0.307 |
| 0.26 | 0.061 | 0.145 | 0.224 | 0.312 | 0.423 |
| 0.46 | 0.043 | 0.107 | 0.166 | 0.241 | 0.337 |
| 0.77 | 0.038 | 0.093 | 0.151 | 0.215 | 0.302 |
| 1.33 | 0.042 | 0.104 | 0.166 | 0.231 | 0.312 |
| 2.29 | 0.042 | 0.097 | 0.156 | 0.228 | 0.307 |
| 3.98 | 0.042 | 0.098 | 0.157 | 0.227 | 0.324 |
| 6.02 | 0.043 | 0.102 | 0.158 | 0.219 | 0.315 |
| 8.01 | 0.042 | 0.098 | 0.165 | 0.227 | 0.310 |
| 10.00 | 0.041 | 0.103 | 0.162 | 0.226 | 0.301 |
| 11.98 | 0.041 | 0.105 | 0.161 | 0.225 | 0.301 |
| 13.97 | 0.039 | 0.101 | 0.157 | 0.223 | 0.308 |
| 16.01 | 0.040 | 0.096 | 0.151 | 0.222 | 0.306 |

The mean squared displacement of Ti, in Å²:

| Time (ps) | 300 K | 675 K | 1050 K | 1425 K | 1800 K |
| --- | --- | --- | --- | --- | --- |
| 0.05 | 0.029 | 0.068 | 0.103 | 0.142 | 0.179 |
| 0.10 | 0.043 | 0.102 | 0.161 | 0.232 | 0.306 |
| 0.15 | 0.028 | 0.068 | 0.112 | 0.168 | 0.238 |
| 0.26 | 0.042 | 0.098 | 0.152 | 0.215 | 0.284 |
| 0.46 | 0.036 | 0.088 | 0.139 | 0.207 | 0.282 |
| 0.77 | 0.029 | 0.071 | 0.118 | 0.180 | 0.248 |
| 1.33 | 0.031 | 0.081 | 0.135 | 0.193 | 0.257 |
| 2.29 | 0.030 | 0.076 | 0.124 | 0.183 | 0.251 |
| 3.98 | 0.032 | 0.077 | 0.124 | 0.185 | 0.257 |
| 6.02 | 0.032 | 0.079 | 0.122 | 0.179 | 0.247 |
| 8.01 | 0.031 | 0.080 | 0.127 | 0.182 | 0.256 |
| 10.00 | 0.033 | 0.081 | 0.128 | 0.182 | 0.249 |
| 11.98 | 0.032 | 0.078 | 0.129 | 0.183 | 0.261 |
| 13.97 | 0.032 | 0.081 | 0.126 | 0.182 | 0.242 |
| 16.01 | 0.031 | 0.077 | 0.120 | 0.183 | 0.250 |

U is the variance of an atom's position along one direction, for the atoms that kept to one site, with their mean position over each picosecond within 1 Å of it, and B = 8π²U is the thermal factor that diffraction would measure. Their errors are from the scatter among copies of one site, and from how far the run was off its temperature, and are doubled, since the copies don't move independently. The counts and the furthest move compare an atom's mean position in the last picosecond with that in the first, so they leave out vibration and fast turning. D is a sixth of the slope of the mean squared displacement, between a tenth and four tenths of the run. It is resolved if it's over three times its error, from resampling the atoms, and ten atoms went beyond 2 Å, or if it's over twice its error and five went beyond 6 Å. The element then diffuses if two went beyond 6 Å, and otherwise D is an upper limit. Short of that, it changes place if any atom went beyond 2 Å, and strays if over a quarter of its atoms didn't keep to one site. Otherwise it vibrates, off its site if half its atoms ended over 0.5 Å from any.

| T (K) | Element | Atoms | Kept one site | Median from a site (Å) | U (Å²) | B (Å²) | Over 2 Å | Over 6 Å | Furthest (Å) | D (cm²/s) | Verdict |
| --- | --- | --- | --- | --- | --- | --- | --- | --- | --- | --- | --- |
| 300 | Lu | 64 | 64 | 0.02 | 0.0053 ± 0.0001 | 0.42 ± 0.01 | 0 | 0 | 0.0 | not resolved | vibrates |
| 300 | Fe | 64 | 64 | 0.01 | 0.0047 ± 0.0001 | 0.37 ± 0.01 | 0 | 0 | 0.0 | not resolved | vibrates |
| 300 | Ir | 64 | 64 | 0.01 | 0.0050 ± 0.0001 | 0.39 ± 0.01 | 0 | 0 | 0.1 | not resolved | vibrates |
| 300 | Pt | 64 | 64 | 0.02 | 0.0070 ± 0.0001 | 0.55 ± 0.01 | 0 | 0 | 0.1 | not resolved | vibrates |
| 300 | Ti | 64 | 64 | 0.01 | 0.0054 ± 0.0001 | 0.42 ± 0.01 | 0 | 0 | 0.0 | not resolved | vibrates |
| 675 | Lu | 64 | 64 | 0.03 | 0.0129 ± 0.0006 | 1.02 ± 0.05 | 0 | 0 | 0.1 | not resolved | vibrates |
| 675 | Fe | 64 | 64 | 0.02 | 0.0116 ± 0.0005 | 0.91 ± 0.04 | 0 | 0 | 0.1 | not resolved | vibrates |
| 675 | Ir | 64 | 64 | 0.03 | 0.0125 ± 0.0006 | 0.99 ± 0.05 | 0 | 0 | 0.1 | not resolved | vibrates |
| 675 | Pt | 64 | 64 | 0.04 | 0.0168 ± 0.0008 | 1.33 ± 0.06 | 0 | 0 | 0.1 | not resolved | vibrates |
| 675 | Ti | 64 | 64 | 0.03 | 0.0131 ± 0.0006 | 1.03 ± 0.05 | 0 | 0 | 0.1 | not resolved | vibrates |
| 1050 | Lu | 64 | 64 | 0.04 | 0.0204 ± 0.0008 | 1.61 ± 0.06 | 0 | 0 | 0.1 | not resolved | vibrates |
| 1050 | Fe | 64 | 64 | 0.03 | 0.0190 ± 0.0007 | 1.50 ± 0.06 | 0 | 0 | 0.1 | not resolved | vibrates |
| 1050 | Ir | 64 | 64 | 0.04 | 0.0202 ± 0.0008 | 1.60 ± 0.06 | 0 | 0 | 0.1 | not resolved | vibrates |
| 1050 | Pt | 64 | 64 | 0.04 | 0.0264 ± 0.0010 | 2.08 ± 0.08 | 0 | 0 | 0.2 | not resolved | vibrates |
| 1050 | Ti | 64 | 64 | 0.03 | 0.0208 ± 0.0008 | 1.64 ± 0.06 | 0 | 0 | 0.1 | not resolved | vibrates |
| 1425 | Lu | 64 | 64 | 0.05 | 0.0293 ± 0.0007 | 2.32 ± 0.06 | 0 | 0 | 0.2 | not resolved | vibrates |
| 1425 | Fe | 64 | 64 | 0.04 | 0.0282 ± 0.0007 | 2.22 ± 0.06 | 0 | 0 | 0.1 | not resolved | vibrates |
| 1425 | Ir | 64 | 64 | 0.06 | 0.0290 ± 0.0008 | 2.29 ± 0.06 | 0 | 0 | 0.2 | not resolved | vibrates |
| 1425 | Pt | 64 | 64 | 0.07 | 0.0374 ± 0.0010 | 2.96 ± 0.08 | 0 | 0 | 0.3 | not resolved | vibrates |
| 1425 | Ti | 64 | 64 | 0.05 | 0.0305 ± 0.0008 | 2.41 ± 0.06 | 0 | 0 | 0.2 | not resolved | vibrates |
| 1800 | Lu | 64 | 64 | 0.07 | 0.0411 ± 0.0009 | 3.25 ± 0.07 | 0 | 0 | 0.3 | not resolved | vibrates |
| 1800 | Fe | 64 | 64 | 0.06 | 0.0398 ± 0.0007 | 3.14 ± 0.05 | 0 | 0 | 0.2 | not resolved | vibrates |
| 1800 | Ir | 64 | 64 | 0.07 | 0.0410 ± 0.0009 | 3.24 ± 0.07 | 0 | 0 | 0.3 | not resolved | vibrates |
| 1800 | Pt | 64 | 64 | 0.09 | 0.0519 ± 0.0011 | 4.10 ± 0.09 | 0 | 0 | 0.3 | not resolved | vibrates |
| 1800 | Ti | 64 | 64 | 0.07 | 0.0417 ± 0.0007 | 3.29 ± 0.05 | 0 | 0 | 0.2 | not resolved | vibrates |

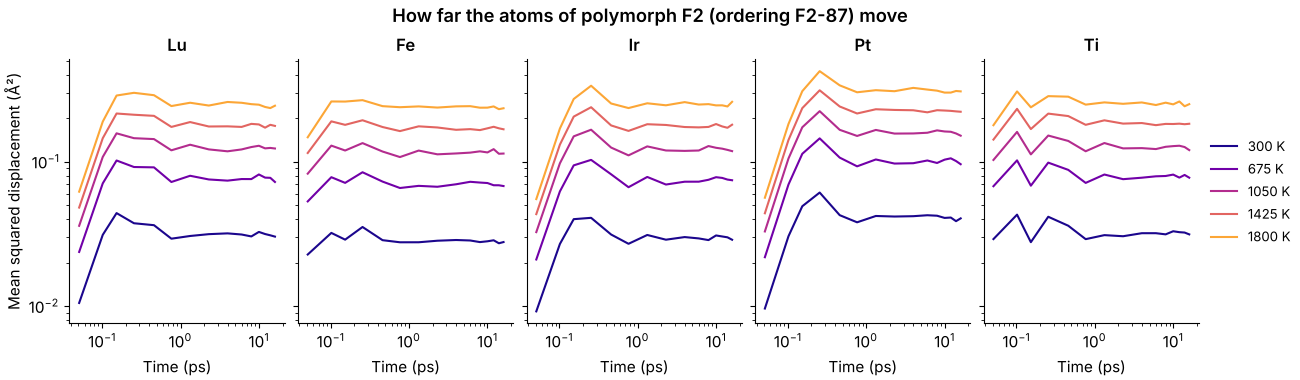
Each element's mean squared displacement against time in polymorph F2 (ordering F2-87), with no defects put in. A level line is bounded motion, such as vibration or a group's turning, and one that keeps rising is hopping, diffusion or the sliding of layers or chains.

#### Radial distributions

g(r) is the density of one element's atoms at a distance r from another's, over their mean density. It was gathered in the mean cell in steps of 0.05 Å, and is printed in steps of 0.1 Å from the first that isn't empty.

At 300 K:

| r (Å) | Lu–Lu | Lu–Fe | Lu–Ir | Lu–Pt | Lu–Ti | Fe–Fe | Fe–Ir | Fe–Pt | Fe–Ti | Ir–Ir | Ir–Pt | Ir–Ti | Pt–Pt | Pt–Ti | Ti–Ti |
| --- | --- | --- | --- | --- | --- | --- | --- | --- | --- | --- | --- | --- | --- | --- | --- |
| 2.15 | 0 | 0 | 0 | 0 | 0 | 0.02 | 0 | 0 | 0 | 0 | 0 | 0 | 0 | 0 | 0 |
| 2.25 | 0 | 0 | 0 | 0 | 0 | 2.70 | 0 | 0 | 0 | 0 | 0 | 0 | 0 | 0 | 0 |
| 2.35 | 0 | 0 | 0 | 0 | 0 | 13.47 | 2.17 | 0 | 0 | 0 | 0 | 0 | 0 | 0 | 0 |
| 2.45 | 0 | 0 | 0 | 0 | 0 | 6.61 | 13.67 | 0.54 | 0.12 | 0 | 0 | 0.15 | 0 | 0.06 | 0 |
| 2.55 | 0 | 0 | 0 | 0 | 0 | 0.40 | 8.29 | 5.14 | 1.24 | 0.28 | 0.26 | 1.81 | 0 | 0.91 | 0.59 |
| 2.65 | 0 | 0 | 0.05 | 0.36 | 0 | 0 | 1.86 | 6.66 | 6.38 | 2.51 | 2.94 | 5.91 | 0 | 2.62 | 3.48 |
| 2.75 | 0 | 0 | 1.02 | 4.73 | 0 | 0 | 0.25 | 1.75 | 11.37 | 1.63 | 3.11 | 9.22 | 0.01 | 2.83 | 4.05 |
| 2.85 | 0 | 0.02 | 4.27 | 11.56 | 0 | 0 | 0.01 | 0.12 | 9.46 | 0.10 | 0.37 | 6.75 | 0.02 | 4.03 | 0.72 |
| 2.95 | 0 | 0.12 | 6.72 | 10.02 | 0.19 | 0 | 0 | 0 | 3.90 | 0 | 0.18 | 2.46 | 0.18 | 5.15 | 0.04 |
| 3.05 | 0 | 1.19 | 5.66 | 5.11 | 2.38 | 0 | 0 | 0 | 0.97 | 0.05 | 0.98 | 0.88 | 0.94 | 3.67 | 0 |
| 3.15 | 0 | 3.54 | 3.85 | 2.01 | 6.93 | 0 | 0 | 0 | 0.11 | 0.40 | 2.18 | 0.29 | 2.10 | 1.64 | 0 |
| 3.25 | 0.11 | 4.40 | 2.34 | 0.49 | 6.49 | 0 | 0 | 0 | 0.01 | 1.05 | 2.35 | 0.06 | 2.67 | 0.43 | 0 |
| 3.35 | 1.08 | 2.42 | 0.84 | 0.09 | 2.51 | 0 | 0 | 0 | 0 | 0.95 | 1.80 | 0.01 | 2.35 | 0.05 | 0 |
| 3.45 | 3.56 | 0.71 | 0.13 | 0.01 | 0.47 | 0 | 0 | 0 | 0 | 0.43 | 1.48 | 0 | 1.77 | 0 | 0 |
| 3.55 | 5.38 | 0.08 | 0.02 | 0 | 0.05 | 0 | 0 | 0 | 0 | 0.09 | 0.98 | 0 | 1.06 | 0 | 0 |
| 3.65 | 3.61 | 0 | 0 | 0 | 0 | 0 | 0 | 0 | 0 | 0.01 | 0.40 | 0 | 0.56 | 0 | 0 |
| 3.75 | 1.41 | 0 | 0 | 0 | 0 | 0 | 0 | 0 | 0 | 0 | 0.08 | 0 | 0.17 | 0 | 0 |
| 3.85 | 0.26 | 0 | 0 | 0 | 0 | 0 | 0.01 | 0 | 0 | 0 | 0.01 | 0 | 0.02 | 0 | 0 |
| 3.95 | 0.01 | 0 | 0 | 0 | 0 | 0.08 | 0.22 | 0.03 | 0 | 0.09 | 0.01 | 0 | 0 | 0 | 0 |
| 4.05 | 0 | 0 | 0 | 0 | 0 | 0.63 | 1.34 | 0.27 | 0 | 0.69 | 0.11 | 0 | 0 | 0 | 0 |
| 4.15 | 0 | 0 | 0 | 0 | 0 | 2.06 | 2.21 | 1.26 | 0.14 | 2.22 | 0.69 | 0.03 | 0.05 | 0 | 0 |
| 4.25 | 0 | 0 | 0 | 0 | 0 | 3.26 | 1.52 | 2.23 | 1.43 | 2.58 | 1.82 | 0.33 | 0.37 | 0.04 | 0 |
| 4.35 | 0 | 0.01 | 0 | 0 | 0.03 | 3.21 | 0.90 | 2.50 | 4.49 | 1.30 | 2.08 | 1.81 | 1.22 | 0.35 | 0 |
| 4.45 | 0.01 | 0.21 | 0.03 | 0 | 0.37 | 1.30 | 1.16 | 2.86 | 4.95 | 0.66 | 1.26 | 3.48 | 1.80 | 1.51 | 0.01 |
| 4.55 | 0.15 | 1.57 | 0.40 | 0 | 1.75 | 0.22 | 1.68 | 2.78 | 2.00 | 1.28 | 1.12 | 2.37 | 1.72 | 2.65 | 0.19 |
| 4.65 | 1.01 | 4.19 | 1.63 | 0 | 3.24 | 0.84 | 2.16 | 2.10 | 0.33 | 2.49 | 2.05 | 0.80 | 1.60 | 1.95 | 1.23 |
| 4.75 | 3.45 | 4.03 | 2.27 | 0 | 2.59 | 2.00 | 2.80 | 1.22 | 0.03 | 2.37 | 2.60 | 0.14 | 2.13 | 0.50 | 3.68 |
| 4.85 | 5.65 | 1.56 | 1.21 | 0.01 | 1.07 | 3.00 | 3.25 | 0.68 | 0 | 2.17 | 2.17 | 0.01 | 2.39 | 0.05 | 5.20 |
| 4.95 | 4.51 | 0.21 | 0.38 | 0.11 | 1.29 | 3.68 | 1.37 | 0.28 | 0 | 1.76 | 1.53 | 0.01 | 2.15 | 0.10 | 4.22 |
| 5.05 | 1.53 | 0.16 | 0.36 | 0.42 | 2.55 | 1.24 | 0.17 | 0.05 | 0 | 0.39 | 1.03 | 0.08 | 1.45 | 0.66 | 1.66 |
| 5.15 | 0.20 | 0.82 | 0.66 | 0.73 | 2.39 | 0.12 | 0.01 | 0.01 | 0 | 0.06 | 0.79 | 0.45 | 1.07 | 1.87 | 0.67 |
| 5.25 | 0.01 | 1.70 | 0.94 | 0.53 | 1.00 | 0 | 0.04 | 0.06 | 0 | 0.11 | 0.68 | 1.04 | 1.18 | 2.50 | 1.08 |
| 5.35 | 0 | 1.45 | 0.78 | 0.61 | 0.19 | 0 | 0.22 | 0.44 | 0 | 0.48 | 0.87 | 1.62 | 0.96 | 2.27 | 1.43 |
| 5.45 | 0 | 0.51 | 0.79 | 2.09 | 0.02 | 0 | 0.63 | 1.42 | 0 | 0.75 | 1.14 | 2.23 | 0.56 | 2.31 | 3.01 |
| 5.55 | 0 | 0.29 | 1.66 | 4.03 | 0.10 | 0 | 0.77 | 2.32 | 0 | 0.72 | 1.16 | 2.46 | 0.20 | 2.57 | 4.42 |
| 5.65 | 0.01 | 1.04 | 2.52 | 4.36 | 0.62 | 0 | 0.90 | 2.06 | 0 | 1.08 | 1.13 | 1.73 | 0.40 | 2.35 | 3.36 |
| 5.75 | 0.06 | 2.11 | 2.73 | 3.01 | 1.67 | 0 | 1.27 | 1.91 | 0 | 2.11 | 1.28 | 0.81 | 1.12 | 1.54 | 1.15 |
| 5.85 | 0.48 | 1.97 | 2.23 | 1.70 | 1.94 | 0 | 1.52 | 2.11 | 0 | 2.11 | 1.34 | 0.27 | 1.66 | 0.85 | 0.16 |
| 5.95 | 1.57 | 1.20 | 1.21 | 0.76 | 1.08 | 0 | 1.01 | 1.76 | 0 | 1.52 | 1.07 | 0.07 | 1.40 | 0.35 | 0.02 |

At 675 K:

| r (Å) | Lu–Lu | Lu–Fe | Lu–Ir | Lu–Pt | Lu–Ti | Fe–Fe | Fe–Ir | Fe–Pt | Fe–Ti | Ir–Ir | Ir–Pt | Ir–Ti | Pt–Pt | Pt–Ti | Ti–Ti |
| --- | --- | --- | --- | --- | --- | --- | --- | --- | --- | --- | --- | --- | --- | --- | --- |
| 2.05 | 0 | 0 | 0 | 0 | 0 | 0.02 | 0 | 0 | 0 | 0 | 0 | 0 | 0 | 0 | 0 |
| 2.15 | 0 | 0 | 0 | 0 | 0 | 0.45 | 0 | 0 | 0 | 0 | 0 | 0 | 0 | 0 | 0 |
| 2.25 | 0 | 0 | 0 | 0 | 0 | 4.10 | 0.33 | 0 | 0.02 | 0 | 0 | 0 | 0 | 0 | 0 |
| 2.35 | 0 | 0 | 0 | 0 | 0 | 9.24 | 3.68 | 0.11 | 0.12 | 0 | 0 | 0.04 | 0 | 0.02 | 0.01 |
| 2.45 | 0 | 0 | 0 | 0.01 | 0 | 6.95 | 10.11 | 1.33 | 0.65 | 0.03 | 0.02 | 0.65 | 0 | 0.31 | 0.15 |
| 2.55 | 0 | 0 | 0.02 | 0.12 | 0 | 2.19 | 8.20 | 4.18 | 2.47 | 0.56 | 0.68 | 2.63 | 0 | 1.27 | 0.80 |
| 2.65 | 0 | 0.01 | 0.33 | 1.43 | 0 | 0.28 | 2.99 | 5.04 | 5.92 | 2.03 | 2.35 | 5.63 | 0 | 2.40 | 2.41 |
| 2.75 | 0 | 0.01 | 1.82 | 5.66 | 0 | 0.03 | 0.84 | 2.67 | 8.57 | 1.36 | 2.48 | 7.22 | 0.04 | 3.19 | 3.10 |
| 2.85 | 0 | 0.12 | 4.06 | 8.93 | 0.10 | 0 | 0.18 | 0.75 | 7.72 | 0.49 | 1.08 | 5.67 | 0.19 | 3.87 | 1.76 |
| 2.95 | 0 | 0.55 | 5.39 | 8.36 | 0.88 | 0 | 0.01 | 0.15 | 5.05 | 0.13 | 0.75 | 3.46 | 0.60 | 3.79 | 0.51 |
| 3.05 | 0.02 | 1.57 | 5.04 | 5.44 | 2.86 | 0 | 0 | 0.01 | 2.17 | 0.18 | 1.17 | 1.47 | 1.17 | 3.18 | 0.07 |
| 3.15 | 0.12 | 2.66 | 3.85 | 2.76 | 5.08 | 0 | 0 | 0 | 0.78 | 0.45 | 1.72 | 0.62 | 1.57 | 1.86 | 0 |
| 3.25 | 0.52 | 3.03 | 2.35 | 1.18 | 5.15 | 0 | 0 | 0 | 0.17 | 0.73 | 1.87 | 0.21 | 2.18 | 1.03 | 0 |
| 3.35 | 1.63 | 2.41 | 1.33 | 0.48 | 3.25 | 0 | 0 | 0 | 0.04 | 0.63 | 1.73 | 0.08 | 1.91 | 0.42 | 0 |
| 3.45 | 3.30 | 1.37 | 0.57 | 0.12 | 1.31 | 0 | 0 | 0 | 0 | 0.50 | 1.32 | 0.01 | 1.56 | 0.14 | 0 |
| 3.55 | 3.84 | 0.58 | 0.21 | 0.04 | 0.38 | 0 | 0 | 0 | 0 | 0.27 | 1.00 | 0 | 1.17 | 0.03 | 0 |
| 3.65 | 3.12 | 0.14 | 0.04 | 0.01 | 0.08 | 0 | 0 | 0 | 0 | 0.12 | 0.59 | 0 | 0.88 | 0 | 0 |
| 3.75 | 1.87 | 0.02 | 0 | 0 | 0.01 | 0.01 | 0.03 | 0.01 | 0 | 0.05 | 0.31 | 0 | 0.40 | 0 | 0 |
| 3.85 | 0.79 | 0 | 0 | 0 | 0 | 0.06 | 0.11 | 0.03 | 0 | 0.07 | 0.11 | 0 | 0.15 | 0 | 0 |
| 3.95 | 0.26 | 0 | 0 | 0 | 0 | 0.27 | 0.47 | 0.19 | 0.01 | 0.31 | 0.11 | 0 | 0.08 | 0 | 0 |
| 4.05 | 0.07 | 0 | 0 | 0 | 0 | 0.93 | 1.13 | 0.50 | 0.09 | 0.90 | 0.33 | 0.03 | 0.06 | 0 | 0 |
| 4.15 | 0.02 | 0 | 0 | 0 | 0.01 | 1.74 | 1.55 | 1.20 | 0.54 | 1.60 | 0.78 | 0.17 | 0.17 | 0.03 | 0 |
| 4.25 | 0 | 0.03 | 0.01 | 0 | 0.06 | 2.68 | 1.58 | 1.87 | 1.71 | 2.04 | 1.37 | 0.65 | 0.52 | 0.17 | 0.01 |
| 4.35 | 0.02 | 0.13 | 0.04 | 0 | 0.24 | 2.57 | 1.26 | 2.32 | 3.36 | 1.61 | 1.67 | 1.59 | 1.02 | 0.57 | 0.04 |
| 4.45 | 0.14 | 0.55 | 0.17 | 0 | 0.74 | 1.66 | 1.30 | 2.66 | 3.63 | 1.18 | 1.56 | 2.34 | 1.51 | 1.25 | 0.21 |
| 4.55 | 0.49 | 1.68 | 0.57 | 0 | 1.59 | 0.92 | 1.57 | 2.40 | 2.60 | 1.26 | 1.65 | 2.18 | 1.82 | 1.86 | 0.63 |
| 4.65 | 1.47 | 2.85 | 1.28 | 0 | 2.26 | 1.03 | 2.07 | 2.08 | 1.12 | 1.88 | 1.84 | 1.27 | 1.79 | 1.67 | 1.63 |
| 4.75 | 2.91 | 3.07 | 1.55 | 0 | 2.20 | 1.80 | 2.54 | 1.44 | 0.30 | 2.21 | 2.06 | 0.55 | 2.00 | 1.05 | 3.02 |
| 4.85 | 4.11 | 2.27 | 1.29 | 0.04 | 1.70 | 2.74 | 2.60 | 0.91 | 0.06 | 2.18 | 1.97 | 0.19 | 1.99 | 0.46 | 3.72 |
| 4.95 | 3.88 | 1.00 | 0.85 | 0.13 | 1.57 | 2.80 | 1.73 | 0.47 | 0.01 | 1.71 | 1.60 | 0.08 | 1.81 | 0.41 | 3.50 |
| 5.05 | 2.27 | 0.62 | 0.56 | 0.33 | 1.90 | 1.79 | 0.73 | 0.20 | 0 | 0.86 | 1.23 | 0.20 | 1.50 | 0.80 | 2.39 |
| 5.15 | 0.92 | 0.77 | 0.66 | 0.62 | 1.88 | 0.62 | 0.23 | 0.13 | 0 | 0.33 | 0.95 | 0.49 | 1.35 | 1.47 | 1.59 |
| 5.25 | 0.30 | 1.20 | 0.77 | 0.85 | 1.42 | 0.14 | 0.16 | 0.26 | 0 | 0.25 | 0.93 | 0.97 | 1.24 | 2.16 | 1.37 |
| 5.35 | 0.07 | 1.19 | 0.95 | 1.22 | 0.67 | 0.02 | 0.28 | 0.64 | 0 | 0.42 | 0.95 | 1.53 | 1.05 | 2.27 | 1.81 |
| 5.45 | 0.02 | 0.84 | 1.11 | 2.12 | 0.33 | 0 | 0.49 | 1.22 | 0 | 0.61 | 1.01 | 2.02 | 0.73 | 2.40 | 2.56 |
| 5.55 | 0.01 | 0.77 | 1.50 | 2.98 | 0.33 | 0 | 0.69 | 1.71 | 0 | 0.87 | 1.06 | 1.92 | 0.52 | 2.28 | 3.19 |
| 5.65 | 0.05 | 0.98 | 2.02 | 3.29 | 0.76 | 0 | 0.91 | 1.97 | 0 | 1.19 | 1.12 | 1.66 | 0.64 | 2.05 | 2.86 |
| 5.75 | 0.25 | 1.54 | 2.24 | 2.94 | 1.18 | 0 | 1.16 | 1.96 | 0 | 1.62 | 1.18 | 1.09 | 0.93 | 1.66 | 1.86 |
| 5.85 | 0.65 | 1.68 | 2.07 | 2.05 | 1.39 | 0 | 1.16 | 1.87 | 0 | 1.73 | 1.14 | 0.56 | 1.23 | 1.06 | 0.90 |
| 5.95 | 1.14 | 1.51 | 1.56 | 1.22 | 1.09 | 0.02 | 1.03 | 1.58 | 0 | 1.47 | 0.97 | 0.24 | 1.03 | 0.62 | 0.26 |

At 1050 K:

| r (Å) | Lu–Lu | Lu–Fe | Lu–Ir | Lu–Pt | Lu–Ti | Fe–Fe | Fe–Ir | Fe–Pt | Fe–Ti | Ir–Ir | Ir–Pt | Ir–Ti | Pt–Pt | Pt–Ti | Ti–Ti |
| --- | --- | --- | --- | --- | --- | --- | --- | --- | --- | --- | --- | --- | --- | --- | --- |
| 1.95 | 0 | 0 | 0 | 0 | 0 | 0.01 | 0 | 0 | 0 | 0 | 0 | 0 | 0 | 0 | 0 |
| 2.05 | 0 | 0 | 0 | 0 | 0 | 0.08 | 0 | 0 | 0 | 0 | 0 | 0 | 0 | 0 | 0 |
| 2.15 | 0 | 0 | 0 | 0 | 0 | 0.92 | 0.01 | 0 | 0.01 | 0 | 0 | 0 | 0 | 0 | 0 |
| 2.25 | 0 | 0 | 0 | 0 | 0 | 4.35 | 0.55 | 0.03 | 0.06 | 0 | 0 | 0.01 | 0 | 0 | 0 |
| 2.35 | 0 | 0 | 0 | 0 | 0 | 7.22 | 3.76 | 0.34 | 0.30 | 0.02 | 0 | 0.28 | 0 | 0.08 | 0.03 |
| 2.45 | 0 | 0 | 0.01 | 0.04 | 0 | 6.42 | 8.76 | 1.70 | 1.16 | 0.14 | 0.15 | 1.22 | 0 | 0.52 | 0.29 |
| 2.55 | 0 | 0 | 0.08 | 0.47 | 0 | 3.20 | 7.69 | 3.67 | 2.83 | 0.67 | 0.78 | 2.95 | 0.01 | 1.39 | 0.70 |
| 2.65 | 0 | 0.01 | 0.65 | 2.16 | 0 | 0.82 | 3.80 | 3.97 | 5.37 | 1.56 | 2.03 | 5.16 | 0.04 | 2.50 | 2.09 |
| 2.75 | 0 | 0.08 | 2.13 | 5.40 | 0.05 | 0.22 | 1.34 | 2.76 | 7.01 | 1.43 | 2.17 | 6.10 | 0.11 | 3.17 | 2.51 |
| 2.85 | 0 | 0.27 | 3.77 | 7.67 | 0.28 | 0.02 | 0.37 | 1.26 | 6.88 | 0.59 | 1.44 | 5.09 | 0.42 | 3.56 | 1.95 |
| 2.95 | 0 | 0.86 | 4.97 | 7.48 | 1.22 | 0 | 0.08 | 0.43 | 5.14 | 0.30 | 0.94 | 3.49 | 0.78 | 3.31 | 0.97 |
| 3.05 | 0.04 | 1.60 | 4.48 | 5.27 | 2.85 | 0 | 0.02 | 0.11 | 2.95 | 0.29 | 1.29 | 1.91 | 1.13 | 2.81 | 0.21 |
| 3.15 | 0.26 | 2.35 | 3.51 | 3.12 | 4.27 | 0 | 0 | 0.03 | 1.31 | 0.43 | 1.59 | 0.93 | 1.52 | 1.97 | 0.03 |
| 3.25 | 0.86 | 2.47 | 2.54 | 1.75 | 4.55 | 0 | 0 | 0 | 0.51 | 0.52 | 1.64 | 0.45 | 1.78 | 1.23 | 0.01 |
| 3.35 | 1.90 | 2.16 | 1.54 | 0.80 | 3.21 | 0 | 0 | 0 | 0.18 | 0.56 | 1.53 | 0.18 | 1.73 | 0.65 | 0 |
| 3.45 | 2.72 | 1.49 | 0.85 | 0.34 | 1.70 | 0 | 0 | 0 | 0.04 | 0.46 | 1.28 | 0.06 | 1.54 | 0.30 | 0 |
| 3.55 | 3.17 | 0.81 | 0.36 | 0.12 | 0.73 | 0 | 0 | 0 | 0 | 0.29 | 0.94 | 0.02 | 1.12 | 0.12 | 0 |
| 3.65 | 2.66 | 0.33 | 0.16 | 0.05 | 0.25 | 0.01 | 0.02 | 0 | 0 | 0.18 | 0.68 | 0.01 | 0.86 | 0.04 | 0 |
| 3.75 | 2.04 | 0.12 | 0.05 | 0.01 | 0.07 | 0.02 | 0.04 | 0.03 | 0 | 0.12 | 0.44 | 0 | 0.50 | 0.02 | 0 |
| 3.85 | 1.19 | 0.04 | 0.02 | 0 | 0.02 | 0.15 | 0.21 | 0.09 | 0.02 | 0.16 | 0.27 | 0 | 0.27 | 0 | 0 |
| 3.95 | 0.54 | 0.01 | 0 | 0 | 0 | 0.41 | 0.51 | 0.25 | 0.07 | 0.41 | 0.24 | 0.01 | 0.18 | 0 | 0 |
| 4.05 | 0.18 | 0 | 0 | 0 | 0 | 0.94 | 0.97 | 0.64 | 0.25 | 0.95 | 0.41 | 0.06 | 0.14 | 0.02 | 0 |
| 4.15 | 0.07 | 0.01 | 0 | 0 | 0.03 | 1.57 | 1.33 | 1.12 | 0.70 | 1.46 | 0.80 | 0.27 | 0.27 | 0.08 | 0 |
| 4.25 | 0.03 | 0.08 | 0.02 | 0 | 0.15 | 2.24 | 1.47 | 1.66 | 1.66 | 1.58 | 1.17 | 0.73 | 0.59 | 0.25 | 0.04 |
| 4.35 | 0.08 | 0.27 | 0.07 | 0 | 0.39 | 2.20 | 1.44 | 2.15 | 2.67 | 1.64 | 1.49 | 1.36 | 0.97 | 0.57 | 0.13 |
| 4.45 | 0.22 | 0.75 | 0.23 | 0 | 0.84 | 1.75 | 1.49 | 2.42 | 3.05 | 1.47 | 1.62 | 1.89 | 1.37 | 1.09 | 0.34 |
| 4.55 | 0.69 | 1.49 | 0.63 | 0 | 1.47 | 1.30 | 1.60 | 2.40 | 2.48 | 1.54 | 1.78 | 1.85 | 1.71 | 1.51 | 0.87 |
| 4.65 | 1.45 | 2.38 | 1.00 | 0 | 1.86 | 1.24 | 1.91 | 1.94 | 1.59 | 1.64 | 1.85 | 1.48 | 1.86 | 1.52 | 1.60 |
| 4.75 | 2.56 | 2.58 | 1.32 | 0.01 | 1.99 | 1.66 | 2.26 | 1.59 | 0.67 | 1.85 | 1.86 | 0.84 | 1.80 | 1.14 | 2.44 |
| 4.85 | 3.31 | 2.21 | 1.33 | 0.08 | 1.79 | 2.24 | 2.26 | 0.99 | 0.25 | 1.90 | 1.79 | 0.39 | 1.74 | 0.75 | 3.09 |
| 4.95 | 3.32 | 1.42 | 0.95 | 0.17 | 1.76 | 2.63 | 1.84 | 0.59 | 0.06 | 1.68 | 1.51 | 0.22 | 1.76 | 0.65 | 3.04 |
| 5.05 | 2.53 | 1.02 | 0.74 | 0.36 | 1.72 | 1.99 | 1.02 | 0.38 | 0.02 | 1.18 | 1.28 | 0.27 | 1.55 | 0.97 | 2.71 |
| 5.15 | 1.54 | 0.90 | 0.69 | 0.59 | 1.67 | 1.00 | 0.50 | 0.30 | 0 | 0.65 | 1.10 | 0.59 | 1.42 | 1.44 | 1.98 |
| 5.25 | 0.65 | 1.06 | 0.79 | 0.94 | 1.38 | 0.35 | 0.30 | 0.35 | 0 | 0.39 | 1.02 | 0.93 | 1.30 | 1.89 | 1.79 |
| 5.35 | 0.21 | 0.99 | 0.95 | 1.39 | 0.90 | 0.10 | 0.32 | 0.68 | 0 | 0.48 | 1.02 | 1.43 | 1.06 | 2.11 | 1.96 |
| 5.45 | 0.07 | 0.94 | 1.13 | 2.00 | 0.60 | 0.02 | 0.45 | 1.10 | 0 | 0.58 | 1.04 | 1.72 | 0.89 | 2.29 | 2.27 |
| 5.55 | 0.04 | 0.87 | 1.50 | 2.49 | 0.55 | 0.01 | 0.67 | 1.53 | 0 | 0.82 | 1.09 | 1.73 | 0.76 | 2.15 | 2.68 |
| 5.65 | 0.12 | 1.09 | 1.81 | 2.81 | 0.70 | 0 | 0.86 | 1.78 | 0 | 1.18 | 1.10 | 1.50 | 0.73 | 1.93 | 2.61 |
| 5.75 | 0.30 | 1.32 | 1.97 | 2.61 | 0.99 | 0 | 1.02 | 1.88 | 0 | 1.50 | 1.15 | 1.21 | 0.90 | 1.64 | 1.91 |
| 5.85 | 0.63 | 1.51 | 1.92 | 2.17 | 1.15 | 0 | 1.03 | 1.78 | 0 | 1.47 | 1.05 | 0.74 | 0.98 | 1.18 | 1.27 |
| 5.95 | 0.96 | 1.53 | 1.61 | 1.47 | 1.02 | 0.03 | 0.92 | 1.54 | 0.01 | 1.40 | 0.92 | 0.39 | 0.88 | 0.75 | 0.64 |

At 1425 K:

| r (Å) | Lu–Lu | Lu–Fe | Lu–Ir | Lu–Pt | Lu–Ti | Fe–Fe | Fe–Ir | Fe–Pt | Fe–Ti | Ir–Ir | Ir–Pt | Ir–Ti | Pt–Pt | Pt–Ti | Ti–Ti |
| --- | --- | --- | --- | --- | --- | --- | --- | --- | --- | --- | --- | --- | --- | --- | --- |
| 1.95 | 0 | 0 | 0 | 0 | 0 | 0.02 | 0 | 0 | 0 | 0 | 0 | 0 | 0 | 0 | 0 |
| 2.05 | 0 | 0 | 0 | 0 | 0 | 0.21 | 0 | 0 | 0.01 | 0 | 0 | 0 | 0 | 0 | 0 |
| 2.15 | 0 | 0 | 0 | 0 | 0 | 1.37 | 0.06 | 0 | 0.03 | 0 | 0 | 0 | 0 | 0 | 0 |
| 2.25 | 0 | 0 | 0 | 0 | 0 | 3.86 | 0.90 | 0.07 | 0.19 | 0 | 0 | 0.08 | 0 | 0.02 | 0 |
| 2.35 | 0 | 0 | 0 | 0.01 | 0 | 6.22 | 3.93 | 0.56 | 0.58 | 0.02 | 0.01 | 0.46 | 0 | 0.20 | 0.04 |
| 2.45 | 0 | 0 | 0.02 | 0.12 | 0 | 5.64 | 7.35 | 1.73 | 1.58 | 0.20 | 0.20 | 1.58 | 0 | 0.69 | 0.24 |
| 2.55 | 0 | 0.01 | 0.25 | 0.79 | 0 | 3.64 | 7.09 | 3.13 | 3.16 | 0.76 | 0.82 | 3.13 | 0.03 | 1.58 | 0.79 |
| 2.65 | 0 | 0.05 | 0.94 | 2.62 | 0 | 1.58 | 4.33 | 3.46 | 4.93 | 1.30 | 1.72 | 4.70 | 0.07 | 2.54 | 1.61 |
| 2.75 | 0 | 0.19 | 2.25 | 5.08 | 0.13 | 0.53 | 1.85 | 2.76 | 5.90 | 1.16 | 2.03 | 5.11 | 0.18 | 3.12 | 2.14 |
| 2.85 | 0.01 | 0.46 | 3.66 | 6.95 | 0.49 | 0.15 | 0.66 | 1.44 | 6.03 | 0.83 | 1.63 | 4.74 | 0.45 | 3.22 | 2.04 |
| 2.95 | 0.03 | 0.92 | 4.20 | 6.66 | 1.50 | 0.03 | 0.23 | 0.71 | 4.70 | 0.44 | 1.33 | 3.45 | 0.82 | 2.94 | 1.15 |
| 3.05 | 0.13 | 1.57 | 4.07 | 5.16 | 2.69 | 0.01 | 0.06 | 0.30 | 3.29 | 0.46 | 1.23 | 2.20 | 1.18 | 2.51 | 0.53 |
| 3.15 | 0.41 | 1.93 | 3.34 | 3.45 | 3.55 | 0 | 0.01 | 0.12 | 1.90 | 0.41 | 1.42 | 1.25 | 1.40 | 1.94 | 0.13 |
| 3.25 | 1.06 | 2.01 | 2.63 | 2.00 | 3.91 | 0 | 0.01 | 0.03 | 0.93 | 0.52 | 1.47 | 0.71 | 1.54 | 1.35 | 0.07 |
| 3.35 | 1.70 | 1.90 | 1.66 | 1.03 | 3.16 | 0 | 0 | 0.01 | 0.44 | 0.42 | 1.42 | 0.30 | 1.60 | 0.82 | 0 |
| 3.45 | 2.51 | 1.50 | 1.11 | 0.55 | 2.00 | 0 | 0.01 | 0 | 0.17 | 0.36 | 1.25 | 0.16 | 1.33 | 0.51 | 0 |
| 3.55 | 2.72 | 0.96 | 0.62 | 0.25 | 1.04 | 0.01 | 0.01 | 0.01 | 0.05 | 0.33 | 0.99 | 0.07 | 1.17 | 0.22 | 0 |
| 3.65 | 2.66 | 0.62 | 0.29 | 0.12 | 0.51 | 0.02 | 0.04 | 0.02 | 0.02 | 0.24 | 0.73 | 0.03 | 0.87 | 0.11 | 0 |
| 3.75 | 2.05 | 0.29 | 0.11 | 0.05 | 0.19 | 0.10 | 0.10 | 0.07 | 0.02 | 0.14 | 0.56 | 0.01 | 0.63 | 0.04 | 0 |
| 3.85 | 1.25 | 0.14 | 0.06 | 0.02 | 0.08 | 0.21 | 0.27 | 0.16 | 0.04 | 0.29 | 0.35 | 0.01 | 0.42 | 0.02 | 0 |
| 3.95 | 0.66 | 0.05 | 0.03 | 0.01 | 0.04 | 0.46 | 0.59 | 0.36 | 0.12 | 0.48 | 0.37 | 0.05 | 0.30 | 0.02 | 0.01 |
| 4.05 | 0.39 | 0.03 | 0 | 0 | 0.04 | 0.89 | 0.88 | 0.66 | 0.38 | 0.80 | 0.52 | 0.12 | 0.27 | 0.04 | 0.02 |
| 4.15 | 0.15 | 0.05 | 0.01 | 0 | 0.10 | 1.53 | 1.19 | 1.07 | 0.80 | 1.25 | 0.76 | 0.37 | 0.35 | 0.11 | 0.03 |
| 4.25 | 0.09 | 0.13 | 0.05 | 0 | 0.22 | 1.95 | 1.39 | 1.54 | 1.56 | 1.59 | 1.10 | 0.72 | 0.59 | 0.29 | 0.09 |
| 4.35 | 0.16 | 0.39 | 0.11 | 0 | 0.47 | 1.92 | 1.36 | 1.86 | 2.20 | 1.57 | 1.37 | 1.22 | 0.94 | 0.59 | 0.20 |
| 4.45 | 0.40 | 0.83 | 0.29 | 0 | 0.87 | 1.69 | 1.47 | 2.19 | 2.62 | 1.59 | 1.56 | 1.60 | 1.34 | 0.93 | 0.54 |
| 4.55 | 0.84 | 1.37 | 0.55 | 0 | 1.31 | 1.51 | 1.56 | 2.17 | 2.31 | 1.45 | 1.70 | 1.63 | 1.54 | 1.29 | 0.91 |
| 4.65 | 1.45 | 1.92 | 0.85 | 0 | 1.61 | 1.47 | 1.82 | 1.94 | 1.66 | 1.64 | 1.83 | 1.44 | 1.73 | 1.28 | 1.61 |
| 4.75 | 2.20 | 2.17 | 1.12 | 0.03 | 1.80 | 1.74 | 2.04 | 1.55 | 1.01 | 1.69 | 1.85 | 0.95 | 1.77 | 1.18 | 2.25 |
| 4.85 | 2.69 | 2.12 | 1.20 | 0.08 | 1.79 | 2.18 | 2.10 | 1.21 | 0.52 | 1.88 | 1.67 | 0.58 | 1.75 | 0.95 | 2.57 |
| 4.95 | 2.96 | 1.67 | 1.06 | 0.20 | 1.71 | 2.22 | 1.80 | 0.79 | 0.22 | 1.68 | 1.49 | 0.41 | 1.68 | 0.90 | 2.62 |
| 5.05 | 2.34 | 1.29 | 0.89 | 0.39 | 1.65 | 1.84 | 1.27 | 0.57 | 0.07 | 1.30 | 1.34 | 0.43 | 1.55 | 1.11 | 2.48 |
| 5.15 | 1.85 | 1.07 | 0.77 | 0.63 | 1.55 | 1.23 | 0.78 | 0.45 | 0.03 | 0.81 | 1.21 | 0.61 | 1.40 | 1.35 | 2.33 |
| 5.25 | 1.04 | 1.03 | 0.83 | 0.91 | 1.34 | 0.58 | 0.52 | 0.48 | 0 | 0.55 | 1.07 | 0.93 | 1.21 | 1.78 | 2.06 |
| 5.35 | 0.50 | 1.00 | 0.98 | 1.39 | 1.09 | 0.28 | 0.40 | 0.71 | 0 | 0.48 | 1.06 | 1.29 | 1.20 | 1.99 | 2.14 |
| 5.45 | 0.22 | 0.98 | 1.18 | 1.84 | 0.84 | 0.10 | 0.48 | 1.03 | 0 | 0.59 | 1.07 | 1.48 | 0.94 | 2.04 | 2.23 |
| 5.55 | 0.15 | 0.96 | 1.37 | 2.27 | 0.75 | 0.04 | 0.64 | 1.38 | 0 | 0.77 | 1.09 | 1.59 | 0.86 | 2.12 | 2.36 |
| 5.65 | 0.16 | 1.08 | 1.67 | 2.44 | 0.76 | 0.01 | 0.79 | 1.62 | 0 | 1.10 | 1.09 | 1.40 | 0.81 | 1.92 | 2.25 |
| 5.75 | 0.34 | 1.22 | 1.79 | 2.44 | 0.87 | 0.01 | 0.91 | 1.70 | 0 | 1.32 | 1.08 | 1.20 | 0.89 | 1.56 | 1.92 |
| 5.85 | 0.63 | 1.41 | 1.74 | 2.20 | 1.03 | 0.02 | 0.95 | 1.66 | 0.01 | 1.30 | 1.02 | 0.84 | 0.88 | 1.28 | 1.47 |
| 5.95 | 0.82 | 1.46 | 1.60 | 1.60 | 0.89 | 0.06 | 0.91 | 1.51 | 0.02 | 1.34 | 0.92 | 0.56 | 0.91 | 0.87 | 0.91 |

At 1800 K:

| r (Å) | Lu–Lu | Lu–Fe | Lu–Ir | Lu–Pt | Lu–Ti | Fe–Fe | Fe–Ir | Fe–Pt | Fe–Ti | Ir–Ir | Ir–Pt | Ir–Ti | Pt–Pt | Pt–Ti | Ti–Ti |
| --- | --- | --- | --- | --- | --- | --- | --- | --- | --- | --- | --- | --- | --- | --- | --- |
| 1.95 | 0 | 0 | 0 | 0 | 0 | 0.01 | 0 | 0 | 0 | 0 | 0 | 0 | 0 | 0 | 0 |
| 2.05 | 0 | 0 | 0 | 0 | 0 | 0.30 | 0.01 | 0 | 0.02 | 0 | 0 | 0 | 0 | 0 | 0 |
| 2.15 | 0 | 0 | 0 | 0 | 0 | 1.41 | 0.12 | 0.02 | 0.09 | 0 | 0 | 0 | 0 | 0 | 0 |
| 2.25 | 0 | 0 | 0 | 0 | 0 | 3.62 | 1.19 | 0.16 | 0.32 | 0.01 | 0 | 0.13 | 0 | 0.03 | 0.04 |
| 2.35 | 0 | 0 | 0 | 0.03 | 0 | 5.37 | 3.98 | 0.79 | 1.02 | 0.02 | 0.04 | 0.76 | 0 | 0.28 | 0.06 |
| 2.45 | 0 | 0 | 0.09 | 0.26 | 0 | 5.10 | 6.39 | 1.67 | 1.80 | 0.28 | 0.34 | 1.89 | 0 | 0.86 | 0.25 |
| 2.55 | 0 | 0.03 | 0.38 | 1.28 | 0.01 | 3.65 | 6.29 | 2.77 | 3.20 | 0.90 | 0.84 | 3.26 | 0.03 | 1.76 | 0.82 |
| 2.65 | 0 | 0.09 | 1.26 | 2.95 | 0.04 | 2.23 | 4.49 | 3.02 | 4.49 | 1.04 | 1.56 | 4.28 | 0.12 | 2.54 | 1.47 |
| 2.75 | 0 | 0.30 | 2.22 | 4.90 | 0.23 | 0.93 | 2.28 | 2.40 | 5.35 | 1.19 | 1.80 | 4.70 | 0.34 | 2.93 | 1.80 |
| 2.85 | 0.01 | 0.57 | 3.32 | 6.14 | 0.68 | 0.46 | 1.06 | 1.63 | 5.30 | 0.69 | 1.67 | 4.05 | 0.56 | 2.90 | 1.81 |
| 2.95 | 0.04 | 0.98 | 3.93 | 5.67 | 1.40 | 0.11 | 0.47 | 0.93 | 4.35 | 0.56 | 1.53 | 3.20 | 1.00 | 2.73 | 1.25 |
| 3.05 | 0.23 | 1.40 | 3.75 | 4.76 | 2.50 | 0.02 | 0.17 | 0.48 | 3.37 | 0.53 | 1.45 | 2.31 | 1.07 | 2.31 | 0.75 |
| 3.15 | 0.57 | 1.78 | 3.14 | 3.49 | 3.27 | 0.01 | 0.08 | 0.28 | 2.16 | 0.39 | 1.33 | 1.55 | 1.38 | 1.76 | 0.33 |
| 3.25 | 1.04 | 1.78 | 2.53 | 2.45 | 3.38 | 0 | 0.02 | 0.10 | 1.31 | 0.46 | 1.26 | 0.93 | 1.29 | 1.45 | 0.10 |
| 3.35 | 1.84 | 1.61 | 1.82 | 1.45 | 2.93 | 0.01 | 0.02 | 0.05 | 0.71 | 0.38 | 1.29 | 0.52 | 1.36 | 0.95 | 0.04 |
| 3.45 | 2.31 | 1.35 | 1.22 | 0.78 | 2.16 | 0 | 0.01 | 0.03 | 0.37 | 0.39 | 1.11 | 0.29 | 1.24 | 0.68 | 0.02 |
| 3.55 | 2.49 | 1.14 | 0.78 | 0.45 | 1.36 | 0.03 | 0.03 | 0.02 | 0.15 | 0.34 | 0.93 | 0.18 | 1.12 | 0.38 | 0 |
| 3.65 | 2.31 | 0.77 | 0.48 | 0.25 | 0.79 | 0.07 | 0.06 | 0.05 | 0.11 | 0.24 | 0.79 | 0.05 | 0.86 | 0.21 | 0 |
| 3.75 | 1.89 | 0.41 | 0.25 | 0.14 | 0.38 | 0.14 | 0.19 | 0.14 | 0.06 | 0.33 | 0.60 | 0.05 | 0.62 | 0.12 | 0 |
| 3.85 | 1.35 | 0.27 | 0.11 | 0.05 | 0.15 | 0.27 | 0.28 | 0.20 | 0.08 | 0.38 | 0.60 | 0.05 | 0.52 | 0.07 | 0 |
| 3.95 | 0.83 | 0.13 | 0.07 | 0.03 | 0.09 | 0.51 | 0.52 | 0.39 | 0.19 | 0.45 | 0.50 | 0.08 | 0.45 | 0.03 | 0.01 |
| 4.05 | 0.53 | 0.09 | 0.04 | 0.01 | 0.09 | 0.97 | 0.77 | 0.73 | 0.46 | 0.83 | 0.63 | 0.20 | 0.47 | 0.09 | 0.02 |
| 4.15 | 0.35 | 0.14 | 0.03 | 0 | 0.15 | 1.36 | 1.04 | 1.02 | 0.80 | 1.10 | 0.80 | 0.42 | 0.49 | 0.15 | 0.07 |
| 4.25 | 0.18 | 0.24 | 0.07 | 0 | 0.29 | 1.64 | 1.31 | 1.39 | 1.46 | 1.25 | 1.08 | 0.67 | 0.68 | 0.30 | 0.17 |
| 4.35 | 0.32 | 0.45 | 0.14 | 0 | 0.52 | 1.66 | 1.39 | 1.72 | 1.99 | 1.55 | 1.31 | 1.06 | 0.91 | 0.56 | 0.26 |
| 4.45 | 0.50 | 0.80 | 0.31 | 0 | 0.84 | 1.60 | 1.49 | 1.95 | 2.18 | 1.61 | 1.48 | 1.36 | 1.24 | 0.82 | 0.60 |
| 4.55 | 0.83 | 1.24 | 0.53 | 0.01 | 1.18 | 1.62 | 1.68 | 1.97 | 2.08 | 1.58 | 1.58 | 1.49 | 1.48 | 1.12 | 1.05 |
| 4.65 | 1.41 | 1.64 | 0.81 | 0.02 | 1.42 | 1.64 | 1.74 | 1.88 | 1.66 | 1.59 | 1.69 | 1.27 | 1.56 | 1.17 | 1.48 |
| 4.75 | 1.92 | 1.90 | 0.98 | 0.06 | 1.65 | 1.72 | 1.84 | 1.58 | 1.22 | 1.59 | 1.65 | 1.08 | 1.65 | 1.15 | 1.91 |
| 4.85 | 2.35 | 1.92 | 0.99 | 0.11 | 1.68 | 1.90 | 1.86 | 1.27 | 0.76 | 1.69 | 1.64 | 0.78 | 1.65 | 1.08 | 2.18 |
| 4.95 | 2.52 | 1.74 | 1.02 | 0.25 | 1.70 | 2.13 | 1.75 | 0.96 | 0.41 | 1.64 | 1.55 | 0.61 | 1.49 | 1.09 | 2.46 |
| 5.05 | 2.35 | 1.42 | 0.96 | 0.39 | 1.66 | 1.88 | 1.35 | 0.76 | 0.19 | 1.31 | 1.37 | 0.57 | 1.52 | 1.13 | 2.47 |
| 5.15 | 1.84 | 1.28 | 0.94 | 0.71 | 1.52 | 1.38 | 0.99 | 0.60 | 0.07 | 1.05 | 1.27 | 0.65 | 1.39 | 1.42 | 2.25 |
| 5.25 | 1.21 | 1.06 | 0.91 | 0.94 | 1.32 | 0.80 | 0.72 | 0.65 | 0.03 | 0.75 | 1.16 | 0.90 | 1.30 | 1.60 | 2.36 |
| 5.35 | 0.82 | 1.04 | 1.06 | 1.32 | 1.16 | 0.45 | 0.60 | 0.81 | 0.01 | 0.60 | 1.10 | 1.15 | 1.19 | 1.87 | 2.25 |
| 5.45 | 0.47 | 1.01 | 1.13 | 1.70 | 0.99 | 0.20 | 0.57 | 0.99 | 0 | 0.71 | 1.09 | 1.30 | 1.05 | 1.98 | 2.21 |
| 5.55 | 0.28 | 0.99 | 1.36 | 2.09 | 0.85 | 0.09 | 0.61 | 1.23 | 0 | 0.78 | 1.06 | 1.45 | 1.01 | 1.87 | 2.17 |
| 5.65 | 0.29 | 1.06 | 1.47 | 2.26 | 0.87 | 0.04 | 0.71 | 1.41 | 0 | 1.00 | 1.08 | 1.29 | 0.98 | 1.82 | 2.09 |
| 5.75 | 0.34 | 1.22 | 1.69 | 2.20 | 0.86 | 0.03 | 0.79 | 1.54 | 0.01 | 1.13 | 1.07 | 1.18 | 0.87 | 1.61 | 1.86 |
| 5.85 | 0.55 | 1.35 | 1.60 | 1.91 | 0.88 | 0.05 | 0.87 | 1.55 | 0.02 | 1.23 | 0.99 | 0.95 | 0.89 | 1.28 | 1.53 |
| 5.95 | 0.75 | 1.43 | 1.51 | 1.64 | 0.83 | 0.12 | 0.86 | 1.41 | 0.06 | 1.16 | 0.91 | 0.69 | 0.78 | 1.06 | 1.12 |

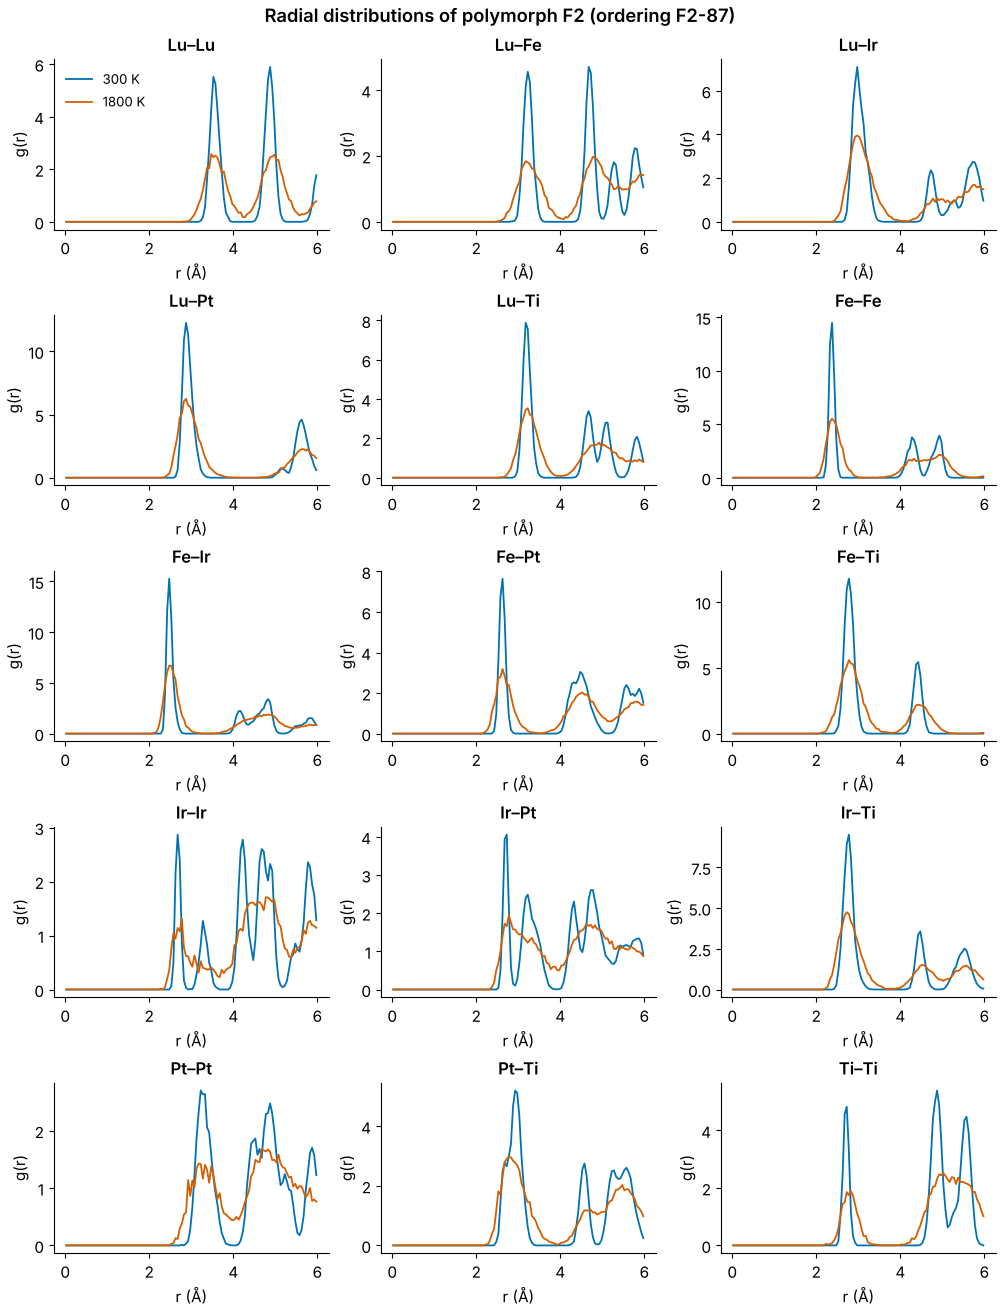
The radial distribution of each pair of elements in polymorph F2 (ordering F2-87), at 300 and 1800 K.

The number of neighbours is the integral of 4πr²ρ g(r) out to the minimum after the first peak, on the finer steps. A peak under 0.8 doesn't count, and a pair is left out unless g(r), smoothed, then falls to under 1 and under 0.6 of the peak within the range gathered.

| T (K) | Pair | Peak (Å) | Height | Minimum (Å) | Of the second round the first | Of the first round the second |
| --- | --- | --- | --- | --- | --- | --- |
| 300 | Lu–Lu | 3.53 | 5.5 | 4.10 | 3.00 | 3.00 |
| 675 | Lu–Lu | 3.58 | 4.0 | 4.30 | 3.00 | 3.00 |
| 1050 | Lu–Lu | 3.58 | 3.3 | 4.25 | 3.00 | 3.00 |
| 1425 | Lu–Lu | 3.58 | 2.7 | 4.25 | 2.99 | 2.99 |
| 1800 | Lu–Lu | 3.48 | 2.6 | 4.30 | 3.01 | 3.01 |
| 300 | Lu–Fe | 3.23 | 4.6 | 3.85 | 2.00 | 2.00 |
| 675 | Lu–Fe | 3.23 | 3.1 | 4.05 | 2.00 | 2.00 |
| 1050 | Lu–Fe | 3.18 | 2.5 | 4.05 | 2.00 | 2.00 |
| 1425 | Lu–Fe | 3.33 | 2.1 | 4.10 | 2.00 | 2.00 |
| 1800 | Lu–Fe | 3.18 | 1.8 | 4.10 | 2.00 | 2.00 |
| 300 | Lu–Ir | 2.98 | 7.1 | 3.75 | 3.50 | 3.50 |
| 675 | Lu–Ir | 2.93 | 5.5 | 3.95 | 3.50 | 3.50 |
| 1050 | Lu–Ir | 2.98 | 5.0 | 4.10 | 3.50 | 3.50 |
| 1425 | Lu–Ir | 2.98 | 4.2 | 4.10 | 3.50 | 3.50 |
| 1800 | Lu–Ir | 2.98 | 4.0 | 4.15 | 3.50 | 3.50 |
| 300 | Lu–Pt | 2.88 | 12.3 | 3.70 | 4.50 | 4.50 |
| 675 | Lu–Pt | 2.88 | 9.2 | 4.10 | 4.50 | 4.50 |
| 1050 | Lu–Pt | 2.88 | 8.0 | 4.00 | 4.50 | 4.50 |
| 1425 | Lu–Pt | 2.88 | 7.2 | 4.30 | 4.50 | 4.50 |
| 1800 | Lu–Pt | 2.88 | 6.2 | 4.30 | 4.50 | 4.50 |
| 300 | Lu–Ti | 3.18 | 7.9 | 3.85 | 3.00 | 3.00 |
| 675 | Lu–Ti | 3.23 | 5.6 | 3.95 | 3.00 | 3.00 |
| 1050 | Lu–Ti | 3.23 | 4.7 | 4.00 | 3.00 | 3.00 |
| 1425 | Lu–Ti | 3.23 | 4.0 | 4.00 | 3.00 | 3.00 |
| 1800 | Lu–Ti | 3.23 | 3.5 | 4.00 | 3.00 | 3.00 |
| 300 | Fe–Fe | 2.38 | 14.5 | 2.75 | 2.00 | 2.00 |
| 675 | Fe–Fe | 2.38 | 9.6 | 2.95 | 2.00 | 2.00 |
| 1050 | Fe–Fe | 2.38 | 7.5 | 3.10 | 2.00 | 2.00 |
| 1425 | Fe–Fe | 2.43 | 6.5 | 3.25 | 2.00 | 2.00 |
| 1800 | Fe–Fe | 2.38 | 5.5 | 3.30 | 2.00 | 2.00 |
| 300 | Fe–Ir | 2.48 | 15.3 | 3.00 | 2.50 | 2.50 |
| 675 | Fe–Ir | 2.48 | 10.9 | 3.20 | 2.50 | 2.50 |
| 1050 | Fe–Ir | 2.48 | 9.6 | 3.30 | 2.50 | 2.50 |
| 1425 | Fe–Ir | 2.48 | 7.8 | 3.40 | 2.50 | 2.50 |
| 1800 | Fe–Ir | 2.48 | 6.7 | 3.40 | 2.50 | 2.50 |
| 300 | Fe–Pt | 2.62 | 7.6 | 3.15 | 1.50 | 1.50 |
| 675 | Fe–Pt | 2.62 | 5.3 | 3.30 | 1.50 | 1.50 |
| 1050 | Fe–Pt | 2.62 | 4.2 | 3.40 | 1.50 | 1.50 |
| 1425 | Fe–Pt | 2.62 | 3.6 | 3.45 | 1.50 | 1.50 |
| 1800 | Fe–Pt | 2.62 | 3.2 | 3.55 | 1.50 | 1.50 |
| 300 | Fe–Ti | 2.78 | 11.8 | 3.45 | 4.00 | 4.00 |
| 675 | Fe–Ti | 2.78 | 8.9 | 3.60 | 4.00 | 4.00 |
| 1050 | Fe–Ti | 2.83 | 7.4 | 3.70 | 4.00 | 4.00 |
| 1425 | Fe–Ti | 2.83 | 6.1 | 3.75 | 4.00 | 4.00 |
| 1800 | Fe–Ti | 2.78 | 5.6 | 3.80 | 4.00 | 4.00 |
| 300 | Ir–Ir | 2.68 | 2.9 | 3.00 | 0.50 | 0.50 |
| 675 | Ir–Ir | 2.68 | 2.3 | 3.00 | 0.51 | 0.51 |
| 1050 | Ir–Ir | 2.68 | 1.7 | 3.80 | 1.00 | 1.00 |
| 1425 | Ir–Ir | 2.68 | 1.3 | 3.75 | 0.97 | 0.97 |
| 1800 | Ir–Ir | 2.78 | 1.3 | 3.70 | 0.94 | 0.94 |
| 300 | Ir–Pt | 2.73 | 4.1 | 2.95 | 0.76 | 0.76 |
| 675 | Ir–Pt | 2.68 | 2.9 | 2.95 | 0.78 | 0.78 |
| 1425 | Ir–Pt | 2.73 | 2.1 | 3.90 | 2.45 | 2.45 |
| 1800 | Ir–Pt | 2.78 | 1.9 | 3.95 | 2.47 | 2.47 |
| 300 | Ir–Ti | 2.78 | 9.5 | 3.60 | 3.25 | 3.25 |
| 675 | Ir–Ti | 2.73 | 7.4 | 3.70 | 3.25 | 3.25 |
| 1050 | Ir–Ti | 2.73 | 6.2 | 3.80 | 3.25 | 3.25 |
| 1425 | Ir–Ti | 2.73 | 5.2 | 3.80 | 3.25 | 3.25 |
| 1800 | Ir–Ti | 2.73 | 4.7 | 3.80 | 3.25 | 3.25 |
| 300 | Pt–Pt | 3.23 | 2.7 | 4.05 | 2.00 | 2.00 |
| 675 | Pt–Pt | 3.23 | 2.2 | 4.00 | 2.00 | 2.00 |
| 1050 | Pt–Pt | 3.28 | 1.9 | 4.05 | 2.01 | 2.01 |
| 1425 | Pt–Pt | 3.23 | 1.7 | 4.05 | 2.01 | 2.01 |
| 1800 | Pt–Pt | 3.18 | 1.4 | 4.05 | 1.99 | 1.99 |
| 300 | Pt–Ti | 2.93 | 5.2 | 3.55 | 2.75 | 2.75 |
| 675 | Pt–Ti | 2.88 | 4.0 | 3.85 | 2.75 | 2.75 |
| 1050 | Pt–Ti | 2.88 | 3.6 | 3.90 | 2.75 | 2.75 |
| 1425 | Pt–Ti | 2.78 | 3.3 | 3.95 | 2.75 | 2.75 |
| 1800 | Pt–Ti | 2.78 | 3.0 | 3.95 | 2.75 | 2.75 |
| 300 | Ti–Ti | 2.73 | 4.8 | 3.10 | 1.00 | 1.00 |
| 675 | Ti–Ti | 2.73 | 3.4 | 3.30 | 1.00 | 1.00 |
| 1050 | Ti–Ti | 2.68 | 2.5 | 3.45 | 1.00 | 1.00 |
| 1425 | Ti–Ti | 2.83 | 2.2 | 3.45 | 1.00 | 1.00 |
| 1800 | Ti–Ti | 2.83 | 1.9 | 3.75 | 1.00 | 1.00 |

#### Vibrational spectra

Each element's spectrum is the power of the Fourier transform of its velocities, in overlapping windows of 4 ps, with the frequencies corrected for the time step. For comparison the 960 harmonic modes of the same box were found at 0 K by finite displacements, up to 11.1 THz, and none is imaginary beyond 0.3i THz. The difference between the two is from expansion and anharmonic motion.

The spectrum of Lu in 1/THz, smoothed by a Gaussian of σ = 0.15 THz, up to 12.6 THz and without the empty rows:

| THz | Harmonic | 300 K | 675 K | 1050 K | 1425 K | 1800 K |
| --- | --- | --- | --- | --- | --- | --- |
| 0.12 | 0.008 | 0.000 | 0.000 | 0.000 | 0.001 | 0.001 |
| 0.38 | 0.001 | 0.001 | 0.001 | 0.002 | 0.003 | 0.005 |
| 0.62 | 0.003 | 0.005 | 0.009 | 0.011 | 0.015 | 0.019 |
| 0.88 | 0.026 | 0.022 | 0.033 | 0.041 | 0.047 | 0.053 |
| 1.12 | 0.058 | 0.060 | 0.075 | 0.077 | 0.085 | 0.094 |
| 1.38 | 0.099 | 0.102 | 0.113 | 0.108 | 0.121 | 0.140 |
| 1.62 | 0.102 | 0.132 | 0.145 | 0.148 | 0.167 | 0.195 |
| 1.88 | 0.149 | 0.173 | 0.182 | 0.189 | 0.205 | 0.224 |
| 2.12 | 0.201 | 0.206 | 0.192 | 0.203 | 0.214 | 0.231 |
| 2.38 | 0.189 | 0.210 | 0.191 | 0.213 | 0.237 | 0.259 |
| 2.62 | 0.190 | 0.233 | 0.254 | 0.275 | 0.299 | 0.313 |
| 2.88 | 0.309 | 0.302 | 0.333 | 0.349 | 0.357 | 0.377 |
| 3.12 | 0.378 | 0.368 | 0.399 | 0.420 | 0.419 | 0.431 |
| 3.38 | 0.430 | 0.446 | 0.491 | 0.493 | 0.463 | 0.427 |
| 3.62 | 0.553 | 0.529 | 0.515 | 0.467 | 0.414 | 0.339 |
| 3.88 | 0.546 | 0.459 | 0.383 | 0.322 | 0.279 | 0.223 |
| 4.12 | 0.307 | 0.263 | 0.202 | 0.175 | 0.155 | 0.138 |
| 4.38 | 0.114 | 0.115 | 0.096 | 0.098 | 0.093 | 0.093 |
| 4.62 | 0.045 | 0.060 | 0.060 | 0.066 | 0.070 | 0.074 |
| 4.88 | 0.046 | 0.053 | 0.053 | 0.055 | 0.062 | 0.065 |
| 5.12 | 0.045 | 0.052 | 0.051 | 0.052 | 0.055 | 0.058 |
| 5.38 | 0.046 | 0.044 | 0.045 | 0.048 | 0.049 | 0.050 |
| 5.62 | 0.033 | 0.035 | 0.039 | 0.042 | 0.043 | 0.043 |
| 5.88 | 0.031 | 0.032 | 0.032 | 0.034 | 0.035 | 0.035 |
| 6.12 | 0.024 | 0.025 | 0.026 | 0.028 | 0.029 | 0.027 |
| 6.38 | 0.015 | 0.020 | 0.021 | 0.023 | 0.021 | 0.019 |
| 6.62 | 0.017 | 0.017 | 0.016 | 0.016 | 0.014 | 0.013 |
| 6.88 | 0.013 | 0.011 | 0.010 | 0.010 | 0.009 | 0.010 |
| 7.12 | 0.008 | 0.006 | 0.006 | 0.006 | 0.007 | 0.007 |
| 7.38 | 0.003 | 0.003 | 0.004 | 0.004 | 0.005 | 0.006 |
| 7.62 | 0.001 | 0.002 | 0.002 | 0.003 | 0.004 | 0.005 |
| 7.88 | 0.000 | 0.001 | 0.002 | 0.003 | 0.003 | 0.004 |
| 8.12 | 0.000 | 0.001 | 0.002 | 0.002 | 0.003 | 0.003 |
| 8.38 | 0.000 | 0.001 | 0.002 | 0.002 | 0.002 | 0.003 |
| 8.62 | 0.001 | 0.001 | 0.002 | 0.002 | 0.002 | 0.002 |
| 8.88 | 0.001 | 0.001 | 0.001 | 0.001 | 0.001 | 0.002 |
| 9.12 | 0.001 | 0.001 | 0.001 | 0.001 | 0.001 | 0.001 |
| 9.38 | 0.001 | 0.001 | 0.001 | 0.001 | 0.001 | 0.001 |
| 9.62 | 0.000 | 0.000 | 0.000 | 0.001 | 0.001 | 0.001 |
| 9.88 | 0.000 | 0.000 | 0.000 | 0.000 | 0.001 | 0.001 |
| 10.12 | 0.000 | 0.000 | 0.000 | 0.000 | 0.000 | 0.001 |

The spectrum of Fe in 1/THz, smoothed by a Gaussian of σ = 0.15 THz, up to 12.6 THz and without the empty rows:

| THz | Harmonic | 300 K | 675 K | 1050 K | 1425 K | 1800 K |
| --- | --- | --- | --- | --- | --- | --- |
| 0.12 | 0.003 | 0.000 | 0.000 | 0.000 | 0.000 | 0.000 |
| 0.38 | 0.000 | 0.000 | 0.000 | 0.000 | 0.001 | 0.001 |
| 0.62 | 0.001 | 0.001 | 0.003 | 0.003 | 0.003 | 0.004 |
| 0.88 | 0.006 | 0.005 | 0.009 | 0.011 | 0.009 | 0.010 |
| 1.12 | 0.011 | 0.011 | 0.014 | 0.017 | 0.014 | 0.016 |
| 1.38 | 0.015 | 0.017 | 0.018 | 0.017 | 0.018 | 0.022 |
| 1.62 | 0.014 | 0.021 | 0.021 | 0.021 | 0.024 | 0.033 |
| 1.88 | 0.023 | 0.027 | 0.027 | 0.030 | 0.034 | 0.046 |
| 2.12 | 0.026 | 0.034 | 0.033 | 0.043 | 0.046 | 0.057 |
| 2.38 | 0.035 | 0.046 | 0.044 | 0.054 | 0.056 | 0.065 |
| 2.62 | 0.049 | 0.053 | 0.055 | 0.058 | 0.060 | 0.068 |
| 2.88 | 0.050 | 0.049 | 0.056 | 0.055 | 0.057 | 0.065 |
| 3.12 | 0.046 | 0.045 | 0.054 | 0.053 | 0.055 | 0.072 |
| 3.38 | 0.043 | 0.045 | 0.054 | 0.056 | 0.060 | 0.087 |
| 3.62 | 0.050 | 0.049 | 0.055 | 0.058 | 0.072 | 0.106 |
| 3.88 | 0.046 | 0.043 | 0.051 | 0.065 | 0.103 | 0.130 |
| 4.12 | 0.030 | 0.043 | 0.072 | 0.107 | 0.146 | 0.146 |
| 4.38 | 0.048 | 0.094 | 0.122 | 0.146 | 0.158 | 0.161 |
| 4.62 | 0.160 | 0.148 | 0.136 | 0.143 | 0.165 | 0.185 |
| 4.88 | 0.133 | 0.142 | 0.138 | 0.155 | 0.195 | 0.198 |
| 5.12 | 0.096 | 0.142 | 0.175 | 0.194 | 0.210 | 0.186 |
| 5.38 | 0.129 | 0.165 | 0.198 | 0.208 | 0.195 | 0.170 |
| 5.62 | 0.158 | 0.187 | 0.191 | 0.191 | 0.176 | 0.167 |
| 5.88 | 0.192 | 0.198 | 0.170 | 0.170 | 0.174 | 0.166 |
| 6.12 | 0.198 | 0.181 | 0.163 | 0.172 | 0.180 | 0.157 |
| 6.38 | 0.154 | 0.186 | 0.186 | 0.187 | 0.165 | 0.141 |
| 6.62 | 0.206 | 0.213 | 0.202 | 0.171 | 0.134 | 0.124 |
| 6.88 | 0.239 | 0.205 | 0.167 | 0.133 | 0.112 | 0.113 |
| 7.12 | 0.246 | 0.147 | 0.114 | 0.106 | 0.099 | 0.109 |
| 7.38 | 0.130 | 0.093 | 0.086 | 0.088 | 0.097 | 0.112 |
| 7.62 | 0.082 | 0.069 | 0.070 | 0.089 | 0.105 | 0.111 |
| 7.88 | 0.063 | 0.047 | 0.071 | 0.106 | 0.106 | 0.102 |
| 8.12 | 0.024 | 0.053 | 0.102 | 0.115 | 0.101 | 0.095 |
| 8.38 | 0.024 | 0.110 | 0.124 | 0.108 | 0.096 | 0.091 |
| 8.62 | 0.129 | 0.142 | 0.115 | 0.098 | 0.090 | 0.087 |
| 8.88 | 0.167 | 0.121 | 0.100 | 0.090 | 0.085 | 0.086 |
| 9.12 | 0.122 | 0.111 | 0.085 | 0.087 | 0.084 | 0.086 |
| 9.38 | 0.119 | 0.098 | 0.072 | 0.086 | 0.085 | 0.083 |
| 9.62 | 0.107 | 0.071 | 0.080 | 0.087 | 0.089 | 0.072 |
| 9.88 | 0.037 | 0.076 | 0.093 | 0.091 | 0.085 | 0.056 |
| 10.12 | 0.059 | 0.115 | 0.104 | 0.092 | 0.068 | 0.045 |
| 10.38 | 0.131 | 0.124 | 0.125 | 0.077 | 0.046 | 0.034 |
| 10.62 | 0.105 | 0.113 | 0.107 | 0.050 | 0.031 | 0.024 |
| 10.88 | 0.168 | 0.085 | 0.055 | 0.027 | 0.022 | 0.017 |
| 11.12 | 0.112 | 0.038 | 0.023 | 0.016 | 0.016 | 0.013 |
| 11.38 | 0.012 | 0.012 | 0.012 | 0.011 | 0.011 | 0.011 |
| 11.62 | 0.000 | 0.005 | 0.008 | 0.008 | 0.009 | 0.009 |
| 11.88 | 0.000 | 0.003 | 0.006 | 0.006 | 0.007 | 0.008 |
| 12.12 | 0.000 | 0.002 | 0.004 | 0.005 | 0.006 | 0.006 |
| 12.38 | 0.000 | 0.002 | 0.003 | 0.004 | 0.005 | 0.005 |
| 12.62 | 0.000 | 0.001 | 0.003 | 0.004 | 0.004 | 0.004 |

The spectrum of Ir in 1/THz, smoothed by a Gaussian of σ = 0.15 THz, up to 12.6 THz and without the empty rows:

| THz | Harmonic | 300 K | 675 K | 1050 K | 1425 K | 1800 K |
| --- | --- | --- | --- | --- | --- | --- |
| 0.12 | 0.009 | 0.000 | 0.000 | 0.000 | 0.001 | 0.001 |
| 0.38 | 0.001 | 0.001 | 0.002 | 0.002 | 0.003 | 0.005 |
| 0.62 | 0.002 | 0.006 | 0.012 | 0.013 | 0.016 | 0.022 |
| 0.88 | 0.027 | 0.023 | 0.040 | 0.048 | 0.048 | 0.060 |
| 1.12 | 0.061 | 0.057 | 0.084 | 0.090 | 0.086 | 0.106 |
| 1.38 | 0.101 | 0.100 | 0.125 | 0.126 | 0.130 | 0.162 |
| 1.62 | 0.118 | 0.148 | 0.165 | 0.172 | 0.193 | 0.236 |
| 1.88 | 0.184 | 0.206 | 0.212 | 0.227 | 0.260 | 0.308 |
| 2.12 | 0.225 | 0.266 | 0.260 | 0.295 | 0.339 | 0.368 |
| 2.38 | 0.286 | 0.356 | 0.332 | 0.376 | 0.415 | 0.411 |
| 2.62 | 0.409 | 0.413 | 0.406 | 0.419 | 0.431 | 0.403 |
| 2.88 | 0.415 | 0.406 | 0.420 | 0.390 | 0.360 | 0.325 |
| 3.12 | 0.407 | 0.361 | 0.350 | 0.309 | 0.268 | 0.244 |
| 3.38 | 0.292 | 0.272 | 0.261 | 0.233 | 0.209 | 0.197 |
| 3.62 | 0.214 | 0.207 | 0.200 | 0.179 | 0.167 | 0.157 |
| 3.88 | 0.167 | 0.157 | 0.152 | 0.132 | 0.136 | 0.130 |
| 4.12 | 0.117 | 0.114 | 0.118 | 0.111 | 0.121 | 0.114 |
| 4.38 | 0.100 | 0.095 | 0.099 | 0.112 | 0.107 | 0.100 |
| 4.62 | 0.091 | 0.098 | 0.089 | 0.103 | 0.090 | 0.091 |
| 4.88 | 0.109 | 0.094 | 0.082 | 0.092 | 0.089 | 0.083 |
| 5.12 | 0.061 | 0.086 | 0.087 | 0.092 | 0.087 | 0.071 |
| 5.38 | 0.085 | 0.090 | 0.086 | 0.082 | 0.073 | 0.057 |
| 5.62 | 0.091 | 0.085 | 0.070 | 0.063 | 0.056 | 0.046 |
| 5.88 | 0.092 | 0.072 | 0.052 | 0.047 | 0.043 | 0.039 |
| 6.12 | 0.061 | 0.048 | 0.039 | 0.039 | 0.038 | 0.034 |
| 6.38 | 0.028 | 0.032 | 0.037 | 0.034 | 0.032 | 0.029 |
| 6.62 | 0.038 | 0.029 | 0.035 | 0.029 | 0.026 | 0.025 |
| 6.88 | 0.031 | 0.024 | 0.026 | 0.024 | 0.023 | 0.021 |
| 7.12 | 0.028 | 0.018 | 0.020 | 0.021 | 0.019 | 0.019 |
| 7.38 | 0.016 | 0.016 | 0.017 | 0.016 | 0.015 | 0.016 |
| 7.62 | 0.019 | 0.014 | 0.012 | 0.012 | 0.013 | 0.015 |
| 7.88 | 0.013 | 0.009 | 0.009 | 0.011 | 0.012 | 0.012 |
| 8.12 | 0.005 | 0.005 | 0.009 | 0.011 | 0.010 | 0.011 |
| 8.38 | 0.002 | 0.007 | 0.010 | 0.010 | 0.009 | 0.010 |
| 8.62 | 0.007 | 0.008 | 0.009 | 0.009 | 0.008 | 0.009 |
| 8.88 | 0.009 | 0.009 | 0.008 | 0.008 | 0.008 | 0.008 |
| 9.12 | 0.009 | 0.009 | 0.007 | 0.008 | 0.008 | 0.008 |
| 9.38 | 0.009 | 0.008 | 0.005 | 0.007 | 0.007 | 0.007 |
| 9.62 | 0.008 | 0.005 | 0.006 | 0.007 | 0.007 | 0.006 |
| 9.88 | 0.002 | 0.005 | 0.007 | 0.006 | 0.006 | 0.005 |
| 10.12 | 0.005 | 0.008 | 0.007 | 0.006 | 0.005 | 0.004 |
| 10.38 | 0.011 | 0.008 | 0.008 | 0.005 | 0.004 | 0.003 |
| 10.62 | 0.006 | 0.007 | 0.007 | 0.004 | 0.003 | 0.002 |
| 10.88 | 0.012 | 0.006 | 0.004 | 0.002 | 0.002 | 0.002 |
| 11.12 | 0.008 | 0.003 | 0.002 | 0.002 | 0.002 | 0.001 |
| 11.38 | 0.001 | 0.001 | 0.001 | 0.001 | 0.001 | 0.001 |
| 11.62 | 0.000 | 0.000 | 0.001 | 0.001 | 0.001 | 0.001 |
| 11.88 | 0.000 | 0.000 | 0.001 | 0.001 | 0.001 | 0.001 |
| 12.12 | 0.000 | 0.000 | 0.000 | 0.001 | 0.001 | 0.001 |
| 12.38 | 0.000 | 0.000 | 0.000 | 0.000 | 0.001 | 0.001 |
| 12.62 | 0.000 | 0.000 | 0.000 | 0.000 | 0.001 | 0.001 |

The spectrum of Pt in 1/THz, smoothed by a Gaussian of σ = 0.15 THz, up to 12.6 THz and without the empty rows:

| THz | Harmonic | 300 K | 675 K | 1050 K | 1425 K | 1800 K |
| --- | --- | --- | --- | --- | --- | --- |
| 0.12 | 0.009 | 0.000 | 0.001 | 0.001 | 0.001 | 0.002 |
| 0.38 | 0.001 | 0.001 | 0.003 | 0.004 | 0.005 | 0.008 |
| 0.62 | 0.005 | 0.011 | 0.018 | 0.021 | 0.025 | 0.032 |
| 0.88 | 0.053 | 0.043 | 0.063 | 0.074 | 0.080 | 0.087 |
| 1.12 | 0.121 | 0.117 | 0.141 | 0.144 | 0.152 | 0.164 |
| 1.38 | 0.213 | 0.216 | 0.234 | 0.222 | 0.237 | 0.266 |
| 1.62 | 0.271 | 0.301 | 0.315 | 0.317 | 0.326 | 0.371 |
| 1.88 | 0.353 | 0.363 | 0.373 | 0.391 | 0.389 | 0.416 |
| 2.12 | 0.386 | 0.391 | 0.382 | 0.404 | 0.404 | 0.404 |
| 2.38 | 0.355 | 0.389 | 0.356 | 0.372 | 0.374 | 0.368 |
| 2.62 | 0.330 | 0.350 | 0.329 | 0.327 | 0.323 | 0.318 |
| 2.88 | 0.301 | 0.281 | 0.290 | 0.274 | 0.274 | 0.264 |
| 3.12 | 0.221 | 0.227 | 0.249 | 0.237 | 0.239 | 0.223 |
| 3.38 | 0.209 | 0.213 | 0.227 | 0.222 | 0.214 | 0.202 |
| 3.62 | 0.219 | 0.217 | 0.212 | 0.206 | 0.203 | 0.180 |
| 3.88 | 0.208 | 0.206 | 0.197 | 0.182 | 0.175 | 0.147 |
| 4.12 | 0.221 | 0.179 | 0.155 | 0.140 | 0.125 | 0.109 |
| 4.38 | 0.153 | 0.120 | 0.101 | 0.098 | 0.085 | 0.079 |
| 4.62 | 0.073 | 0.076 | 0.068 | 0.069 | 0.063 | 0.061 |
| 4.88 | 0.067 | 0.061 | 0.050 | 0.051 | 0.052 | 0.051 |
| 5.12 | 0.038 | 0.047 | 0.042 | 0.043 | 0.043 | 0.042 |
| 5.38 | 0.031 | 0.035 | 0.035 | 0.036 | 0.035 | 0.034 |
| 5.62 | 0.024 | 0.028 | 0.029 | 0.029 | 0.029 | 0.028 |
| 5.88 | 0.026 | 0.026 | 0.024 | 0.024 | 0.025 | 0.024 |
| 6.12 | 0.024 | 0.022 | 0.019 | 0.020 | 0.021 | 0.020 |
| 6.38 | 0.016 | 0.017 | 0.017 | 0.018 | 0.018 | 0.016 |
| 6.62 | 0.016 | 0.015 | 0.015 | 0.014 | 0.014 | 0.013 |
| 6.88 | 0.014 | 0.012 | 0.011 | 0.010 | 0.010 | 0.010 |
| 7.12 | 0.012 | 0.008 | 0.007 | 0.007 | 0.007 | 0.008 |
| 7.38 | 0.005 | 0.004 | 0.005 | 0.005 | 0.006 | 0.007 |
| 7.62 | 0.001 | 0.002 | 0.003 | 0.004 | 0.005 | 0.006 |
| 7.88 | 0.001 | 0.001 | 0.002 | 0.004 | 0.004 | 0.005 |
| 8.12 | 0.000 | 0.001 | 0.002 | 0.003 | 0.004 | 0.004 |
| 8.38 | 0.000 | 0.002 | 0.002 | 0.003 | 0.003 | 0.004 |
| 8.62 | 0.001 | 0.002 | 0.002 | 0.003 | 0.003 | 0.003 |
| 8.88 | 0.002 | 0.002 | 0.002 | 0.002 | 0.003 | 0.003 |
| 9.12 | 0.001 | 0.002 | 0.002 | 0.002 | 0.002 | 0.003 |
| 9.38 | 0.001 | 0.001 | 0.001 | 0.002 | 0.002 | 0.002 |
| 9.62 | 0.001 | 0.001 | 0.001 | 0.002 | 0.002 | 0.002 |
| 9.88 | 0.000 | 0.001 | 0.001 | 0.002 | 0.002 | 0.002 |
| 10.12 | 0.000 | 0.001 | 0.001 | 0.001 | 0.001 | 0.001 |
| 10.38 | 0.001 | 0.001 | 0.001 | 0.001 | 0.001 | 0.001 |
| 10.62 | 0.001 | 0.001 | 0.001 | 0.001 | 0.001 | 0.001 |
| 10.88 | 0.001 | 0.001 | 0.001 | 0.001 | 0.001 | 0.001 |
| 11.12 | 0.001 | 0.000 | 0.000 | 0.000 | 0.001 | 0.001 |
| 11.38 | 0.000 | 0.000 | 0.000 | 0.000 | 0.000 | 0.001 |

The spectrum of Ti in 1/THz, smoothed by a Gaussian of σ = 0.15 THz, up to 12.6 THz and without the empty rows:

| THz | Harmonic | 300 K | 675 K | 1050 K | 1425 K | 1800 K |
| --- | --- | --- | --- | --- | --- | --- |
| 0.12 | 0.002 | 0.000 | 0.000 | 0.000 | 0.000 | 0.000 |
| 0.38 | 0.000 | 0.000 | 0.000 | 0.000 | 0.001 | 0.001 |
| 0.62 | 0.000 | 0.001 | 0.002 | 0.002 | 0.003 | 0.003 |
| 0.88 | 0.004 | 0.004 | 0.007 | 0.008 | 0.008 | 0.009 |
| 1.12 | 0.009 | 0.009 | 0.012 | 0.013 | 0.012 | 0.013 |
| 1.38 | 0.011 | 0.013 | 0.013 | 0.013 | 0.013 | 0.016 |
| 1.62 | 0.009 | 0.014 | 0.014 | 0.014 | 0.016 | 0.020 |
| 1.88 | 0.014 | 0.016 | 0.017 | 0.017 | 0.020 | 0.023 |
| 2.12 | 0.016 | 0.019 | 0.018 | 0.020 | 0.024 | 0.029 |
| 2.38 | 0.018 | 0.024 | 0.023 | 0.028 | 0.033 | 0.041 |
| 2.62 | 0.027 | 0.032 | 0.037 | 0.040 | 0.044 | 0.053 |
| 2.88 | 0.041 | 0.040 | 0.048 | 0.047 | 0.051 | 0.061 |
| 3.12 | 0.045 | 0.046 | 0.053 | 0.053 | 0.058 | 0.068 |
| 3.38 | 0.050 | 0.054 | 0.061 | 0.062 | 0.065 | 0.072 |
| 3.62 | 0.061 | 0.061 | 0.062 | 0.061 | 0.067 | 0.075 |
| 3.88 | 0.055 | 0.052 | 0.053 | 0.054 | 0.068 | 0.082 |
| 4.12 | 0.035 | 0.038 | 0.050 | 0.064 | 0.082 | 0.104 |
| 4.38 | 0.028 | 0.052 | 0.071 | 0.093 | 0.115 | 0.141 |
| 4.62 | 0.078 | 0.101 | 0.111 | 0.136 | 0.171 | 0.184 |
| 4.88 | 0.138 | 0.190 | 0.187 | 0.201 | 0.230 | 0.228 |
| 5.12 | 0.248 | 0.291 | 0.273 | 0.257 | 0.273 | 0.268 |
| 5.38 | 0.346 | 0.308 | 0.304 | 0.289 | 0.305 | 0.297 |
| 5.62 | 0.278 | 0.296 | 0.311 | 0.308 | 0.324 | 0.319 |
| 5.88 | 0.330 | 0.320 | 0.310 | 0.309 | 0.327 | 0.312 |
| 6.12 | 0.311 | 0.307 | 0.299 | 0.315 | 0.308 | 0.265 |
| 6.38 | 0.254 | 0.304 | 0.304 | 0.308 | 0.250 | 0.200 |
| 6.62 | 0.304 | 0.297 | 0.284 | 0.239 | 0.166 | 0.144 |
| 6.88 | 0.257 | 0.236 | 0.200 | 0.145 | 0.109 | 0.112 |
| 7.12 | 0.227 | 0.146 | 0.109 | 0.087 | 0.085 | 0.103 |
| 7.38 | 0.111 | 0.072 | 0.064 | 0.066 | 0.082 | 0.111 |
| 7.62 | 0.046 | 0.040 | 0.048 | 0.068 | 0.094 | 0.119 |
| 7.88 | 0.027 | 0.028 | 0.053 | 0.089 | 0.112 | 0.114 |
| 8.12 | 0.013 | 0.035 | 0.080 | 0.110 | 0.117 | 0.098 |
| 8.38 | 0.028 | 0.069 | 0.113 | 0.119 | 0.102 | 0.075 |
| 8.62 | 0.090 | 0.106 | 0.126 | 0.110 | 0.077 | 0.056 |
| 8.88 | 0.124 | 0.122 | 0.107 | 0.086 | 0.053 | 0.040 |
| 9.12 | 0.155 | 0.109 | 0.070 | 0.056 | 0.034 | 0.028 |
| 9.38 | 0.128 | 0.073 | 0.037 | 0.030 | 0.022 | 0.019 |
| 9.62 | 0.065 | 0.032 | 0.019 | 0.018 | 0.015 | 0.015 |
| 9.88 | 0.005 | 0.011 | 0.011 | 0.012 | 0.010 | 0.012 |
| 10.12 | 0.003 | 0.007 | 0.007 | 0.008 | 0.008 | 0.010 |
| 10.38 | 0.004 | 0.004 | 0.005 | 0.006 | 0.007 | 0.009 |
| 10.62 | 0.001 | 0.003 | 0.004 | 0.005 | 0.006 | 0.007 |
| 10.88 | 0.001 | 0.002 | 0.003 | 0.004 | 0.005 | 0.006 |
| 11.12 | 0.001 | 0.001 | 0.002 | 0.004 | 0.004 | 0.005 |
| 11.38 | 0.000 | 0.001 | 0.002 | 0.003 | 0.004 | 0.004 |
| 11.62 | 0.000 | 0.001 | 0.002 | 0.003 | 0.003 | 0.003 |
| 11.88 | 0.000 | 0.001 | 0.001 | 0.002 | 0.002 | 0.003 |
| 12.12 | 0.000 | 0.001 | 0.001 | 0.002 | 0.002 | 0.002 |
| 12.38 | 0.000 | 0.001 | 0.001 | 0.001 | 0.001 | 0.002 |
| 12.62 | 0.000 | 0.000 | 0.001 | 0.001 | 0.001 | 0.002 |

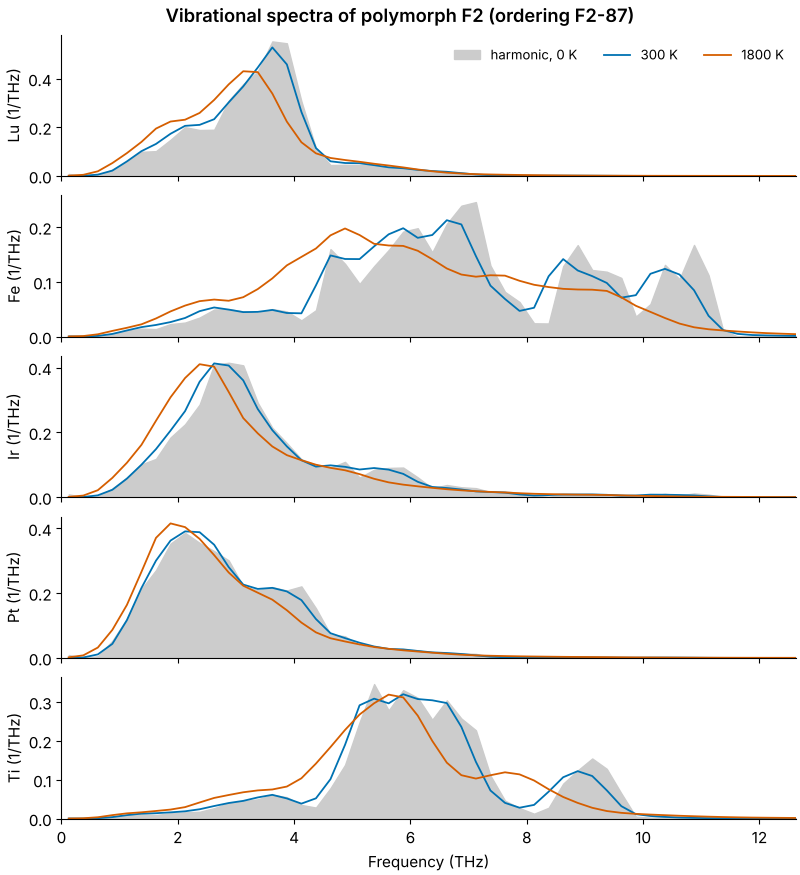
Each element's vibrational spectrum in polymorph F2 (ordering F2-87), from its velocities at 300 and 1800 K, over the harmonic spectrum of the same box at 0 K (grey). Each curve has an area of 1.

Each element's mean frequency is the first moment of its spectrum before smoothing, from 0.2 THz to a quarter above the highest harmonic mode. Broad tails count in it, so it can rise while the peaks fall. The table has it in THz, with the error from the scatter between parts of the run, and its change from the harmonic one.

| Element | Harmonic | 300 K | 675 K | 1050 K | 1425 K | 1800 K |
| --- | --- | --- | --- | --- | --- | --- |
| Lu | 3.32 | 3.30 ± 0.01 (−0.8%) | 3.24 ± 0.02 (−2.4%) | 3.22 ± 0.01 (−3.2%) | 3.17 ± 0.02 (−4.7%) | 3.10 ± 0.01 (−6.7%) |
| Fe | 7.01 | 6.79 ± 0.05 (−3.1%) | 6.65 ± 0.07 (−5.0%) | 6.42 ± 0.04 (−8.4%) | 6.21 ± 0.02 (−11.3%) | 5.99 ± 0.03 (−14.5%) |
| Ir | 3.51 | 3.43 ± 0.01 (−2.5%) | 3.36 ± 0.03 (−4.3%) | 3.31 ± 0.02 (−5.7%) | 3.24 ± 0.03 (−7.9%) | 3.12 ± 0.02 (−11.1%) |
| Pt | 2.89 | 2.87 ± 0.02 (−0.7%) | 2.82 ± 0.03 (−2.5%) | 2.80 ± 0.01 (−3.1%) | 2.78 ± 0.02 (−4.0%) | 2.71 ± 0.02 (−6.2%) |
| Ti | 6.23 | 6.09 ± 0.03 (−2.2%) | 6.03 ± 0.03 (−3.2%) | 5.99 ± 0.02 (−3.9%) | 5.84 ± 0.03 (−6.3%) | 5.72 ± 0.01 (−8.1%) |

### Over the orderings

Averaged over these orderings, with their spread and their mean error in quadrature, the volume at 300 K is 16.376 ± 0.004 Å³ per atom, the volume's expansion is 35 ± 1 × 10⁻⁶/K and the heat capacity is 3.29 ± 0.05 k per atom.

## Surface energies, cleavage and equilibrium shape of LuTiFeIrPt, polymorph F2

### Set-up

The slabs are cut from F2-1, the ordering of polymorph F2 that stands for the most weight at 300 K, 67%. Miller indices refer to the conventional P-1 cell with a = 9.342, b = 9.357 and c = 9.650 Å, α = 105.0°, β = 105.6° and γ = 117.0°.

A face's energy γ is what it costs to make a unit of its area, found from a slab with two faces: γ = (E_slab − N e_crystal)/2A, where the slab has N atoms and A is the area of one side. It sets which faces a crystal shows, where it cleaves, and how much small particles or thin films pay for their surface.

The many faces and cuts are ranked first in PET-OMat, an open machine-learned potential trained on PBE and PBE+U, with the D3 dispersion correction added. D3 alone treats Fe as Cu, Ir as Au and Pt as Au. The faces tried are the lattice's densest planes and those whose planes of atoms lie furthest apart. Each is cut between every two planes of atoms, through a plane whose atoms can be shared between the two sides, and along the path that breaks the weakest bonds, which needn't be flat. Every slab has the crystal's own composition. The lowest cuts are relaxed with their middle held, first in their own symmetry and then after a random shake of 0.1 Å.

### The ranking in PET-OMat

| Face | Spacing of lattice planes (Å) | Widest empty space between planes of atoms (Å) | Faces of its kind, with their opposites |
| --- | --- | --- | --- |
| (001) | 8.32 | 1.33 | 2 |
| (1 −1 0) | 7.97 | 1.27 | 2 |
| (010) | 7.47 | 0.71 | 2 |
| (1 0 −1) | 7.46 | 0.72 | 2 |
| (0 1 −1) | 7.44 | 0.61 | 2 |
| (100) | 7.43 | 0.60 | 2 |
| (−1 1 1) | 5.78 | 0.48 | 2 |
| (1 −1 1) | 5.74 | 0.60 | 2 |
| (1 1 −1) | 4.89 | 1.14 | 2 |
| (011) | 4.63 | 0.39 | 2 |
| (1 1 −2) | 4.21 | 1.18 | 2 |
| (110) | 4.21 | 1.15 | 2 |

For the cuts that were relaxed the program returned the following, with energies in J/m². Each relaxation has at most 90 steps, and a shake is kept only if it gains over 0.02 J/m² and 4%. A result is rejected if an atom moves over 3 Å, atoms come too close, the slab swells by 2.4 Å or its surface energy falls below −0.03 J/m², which may also drop a real reconstruction. Broken bonds are counted for one surface cell, whose area is given. A bond's cutoff is put in the widest gap among that pair's distances in the crystal, between 1.15 and 1.4 times the shortest, which gives 3.00 Å for Fe–Fe, 3.10 Å for Fe–Ir, 4.09 Å for Fe–Lu, 3.32 Å for Fe–Pt, 3.40 Å for Fe–Ti, 3.59 Å for Ir–Ir, 3.58 Å for Ir–Pt, 3.63 Å for Ir–Lu, 4.34 Å for Lu–Lu, 3.58 Å for Lu–Pt, 3.99 Å for Lu–Ti, 3.34 Å for Ir–Ti, 3.40 Å for Pt–Ti and 3.41 Å for Ti–Ti.

| Face | Atoms | Area (Å²) | Like sides | Broken bonds | Largest move (Å) | As cut | Relaxed | Shaken |
| --- | --- | --- | --- | --- | --- | --- | --- | --- |
| (1 −1 0) | 80 | 81.3 | no | 12 Lu–Pt, 2 Pt–Ti, 5 Ir–Pt, 8 Ir–Lu, 2 Ir–Ti, 2 Ir–Ir, 12 Lu–Lu | 0.42 | 2.418 | 2.172 | 2.172 |
| (1 −1 0) | 80 | 81.3 | yes | 12 Lu–Pt, 2 Pt–Ti, 4 Ir–Pt, 8 Ir–Lu, 2 Ir–Ti, 2 Ir–Ir, 12 Lu–Lu | 0.41 | 2.428 | 2.175 | 2.175 |
| (1 −1 0) | 80 | 81.3 | yes | 8 Ir–Lu, 2 Ir–Ir, 6 Ir–Pt, 2 Ir–Ti, 12 Lu–Pt, 2 Pt–Ti, 12 Lu–Lu | 0.50 | 2.445 | 2.176 | 2.176 |
| (1 −1 0) | 80 | 81.3 | yes | 12 Lu–Pt, 2 Pt–Ti, 4 Ir–Pt, 8 Ir–Lu, 2 Ir–Ir, 2 Ir–Ti, 12 Lu–Lu | 0.45 | 2.434 | 2.176 | 2.176 |
| (1 −1 0) | 80 | 81.3 | yes | 8 Ir–Lu, 6 Ir–Pt, 2 Ir–Ti, 2 Ir–Ir, 12 Lu–Pt, 2 Pt–Ti, 12 Lu–Lu | 0.43 | 2.444 | 2.178 | 2.178 |
| (1 1 −1) | 80 | 132.7 | no | 10 Ir–Ti, 8 Fe–Ir, 5 Ir–Pt, 10 Ir–Lu, 8 Lu–Ti, 4 Lu–Lu, 10 Lu–Pt, 8 Fe–Ti, 6 Pt–Ti, 3 Ir–Ir | 0.62 | 2.654 | 2.342 | 2.342 |
| (1 1 −1) | 80 | 132.7 | no | 6 Ir–Pt, 10 Ir–Lu, 10 Ir–Ti, 8 Fe–Ir, 2 Ir–Ir, 8 Lu–Ti, 4 Lu–Lu, 10 Lu–Pt, 8 Fe–Ti, 6 Pt–Ti | 0.52 | 2.638 | 2.342 | 2.342 |
| (1 1 −1) | 80 | 132.7 | no | 4 Ir–Pt, 10 Ir–Ti, 8 Fe–Ir, 10 Ir–Lu, 4 Ir–Ir, 8 Lu–Ti, 4 Lu–Lu, 10 Lu–Pt, 8 Fe–Ti, 6 Pt–Ti | 0.60 | 2.651 | 2.345 | 2.345 |
| (1 1 −1) | 80 | 132.7 | no | 10 Ir–Lu, 8 Lu–Ti, 4 Lu–Lu, 10 Lu–Pt, 8 Fe–Ti, 10 Ir–Ti, 6 Pt–Ti, 3 Ir–Ir, 5 Ir–Pt, 8 Fe–Ir | 0.50 | 2.639 | 2.350 | 2.350 |
| (−1 1 1) | 80 | 112.2 | no | 2 Fe–Fe, 4 Fe–Ti, 2 Fe–Pt, 6 Fe–Lu, 2 Fe–Ir, 6 Ir–Ti, 6 Ir–Pt, 8 Ir–Lu, 6 Pt–Ti, 8 Lu–Ti, 6 Lu–Pt, 2 Ir–Ir, 4 Lu–Lu | 0.51 | 2.604 | 2.405 | 2.405 |
| (−1 1 1) | 80 | 112.2 | no | 8 Ir–Ti, 3 Fe–Ir, 4 Ir–Lu, 5 Ir–Pt, 1 Ir–Ir, 6 Fe–Lu, 2 Fe–Fe, 4 Fe–Ti, 1 Fe–Pt, 8 Lu–Ti, 4 Pt–Ti, 10 Lu–Pt, 4 Lu–Lu | 0.46 | 2.613 | 2.416 | 2.416 |
| (110) | 120 | 153.8 | no | 12 Lu–Pt, 9 Pt–Ti, 6 Ir–Pt, 10 Ir–Lu, 7 Ir–Ti, 3 Ir–Ir, 12 Fe–Ti, 12 Lu–Ti, 6 Fe–Ir, 2 Fe–Fe, 2 Fe–Pt, 2 Fe–Lu, 4 Lu–Lu | 0.64 | 2.727 | 2.423 | 2.423 |
| (1 1 −2) | 120 | 153.9 | no | 12 Lu–Pt, 9 Pt–Ti, 7 Ir–Pt, 12 Fe–Ti, 7 Ir–Ti, 12 Lu–Ti, 10 Ir–Lu, 2 Ir–Ir, 7 Fe–Ir, 2 Fe–Lu, 2 Fe–Fe, 1 Fe–Pt, 4 Lu–Lu | 0.63 | 2.732 | 2.432 | 2.432 |
| (0 1 −1) | 80 | 87.1 | no | 6 Fe–Ti, 4 Ir–Ti, 6 Lu–Ti, 5 Pt–Ti, 10 Lu–Pt, 1 Fe–Pt, 5 Ir–Pt, 1 Fe–Lu, 3 Fe–Ir, 1 Fe–Fe, 3 Ir–Lu, 4 Lu–Lu | 0.81 | 2.701 | 2.433 | 2.433 |
| (100) | 80 | 87.2 | no | 6 Lu–Ti, 5 Ir–Ti, 6 Fe–Ti, 4 Pt–Ti, 1 Fe–Pt, 8 Lu–Pt, 1 Ir–Pt, 1 Fe–Fe, 1 Fe–Lu, 3 Fe–Ir, 5 Ir–Lu, 3 Ir–Ir, 4 Lu–Lu | 0.90 | 2.742 | 2.439 | 2.439 |
| (011) | 80 | 140.1 | no | 10 Fe–Ti, 9 Pt–Ti, 9 Lu–Ti, 7 Ir–Ti, 1 Ti–Ti, 5 Fe–Lu, 5 Fe–Ir, 3 Fe–Pt, 3 Fe–Fe, 9 Ir–Pt, 7 Ir–Lu, 10 Lu–Pt, 4 Lu–Lu | 0.63 | 2.719 | 2.440 | 2.440 |
| (011) | 160 | 280.1 | no | 20 Fe–Ti, 18 Pt–Ti, 18 Lu–Ti, 14 Ir–Ti, 2 Ti–Ti, 10 Fe–Lu, 10 Fe–Ir, 6 Fe–Pt, 6 Fe–Fe, 18 Ir–Pt, 14 Ir–Lu, 20 Lu–Pt, 8 Lu–Lu | 0.63 | 2.719 | 2.440 | 2.440 |
| (−1 1 1) | 160 | 224.4 | no | 12 Pt–Ti, 14 Lu–Ti, 12 Ir–Ti, 12 Fe–Ti, 2 Ti–Ti, 6 Fe–Ir, 8 Ir–Lu, 10 Ir–Pt, 2 Ir–Ir, 12 Fe–Lu, 4 Fe–Fe, 2 Fe–Pt, 20 Lu–Pt, 8 Lu–Lu | 0.46 | 2.656 | 2.442 | 2.442 |
| (−1 1 1) | 80 | 112.2 | no | 6 Pt–Ti, 7 Lu–Ti, 6 Ir–Ti, 6 Fe–Ti, 1 Ti–Ti, 3 Fe–Ir, 4 Ir–Lu, 5 Ir–Pt, 1 Ir–Ir, 6 Fe–Lu, 2 Fe–Fe, 1 Fe–Pt, 10 Lu–Pt, 4 Lu–Lu | 0.46 | 2.656 | 2.442 | 2.442 |
| (001) | 80 | 77.9 | no | 2 Fe–Pt, 2 Fe–Lu, 2 Fe–Ir, 4 Fe–Ti, 2 Fe–Fe, 4 Ir–Ti, 6 Lu–Ti, 6 Pt–Ti, 4 Ir–Lu, 3 Ir–Pt, 6 Lu–Pt, 2 Lu–Lu | 0.51 | 2.717 | 2.446 | 2.446 |
| (0 1 −1) | 80 | 87.1 | no | 4 Ir–Lu, 9 Lu–Pt, 3 Lu–Lu, 3 Fe–Lu, 7 Lu–Ti, 6 Fe–Ti, 4 Ir–Ti, 4 Pt–Ti, 4 Ir–Pt, 3 Fe–Pt, 3 Fe–Ir, 1 Fe–Fe | 0.49 | 2.742 | 2.455 | 2.455 |
| (0 1 −1) | 160 | 174.2 | no | 8 Ir–Lu, 18 Lu–Pt, 6 Lu–Lu, 6 Fe–Lu, 14 Lu–Ti, 12 Fe–Ti, 8 Ir–Ti, 8 Pt–Ti, 8 Ir–Pt, 6 Fe–Pt, 6 Fe–Ir, 2 Fe–Fe | 0.49 | 2.742 | 2.455 | 2.455 |
| (0 1 −1) | 80 | 87.1 | no | 6 Fe–Ti, 4 Ir–Ti, 6 Lu–Ti, 4 Pt–Ti, 10 Lu–Pt, 4 Ir–Pt, 3 Fe–Pt, 1 Fe–Lu, 3 Fe–Ir, 1 Fe–Fe, 3 Ir–Lu, 4 Lu–Lu | 0.63 | 2.730 | 2.455 | 2.455 |
| (100) | 80 | 87.2 | no | 8 Lu–Pt, 5 Pt–Ti, 1 Fe–Pt, 5 Ir–Pt, 5 Ir–Lu, 4 Lu–Lu, 1 Fe–Lu, 6 Lu–Ti, 3 Fe–Ir, 6 Fe–Ti, 1 Fe–Fe, 4 Ir–Ti, 2 Ir–Ir | 0.64 | 2.752 | 2.455 | 2.455 |
| (100) | 160 | 174.4 | no | 8 Ir–Lu, 6 Fe–Lu, 18 Lu–Pt, 14 Lu–Ti, 6 Lu–Lu, 8 Pt–Ti, 4 Ir–Pt, 12 Fe–Ti, 2 Fe–Pt, 2 Fe–Fe, 10 Fe–Ir, 8 Ir–Ti | 0.52 | 2.744 | 2.458 | 2.458 |
| (100) | 80 | 87.2 | no | 4 Ir–Lu, 3 Fe–Lu, 9 Lu–Pt, 7 Lu–Ti, 3 Lu–Lu, 4 Pt–Ti, 2 Ir–Pt, 6 Fe–Ti, 1 Fe–Pt, 1 Fe–Fe, 5 Fe–Ir, 4 Ir–Ti | 0.52 | 2.744 | 2.458 | 2.458 |
| (011) | 80 | 140.1 | no | 10 Fe–Ti, 8 Ir–Ti, 8 Lu–Ti, 6 Pt–Ti, 2 Ti–Ti, 2 Fe–Pt, 10 Lu–Pt, 3 Ir–Pt, 4 Ir–Ir, 7 Ir–Lu, 6 Fe–Ir, 4 Lu–Lu, 5 Fe–Lu, 3 Fe–Fe | 0.50 | 2.711 | 2.461 | 2.461 |
| (011) | 160 | 280.1 | no | 12 Fe–Ir, 10 Fe–Lu, 6 Fe–Fe, 20 Fe–Ti, 16 Ir–Ti, 6 Ir–Pt, 14 Ir–Lu, 16 Lu–Ti, 12 Pt–Ti, 4 Ti–Ti, 4 Fe–Pt, 20 Lu–Pt, 8 Ir–Ir, 8 Lu–Lu | 0.50 | 2.712 | 2.464 | 2.464 |
| (1 1 −2) | 120 | 153.9 | no | 2 Fe–Lu, 5 Lu–Lu, 15 Lu–Pt, 11 Lu–Ti, 9 Ir–Lu, 8 Pt–Ti, 1 Fe–Pt, 7 Ir–Pt, 12 Fe–Ti, 7 Ir–Ti, 2 Ir–Ir, 7 Fe–Ir, 2 Fe–Fe | 0.60 | 2.744 | 2.464 | 2.464 |
| (001) | 80 | 77.9 | no | 2 Fe–Fe, 4 Fe–Ti, 2 Fe–Pt, 2 Fe–Lu, 2 Fe–Ir, 4 Ir–Ti, 4 Ir–Pt, 4 Ir–Lu, 10 Lu–Pt, 4 Lu–Lu, 4 Lu–Ti, 4 Pt–Ti | 0.50 | 2.777 | 2.467 | 2.467 |
| (100) | 80 | 87.2 | no | 10 Lu–Pt, 4 Pt–Ti, 2 Ir–Pt, 6 Fe–Ti, 5 Fe–Lu, 1 Fe–Pt, 1 Fe–Fe, 5 Fe–Ir, 4 Ir–Ti, 3 Ir–Lu, 2 Lu–Lu, 8 Lu–Ti | 0.56 | 2.737 | 2.476 | 2.476 |
| (100) | 80 | 87.2 | no | 10 Lu–Pt, 1 Ir–Pt, 4 Pt–Ti, 5 Fe–Lu, 2 Lu–Lu, 8 Lu–Ti, 3 Ir–Lu, 4 Ir–Ti, 6 Fe–Ti, 5 Fe–Ir, 1 Fe–Pt, 1 Fe–Fe | 0.49 | 2.700 | 2.477 | 2.477 |
| (011) | 80 | 140.1 | no | 10 Fe–Ti, 12 Pt–Ti, 10 Lu–Ti, 6 Ir–Ti, 5 Fe–Lu, 5 Fe–Ir, 3 Fe–Pt, 3 Fe–Fe, 10 Lu–Pt, 9 Ir–Pt, 7 Ir–Lu, 4 Lu–Lu | 0.58 | 2.743 | 2.481 | 2.481 |
| (001) | 80 | 77.9 | no | 2 Fe–Pt, 9 Lu–Pt, 5 Pt–Ti, 3 Ir–Pt, 3 Ir–Lu, 3 Lu–Lu, 2 Fe–Lu, 5 Lu–Ti, 2 Fe–Fe, 4 Fe–Ti, 2 Fe–Ir, 4 Ir–Ti | 0.57 | 2.760 | 2.490 | 2.490 |
| (100) | 160 | 174.4 | yes | 2 Ir–Pt, 8 Ir–Ti, 16 Fe–Ir, 6 Ir–Lu, 10 Fe–Lu, 2 Fe–Fe, 12 Fe–Ti, 20 Lu–Pt, 8 Pt–Ti, 4 Lu–Lu, 16 Lu–Ti | 1.09 | 2.786 | 2.510 | 2.509 |
| (1 1 −2) | 120 | 153.9 | yes | 4 Ir–Pt, 10 Ir–Lu, 6 Ir–Ti, 10 Fe–Ir, 2 Ir–Ir, 2 Fe–Fe, 12 Fe–Ti, 6 Fe–Pt, 6 Fe–Lu, 16 Lu–Pt, 6 Pt–Ti, 8 Lu–Ti, 8 Lu–Lu | 1.67 | 2.907 | 2.511 | 2.511 |
| (001) | 80 | 77.9 | no | 4 Ir–Pt, 2 Fe–Pt, 7 Lu–Pt, 5 Pt–Ti, 5 Ir–Lu, 2 Fe–Lu, 5 Lu–Ti, 3 Lu–Lu, 2 Fe–Fe, 4 Fe–Ti, 2 Fe–Ir, 4 Ir–Ti | 0.57 | 2.796 | 2.512 | 2.512 |
| (110) | 120 | 153.8 | no | 10 Ir–Lu, 5 Ir–Pt, 7 Ir–Ti, 3 Ir–Ir, 12 Fe–Ti, 12 Lu–Ti, 11 Pt–Ti, 6 Fe–Ir, 2 Fe–Fe, 2 Fe–Pt, 2 Fe–Lu, 12 Lu–Pt, 4 Lu–Lu | 0.54 | 2.792 | 2.519 | 2.519 |
| (010) | 160 | 173.6 | no | 12 Fe–Ti, 8 Ir–Ti, 10 Lu–Ti, 12 Pt–Ti, 2 Ti–Ti, 8 Ir–Pt, 2 Fe–Pt, 28 Lu–Pt, 6 Fe–Lu, 6 Fe–Ir, 2 Fe–Fe, 2 Ir–Lu, 4 Lu–Lu | 0.39 | 2.809 | 2.538 | 2.538 |
| (0 1 −1) | 160 | 174.2 | yes | 10 Ir–Pt, 8 Ir–Ti, 6 Fe–Ir, 6 Ir–Lu, 2 Fe–Lu, 2 Fe–Pt, 16 Fe–Ti, 2 Fe–Fe, 16 Pt–Ti, 20 Lu–Pt, 8 Lu–Ti, 4 Ti–Ti, 8 Lu–Lu | 0.73 | 2.886 | 2.547 | 2.547 |
| (010) | 160 | 173.6 | no | 17 Pt–Ti, 8 Ir–Pt, 4 Fe–Pt, 26 Lu–Pt, 6 Fe–Lu, 6 Fe–Ir, 12 Fe–Ti, 2 Fe–Fe, 4 Ir–Ti, 2 Ir–Lu, 8 Lu–Ti, 4 Lu–Lu | 0.51 | 2.778 | 2.562 | 2.562 |
| (010) | 80 | 86.8 | no | 8 Pt–Ti, 4 Ir–Pt, 1 Fe–Pt, 14 Lu–Pt, 3 Fe–Lu, 3 Fe–Ir, 6 Fe–Ti, 1 Fe–Fe, 2 Ir–Ti, 1 Ir–Lu, 4 Lu–Ti, 2 Lu–Lu | 0.37 | 2.768 | 2.563 | 2.563 |
| (010) | 80 | 86.8 | no | 4 Ir–Pt, 3 Fe–Pt, 12 Lu–Pt, 9 Pt–Ti, 3 Fe–Lu, 3 Fe–Ir, 6 Fe–Ti, 1 Fe–Fe, 2 Ir–Ti, 1 Ir–Lu, 4 Lu–Ti, 2 Lu–Lu | 0.50 | 2.789 | 2.565 | 2.565 |
| (1 0 −1) | 160 | 173.9 | no | 8 Ir–Lu, 22 Lu–Pt, 6 Lu–Lu, 10 Fe–Lu, 10 Lu–Ti, 8 Fe–Ir, 2 Fe–Fe, 16 Fe–Ti, 8 Ir–Ti, 6 Ir–Pt, 8 Pt–Ti, 4 Ti–Ti | 0.79 | 2.896 | 2.574 | 2.574 |
| (1 0 −1) | 80 | 86.9 | no | 4 Ir–Lu, 11 Lu–Pt, 3 Lu–Lu, 5 Fe–Lu, 5 Lu–Ti, 4 Fe–Ir, 1 Fe–Fe, 8 Fe–Ti, 4 Ir–Ti, 3 Ir–Pt, 4 Pt–Ti, 2 Ti–Ti | 0.79 | 2.896 | 2.574 | 2.574 |
| (1 0 −1) | 160 | 173.9 | yes | 8 Fe–Ir, 14 Fe–Lu, 2 Fe–Fe, 16 Fe–Ti, 8 Ir–Ti, 6 Ir–Pt, 10 Ir–Lu, 8 Lu–Lu, 20 Lu–Pt, 8 Lu–Ti, 8 Pt–Ti, 4 Ti–Ti | 0.54 | 2.967 | 2.614 | 2.614 |
| (010) | 160 | 173.6 | yes | 6 Fe–Lu, 10 Fe–Ir, 10 Fe–Pt, 12 Fe–Ti, 2 Fe–Fe, 4 Ir–Ti, 6 Ir–Pt, 2 Ir–Lu, 20 Lu–Pt, 20 Pt–Ti, 8 Lu–Ti, 4 Lu–Lu | 0.93 | 2.886 | 2.619 | 2.619 |
| (1 0 −1) | 160 | 173.9 | no | 4 Fe–Pt, 14 Lu–Pt, 13 Pt–Ti, 4 Ir–Pt, 4 Ir–Ir, 14 Ir–Lu, 6 Fe–Ir, 8 Ir–Ti, 6 Fe–Lu, 12 Fe–Ti, 2 Fe–Fe, 8 Lu–Ti, 4 Lu–Lu | 0.56 | 2.895 | 2.624 | 2.624 |
| (010) | 80 | 86.8 | no | 14 Lu–Pt, 3 Ir–Pt, 8 Pt–Ti, 4 Lu–Ti, 2 Ir–Ti, 6 Fe–Ti, 3 Fe–Lu, 2 Lu–Lu, 1 Ir–Lu, 3 Fe–Ir, 1 Fe–Fe, 1 Fe–Pt | 0.49 | 2.837 | 2.627 | 2.627 |
| (1 0 −1) | 80 | 86.9 | no | 6 Fe–Ti, 4 Ir–Ti, 4 Lu–Ti, 6 Pt–Ti, 7 Ir–Lu, 3 Fe–Lu, 8 Lu–Pt, 2 Lu–Lu, 3 Fe–Ir, 1 Fe–Pt, 1 Fe–Fe, 1 Ir–Pt, 2 Ir–Ir | 0.35 | 2.875 | 2.629 | 2.629 |
| (1 −1 1) | 80 | 113.0 | no | 2 Fe–Fe, 8 Fe–Ti, 1 Fe–Pt, 3 Fe–Ir, 6 Fe–Lu, 10 Ir–Lu, 2 Ir–Ir, 4 Ir–Pt, 6 Ir–Ti, 12 Lu–Pt, 4 Pt–Ti, 4 Lu–Ti, 2 Ti–Ti, 2 Lu–Lu | 0.40 | 2.911 | 2.641 | 2.641 |
| (1 −1 1) | 80 | 113.0 | no | 2 Fe–Fe, 4 Fe–Ti, 6 Fe–Pt, 2 Fe–Lu, 2 Fe–Ir, 6 Ir–Ti, 2 Ir–Pt, 8 Ir–Lu, 8 Lu–Lu, 10 Lu–Pt, 4 Lu–Ti, 10 Pt–Ti, 2 Ir–Ir | 0.56 | 2.896 | 2.651 | 2.651 |
| (1 −1 1) | 80 | 113.0 | no | 9 Ir–Lu, 7 Lu–Ti, 4 Fe–Lu, 5 Lu–Lu, 9 Lu–Pt, 2 Fe–Fe, 4 Fe–Ti, 6 Fe–Pt, 2 Fe–Ir, 6 Ir–Ti, 2 Ir–Pt, 10 Pt–Ti, 2 Ir–Ir | 0.65 | 2.932 | 2.655 (cut to 15 steps, as more were rejected) | rejected |
| (1 −1 1) | 80 | 113.0 | no | 12 Lu–Pt, 3 Ir–Pt, 2 Fe–Pt, 4 Pt–Ti, 4 Lu–Ti, 6 Ir–Ti, 8 Fe–Ti, 2 Ti–Ti, 6 Fe–Lu, 2 Lu–Lu, 10 Ir–Lu, 2 Fe–Fe, 2 Fe–Ir, 2 Ir–Ir | 0.46 | 2.926 | 2.655 | 2.655 |
| (1 −1 1) | 80 | 113.0 | no | 8 Lu–Lu, 2 Fe–Lu, 8 Ir–Lu, 14 Lu–Pt, 4 Lu–Ti, 8 Pt–Ti, 4 Fe–Ti, 6 Ir–Ti, 3 Ir–Pt, 2 Ir–Ir, 2 Fe–Pt, 2 Fe–Fe, 2 Fe–Ir | 0.44 | 2.903 | 2.668 | 2.668 |

A face's best cut is its lowest, though a tie within 5% goes to one with like sides, and then to the one with fewest atoms.

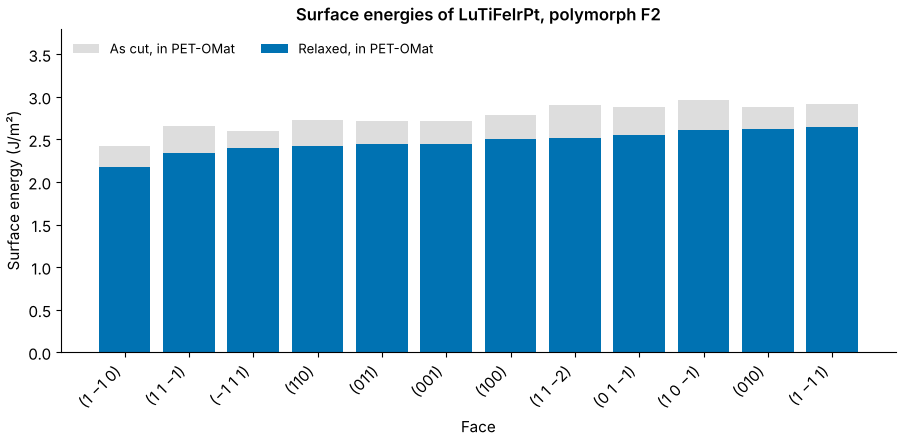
The energy of each face's best cut, before and after relaxing in PET-OMat.

### The equilibrium shape

By Wulff's construction, the shape of least surface energy for its volume has each face at a distance from the centre in proportion to its γ. A face whose plane lies outside the others' doesn't appear. Where a slab's sides differ, both get their mean energy.

| Face | γ (J/m²) | Share of the area |
| --- | --- | --- |
| (1 −1 0) | 2.175 | 20% |
| (1 1 −1) | 2.342 | 10% |
| (−1 1 1) | 2.405 | 9% |
| (110) | 2.423 | 5% |
| (011) | 2.440 | 6% |
| (001) | 2.446 | 12% |
| (100) | 2.510 | 8% |
| (1 1 −2) | 2.511 | 6% |
| (0 1 −1) | 2.547 | 8% |
| (1 0 −1) | 2.614 | 6% |
| (010) | 2.619 | 4% |
| (1 −1 1) | 2.641 | 6% |

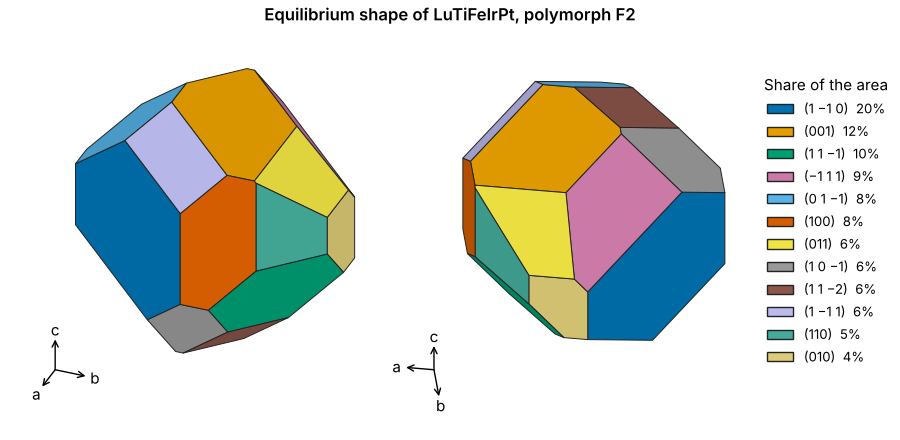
The equilibrium shape by Wulff's construction from PET-OMat's surface energies, seen from two directions. Faces that symmetry makes equal share a colour with their opposites, and the arrows are the cell's edges.

The mean over the area is Σ share × γ = 2.422 J/m², and the faces' spread about it is 6% of that. With the distances in units of γ, the shape has an area of 89.82 and a volume of 72.51, so its shape factor A/V^(2/3) is 5.17, against (36π)^(1/3) = 4.84 for a sphere. The crystal has 16.21 Å³ an atom, so a particle whose volume is that of a cube of side L has a surface energy per atom of 151.16 meV/Å² × 5.17 × 16.21 Å³/L, which is 253 meV for 5 nm, 63 meV for 20 nm and 13 meV for 100 nm.

### The slabs' thickness

Low cuts are relaxed again in PET-OMat, and then with more repeats and a deeper skin of free atoms. They aren't shaken, so they can lie above the ranking's values. It returned:

| Face | Atoms | Thickness (Å) | Energy (eV) | Crystal's energy per atom (eV) | γ (J/m²) |
| --- | --- | --- | --- | --- | --- |
| (1 −1 0) | 80 | 15.95 | −653.5148 | −8.444926 | 2.1748 |
| (1 −1 0) | 120 | 23.92 | −991.3868 | −8.444926 | 2.1674 |

### Result

No slab of F2-1 was finished in DFT. In PET-OMat the lowest face is (1 −1 0) at 2.17 J/m². Its cut breaks 12 Lu–Pt bonds, 2 Pt–Ti bonds, 4 Ir–Pt bonds, 8 Ir–Lu bonds, 2 Ir–Ti bonds, 2 Ir–Ir bonds and 12 Lu–Lu bonds in each surface cell. Making two such faces takes 2γ = 4.35 J/m², or 271 meV/Å². In PET-OMat the 12 faces run from 2.17 to 2.64 J/m².

By PET-OMat's energies the equilibrium crystal has the most area on (1 −1 0) (20% of its area), (001) (12%) and (1 1 −1) (10%), with a mean of 2.42 J/m².

### Limits

The faces are clean, in vacuum and at 0 K, and have the crystal's own composition. A rearrangement that one shake missed, a reconstruction in a larger cell, another termination or adsorbed molecules could lower them. F2-87, which stands for 32% of the weight at 300 K, has no slab in DFT. (1 −1 0) has no DFT value, since its run didn't finish. PET-OMat's values have no error bar, and it has no explicit spins, though this crystal is a magnet. Spin–orbit coupling is left out, though it is strong in Ir and Pt.
